# Simulated properties of KRbAgSn3F9, polymorph F1 (part 3 of 4)

The nominal charges in KRbAgSn3F9 are K +1, Rb +1, Ag +1, Sn +2 and F -1. A structure search gave the polymorphs and their orderings their names. “The learned potential” is the interatomic potential of that search. PET-MAD and PET-OMat are open learned potentials, and are named wherever they're used. Our DFT code, like VASP, is a plane-wave DFT code. These logs supplement a report on the compound, whose other calculations supply the inputs that aren't derived here.

F1-1, one ordering of polymorph F1, as relaxed in r²SCAN+rVV10 with no U, in fractional coordinates:
P1; a 7.438, b 7.440, c 11.196, α 71.9, β 84.2, γ 68.7
K 0.650 0.053 0.216
K 0.156 0.959 0.401
Rb 0.146 0.557 0.196
Rb 0.659 0.460 0.407
Ag 0.190 0.228 0.806
Ag 0.538 0.875 0.804
Sn 0.214 0.779 0.799
Sn 0.655 0.621 0.041
Sn 0.159 0.395 0.559
Sn 0.638 0.195 0.810
Sn 0.135 0.131 0.051
Sn 0.673 0.872 0.567
F 0.390 0.458 0.831
F 0.893 0.648 0.497
F 0.112 0.752 0.650
F 0.062 0.310 0.434
F 0.261 0.580 0.425
F 0.740 0.711 0.171
F 0.914 0.368 0.112
F 0.066 0.656 0.936
F 0.545 0.437 0.173
F 0.942 0.038 0.778
F 0.433 0.183 0.520
F 0.690 0.410 0.671
F 0.523 0.849 0.437
F 0.789 0.048 0.434
F 0.283 0.159 0.180
F 0.365 0.835 0.088
F 0.738 0.224 0.960
F 0.016 0.964 0.185
Rb has 9 F at 2.77–3.02 Å; K has 7 F at 2.57–2.86 Å; Ag has 0 or 2 F at 2.73–2.79 Å; Sn has 4 F at 1.98–2.29 Å; Ag–Sn contacts of 2.64 Å.
By those neighbours, the Rb polyhedra share edges with one another and form chains; the K polyhedra share edges with one another and form chains; no two Ag share an anion; the Sn polyhedra share corners with one another and form chains. All the bonds between cations and anions together form isolated groups and a three-dimensional network.

A calculation below may use another cell or other axes, or relax the structure again.

## Optical properties of KRbAgSn3F9 in polymorph F1

Values are weighted means over 2 orderings of this polymorph, ordering F1-1 (P1) (66%) and ordering F1-3 (P1) (20%), which together stand for 85% of its weight at 300 K. Each one's share includes the orderings that it stands for, which have no DFT of their own.

### Ordering F1-1 (P1)

#### Set-up

The cell has 30 atoms, and these vectors in Å, which fix the axes x, y and z and all fractional coordinates: a₁ = (7.4381, -0.0176, -0.0025); a₂ = (2.7163, 6.9263, -0.0068); a₃ = (1.1518, 3.2925, 10.6392). The ground state is that of r²SCAN+rVV10 in VASP, at 600 eV on a 3×3×2 mesh, with 284 valence electrons.

```
       N       E                     dE             d eps       ncg     rms          rms(c)
DAV:   1    -0.357515167131E+03   -0.35752E+03   -0.65633E+00  6088   0.386E+01    0.162E+01
DAV:   2    -0.357433892367E+03    0.81275E-01   -0.99591E-01  6616   0.157E+01    0.116E+01
DAV:   3    -0.357493531735E+03   -0.59639E-01   -0.77352E-01  6784   0.112E+01    0.716E+00
DAV:   4    -0.357439849320E+03    0.53682E-01   -0.33405E-01  6792   0.104E+01    0.379E+00
DAV:   5    -0.357447881852E+03   -0.80325E-02   -0.79528E-02  6800   0.236E+00    0.430E+00
DAV:   6    -0.357447573217E+03    0.30864E-03   -0.21692E-02  6784   0.217E+00    0.193E+00
DAV:   7    -0.357448345536E+03   -0.77232E-03   -0.75858E-03  6800   0.634E-01    0.119E+00
DAV:   8    -0.357448054250E+03    0.29129E-03   -0.31492E-03  6712   0.512E-01    0.206E+00
DAV:   9    -0.357447861833E+03    0.19242E-03   -0.14456E-03  6752   0.307E-01    0.159E+00
DAV:  10    -0.357447253190E+03    0.60864E-03   -0.14656E-03  6776   0.437E-01    0.680E-01
DAV:  11    -0.357447020080E+03    0.23311E-03   -0.13719E-03  6800   0.389E-01    0.107E-01
DAV:  12    -0.357447053071E+03   -0.32991E-04   -0.54440E-04  6800   0.212E-01    0.130E-01
DAV:  13    -0.357447041932E+03    0.11139E-04   -0.21954E-04  5376   0.123E-01    0.709E-02
DAV:  14    -0.357447039393E+03    0.25391E-05   -0.12542E-04  4192   0.973E-02    0.965E-02
DAV:  15    -0.357447034749E+03    0.46445E-05   -0.70361E-05  3488   0.714E-02
   1 F= -.35744703E+03 E0= -.35744703E+03  d E =-.205206E-29
```

Its density was then held while many empty bands were found on other meshes. ε₂ is the sum of the squared dipoles of all the vertical transitions at each energy, integrated by tetrahedra, and ε₁ follows from it by the Kramers–Kronig relation. This treats electrons and holes as independent, so it has no excitons, no local fields and no transitions that need a phonon. These are the optical run's main settings.

```
ENCUT = 600
NBANDS = 305
ISMEAR = -5
SIGMA = 0.03
METAGGA = R2SCAN
LUSE_VDW = True
BPARAM = 11.95
CPARAM = 0.0093
ICHARG = 11
LOPTICS = True
OMEGAMAX = 120
NEDOS = 12001
CSHIFT = 1e-06
```

#### Convergence

On the 3×3×1 mesh VASP's real part begins with the static tensor:

```
  frequency dependent      REAL DIELECTRIC FUNCTION (independent particle, no local field effects) density-density
     E(ev)        X           Y           Z          XY          YZ          ZX
    0.000000    3.227354    3.236545    3.220416   -0.021344   -0.020159   -0.034458
```

On the 4×4×2 mesh VASP's real part begins with the static tensor:

```
  frequency dependent      REAL DIELECTRIC FUNCTION (independent particle, no local field effects) density-density
     E(ev)        X           Y           Z          XY          YZ          ZX
    0.000000    3.200211    3.213414    3.182743   -0.024943   -0.023733   -0.034294
```

| Mesh | Distinct points | Bands | Complete to (eV) | Least direct gap (eV) | ε₁(0) along x | Along y | Along z | Mean |
| --- | --- | --- | --- | --- | --- | --- | --- | --- |
| 3×3×1 | 5 | 312 | 26.05 | 2.828 | 3.227 | 3.237 | 3.220 | 3.228 |
| 4×4×2 | 20 | 320 | 26.75 | 2.817 | 3.200 | 3.213 | 3.183 | 3.199 |

A run is complete up to its top band's lowest level, measured from the valence top. VASP rounds the number of bands up to suit its processors, so two meshes can have unlike numbers. The finer mesh is the one used from here on. As a check, the static limit was also summed directly from the dipoles at the mesh's points, as ε = 1 + (8π e²/V) Σ w r²/ΔE, where r² is the squared dipole as a mean over x, y and z, with e² = 14.400 eV Å, V = 548.78 Å³ and w each point's weight with its spins. That gives 3.206, against 3.199 from VASP. Up to 24 eV, where both runs are complete, this sum is 3.114 on the coarser mesh and 3.095 on the finer. The table shows how this sum and the oscillator strengths build up with the transitions' energy.

| Up to (eV) | ε₁(0) so far | Electrons' worth of strength |
| --- | --- | --- |
| 3 | 1.012 | 0.04 |
| 4 | 1.294 | 1.53 |
| 5 | 1.778 | 5.54 |
| 6 | 2.035 | 8.56 |
| 7 | 2.171 | 10.83 |
| 8 | 2.306 | 13.86 |
| 9 | 2.409 | 16.82 |
| 10 | 2.502 | 20.14 |
| 12 | 2.630 | 26.23 |
| 14 | 2.729 | 32.92 |
| 16 | 2.812 | 40.31 |
| 18 | 2.888 | 49.09 |
| 20 | 2.965 | 60.15 |
| 22 | 3.039 | 73.20 |
| 24 | 3.095 | 84.86 |
| 26 | 3.132 | 93.90 |
| 28 | 3.156 | 101.12 |
| 30 | 3.174 | 106.96 |
| all | 3.206 | 127.14 |

A complete set of bands would give about the cell's 284 electrons, so 157 are missing, all in transitions above 26.75 eV. One electron's strength at the energy ΔE adds (4π e² ħ²/mV)/ΔE² = 2.51 eV²/ΔE² to the static permittivity. So the permittivity here is too low, by at most 157 × 2.51/26.75² = 0.55, and by less as far as those transitions lie higher.

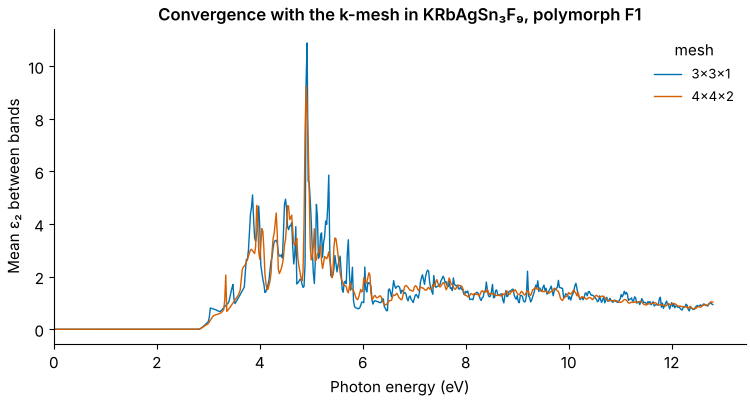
Ordering F1-1 (P1). The mean ε₂ of transitions between bands on each k-mesh, as calculated, with no shift and no further smoothing.

#### The gap

The band edges were sought on the finer mesh and in a further run at the held density, at Γ and at the band edges' own points. These are VASP's levels in eV round the gap, where the edges and the least direct gap lie.

```
 k-point     2 :      -0.2500    0.2500    0.5000
  band No.  band energies     occupation
    141       0.4490      2.00000
    142       1.3529      2.00000
    143       4.6979      0.00000
    144       5.0130      0.00000
 k-point     3 :       0.0000    0.0000    0.0000
  band No.  band energies     occupation
    141       0.7399      2.00000
    142       1.1433      2.00000
    143       3.9713      0.00000
    144       4.9038      0.00000
 k-point     1 :       0.0000    0.0000    0.5000
  band No.  band energies     occupation
    141       0.7391      2.00000
    142       1.2096      2.00000
    143       4.0266      0.00000
    144       4.9062      0.00000
```

So r²SCAN+rVV10 has the valence top at (-0.25, 0.25, 0.5) and the conduction bottom at Γ, and its gap is 3.9713 − 1.3529 = 2.618 eV. The least direct gap is 2.817 eV, at (0, 0, 0.5).

A semilocal functional tends to make gaps too narrow, so the levels were calculated again in the hybrid HSE06. A gap needs fewer k-points than a spectrum does. It was run at 500 eV on a 3×3×2 mesh, with the band edges' own points added at no weight where the mesh lacks them. r²SCAN was run first with the same settings and no rVV10, to give the starting orbitals and a gap to compare with.

```
 k-point    11 :      -0.2500    0.2500    0.5000
  band No.  band energies     occupation
    141       0.4663      2.00000
    142       1.3666      2.00000
    143       4.7268      0.00000
    144       5.0461      0.00000
 k-point     1 :       0.0000    0.0000    0.0000
  band No.  band energies     occupation
    141       0.7555      2.00000
    142       1.1606      2.00000
    143       4.0069      0.00000
    144       4.9614      0.00000
 k-point     6 :       0.0000    0.0000    0.5000
  band No.  band energies     occupation
    141       0.7548      2.00000
    142       1.2250      2.00000
    143       4.0614      0.00000
    144       4.9638      0.00000
```

Its gap is 4.0069 − 1.3666 = 2.640 eV, and its least direct gap among these few points 2.836 eV. The hybrid then took these settings and cycles.

```
ENCUT = 500
NBANDS = 152
GGA = PE
LHFCALC = True
HFSCREEN = 0.20787
PRECFOCK = Fast
```

```
       N       E                     dE             d eps       ncg     rms          rms(c)
DAV:   1    -0.169168573326E+03   -0.16917E+03   -0.55416E+00  6004   0.128E+01    0.400E+00
DAV:   2    -0.169245250069E+03   -0.76677E-01   -0.49365E-01  6684   0.689E+00    0.522E+00
DAV:   3    -0.169255434675E+03   -0.10185E-01   -0.69053E-02  5768   0.207E+00    0.432E+00
DAV:   4    -0.169258644398E+03   -0.32097E-02   -0.20160E-02  4856   0.144E+00    0.395E+00
DAV:   5    -0.169260024986E+03   -0.13806E-02   -0.75774E-03  2784   0.683E-01    0.317E+00
DAV:   6    -0.169260758567E+03   -0.73358E-03   -0.40644E-03  2368   0.705E-01    0.271E+00
DAV:   7    -0.169261184061E+03   -0.42549E-03   -0.26914E-03  2228   0.516E-01    0.213E+00
DAV:   8    -0.169261441692E+03   -0.25763E-03   -0.17797E-03  2092   0.623E-01
   1 F= -.16926144E+03 E0= -.16926144E+03  d E =-.279540E-18
```

These are its levels at every point that was run.

```
 k-point     1 :       0.0000    0.0000    0.0000
  band No.  band energies     occupation
    141       0.3217      2.00000
    142       0.7309      2.00000
    143       4.2093      0.00000
    144       5.1691      0.00000
 k-point     2 :       0.3333    0.0000    0.0000
  band No.  band energies     occupation
    141       0.0925      2.00000
    142       0.8699      2.00000
    143       4.5416      0.00000
    144       5.3727      0.00000
 k-point     3 :       0.0000    0.3333    0.0000
  band No.  band energies     occupation
    141       0.0955      2.00000
    142       0.8770      2.00000
    143       4.5476      0.00000
    144       5.4252      0.00000
 k-point     4 :       0.3333    0.3333    0.0000
  band No.  band energies     occupation
    141       0.1810      2.00000
    142       0.7046      2.00000
    143       4.8409      0.00000
    144       5.3765      0.00000
 k-point     5 :      -0.3333    0.3333    0.0000
  band No.  band energies     occupation
    141       0.0529      2.00000
    142       0.9086      2.00000
    143       4.9455      0.00000
    144       5.5229      0.00000
 k-point     6 :       0.0000    0.0000    0.5000
  band No.  band energies     occupation
    141       0.3211      2.00000
    142       0.7932      2.00000
    143       4.2599      0.00000
    144       5.1713      0.00000
 k-point     7 :       0.3333    0.0000    0.5000
  band No.  band energies     occupation
    141       0.0921      2.00000
    142       0.8911      2.00000
    143       4.5844      0.00000
    144       5.4385      0.00000
 k-point     8 :       0.0000    0.3333    0.5000
  band No.  band energies     occupation
    141       0.0980      2.00000
    142       0.8916      2.00000
    143       4.5670      0.00000
    144       5.4179      0.00000
 k-point     9 :       0.3333    0.3333    0.5000
  band No.  band energies     occupation
    141       0.1812      2.00000
    142       0.7209      2.00000
    143       4.8581      0.00000
    144       5.3723      0.00000
 k-point    10 :      -0.3333    0.3333    0.5000
  band No.  band energies     occupation
    141       0.0403      2.00000
    142       0.9087      2.00000
    143       4.9410      0.00000
    144       5.5176      0.00000
 k-point    11 :      -0.2500    0.2500    0.5000
  band No.  band energies     occupation
    141      -0.0181      2.00000
    142       0.9591      2.00000
    143       4.9491      0.00000
    144       5.3266      0.00000
```

The valence top lies at (-0.25, 0.25, 0.5) and the conduction bottom at Γ, so the gap is 4.2093 − 0.9591 = 3.250 eV. Among these points the least direct gap is 3.467 eV, at (0, 0, 0.5). At the same settings the hybrid thus changes the gap by +0.610 eV. Those settings, with no rVV10, a lower cutoff and fewer points, take the gap from r²SCAN+rVV10's 2.618 to 2.640 eV, which no error bar here covers. Against the gap of the spectrum's own bands, HSE06's lies 3.2502 − 2.6184 = 0.6318 eV higher. Moving all their empty levels up by that puts their least direct gap at 2.817 + 0.632 = 3.45 eV.

For an error bar both were run again on a 2×2×1 mesh. First r²SCAN, then HSE06:

```
 k-point     5 :      -0.2500    0.2500    0.5000
  band No.  band energies     occupation
    141       0.4670      2.00000
    142       1.3670      2.00000
    143       4.7271      0.00000
    144       5.0470      0.00000
 k-point     1 :       0.0000    0.0000    0.0000
  band No.  band energies     occupation
    141       0.7585      2.00000
    142       1.1608      2.00000
    143       4.0076      0.00000
    144       4.9623      0.00000
```

```
 k-point     5 :      -0.2500    0.2500    0.5000
  band No.  band energies     occupation
    141      -0.0148      2.00000
    142       0.9624      2.00000
    143       4.9504      0.00000
    144       5.3281      0.00000
 k-point     1 :       0.0000    0.0000    0.0000
  band No.  band energies     occupation
    141       0.3200      2.00000
    142       0.7312      2.00000
    143       4.2152      0.00000
    144       5.1733      0.00000
```

Here the gaps are 4.0076 − 1.3670 = 2.641 eV and 4.2152 − 0.9624 = 3.253 eV, so the hybrid's change is +0.612 eV. HSE06's gaps on the two meshes differ by |3.2502 − 3.2528| = 0.0026 eV.

Heavy atoms' orbitals make up part of the band edges, so r²SCAN was also run with spinors and spin–orbit coupling, self-consistently on a 2×2×1 mesh with the band edges' own points added. These are the edges without the coupling, and then with it, where each level holds one electron.

```
 k-point     5 :      -0.2500    0.2500    0.5000
  band No.  band energies     occupation
    141       0.2848      2.00000
    142       1.1849      2.00000
    143       4.5449      0.00000
    144       4.8648      0.00000
 k-point     1 :       0.0000    0.0000    0.0000
  band No.  band energies     occupation
    141       0.5765      2.00000
    142       0.9787      2.00000
    143       3.8255      0.00000
    144       4.7801      0.00000
```

```
 k-point     5 :      -0.2500    0.2500    0.5000
  band No.  band energies     occupation
    281       0.2888      1.00000
    282       0.2894      1.00000
    283       1.1908      1.00000
    284       1.1930      1.00000
    285       4.5442      0.00000
    286       4.5464      0.00000
    287       4.8574      0.00000
    288       4.8642      0.00000
 k-point     1 :       0.0000    0.0000    0.0000
  band No.  band energies     occupation
    281       0.5831      1.00000
    282       0.5831      1.00000
    283       0.9864      1.00000
    284       0.9864      1.00000
    285       3.8276      0.00000
    286       3.8276      0.00000
    287       4.7639      0.00000
    288       4.7639      0.00000
```

The gap goes from 3.8255 − 1.1849 = 2.641 eV to 3.8276 − 1.1930 = 2.635 eV, a change of -0.006 eV. Added to HSE06's gap, that gives 3.24 eV. The spectrum below leaves the coupling out.

#### Which transitions are allowed

A transition's oscillator strength along an axis is f = ΔE |r|² / (ħ²/2m), with r the dipole between its two states, read from VASP's file WAVEDER. It is added up over degenerate levels, for one spin. ħ²/2m is 3.810 eV Å². Here and below, physical constants are CODATA's. V1 is the highest filled band and C1 the lowest empty one. Here a transition counts as allowed if f reaches 0.05 along some axis, as forbidden if it stays under 0.001, and as weak in between. These are the lowest at the points of the further run, among those from at most the 11 highest filled bands to at most the 7 lowest empty ones, with r²SCAN+rVV10's own energies.

At (0, 0, 0.5):

| ΔE (eV) | From | To | r² along x, y, z (Å²) | f along x | f along y | f along z | Kind |
| --- | --- | --- | --- | --- | --- | --- | --- |
| 2.817 | V1 (F p 31%, Sn s 27% and Ag d 26%) | C1 (Sn s 33%, F p 24% and Ag s 14%) | 0.0026, 0.0062, 0.0000 | 0.0019 | 0.0046 | 0.0000 | weak |
| 3.288 | V2 (F p 44%, Sn s 19%, Sn p 17% and Ag d 14%) | C1 (Sn s 33%, F p 24% and Ag s 14%) | 2.0671, 0.8899, 0.0017 | 1.7836 | 0.7679 | 0.0014 | allowed |
| 3.438 | V3 (F p 37%, Sn s 24%, Sn p 18% and Ag d 15%) | C1 (Sn s 33%, F p 24% and Ag s 14%) | 0.0016, 0.0048, 0.0000 | 0.0014 | 0.0044 | 0.0000 | weak |
| 3.654 | V4 (F p 33%, Ag d 31%, Sn s 14% and Sn p 12%) | C1 (Sn s 33%, F p 24% and Ag s 14%) | 0.2788, 0.6306, 0.0000 | 0.2674 | 0.6048 | 0.0000 | allowed |
| 3.697 | V1 (F p 31%, Sn s 27% and Ag d 26%) | C2 (Sn p 50% and F p 23%) | 0.0059, 0.0020, 0.0002 | 0.0057 | 0.0019 | 0.0002 | weak |
| 4.097 | V1 (F p 31%, Sn s 27% and Ag d 26%) | C3 (Sn s 27%, F p 25%, Sn p 15% and Ag s 10%) | 0.0056, 0.0251, 0.0011 | 0.0060 | 0.0270 | 0.0012 | weak |
| 4.167 | V2 (F p 44%, Sn s 19%, Sn p 17% and Ag d 14%) | C2 (Sn p 50% and F p 23%) | 0.4559, 1.0184, 0.0000 | 0.4986 | 1.1139 | 0.0000 | allowed |
| 4.255 | V5 (F p 52%, Sn s 23% and Sn p 13%) | C1 (Sn s 33%, F p 24% and Ag s 14%) | 0.0020, 0.0004, 0.0412 | 0.0022 | 0.0004 | 0.0461 | weak |
| 4.297 | V1 (F p 31%, Sn s 27% and Ag d 26%) | C4 (Sn p 35%, F p 26% and Sn s 14%) | 0.0708, 0.0153, 0.9487 | 0.0798 | 0.0172 | 1.0699 | allowed |
| 4.317 | V3 (F p 37%, Sn s 24%, Sn p 18% and Ag d 15%) | C2 (Sn p 50% and F p 23%) | 0.0031, 0.0206, 0.0001 | 0.0035 | 0.0234 | 0.0001 | weak |
| 4.452 | V1 (F p 31%, Sn s 27% and Ag d 26%) | C5 (F p 27%, Sn p 23%, Sn s 20% and Ag s 11%) | 0.0984, 0.1944, 0.0093 | 0.1150 | 0.2271 | 0.0108 | allowed |
| 4.534 | V4 (F p 33%, Ag d 31%, Sn s 14% and Sn p 12%) | C2 (Sn p 50% and F p 23%) | 0.5422, 0.2956, 0.0026 | 0.6452 | 0.3517 | 0.0031 | allowed |

At (-0.25, 0.25, 0.5):

| ΔE (eV) | From | To | r² along x, y, z (Å²) | f along x | f along y | f along z | Kind |
| --- | --- | --- | --- | --- | --- | --- | --- |
| 3.345 | V1 (Sn s 29%, F p 27%, Ag d 27% and Sn p 12%) | C1 (Sn s 34%, F p 28% and Ag s 12%) | 0.1565, 0.3008, 0.0002 | 0.1374 | 0.2641 | 0.0001 | allowed |
| 3.660 | V1 (Sn s 29%, F p 27%, Ag d 27% and Sn p 12%) | C2 (Sn s 27%, F p 23%, Sn p 17% and Ag s 16%) | 0.3106, 0.4991, 0.0022 | 0.2984 | 0.4795 | 0.0021 | allowed |
| 3.703 | V1 (Sn s 29%, F p 27%, Ag d 27% and Sn p 12%) | C3 (Sn p 45% and F p 23%) | 0.1809, 0.2164, 0.0067 | 0.1758 | 0.2103 | 0.0066 | allowed |
| 4.151 | V1 (Sn s 29%, F p 27%, Ag d 27% and Sn p 12%) | C4 (Sn p 44% and F p 25%) | 0.0178, 0.0240, 0.0013 | 0.0194 | 0.0262 | 0.0014 | weak |
| 4.249 | V2 (F p 40%, Sn s 23%, Ag d 17% and Sn p 14%) | C1 (Sn s 34%, F p 28% and Ag s 12%) | 0.0044, 0.0013, 0.1857 | 0.0049 | 0.0014 | 0.2071 | allowed |
| 4.258 | V1 (Sn s 29%, F p 27%, Ag d 27% and Sn p 12%) | C5 (Sn p 42%, F p 23% and Sn s 13%) | 0.0574, 0.0253, 0.5964 | 0.0642 | 0.0282 | 0.6665 | allowed |
| 4.553 | V3 (F p 38%, Ag d 29%, Sn s 14% and Sn p 10%) | C1 (Sn s 34%, F p 28% and Ag s 12%) | 0.1056, 0.0241, 0.0088 | 0.1261 | 0.0288 | 0.0105 | allowed |
| 4.564 | V2 (F p 40%, Sn s 23%, Ag d 17% and Sn p 14%) | C2 (Sn s 27%, F p 23%, Sn p 17% and Ag s 16%) | 0.0234, 0.0112, 0.7412 | 0.0280 | 0.0135 | 0.8879 | allowed |
| 4.571 | V4 (F p 38%, Ag d 20%, Sn s 20% and Sn p 16%) | C1 (Sn s 34%, F p 28% and Ag s 12%) | 0.5599, 0.2485, 0.0014 | 0.6718 | 0.2982 | 0.0016 | allowed |
| 4.606 | V1 (Sn s 29%, F p 27%, Ag d 27% and Sn p 12%) | C6 (Sn p 26%, F p 24% and Sn s 16%) | 0.0687, 0.1562, 0.0014 | 0.0830 | 0.1888 | 0.0017 | allowed |
| 4.607 | V2 (F p 40%, Sn s 23%, Ag d 17% and Sn p 14%) | C3 (Sn p 45% and F p 23%) | 0.0003, 0.0022, 0.0600 | 0.0003 | 0.0026 | 0.0726 | allowed |
| 4.657 | V5 (F p 53%, Sn s 21% and Sn p 16%) | C1 (Sn s 34%, F p 28% and Ag s 12%) | 0.0463, 0.0224, 0.3433 | 0.0566 | 0.0274 | 0.4196 | allowed |

At Γ:

| ΔE (eV) | From | To | r² along x, y, z (Å²) | f along x | f along y | f along z | Kind |
| --- | --- | --- | --- | --- | --- | --- | --- |
| 2.828 | V1 (F p 29%, Sn s 28% and Ag d 27%) | C1 (Sn s 33%, F p 22% and Ag s 15%) | 0.0014, 0.0036, 0.0000 | 0.0010 | 0.0027 | 0.0000 | weak |
| 3.231 | V2 (F p 44%, Sn s 19%, Sn p 17% and Ag d 14%) | C1 (Sn s 33%, F p 22% and Ag s 15%) | 2.0593, 0.8927, 0.0028 | 1.7466 | 0.7572 | 0.0024 | allowed |
| 3.381 | V3 (F p 38%, Sn s 24%, Sn p 18% and Ag d 15%) | C1 (Sn s 33%, F p 22% and Ag s 15%) | 0.0017, 0.0056, 0.0032 | 0.0015 | 0.0050 | 0.0029 | weak |
| 3.598 | V4 (F p 33%, Ag d 31%, Sn s 14% and Sn p 12%) | C1 (Sn s 33%, F p 22% and Ag s 15%) | 0.2587, 0.5548, 0.0000 | 0.2443 | 0.5240 | 0.0000 | allowed |
| 3.761 | V1 (F p 29%, Sn s 28% and Ag d 27%) | C2 (Sn p 50% and F p 23%) | 0.0038, 0.0011, 0.0002 | 0.0037 | 0.0011 | 0.0002 | weak |
| 3.973 | V1 (F p 29%, Sn s 28% and Ag d 27%) | C3 (F p 21%, Sn s 21% and Sn p 18%) | 0.0092, 0.0266, 0.0001 | 0.0096 | 0.0277 | 0.0001 | weak |
| 4.047 | V5 (F p 55%, Sn s 21% and Sn p 14%) | C1 (Sn s 33%, F p 22% and Ag s 15%) | 0.0025, 0.0009, 0.2001 | 0.0027 | 0.0010 | 0.2126 | allowed |
| 4.164 | V2 (F p 44%, Sn s 19%, Sn p 17% and Ag d 14%) | C2 (Sn p 50% and F p 23%) | 0.4493, 1.0242, 0.0000 | 0.4910 | 1.1193 | 0.0000 | allowed |
| 4.313 | V3 (F p 38%, Sn s 24%, Sn p 18% and Ag d 15%) | C2 (Sn p 50% and F p 23%) | 0.0028, 0.0223, 0.0001 | 0.0032 | 0.0253 | 0.0002 | weak |
| 4.377 | V2 (F p 44%, Sn s 19%, Sn p 17% and Ag d 14%) | C3 (F p 21%, Sn s 21% and Sn p 18%) | 0.0754, 0.0175, 0.0002 | 0.0866 | 0.0201 | 0.0002 | allowed |
| 4.387 | V1 (F p 29%, Sn s 28% and Ag d 27%) | C4 (Sn p 35%, F p 27% and Sn s 14%) | 0.0653, 0.0224, 0.7924 | 0.0752 | 0.0258 | 0.9125 | allowed |
| 4.520 | V1 (F p 29%, Sn s 28% and Ag d 27%) | C5 (F p 27%, Sn p 23%, Sn s 20% and Ag s 11%) | 0.0868, 0.1950, 0.0073 | 0.1030 | 0.2314 | 0.0087 | allowed |

The lowest transition, at (0, 0, 0.5), goes from F p 31%, Sn s 27% and Ag d 26% to Sn s 33%, F p 24% and Ag s 14%. It is weak, with f = 0.005 along y. The lowest allowed one at the points listed lies 0.414 eV higher, at Γ.

#### The spectrum

These are rows of VASP's imaginary part, every 0.1 eV and then every 0.5, on the 4×4×2 mesh, from just under the gap, before any shift.

```
  frequency dependent IMAGINARY DIELECTRIC FUNCTION (independent particle, no local field effects) density-density
     E(ev)      X         Y         Z        XY        YZ        ZX
    2.600000    0.000000    0.000000    0.000000    0.000000    0.000000    0.000000
    2.700000    0.000000    0.000000    0.000000    0.000000    0.000000    0.000000
    2.800000    0.000000    0.000000    0.000000    0.000000    0.000000    0.000000
    2.900000    0.082012    0.167688    0.004199   -0.113504   -0.001861    0.000329
    3.000000    0.215430    0.431724    0.008765   -0.293935   -0.004859    0.002677
    3.100000    0.510187    1.011015    0.014056   -0.679570   -0.006092    0.007548
    3.200000    0.581924    1.155445    0.014597   -0.772101   -0.003290    0.010581
    3.300000    0.883208    1.332832    0.014396   -0.622983    0.005486    0.019978
    3.400000    1.252871    1.060039    0.013697    0.178574    0.021429    0.031309
    3.500000    1.885786    1.269778    0.016049    0.689300    0.035700    0.050977
    3.600000    2.550106    1.575266    0.026383    1.112296    0.055909    0.064392
    3.700000    3.488852    3.349371    0.370406   -0.034584    0.008905    0.008596
    3.800000    4.292295    3.682340    0.728532    0.595549   -0.028801   -0.065269
    3.900000    4.047322    3.419562    1.165667    0.834800   -0.065148   -0.165222
    4.000000    3.103363    3.075958    1.800419    0.142009   -0.097957   -0.134577
    4.100000    2.049033    2.196382    1.913956   -0.089162   -0.088147   -0.064617
    4.200000    1.819899    1.867515    1.858981   -0.153365   -0.192763   -0.022081
    4.300000    2.765997    2.538106    6.830046    0.235513   -1.026158   -1.486505
    4.400000    1.968266    2.384326    2.270813   -0.449453   -0.303632   -0.354029
    4.500000    2.406044    3.332224    4.144794   -1.146091   -0.299810   -0.754766
    4.600000    3.079784    4.800067    4.903932   -2.117634   -0.434969   -0.990554
    4.700000    2.058383    2.034398    5.681094    0.059601   -0.735421   -1.109068
    4.800000    1.556839    1.256768    3.015698    0.277144   -0.190847   -0.344739
    4.900000   15.742798    9.370141    2.902944    8.409063    1.889609    2.627733
    5.000000    3.194227    2.998486    1.612497    0.263518    0.345616    0.522248
    5.100000    1.982731    2.464426    3.534485   -0.573557   -0.086953   -0.054872
    5.200000    1.637159    1.518560    4.689279    0.149025   -0.177878   -0.198943
    5.300000    1.787556    1.680425    4.552308    0.016010    0.220531    0.260645
    5.400000    1.128977    1.324062    3.322099   -0.302453    0.124002    0.200800
    5.500000    2.088432    2.110775    5.248195   -0.063833    0.051939    0.123273
    5.600000    1.340633    1.696316    2.438582   -0.307727   -0.077455   -0.093156
    5.700000    1.028533    1.156645    2.121724   -0.073563    0.076190    0.123412
    5.800000    0.912359    0.908434    2.780500   -0.007414    0.118215    0.119701
    5.900000    0.923332    0.892279    1.543734    0.012897    0.167284    0.270323
    6.000000    1.586123    1.260510    1.367268    0.368124    0.188014    0.317939
    6.100000    2.902835    1.921381    1.076551    1.290465    0.274963    0.395933
    6.200000    1.129161    1.275986    1.110916   -0.153296    0.047756    0.002103
    6.300000    0.909853    1.284362    1.457934   -0.429480    0.000724   -0.042741
    6.400000    0.695122    0.953514    1.335959   -0.352528   -0.046082   -0.093699
    6.500000    0.688298    0.822021    1.627087   -0.170396    0.009108   -0.018634
    6.600000    1.198248    1.181439    1.558076   -0.097506    0.082939    0.108452
    6.700000    1.074464    1.077194    1.487949   -0.094435    0.092928    0.117343
    6.800000    1.186862    1.448496    1.968662   -0.386102   -0.033044   -0.014284
    6.900000    1.078522    1.411447    2.092987   -0.463992   -0.068208   -0.080598
    7.000000    1.281266    1.923319    1.595136   -0.846401   -0.083311   -0.034153
    7.100000    1.150868    1.646917    1.760003   -0.622899   -0.037668   -0.018820
    7.200000    1.264681    1.723632    1.476051   -0.573840   -0.034951   -0.063108
    7.300000    1.420484    1.645908    1.493530   -0.336713   -0.008496    0.018590
    7.400000    1.549561    1.747974    1.612718   -0.299061    0.061489    0.085080
    7.500000    1.607661    1.719131    1.455590   -0.174276    0.015952    0.047661
    7.600000    1.503199    1.676821    1.587120   -0.169351    0.027215    0.031446
    7.700000    1.888489    2.138201    1.494416   -0.301273   -0.015824   -0.011754
    7.800000    1.482659    1.652525    1.396388   -0.173065    0.033205    0.090068
    7.900000    1.568237    1.653373    1.750203   -0.052925    0.132602    0.120968
    8.000000    1.305361    1.260024    1.266799    0.061006    0.060797    0.071556
    8.100000    1.380272    1.421181    1.305762   -0.029106    0.020965    0.050127
    8.200000    1.326510    1.320686    1.303728    0.012219   -0.025735    0.009864
    8.300000    1.353609    1.461236    1.441988   -0.083073    0.005302    0.022180
    8.400000    1.348284    1.407424    1.396835   -0.162935   -0.029175   -0.085836
    8.500000    1.122604    1.276888    1.675293   -0.073251   -0.108352   -0.147348
    8.600000    1.336980    1.358848    1.171755   -0.004110    0.033737    0.014716
    8.700000    1.284029    1.181285    1.326656    0.189167   -0.039455   -0.061196
    8.800000    1.638321    1.449104    1.294286    0.246412   -0.099364   -0.145614
    8.900000    1.563187    1.505344    1.442512    0.082131   -0.194542   -0.263384
    9.000000    1.523865    1.417371    1.146777    0.170144   -0.072240   -0.095920
    9.100000    1.586346    1.481089    1.220954    0.144366   -0.040930   -0.023188
    9.200000    1.664029    1.448929    1.330002    0.245475   -0.104677   -0.154473
    9.300000    1.729963    1.495605    1.363500    0.285213    0.039106    0.061020
    9.400000    1.507418    1.419962    1.635328    0.110669    0.178625    0.297139
    9.500000    1.418796    1.424002    1.512408    0.000283    0.000746    0.018638
    9.600000    1.307762    1.437874    1.583069   -0.087652    0.081921    0.134124
    9.700000    1.642176    1.631595    1.338424   -0.005599    0.067939    0.119121
    9.800000    1.453495    1.431449    1.416425    0.053994   -0.087798   -0.091287
    9.900000    1.138553    1.223555    1.190746   -0.131510   -0.004170   -0.017999
   10.000000    1.224082    1.551797    1.465116   -0.465716    0.078605    0.107971
   10.100000    1.164249    1.224144    2.187102   -0.127134    0.121710    0.185695
   10.200000    1.002214    1.086525    1.685758   -0.080125   -0.016714   -0.030194
   10.300000    1.112386    1.256544    1.297734   -0.164796    0.054031    0.072885
   10.400000    1.103222    1.153054    1.348625   -0.055171    0.060549    0.054506
   10.500000    1.198367    1.192624    1.286363   -0.050269    0.092182    0.109596
   10.600000    1.234349    1.287032    1.162815   -0.020895    0.027500    0.087436
   10.700000    1.223381    1.340109    1.038679   -0.076354   -0.021211   -0.032830
   10.800000    1.111054    1.041285    1.089523    0.081046    0.000325    0.041521
   10.900000    1.104953    1.086344    1.024990    0.045706   -0.006032   -0.008752
   11.000000    1.058951    0.951988    1.047407    0.093994   -0.024867   -0.008118
   11.100000    1.218809    1.046190    1.135242    0.169408   -0.024156   -0.023379
   11.200000    1.031625    0.938592    1.035903    0.106318    0.057393    0.060973
   11.300000    1.048836    0.977783    1.043706    0.071234    0.029045    0.016075
   11.400000    1.092815    1.036355    1.065636    0.010404   -0.050387   -0.008921
   11.500000    0.925063    0.900731    0.942517    0.013221    0.010067   -0.020382
   11.600000    0.966527    0.941016    1.067435    0.024109    0.002850    0.005277
   11.700000    1.020999    0.962045    0.979387    0.027935   -0.048695    0.002729
   11.800000    0.919828    0.878729    0.994378    0.065869   -0.035846   -0.085378
   11.900000    0.841867    0.812497    1.049999    0.060246   -0.028324   -0.052582
   12.000000    0.920709    0.887409    1.027360    0.025906   -0.035332   -0.024202
   12.100000    0.851901    0.876051    0.974978    0.025125   -0.049907   -0.048564
   12.200000    0.810756    0.832508    0.940277    0.008363    0.078806    0.052869
   12.300000    0.795211    0.757389    0.914820    0.018260    0.026158    0.045065
   12.400000    0.748785    0.764395    0.839715   -0.036167    0.006307    0.039129
   12.500000    0.811470    0.814811    0.935538    0.000309   -0.008666    0.018841
   12.600000    0.871852    0.844419    0.984268    0.043414    0.034832    0.013052
   12.700000    0.853638    0.843540    1.034206    0.053926    0.035967    0.026143
   12.800000    0.931315    0.920970    1.259265    0.093651   -0.000484    0.039095
   13.000000    1.049436    1.078847    1.227383    0.051353   -0.015010   -0.022837
   13.500000    1.004078    1.001840    1.059116    0.038069   -0.039953   -0.056332
   14.000000    1.061102    1.019040    0.946034    0.007389   -0.004592   -0.047160
   14.500000    1.131037    1.022635    1.018733    0.052213   -0.007722   -0.034748
   15.000000    1.035606    0.988864    0.859894    0.073772    0.006018   -0.000911
   15.500000    0.928714    0.884159    0.760270    0.036185    0.009923    0.019088
   16.000000    0.917913    0.967548    0.713543   -0.024631    0.008491   -0.003304
   16.500000    0.866763    0.967479    0.847336   -0.029358    0.001962   -0.032308
   17.000000    1.658879    1.562917    1.548184   -0.407580   -0.153069    0.156763
   17.500000    1.155804    1.134281    0.880908   -0.050727    0.063622   -0.071269
   18.000000    0.899021    0.933611    0.829400   -0.035287   -0.006077   -0.023209
   18.500000    0.952020    1.072226    1.128821    0.039924   -0.107493    0.033722
   19.000000    1.019281    1.032286    1.008492    0.016033   -0.013343   -0.043875
   19.500000    1.105987    1.126488    1.179804    0.068164   -0.033093   -0.004331
   20.000000    1.129983    1.210346    1.283537   -0.086381    0.025800    0.015897
   20.500000    1.354443    1.455669    1.470445    0.094833    0.073120    0.280241
   21.000000    1.423674    1.174258    1.066855    0.139579    0.050472    0.083399
   21.500000    1.333778    1.328535    1.059585    0.082968    0.020486   -0.015836
   22.000000    1.177390    1.209382    1.171659   -0.017426   -0.008914   -0.067690
   22.500000    0.987519    1.008838    0.955991   -0.014350   -0.046768   -0.093302
   23.000000    1.051965    0.985560    1.043744    0.018873   -0.054164   -0.070732
   23.500000    1.056336    1.057619    0.900726   -0.037391    0.014415    0.011791
   24.000000    0.876375    1.066251    0.773923   -0.183014    0.039674    0.022073
```

Every transition under 30 eV was moved up by the 0.632 eV that brings the gap to HSE06's, with its dipole kept, and ε₁ was found again. That takes the mean static permittivity from 3.20 to 3.01, with principal values from 2.96 to 3.04.

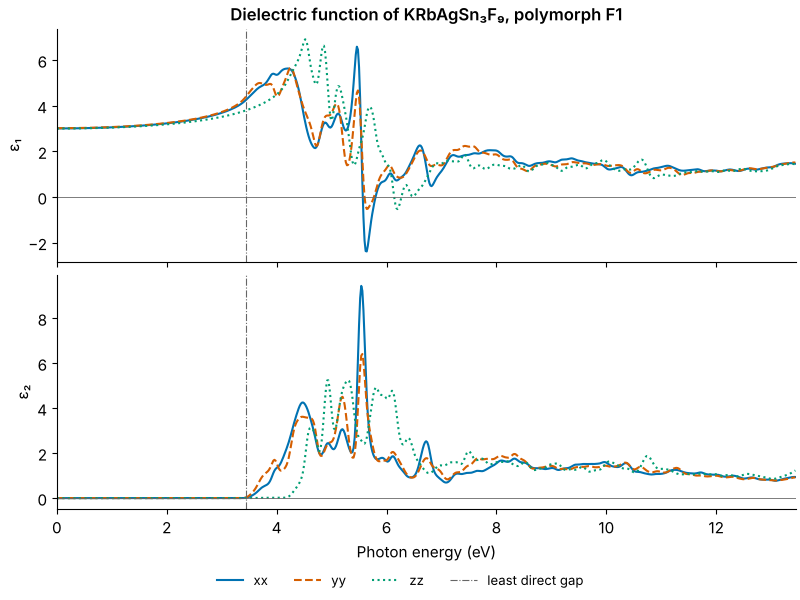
Ordering F1-1 (P1). The real (top) and imaginary (bottom) diagonal parts of the dielectric tensor from independent transitions in r²SCAN+rVV10, moved up by 0.63 eV to HSE06's gap, smoothed by 0.05 eV.

The table gives the tensor that results, in the axes above, each value as a mean over 0.02 eV. The complex index is n + ik = √ε, the absorption coefficient is α = 4πk/λ, and the reflectance face on is |(√ε − 1)/(√ε + 1)|². In the table n, k and α are those of the mean of the tensor's diagonal, and R is the mean over its three principal polarisations.

| Energy (eV) | ε₁ xx | ε₁ yy | ε₁ zz | ε₁ xy | ε₁ xz | ε₁ yz | ε₂ xx | ε₂ yy | ε₂ zz | ε₂ xy | ε₂ xz | ε₂ yz | n | k | α (1/µm) | R (%) |
| --- | --- | --- | --- | --- | --- | --- | --- | --- | --- | --- | --- | --- | --- | --- | --- | --- |
| 0.0 | 3.01 | 3.02 | 3.00 | -0.02 | -0.03 | -0.02 | 0.00 | 0.00 | 0.00 | 0.00 | 0.00 | 0.00 | 1.735 | 0.000 | 0.00 | 7.2 |
| 0.5 | 3.02 | 3.03 | 3.01 | -0.02 | -0.03 | -0.02 | 0.00 | 0.00 | 0.00 | 0.00 | 0.00 | 0.00 | 1.738 | 0.000 | 0.00 | 7.3 |
| 1.0 | 3.06 | 3.07 | 3.04 | -0.02 | -0.03 | -0.02 | 0.00 | 0.00 | 0.00 | 0.00 | 0.00 | 0.00 | 1.748 | 0.000 | 0.00 | 7.4 |
| 1.5 | 3.12 | 3.13 | 3.10 | -0.02 | -0.03 | -0.02 | 0.00 | 0.00 | 0.00 | 0.00 | 0.00 | 0.00 | 1.766 | 0.000 | 0.00 | 7.7 |
| 2.0 | 3.23 | 3.24 | 3.19 | -0.03 | -0.04 | -0.03 | 0.00 | 0.00 | 0.00 | 0.00 | 0.00 | 0.00 | 1.794 | 0.000 | 0.00 | 8.1 |
| 2.5 | 3.40 | 3.42 | 3.32 | -0.04 | -0.04 | -0.03 | 0.00 | 0.00 | 0.00 | 0.00 | 0.00 | 0.00 | 1.838 | 0.000 | 0.00 | 8.7 |
| 2.6 | 3.44 | 3.47 | 3.35 | -0.04 | -0.04 | -0.03 | 0.00 | 0.00 | 0.00 | 0.00 | 0.00 | 0.00 | 1.849 | 0.000 | 0.00 | 8.9 |
| 2.7 | 3.49 | 3.52 | 3.38 | -0.04 | -0.05 | -0.03 | 0.00 | 0.00 | 0.00 | 0.00 | 0.00 | 0.00 | 1.862 | 0.000 | 0.00 | 9.1 |
| 2.8 | 3.55 | 3.58 | 3.42 | -0.05 | -0.05 | -0.03 | 0.00 | 0.00 | 0.00 | 0.00 | 0.00 | 0.00 | 1.875 | 0.000 | 0.00 | 9.3 |
| 2.9 | 3.61 | 3.65 | 3.47 | -0.06 | -0.05 | -0.03 | 0.00 | 0.00 | 0.00 | 0.00 | 0.00 | 0.00 | 1.891 | 0.000 | 0.00 | 9.5 |
| 3.0 | 3.69 | 3.72 | 3.51 | -0.06 | -0.05 | -0.04 | 0.00 | 0.00 | 0.00 | 0.00 | 0.00 | 0.00 | 1.908 | 0.000 | 0.00 | 9.8 |
| 3.1 | 3.77 | 3.82 | 3.57 | -0.08 | -0.05 | -0.04 | 0.00 | 0.00 | 0.00 | 0.00 | 0.00 | 0.00 | 1.928 | 0.000 | 0.00 | 10.0 |
| 3.2 | 3.87 | 3.93 | 3.62 | -0.09 | -0.06 | -0.04 | 0.00 | 0.00 | 0.00 | 0.00 | 0.00 | 0.00 | 1.952 | 0.000 | 0.00 | 10.4 |
| 3.3 | 4.00 | 4.07 | 3.69 | -0.12 | -0.06 | -0.04 | 0.00 | 0.00 | 0.00 | 0.00 | 0.00 | 0.00 | 1.979 | 0.000 | 0.00 | 10.8 |
| 3.4 | 4.16 | 4.26 | 3.76 | -0.17 | -0.06 | -0.05 | 0.00 | 0.00 | 0.00 | 0.00 | 0.00 | 0.00 | 2.015 | 0.000 | 0.00 | 11.3 |
| 3.5 | 4.39 | 4.59 | 3.85 | -0.29 | -0.07 | -0.05 | 0.05 | 0.09 | 0.00 | -0.06 | 0.00 | 0.00 | 2.068 | 0.011 | 0.40 | 12.1 |
| 3.6 | 4.62 | 4.85 | 3.94 | -0.34 | -0.07 | -0.05 | 0.17 | 0.35 | 0.01 | -0.24 | 0.00 | 0.00 | 2.115 | 0.042 | 1.52 | 12.8 |
| 3.7 | 4.85 | 5.06 | 4.04 | -0.31 | -0.07 | -0.05 | 0.42 | 0.84 | 0.01 | -0.57 | 0.01 | -0.01 | 2.159 | 0.099 | 3.71 | 13.6 |
| 3.8 | 4.95 | 4.88 | 4.16 | 0.04 | -0.08 | -0.05 | 0.56 | 1.11 | 0.01 | -0.75 | 0.01 | 0.00 | 2.164 | 0.130 | 5.01 | 13.9 |
| 3.9 | 5.40 | 5.00 | 4.31 | 0.45 | -0.09 | -0.05 | 0.71 | 1.27 | 0.01 | -0.76 | 0.02 | 0.00 | 2.219 | 0.150 | 5.92 | 14.8 |
| 4.0 | 4.99 | 3.61 | 4.48 | 1.71 | -0.12 | -0.07 | 1.07 | 1.01 | 0.01 | 0.02 | 0.03 | 0.02 | 2.094 | 0.167 | 6.76 | 12.7 |
| 4.1 | 5.60 | 4.83 | 4.72 | 0.94 | -0.14 | -0.08 | 1.68 | 1.20 | 0.02 | 0.53 | 0.04 | 0.03 | 2.258 | 0.214 | 8.89 | 15.3 |
| 4.2 | 5.63 | 5.36 | 5.07 | 0.31 | -0.19 | -0.12 | 2.31 | 1.43 | 0.02 | 1.02 | 0.06 | 0.05 | 2.330 | 0.269 | 11.45 | 16.9 |
| 4.3 | 5.54 | 5.67 | 5.59 | -0.17 | -0.27 | -0.19 | 3.31 | 3.32 | 0.30 | -0.23 | 0.02 | 0.01 | 2.414 | 0.478 | 20.85 | 19.3 |
| 4.4 | 4.85 | 4.66 | 6.02 | 0.37 | -0.34 | -0.23 | 4.00 | 3.52 | 0.60 | 0.41 | -0.04 | -0.01 | 2.347 | 0.576 | 25.71 | 19.6 |
| 4.5 | 3.36 | 3.73 | 6.79 | -0.21 | -0.44 | -0.30 | 4.31 | 3.58 | 1.01 | 0.93 | -0.12 | -0.04 | 2.250 | 0.659 | 30.05 | 20.1 |
| 4.6 | 2.25 | 2.99 | 4.41 | -0.73 | 0.08 | -0.05 | 3.75 | 3.62 | 3.64 | 0.22 | -0.54 | -0.34 | 2.012 | 0.912 | 42.52 | 19.3 |
| 4.7 | 1.84 | 1.75 | 4.44 | 0.06 | -0.08 | -0.06 | 2.93 | 3.75 | 3.69 | -0.85 | -0.29 | -0.25 | 1.878 | 0.921 | 43.87 | 18.3 |
| 4.8 | 2.84 | 3.05 | 6.05 | -0.35 | -0.39 | -0.34 | 1.72 | 1.57 | 1.45 | 0.16 | -0.02 | -0.11 | 2.033 | 0.389 | 18.94 | 13.2 |
| 4.9 | 3.48 | 3.67 | 6.70 | -0.06 | -0.93 | -0.48 | 2.58 | 2.31 | 5.72 | 0.19 | -0.92 | -0.74 | 2.284 | 0.775 | 38.46 | 18.6 |
| 5.0 | 2.85 | 3.45 | 2.08 | -0.76 | 0.51 | 0.58 | 1.95 | 2.17 | 2.53 | -0.16 | -0.42 | -0.39 | 1.784 | 0.622 | 31.53 | 13.6 |
| 5.1 | 3.76 | 4.30 | 5.36 | -0.66 | -0.13 | 0.17 | 2.33 | 3.26 | 3.17 | -1.10 | -0.55 | -0.25 | 2.215 | 0.659 | 34.04 | 17.5 |
| 5.2 | 2.95 | 2.39 | 4.14 | 0.68 | 0.12 | 0.14 | 3.39 | 4.98 | 5.04 | -1.87 | -0.93 | -0.34 | 2.077 | 1.076 | 56.72 | 22.2 |
| 5.3 | 2.88 | 0.97 | 3.19 | 2.39 | 0.62 | 0.33 | 2.17 | 2.45 | 5.09 | -0.34 | -1.05 | -0.70 | 1.781 | 0.908 | 48.79 | 23.4 |
| 5.4 | 4.36 | 2.78 | 0.87 | 1.97 | 1.42 | 0.93 | 1.72 | 1.44 | 3.81 | 0.30 | -0.48 | -0.28 | 1.762 | 0.659 | 36.08 | 17.0 |
| 5.5 | 10.61 | 7.17 | 2.44 | 4.65 | 2.30 | 1.56 | 8.67 | 5.22 | 2.50 | 4.33 | 1.11 | 0.84 | 2.776 | 0.984 | 54.86 | 22.8 |
| 5.6 | -4.67 | -2.04 | 2.53 | -3.48 | -0.23 | -0.34 | 6.18 | 5.21 | 1.88 | 1.51 | 0.62 | 0.46 | 1.274 | 1.737 | 98.59 | 33.3 |
| 5.7 | -1.27 | -0.43 | 3.50 | -1.18 | -0.18 | -0.17 | 2.47 | 3.29 | 4.19 | -0.85 | -0.24 | -0.35 | 1.409 | 1.178 | 68.03 | 32.6 |
| 5.8 | 0.11 | 0.25 | 2.81 | -0.33 | 0.22 | 0.17 | 1.66 | 1.64 | 6.04 | 0.08 | -0.24 | -0.25 | 1.474 | 1.057 | 62.11 | 20.1 |
| 5.9 | 0.68 | 1.03 | 2.15 | -0.55 | 0.59 | 0.41 | 1.84 | 1.72 | 4.68 | 0.03 | 0.07 | 0.09 | 1.469 | 0.934 | 55.87 | 16.5 |
| 6.0 | 0.46 | 1.10 | 0.99 | -0.79 | 0.35 | 0.20 | 1.47 | 1.56 | 4.56 | -0.25 | 0.15 | 0.12 | 1.326 | 0.953 | 57.96 | 18.1 |
| 6.1 | 1.08 | 1.13 | 1.16 | 0.11 | -0.22 | -0.17 | 2.22 | 2.35 | 5.81 | -0.32 | 0.88 | 0.53 | 1.543 | 1.121 | 69.28 | 18.5 |
| 6.2 | 0.67 | 0.87 | -0.98 | -0.12 | 0.10 | 0.08 | 1.37 | 1.79 | 3.06 | -0.38 | -0.29 | -0.21 | 1.066 | 0.973 | 61.14 | 17.7 |
| 6.3 | 0.89 | 0.84 | 0.37 | 0.01 | 0.20 | 0.15 | 1.31 | 1.37 | 2.26 | 0.03 | 0.18 | 0.11 | 1.115 | 0.738 | 47.11 | 11.0 |
| 6.4 | 1.31 | 1.21 | 0.31 | 0.06 | 0.28 | 0.20 | 0.88 | 0.93 | 3.17 | -0.06 | -0.08 | -0.01 | 1.194 | 0.695 | 45.09 | 10.1 |
| 6.5 | 1.76 | 1.65 | -0.15 | 0.09 | 0.21 | 0.12 | 0.89 | 0.86 | 1.86 | 0.02 | 0.30 | 0.18 | 1.165 | 0.518 | 34.13 | 9.5 |
| 6.6 | 2.37 | 2.07 | 0.27 | 0.38 | 0.11 | 0.08 | 1.50 | 1.27 | 1.66 | 0.25 | 0.34 | 0.20 | 1.364 | 0.541 | 36.16 | 9.7 |
| 6.7 | 1.77 | 1.84 | 0.64 | -0.07 | -0.12 | -0.05 | 2.41 | 1.72 | 1.18 | 0.94 | 0.38 | 0.25 | 1.358 | 0.652 | 44.27 | 9.7 |
| 6.8 | -0.12 | 1.12 | 1.17 | -1.58 | -0.41 | -0.24 | 1.42 | 1.34 | 1.04 | 0.12 | 0.09 | 0.07 | 1.044 | 0.607 | 41.82 | 18.1 |
| 6.9 | 0.80 | 1.42 | 1.52 | -0.83 | -0.17 | -0.13 | 0.97 | 1.30 | 1.35 | -0.36 | -0.03 | 0.02 | 1.220 | 0.494 | 34.56 | 8.8 |
| 7.0 | 1.09 | 1.28 | 1.37 | -0.34 | -0.09 | -0.08 | 0.83 | 1.21 | 1.48 | -0.47 | -0.08 | -0.04 | 1.216 | 0.481 | 34.14 | 5.6 |
| 7.1 | 1.56 | 1.72 | 1.67 | -0.25 | 0.03 | 0.00 | 0.65 | 0.74 | 1.50 | -0.19 | -0.04 | -0.01 | 1.335 | 0.362 | 26.03 | 4.6 |
| 7.2 | 1.98 | 2.14 | 1.53 | -0.28 | 0.08 | 0.04 | 0.93 | 0.99 | 1.57 | -0.14 | 0.02 | 0.03 | 1.431 | 0.407 | 29.68 | 6.1 |
| 7.3 | 1.74 | 1.98 | 1.51 | -0.31 | -0.02 | -0.03 | 1.10 | 1.15 | 1.78 | -0.16 | 0.09 | 0.06 | 1.405 | 0.478 | 35.38 | 6.8 |
| 7.4 | 1.86 | 2.31 | 2.06 | -0.54 | -0.12 | -0.13 | 1.01 | 1.19 | 1.36 | -0.28 | 0.05 | 0.03 | 1.495 | 0.396 | 29.72 | 6.3 |
| 7.5 | 1.81 | 2.13 | 1.41 | -0.38 | -0.11 | -0.10 | 1.11 | 1.46 | 2.28 | -0.47 | -0.03 | -0.03 | 1.448 | 0.559 | 42.47 | 8.5 |
| 7.6 | 1.96 | 2.32 | 1.22 | -0.41 | 0.01 | -0.03 | 1.17 | 1.64 | 1.55 | -0.63 | -0.08 | -0.07 | 1.444 | 0.504 | 38.81 | 7.6 |
| 7.7 | 1.85 | 1.84 | 1.39 | 0.06 | 0.01 | 0.03 | 1.15 | 1.64 | 1.79 | -0.64 | -0.05 | -0.07 | 1.409 | 0.541 | 42.21 | 8.0 |
| 7.8 | 2.05 | 1.95 | 1.09 | 0.14 | 0.04 | 0.03 | 1.27 | 1.80 | 1.62 | -0.68 | -0.11 | -0.05 | 1.415 | 0.553 | 43.76 | 8.7 |
| 7.9 | 2.07 | 1.82 | 1.42 | 0.30 | 0.12 | 0.08 | 1.46 | 1.80 | 1.47 | -0.45 | -0.02 | -0.05 | 1.438 | 0.547 | 43.82 | 8.4 |
| 8.0 | 2.05 | 1.89 | 1.43 | 0.22 | 0.10 | 0.07 | 1.56 | 1.89 | 1.57 | -0.41 | 0.05 | 0.05 | 1.457 | 0.574 | 46.51 | 8.8 |
| 8.1 | 1.77 | 1.55 | 1.27 | 0.37 | 0.03 | 0.01 | 1.70 | 1.88 | 1.55 | -0.32 | 0.07 | 0.03 | 1.384 | 0.619 | 50.79 | 9.1 |
| 8.2 | 1.74 | 1.59 | 1.30 | 0.24 | 0.04 | 0.03 | 1.65 | 1.89 | 1.77 | -0.26 | 0.02 | 0.01 | 1.395 | 0.634 | 52.72 | 9.4 |
| 8.3 | 1.86 | 1.79 | 1.27 | 0.11 | -0.01 | 0.00 | 1.91 | 2.15 | 1.53 | -0.27 | 0.05 | 0.04 | 1.435 | 0.649 | 54.62 | 9.7 |
| 8.4 | 1.41 | 1.19 | 1.35 | 0.30 | 0.08 | 0.05 | 1.61 | 1.79 | 1.34 | -0.19 | 0.03 | 0.01 | 1.299 | 0.609 | 51.81 | 8.4 |
| 8.5 | 1.47 | 1.20 | 1.42 | 0.35 | 0.02 | 0.05 | 1.61 | 1.74 | 1.67 | -0.10 | 0.15 | 0.09 | 1.326 | 0.631 | 54.33 | 9.0 |
| 8.6 | 1.27 | 1.07 | 1.02 | 0.22 | -0.07 | -0.08 | 1.42 | 1.37 | 1.40 | 0.05 | 0.08 | 0.08 | 1.206 | 0.578 | 50.42 | 7.4 |
| 8.7 | 1.49 | 1.43 | 1.36 | 0.09 | -0.09 | -0.07 | 1.31 | 1.30 | 1.18 | 0.03 | 0.07 | 0.03 | 1.291 | 0.490 | 43.18 | 5.9 |
| 8.8 | 1.51 | 1.42 | 1.42 | 0.10 | -0.09 | -0.07 | 1.35 | 1.34 | 1.36 | 0.03 | 0.04 | -0.01 | 1.310 | 0.517 | 46.07 | 6.5 |
| 8.9 | 1.57 | 1.49 | 1.54 | 0.07 | -0.09 | -0.03 | 1.22 | 1.39 | 1.25 | -0.11 | 0.04 | 0.01 | 1.329 | 0.484 | 43.67 | 6.1 |
| 9.0 | 1.60 | 1.44 | 1.35 | 0.16 | -0.14 | -0.05 | 1.33 | 1.43 | 1.51 | -0.25 | -0.06 | -0.03 | 1.324 | 0.539 | 49.12 | 7.1 |
| 9.1 | 1.47 | 1.31 | 1.37 | 0.29 | -0.05 | -0.02 | 1.19 | 1.23 | 1.59 | -0.01 | -0.14 | -0.08 | 1.286 | 0.520 | 47.93 | 6.6 |
| 9.2 | 1.65 | 1.46 | 1.07 | 0.27 | 0.02 | 0.02 | 1.36 | 1.33 | 1.24 | 0.00 | 0.03 | 0.05 | 1.286 | 0.510 | 47.60 | 6.5 |
| 9.3 | 1.64 | 1.41 | 1.36 | 0.35 | -0.05 | -0.05 | 1.32 | 1.25 | 1.26 | 0.11 | -0.08 | -0.04 | 1.307 | 0.489 | 46.07 | 6.2 |
| 9.4 | 1.76 | 1.59 | 1.33 | 0.22 | -0.09 | -0.08 | 1.48 | 1.36 | 1.20 | 0.16 | -0.07 | -0.04 | 1.346 | 0.500 | 47.67 | 6.5 |
| 9.5 | 1.62 | 1.54 | 1.48 | 0.10 | -0.05 | -0.06 | 1.45 | 1.41 | 1.25 | 0.06 | -0.17 | -0.12 | 1.344 | 0.510 | 49.07 | 6.6 |
| 9.6 | 1.53 | 1.51 | 1.14 | 0.04 | 0.21 | 0.14 | 1.56 | 1.39 | 1.49 | 0.23 | -0.23 | -0.17 | 1.308 | 0.566 | 55.04 | 7.6 |
| 9.7 | 1.55 | 1.46 | 1.42 | 0.08 | 0.16 | 0.10 | 1.57 | 1.49 | 1.15 | 0.13 | -0.07 | -0.06 | 1.324 | 0.529 | 51.96 | 6.8 |
| 9.8 | 1.53 | 1.47 | 1.51 | 0.05 | 0.12 | 0.08 | 1.49 | 1.33 | 1.28 | 0.21 | -0.13 | -0.08 | 1.329 | 0.513 | 50.94 | 6.6 |
| 9.9 | 1.50 | 1.48 | 1.63 | 0.01 | 0.23 | 0.15 | 1.45 | 1.33 | 1.19 | 0.13 | 0.07 | 0.03 | 1.334 | 0.495 | 49.70 | 6.3 |
| 10.0 | 1.19 | 1.33 | 1.59 | -0.16 | 0.18 | 0.12 | 1.63 | 1.46 | 1.63 | 0.20 | 0.25 | 0.15 | 1.315 | 0.598 | 60.60 | 8.1 |
| 10.1 | 1.22 | 1.39 | 1.20 | -0.17 | -0.08 | -0.04 | 1.36 | 1.37 | 1.61 | -0.05 | 0.07 | 0.03 | 1.264 | 0.572 | 58.54 | 7.4 |
| 10.2 | 1.23 | 1.40 | 1.17 | -0.16 | 0.05 | 0.04 | 1.36 | 1.41 | 1.53 | -0.04 | 0.11 | 0.05 | 1.261 | 0.568 | 58.70 | 7.3 |
| 10.3 | 1.36 | 1.38 | 1.21 | -0.05 | -0.03 | -0.02 | 1.50 | 1.55 | 1.27 | -0.07 | 0.13 | 0.09 | 1.277 | 0.563 | 58.75 | 7.2 |
| 10.4 | 0.98 | 1.03 | 1.26 | -0.05 | -0.11 | -0.05 | 1.56 | 1.58 | 1.33 | 0.03 | 0.00 | -0.04 | 1.211 | 0.616 | 64.91 | 8.1 |
| 10.5 | 0.98 | 1.14 | 1.30 | -0.23 | 0.06 | 0.05 | 1.12 | 1.18 | 1.02 | -0.07 | 0.01 | 0.04 | 1.169 | 0.475 | 50.55 | 5.4 |
| 10.6 | 1.11 | 1.27 | 1.64 | -0.22 | 0.10 | 0.07 | 1.17 | 1.45 | 1.23 | -0.34 | 0.04 | 0.04 | 1.265 | 0.507 | 54.47 | 6.3 |
| 10.7 | 1.15 | 0.99 | 1.71 | 0.19 | 0.04 | 0.03 | 1.06 | 1.24 | 1.92 | -0.24 | 0.13 | 0.09 | 1.261 | 0.557 | 60.41 | 7.3 |
| 10.8 | 1.17 | 1.10 | 1.00 | 0.12 | -0.05 | -0.04 | 1.02 | 1.13 | 1.82 | -0.09 | -0.01 | -0.01 | 1.185 | 0.559 | 61.16 | 6.9 |
| 10.9 | 1.27 | 1.24 | 0.86 | 0.06 | 0.06 | 0.04 | 1.11 | 1.24 | 1.34 | -0.16 | 0.05 | 0.02 | 1.181 | 0.521 | 57.58 | 6.3 |
| 11.0 | 1.35 | 1.17 | 1.03 | 0.17 | -0.01 | 0.00 | 1.07 | 1.15 | 1.29 | -0.08 | 0.08 | 0.06 | 1.193 | 0.489 | 54.56 | 5.7 |
| 11.1 | 1.40 | 1.28 | 0.96 | 0.13 | 0.01 | 0.00 | 1.10 | 1.07 | 1.24 | -0.05 | 0.09 | 0.07 | 1.199 | 0.475 | 53.44 | 5.4 |
| 11.2 | 1.29 | 1.22 | 0.90 | 0.14 | -0.06 | -0.08 | 1.27 | 1.29 | 1.19 | -0.02 | 0.09 | 0.05 | 1.189 | 0.525 | 59.56 | 6.3 |
| 11.3 | 1.19 | 1.06 | 0.98 | 0.17 | -0.10 | -0.06 | 1.29 | 1.43 | 1.06 | -0.12 | 0.00 | -0.01 | 1.168 | 0.538 | 61.62 | 6.5 |
| 11.4 | 1.13 | 0.93 | 1.09 | 0.21 | -0.02 | -0.02 | 1.15 | 1.10 | 1.03 | 0.07 | 0.02 | 0.01 | 1.133 | 0.482 | 55.69 | 5.4 |
| 11.5 | 1.18 | 1.08 | 1.06 | 0.13 | -0.05 | -0.03 | 1.10 | 1.06 | 1.09 | 0.07 | -0.02 | -0.02 | 1.153 | 0.470 | 54.83 | 5.1 |
| 11.6 | 1.19 | 1.02 | 1.11 | 0.15 | -0.05 | -0.04 | 1.08 | 1.01 | 1.07 | 0.09 | 0.01 | 0.00 | 1.147 | 0.458 | 53.89 | 4.9 |
| 11.7 | 1.24 | 1.14 | 1.16 | 0.10 | -0.01 | 0.01 | 1.18 | 1.04 | 1.11 | 0.14 | -0.04 | -0.03 | 1.184 | 0.469 | 55.59 | 5.1 |
| 11.8 | 1.11 | 1.11 | 1.10 | 0.02 | 0.01 | 0.03 | 1.03 | 0.94 | 1.03 | 0.12 | 0.03 | 0.04 | 1.139 | 0.439 | 52.46 | 4.4 |
| 11.9 | 1.17 | 1.18 | 1.13 | -0.04 | -0.05 | -0.04 | 1.06 | 0.99 | 1.04 | 0.10 | 0.02 | 0.05 | 1.164 | 0.442 | 53.32 | 4.6 |
| 12.0 | 1.19 | 1.17 | 1.11 | -0.01 | -0.04 | -0.04 | 1.04 | 1.01 | 1.09 | 0.01 | -0.02 | -0.04 | 1.165 | 0.450 | 54.73 | 4.7 |
| 12.1 | 1.10 | 1.11 | 1.12 | 0.02 | -0.04 | -0.01 | 0.95 | 0.91 | 0.95 | 0.01 | -0.01 | 0.01 | 1.133 | 0.415 | 50.86 | 4.0 |
| 12.2 | 1.20 | 1.19 | 1.18 | 0.03 | 0.00 | -0.03 | 0.94 | 0.92 | 1.04 | 0.02 | -0.02 | 0.00 | 1.165 | 0.414 | 51.13 | 4.1 |
| 12.3 | 1.22 | 1.18 | 1.12 | 0.05 | -0.04 | -0.04 | 1.03 | 0.99 | 1.01 | 0.02 | 0.02 | -0.03 | 1.166 | 0.432 | 53.89 | 4.4 |
| 12.4 | 1.13 | 1.16 | 1.24 | 0.03 | -0.07 | -0.01 | 0.96 | 0.88 | 0.94 | 0.07 | -0.04 | -0.02 | 1.156 | 0.400 | 50.31 | 3.8 |
| 12.5 | 1.19 | 1.20 | 1.24 | 0.02 | 0.00 | -0.01 | 0.85 | 0.81 | 1.01 | 0.05 | -0.05 | -0.02 | 1.164 | 0.383 | 48.49 | 3.6 |
| 12.6 | 1.26 | 1.27 | 1.11 | 0.01 | 0.02 | 0.00 | 0.90 | 0.86 | 1.06 | 0.02 | -0.04 | -0.03 | 1.173 | 0.402 | 51.31 | 4.0 |
| 12.7 | 1.17 | 1.21 | 1.11 | 0.00 | 0.03 | 0.05 | 0.91 | 0.92 | 1.05 | 0.04 | -0.04 | -0.06 | 1.156 | 0.415 | 53.47 | 4.1 |
| 12.8 | 1.24 | 1.24 | 1.12 | -0.01 | 0.08 | 0.08 | 0.82 | 0.82 | 0.99 | 0.04 | 0.02 | 0.05 | 1.159 | 0.379 | 49.21 | 3.6 |
| 12.9 | 1.28 | 1.25 | 1.16 | 0.02 | 0.02 | -0.01 | 0.83 | 0.81 | 0.92 | 0.00 | 0.04 | 0.04 | 1.169 | 0.366 | 47.88 | 3.4 |
| 13.0 | 1.27 | 1.30 | 1.23 | -0.01 | -0.01 | -0.02 | 0.88 | 0.85 | 0.85 | 0.00 | 0.06 | 0.02 | 1.182 | 0.363 | 47.87 | 3.4 |
| 13.1 | 1.42 | 1.39 | 1.37 | 0.07 | -0.02 | 0.00 | 0.75 | 0.78 | 0.87 | -0.03 | 0.02 | 0.00 | 1.224 | 0.326 | 43.28 | 3.1 |
| 13.2 | 1.47 | 1.45 | 1.40 | 0.08 | -0.01 | 0.01 | 0.82 | 0.79 | 0.93 | 0.03 | 0.02 | 0.03 | 1.247 | 0.340 | 45.43 | 3.4 |
| 13.3 | 1.45 | 1.47 | 1.42 | 0.05 | -0.02 | -0.01 | 0.89 | 0.84 | 1.04 | 0.07 | 0.04 | 0.04 | 1.258 | 0.367 | 49.47 | 3.9 |
| 13.4 | 1.45 | 1.51 | 1.48 | 0.01 | -0.01 | -0.03 | 0.98 | 0.94 | 1.19 | 0.11 | 0.02 | 0.00 | 1.282 | 0.405 | 55.03 | 4.6 |
| 13.5 | 1.50 | 1.56 | 1.32 | -0.03 | -0.05 | 0.00 | 0.94 | 1.02 | 1.32 | 0.00 | 0.02 | -0.01 | 1.282 | 0.427 | 58.42 | 5.0 |
| 14.0 | 1.24 | 1.27 | 0.99 | -0.08 | -0.04 | -0.06 | 1.10 | 0.98 | 1.15 | 0.04 | -0.02 | -0.01 | 1.173 | 0.460 | 65.30 | 5.0 |
| 14.5 | 1.32 | 1.26 | 1.08 | -0.02 | -0.01 | 0.02 | 1.11 | 1.10 | 0.98 | 0.03 | -0.04 | -0.02 | 1.191 | 0.446 | 65.57 | 4.7 |
| 15.0 | 1.26 | 1.22 | 1.00 | 0.01 | 0.01 | 0.07 | 1.10 | 1.09 | 1.00 | 0.01 | -0.03 | -0.04 | 1.168 | 0.453 | 68.92 | 4.8 |
| 15.5 | 1.21 | 1.21 | 1.00 | -0.01 | 0.03 | 0.00 | 1.07 | 1.05 | 0.89 | 0.07 | 0.03 | 0.01 | 1.153 | 0.434 | 68.16 | 4.4 |
| 16.0 | 1.16 | 1.21 | 1.06 | -0.02 | 0.00 | 0.00 | 0.96 | 0.97 | 0.75 | 0.06 | -0.02 | 0.01 | 1.138 | 0.392 | 63.58 | 3.7 |
| 16.5 | 1.09 | 1.16 | 1.13 | -0.14 | -0.01 | 0.01 | 0.98 | 0.96 | 0.78 | -0.01 | 0.03 | 0.02 | 1.134 | 0.399 | 66.77 | 3.8 |
| 17.0 | 1.21 | 1.33 | 1.32 | -0.11 | -0.01 | 0.00 | 0.85 | 0.84 | 0.72 | 0.00 | -0.02 | -0.01 | 1.185 | 0.339 | 58.37 | 3.1 |
| 17.5 | 1.70 | 1.61 | 1.86 | -0.24 | 0.03 | -0.04 | 1.02 | 1.04 | 0.89 | -0.11 | -0.01 | 0.00 | 1.362 | 0.362 | 64.19 | 4.7 |
| 18.0 | 0.95 | 0.80 | 0.86 | 0.16 | 0.02 | 0.03 | 1.17 | 1.35 | 0.95 | -0.14 | -0.06 | 0.14 | 1.078 | 0.537 | 98.05 | 6.5 |
| 18.5 | 1.10 | 0.97 | 1.17 | 0.11 | -0.01 | 0.00 | 0.90 | 0.97 | 0.88 | -0.06 | -0.05 | -0.01 | 1.117 | 0.411 | 76.99 | 4.0 |
| 19.0 | 1.14 | 1.28 | 1.32 | 0.04 | 0.05 | -0.02 | 1.20 | 1.07 | 1.14 | 0.08 | -0.05 | -0.04 | 1.211 | 0.469 | 90.30 | 5.2 |
| 19.5 | 0.92 | 0.99 | 1.02 | -0.01 | 0.02 | 0.01 | 1.25 | 1.28 | 1.04 | 0.12 | -0.08 | 0.01 | 1.121 | 0.531 | 104.99 | 6.2 |
| 20.0 | 1.10 | 1.12 | 1.16 | -0.05 | -0.03 | 0.00 | 1.21 | 1.23 | 1.19 | 0.13 | -0.05 | -0.04 | 1.179 | 0.514 | 104.17 | 5.9 |
| 20.5 | 0.96 | 0.93 | 0.93 | 0.00 | 0.06 | 0.00 | 1.22 | 1.19 | 1.36 | -0.08 | 0.08 | 0.07 | 1.120 | 0.561 | 116.66 | 6.9 |
| 21.0 | 0.89 | 0.83 | 0.90 | 0.01 | 0.04 | -0.04 | 1.05 | 1.08 | 1.05 | 0.04 | 0.03 | -0.01 | 1.059 | 0.500 | 106.39 | 5.7 |
| 21.5 | 1.01 | 0.90 | 0.63 | 0.09 | -0.06 | 0.00 | 1.15 | 1.08 | 1.08 | 0.02 | 0.07 | 0.02 | 1.058 | 0.521 | 113.52 | 6.3 |
| 22.0 | 0.89 | 0.94 | 0.72 | 0.01 | -0.05 | -0.06 | 1.35 | 1.41 | 1.21 | 0.07 | 0.02 | 0.00 | 1.100 | 0.600 | 133.90 | 7.8 |
| 22.5 | 0.44 | 0.51 | 0.56 | -0.10 | -0.11 | -0.07 | 1.20 | 1.17 | 1.11 | -0.08 | 0.00 | -0.10 | 0.940 | 0.617 | 140.79 | 9.5 |
| 23.0 | 0.44 | 0.45 | 0.38 | -0.02 | -0.07 | -0.06 | 1.07 | 1.08 | 1.24 | -0.04 | -0.08 | -0.03 | 0.903 | 0.626 | 145.86 | 10.0 |
| 23.5 | 0.56 | 0.52 | 0.46 | -0.03 | -0.04 | 0.04 | 1.18 | 1.01 | 1.25 | 0.00 | -0.12 | -0.10 | 0.940 | 0.611 | 145.48 | 9.1 |
| 24.0 | 0.46 | 0.67 | 0.40 | -0.02 | 0.08 | 0.04 | 0.98 | 1.02 | 0.89 | -0.02 | -0.04 | 0.00 | 0.895 | 0.538 | 130.92 | 8.0 |
| 24.5 | 0.28 | 0.30 | 0.33 | -0.10 | 0.02 | -0.01 | 0.91 | 1.00 | 0.79 | -0.01 | 0.03 | 0.00 | 0.792 | 0.567 | 140.87 | 10.4 |
| 25.0 | 0.23 | 0.12 | 0.35 | -0.03 | 0.03 | -0.03 | 0.85 | 0.97 | 0.84 | -0.08 | 0.05 | -0.01 | 0.758 | 0.584 | 148.03 | 11.7 |

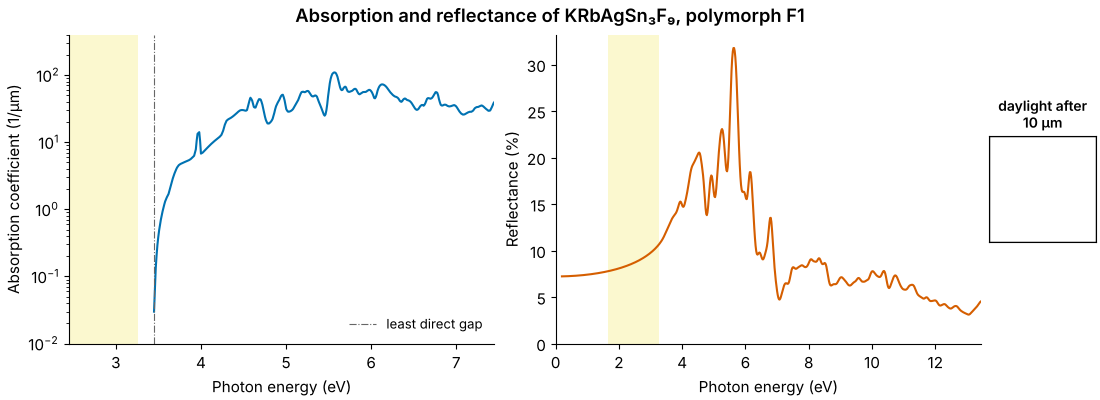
Ordering F1-1 (P1). The absorption coefficient of the mean permittivity (left), and the reflectance face on as a mean over polarisations, smoothed by 0.05 eV (middle), moved up by 0.63 eV to HSE06's gap. Yellow marks the visible range. The square is the colour of daylight after 10 µm of the crystal, with no loss to reflection.

Daylight that has passed 10 µm of the crystal has the CIELAB coordinates L* 100, a* 0, b* 0, which is colourless. With no shift it has L* 100, a* -8, b* 15, which is pale yellow-green. Daylight and the eye are the CIE's standards, D65 and the observer of 1931. Excitons, which are left out, absorb below the gap, and so could colour it.

These are the most prominent peaks of the mean ε₂ between bands below 13 eV, after smoothing by 0.1 eV. The shares are those of the transitions within 0.25 eV of each, by the shells on which they start and end.

| Energy (eV) | ε₂ | Largest shares |
| --- | --- | --- |
| 4.58 | 3.17 | F p → F p 8%, F p → Sn p 8% and F p → Sn s 8% |
| 5.56 | 4.61 | F p → Sn p 12% and F p → F p 9% |
| 8.22 | 1.70 | F p → Sn p 23%, F p → F p 15% and F p → Sn s 10% |

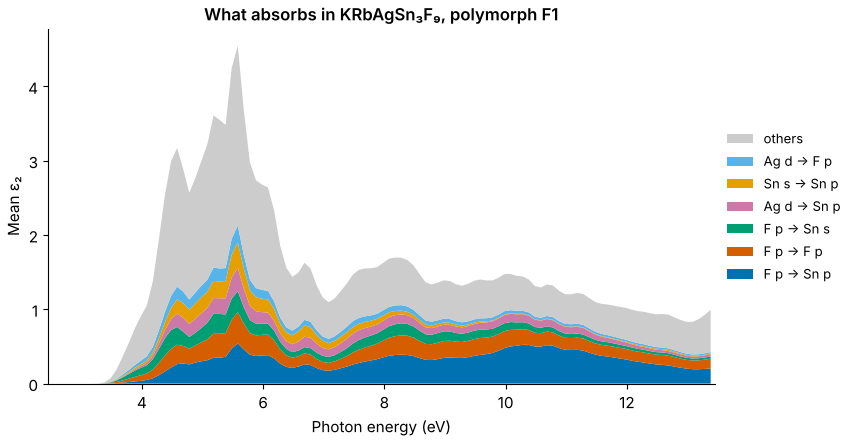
Ordering F1-1 (P1). The mean ε₂, moved up by 0.63 eV to HSE06's gap, smoothed by 0.1 eV and split by the shells on which its transitions start and end. The shares are those at the coarser mesh's points, by the states' weights in the atoms' spheres.

#### Energy loss and films

A fast electron loses energy in proportion to −Im(1/ε), which peaks at a plasmon, where ε₁ passes through zero. A peak at which ε₁ stays far from zero comes from transitions between bands, and the main plasmon can lie above the range shown. Local fields, which are left out, move such peaks, and transitions above 30 eV count here only by their static part. The curve is highest near the end of its range, and isn't reliable there, since local fields can damp such a rise strongly and the calculated bands are running out.

A free-standing film of thickness d passes the share |(1 − r²) e^(iδ) / (1 − r² e^(2iδ))|² of the light, with r = (√ε − 1)/(√ε + 1) and δ = 2π √ε d/λ. The table gives it in %, for the mean permittivity.

| Wavelength (nm) | 50 nm | 200 nm | 1000 nm |
| --- | --- | --- | --- |
| 193 | 13.3 | 0.0 | 0.0 |
| 248 | 18.1 | 0.1 | 0.0 |
| 355 | 62.4 | 64.7 | 49.4 |
| 405 | 67.3 | 95.3 | 67.2 |
| 486 | 73.3 | 70.3 | 71.8 |
| 589 | 79.3 | 86.0 | 95.1 |
| 656 | 82.3 | 97.2 | 73.2 |
| 1064 | 92.1 | 78.8 | 81.7 |
| 1550 | 96.1 | 75.0 | 85.5 |
| 2500 | 98.4 | 83.4 | 77.0 |

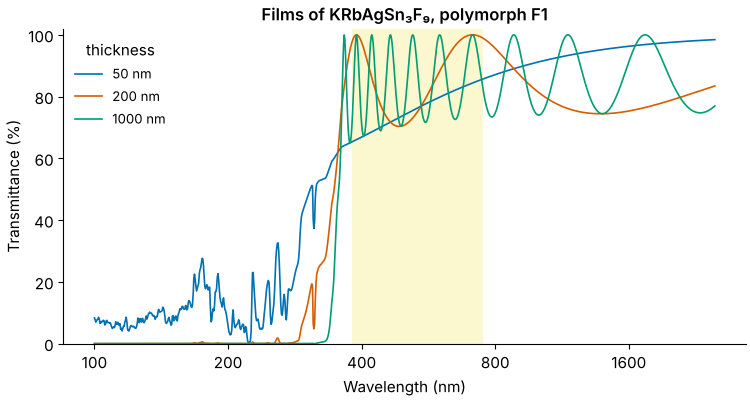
Ordering F1-1 (P1). The transmittance of free-standing films of fine grains, with their interference fringes, moved up by 0.63 eV to HSE06's gap. Yellow marks the visible range.

#### Refractive index

Under the gap the principal indices are the roots of the tensor's eigenvalues, and the birefringence is the greatest less the least. The lattice's part, which lowers the index in the infrared, is left out.

| Wavelength (nm) | Least | Middle | Greatest | Mean | Birefringence |
| --- | --- | --- | --- | --- | --- |
| 405 | 1.876 | 1.927 | 1.958 | 1.920 | 0.082 |
| 486 | 1.817 | 1.850 | 1.863 | 1.843 | 0.046 |
| 589 | 1.782 | 1.808 | 1.816 | 1.802 | 0.034 |
| 656 | 1.768 | 1.793 | 1.799 | 1.787 | 0.031 |
| 1064 | 1.738 | 1.759 | 1.762 | 1.753 | 0.024 |
| 1550 | 1.728 | 1.750 | 1.751 | 1.743 | 0.023 |
| 2500 | 1.724 | 1.744 | 1.746 | 1.738 | 0.022 |
| 5000 | 1.721 | 1.742 | 1.743 | 1.735 | 0.022 |

The Abbe number is (n₅₈₉ − 1)/(n₄₈₆ − n₆₅₆) = 0.8018/0.05641 = 14. Infrared phonons and excitons, which are missing, would both lower it.

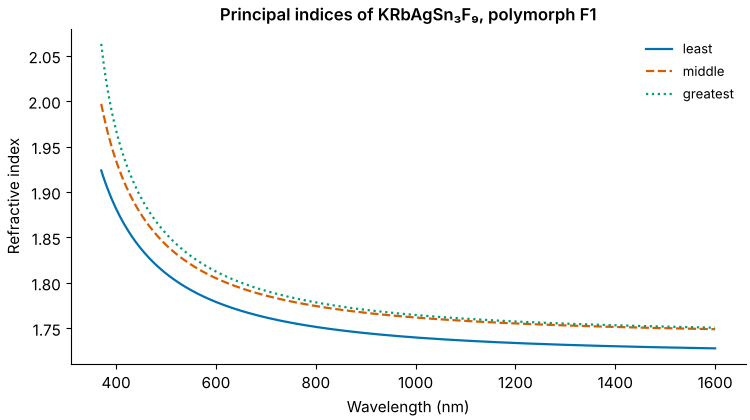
Ordering F1-1 (P1). The three principal refractive indices where the crystal doesn't absorb by direct transitions, moved up by 0.63 eV to HSE06's gap. The lattice's part is left out.

Up to 2.59 eV the mean permittivity fits Sellmeier's form n² = 1.9142 + 1.0951 λ²/(λ² − 0.06183), with λ in µm, and misses by 1.8e-04 as a root mean square. From it come the group index, n − λ dn/dλ, and the dispersion of the group velocity, λ³/(2πc²) d²n/dλ². The lattice's part, which turns the dispersion negative in the infrared, is left out.

| Wavelength (nm) | Index | Group index | Dispersion (fs²/mm) |
| --- | --- | --- | --- |
| 486 | 1.843 | 2.129 | 1047 |
| 589 | 1.802 | 1.962 | 632 |
| 656 | 1.787 | 1.907 | 503 |
| 1064 | 1.753 | 1.791 | 231 |
| 1550 | 1.743 | 1.760 | 145 |
| 2500 | 1.738 | 1.744 | 85 |

#### Excitons

The gap is indirect, so this is the exciton between the two band edges, and not the one that light makes directly. The band structure's run gave the edges' curvatures along x, y and z, as inverse masses in units of the free electron's: 0.478, 0.661, 0.052 for holes and 1.837, 1.837, 0.420 for electrons. Their means are 0.397 and 1.365, so the reduced mass is μ = 1/(0.397 + 1.365) = 0.568. With the electronic permittivity ε = 3.01, the hydrogen model binds an exciton by 13.606 eV × μ/ε² = 853 meV, at a radius of 0.529 Å × ε/μ = 2.8 Å. That radius is under 8 Å, the least at which the model is trusted here, so the number only says that the exciton is tightly bound.

#### As a solar absorber

A film of thickness d with a mirror behind it absorbs the share 1 − exp(−2αd) of each energy in the standard spectrum AM1.5G (ASTM G173, 1000 W/m²), which gives its short-circuit current J. Its dark current is taken as the emission of a perfect absorber with its gap of 3.2502 eV, without spin–orbit coupling, at 300 K: J₀ = 2πq (kT)³ (x² + 2x + 2) exp(−x)/(h³c²) = 1.10e-48 mA/cm², with q the electron's charge and x the gap over kT. So a weak edge lowers the current, and isn't allowed to raise the open-circuit voltage, V = kT ln(J/J₀ + 1)/q. The efficiency is the greatest power on the diode's curve, J × V × the fill factor, over the sunlight's. All the sunlight above the gap would give 0.9 mA/cm² and 2.6%, which is Shockley and Queisser's limit. Defects, reflection and transport are left out.

| Thickness (nm) | J (mA/cm²) | Share of the light above the gap (%) | V (V) | Fill factor | Efficiency (%) |
| --- | --- | --- | --- | --- | --- |
| 50 | 0.11 | 12 | 2.798 | 0.948 | 0.3 |
| 100 | 0.19 | 20 | 2.811 | 0.948 | 0.5 |
| 200 | 0.27 | 29 | 2.821 | 0.948 | 0.7 |
| 500 | 0.38 | 40 | 2.830 | 0.948 | 1.0 |
| 1000 | 0.43 | 46 | 2.833 | 0.948 | 1.2 |
| 2000 | 0.47 | 49 | 2.835 | 0.948 | 1.3 |
| 5000 | 0.50 | 52 | 2.837 | 0.948 | 1.3 |

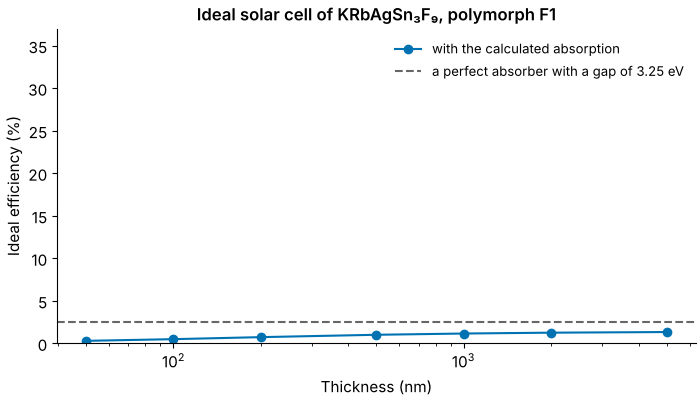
Ordering F1-1 (P1). An ideal solar cell's efficiency against the film's thickness, with two passes of the light and a perfect absorber's dark current.

#### Error bars

Each value was found again from the coarser mesh's spectrum, and with the gap raised by its own error bar. Its error bar is the root of the sum of the two changes' squares. That covers the sampling of the Brillouin zone alone. The last column has each value with r²SCAN+rVV10's own gap, and so shows how much it hangs on the functional. Neither covers excitons, local fields or the lattice's motion.

|  | Finer mesh | Coarser mesh | Gap raised by its error bar | ± | With no shift |
| --- | --- | --- | --- | --- | --- |
| Mean electronic permittivity after the shift | 3.009 | 3.040 | 3.008 | 0.031 | 3.199 |
| Least principal permittivity | 2.960 | 2.996 | 2.960 | 0.035 | 3.140 |
| Greatest principal permittivity | 3.035 | 3.067 | 3.035 | 0.031 | 3.233 |
| Mean index at 589 nm | 1.8018 | 1.8122 | 1.8015 | 0.0105 | 1.8919 |
| Birefringence at 589 nm without local fields | 0.0343 | 0.0308 | 0.0342 | 0.0035 | 0.0558 |
| Abbe number | 14.2 | 14.0 | 14.2 | 0.3 | 8.8 |
| Energy at which absorption first reaches 1 per µm (eV) | 3.555 | 3.541 | 3.557 | 0.014 | 2.941 |
| Absorption 0.5 eV above the least direct gap (1/µm) | 10.23 | 7.75 | 10.12 | 2.49 | 7.67 |
| Absorption 1 eV above the least direct gap (1/µm) | 29.14 | 37.23 | 29.18 | 8.09 | 24.99 |
| Ideal solar efficiency of a 500 nm film (%) | 1.01 | 1.06 | 1.00 | 0.05 | 4.84 |
| Ideal solar efficiency of a 2 µm film (%) | 1.26 | 1.27 | 1.25 | 0.01 | 5.75 |
| Solar limit of a perfect absorber with the same gap (%) | 2.56 | 2.56 | 2.55 | 0.01 | 10.32 |
| Reflectance at 589 nm (%) | 8.19 | 8.34 | 8.18 | 0.15 | 9.51 |

The error bar of HSE06's gaps is the 0.0026 eV between its two meshes, and covers the mesh alone.

### Ordering F1-3 (P1)

#### Set-up

The cell has 30 atoms, and these vectors in Å, which fix the axes x, y and z and all fractional coordinates: a₁ = (7.4313, -0.0276, -0.0001); a₂ = (2.6881, 6.9373, 0.0101); a₃ = (1.3725, 3.4417, 10.6114). The ground state is that of r²SCAN+rVV10 in VASP, at 600 eV on a 3×3×2 mesh, with 284 valence electrons.

```
       N       E                     dE             d eps       ncg     rms          rms(c)
DAV:   1    -0.364669247547E+03   -0.36467E+03   -0.81091E+01  5984   0.146E+02    0.122E+02
DAV:   2    -0.357142888982E+03    0.75264E+01   -0.32651E+01  6304   0.105E+02    0.874E+01
DAV:   3    -0.357813609812E+03   -0.67072E+00   -0.89568E+00  6352   0.453E+01    0.548E+00
DAV:   4    -0.357389318913E+03    0.42429E+00   -0.20950E+00  6528   0.270E+01    0.743E+00
DAV:   5    -0.357430033453E+03   -0.40715E-01   -0.70947E-01  6800   0.862E+00    0.247E+00
DAV:   6    -0.357432260808E+03   -0.22274E-02   -0.22227E-01  6792   0.773E+00    0.887E+00
DAV:   7    -0.357435379889E+03   -0.31191E-02   -0.55966E-02  6800   0.190E+00    0.598E+00
DAV:   8    -0.357430736263E+03    0.46436E-02   -0.19522E-02  6784   0.208E+00    0.329E+00
DAV:   9    -0.357431199735E+03   -0.46347E-03   -0.11369E-02  6800   0.101E+00    0.123E+00
DAV:  10    -0.357431362111E+03   -0.16238E-03   -0.31342E-03  6368   0.589E-01    0.273E-01
DAV:  11    -0.357431330198E+03    0.31913E-04   -0.12778E-03  6800   0.287E-01    0.672E-01
DAV:  12    -0.357431292789E+03    0.37410E-04   -0.84343E-04  6800   0.255E-01    0.462E-01
DAV:  13    -0.357431294197E+03   -0.14082E-05   -0.58229E-04  6728   0.214E-01    0.443E-01
DAV:  14    -0.357431333548E+03   -0.39351E-04   -0.37807E-04  6248   0.159E-01    0.267E-02
DAV:  15    -0.357431359832E+03   -0.26285E-04   -0.20502E-04  4352   0.102E-01    0.128E-02
DAV:  16    -0.357431376439E+03   -0.16607E-04   -0.12970E-04  4064   0.846E-02    0.352E-02
DAV:  17    -0.357431390043E+03   -0.13604E-04   -0.86520E-05  3896   0.659E-02    0.320E-02
DAV:  18    -0.357431395742E+03   -0.56988E-05   -0.48281E-05  3176   0.572E-02
   1 F= -.35743140E+03 E0= -.35743140E+03  d E =-.136924E-38
```

Its density was then held while many empty bands were found on other meshes. ε₂ is the sum of the squared dipoles of all the vertical transitions at each energy, integrated by tetrahedra, and ε₁ follows from it by the Kramers–Kronig relation. This treats electrons and holes as independent, so it has no excitons, no local fields and no transitions that need a phonon. These are the optical run's main settings.

```
ENCUT = 600
NBANDS = 304
ISMEAR = -5
SIGMA = 0.03
METAGGA = R2SCAN
LUSE_VDW = True
BPARAM = 11.95
CPARAM = 0.0093
ICHARG = 11
LOPTICS = True
OMEGAMAX = 120
NEDOS = 12001
CSHIFT = 1e-06
```

#### Convergence

On the 3×3×1 mesh VASP's real part begins with the static tensor:

```
  frequency dependent      REAL DIELECTRIC FUNCTION (independent particle, no local field effects) density-density
     E(ev)        X           Y           Z          XY          YZ          ZX
    0.000000    3.193450    3.232714    3.223559   -0.032732    0.006982    0.012179
```

On the 4×4×2 mesh VASP's real part begins with the static tensor:

```
  frequency dependent      REAL DIELECTRIC FUNCTION (independent particle, no local field effects) density-density
     E(ev)        X           Y           Z          XY          YZ          ZX
    0.000000    3.168543    3.209080    3.175879   -0.029296   -0.000653    0.005058
```

| Mesh | Distinct points | Bands | Complete to (eV) | Least direct gap (eV) | ε₁(0) along x | Along y | Along z | Mean |
| --- | --- | --- | --- | --- | --- | --- | --- | --- |
| 3×3×1 | 5 | 304 | 25.3 | 2.853 | 3.193 | 3.233 | 3.224 | 3.217 |
| 4×4×2 | 20 | 304 | 25.25 | 2.845 | 3.168 | 3.209 | 3.176 | 3.184 |

A run is complete up to its top band's lowest level, measured from the valence top. VASP rounds the number of bands up to suit its processors, so two meshes can have unlike numbers. The finer mesh is the one used from here on. As a check, the static limit was also summed directly from the dipoles at the mesh's points, as ε = 1 + (8π e²/V) Σ w r²/ΔE, where r² is the squared dipole as a mean over x, y and z, with e² = 14.400 eV Å, V = 547.58 Å³ and w each point's weight with its spins. That gives 3.190, against 3.184 from VASP. Up to 23 eV, where both runs are complete, this sum is 3.086 on the coarser mesh and 3.065 on the finer. The table shows how this sum and the oscillator strengths build up with the transitions' energy.

| Up to (eV) | ε₁(0) so far | Electrons' worth of strength |
| --- | --- | --- |
| 3 | 1.004 | 0.01 |
| 4 | 1.285 | 1.50 |
| 5 | 1.758 | 5.41 |
| 6 | 2.031 | 8.58 |
| 7 | 2.166 | 10.84 |
| 8 | 2.300 | 13.82 |
| 9 | 2.404 | 16.80 |
| 10 | 2.497 | 20.14 |
| 12 | 2.626 | 26.24 |
| 14 | 2.725 | 32.95 |
| 16 | 2.808 | 40.31 |
| 18 | 2.885 | 49.14 |
| 20 | 2.961 | 60.12 |
| 22 | 3.035 | 73.11 |
| 24 | 3.091 | 84.84 |
| 26 | 3.128 | 93.94 |
| 28 | 3.152 | 100.90 |
| 30 | 3.165 | 105.00 |
| all | 3.190 | 121.00 |

A complete set of bands would give about the cell's 284 electrons, so 163 are missing, all in transitions above 25.25 eV. One electron's strength at the energy ΔE adds (4π e² ħ²/mV)/ΔE² = 2.52 eV²/ΔE² to the static permittivity. So the permittivity here is too low, by at most 163 × 2.52/25.25² = 0.64, and by less as far as those transitions lie higher.

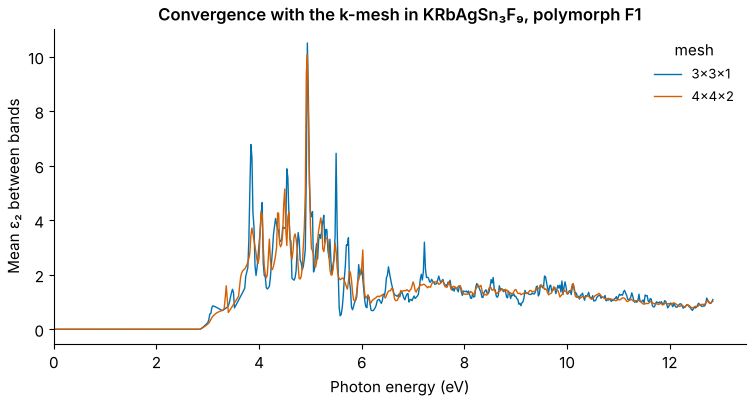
Ordering F1-3 (P1). The mean ε₂ of transitions between bands on each k-mesh, as calculated, with no shift and no further smoothing.

#### The gap

The band edges were sought on the finer mesh and in a further run at the held density, at Γ and at the band edges' own points. These are VASP's levels in eV round the gap, where the edges and the least direct gap lie.

```
 k-point     2 :      -0.2500    0.2500    0.5000
  band No.  band energies     occupation
    141       0.4912      2.00000
    142       1.3567      2.00000
    143       4.7299      0.00000
    144       4.9862      0.00000
 k-point     3 :       0.0000    0.0000    0.0000
  band No.  band energies     occupation
    141       0.7207      2.00000
    142       1.1530      2.00000
    143       4.0055      0.00000
    144       4.9282      0.00000
 k-point     1 :       0.0000    0.0000    0.5000
  band No.  band energies     occupation
    141       0.7212      2.00000
    142       1.2166      2.00000
    143       4.0619      0.00000
    144       4.9265      0.00000
```

So r²SCAN+rVV10 has the valence top at (-0.25, 0.25, 0.5) and the conduction bottom at Γ, and its gap is 4.0055 − 1.3567 = 2.649 eV. The least direct gap is 2.845 eV, at (0, 0, 0.5).

A semilocal functional tends to make gaps too narrow, so the levels were calculated again in the hybrid HSE06. A gap needs fewer k-points than a spectrum does. It was run at 500 eV on a 3×3×2 mesh, with the band edges' own points added at no weight where the mesh lacks them. r²SCAN was run first with the same settings and no rVV10, to give the starting orbitals and a gap to compare with.

```
 k-point    11 :      -0.2500    0.2500    0.5000
  band No.  band energies     occupation
    141       0.5089      2.00000
    142       1.3706      2.00000
    143       4.7595      0.00000
    144       5.0278      0.00000
 k-point     1 :       0.0000    0.0000    0.0000
  band No.  band energies     occupation
    141       0.7366      2.00000
    142       1.1703      2.00000
    143       4.0415      0.00000
    144       4.9855      0.00000
 k-point     6 :       0.0000    0.0000    0.5000
  band No.  band energies     occupation
    141       0.7370      2.00000
    142       1.2319      2.00000
    143       4.0970      0.00000
    144       4.9838      0.00000
```

Its gap is 4.0415 − 1.3706 = 2.671 eV, and its least direct gap among these few points 2.865 eV. The hybrid then took these settings and cycles.

```
ENCUT = 500
NBANDS = 156
GGA = PE
LHFCALC = True
HFSCREEN = 0.20787
PRECFOCK = Fast
```

```
       N       E                     dE             d eps       ncg     rms          rms(c)
DAV:   1    -0.169137586142E+03   -0.16914E+03   -0.54787E+00  6136   0.124E+01    0.405E+00
DAV:   2    -0.169211348561E+03   -0.73762E-01   -0.46682E-01  6864   0.667E+00    0.521E+00
DAV:   3    -0.169220636153E+03   -0.92876E-02   -0.62255E-02  5980   0.189E+00    0.431E+00
DAV:   4    -0.169223689995E+03   -0.30538E-02   -0.17953E-02  4980   0.132E+00    0.395E+00
DAV:   5    -0.169225055380E+03   -0.13654E-02   -0.68247E-03  2764   0.645E-01    0.316E+00
DAV:   6    -0.169225801131E+03   -0.74575E-03   -0.39727E-03  2516   0.655E-01    0.271E+00
DAV:   7    -0.169226229705E+03   -0.42857E-03   -0.25289E-03  2256   0.473E-01    0.212E+00
DAV:   8    -0.169226488069E+03   -0.25836E-03   -0.17053E-03  2148   0.592E-01
   1 F= -.16922649E+03 E0= -.16922649E+03  d E =-.302830E-26
```

These are its levels at every point that was run.

```
 k-point     1 :       0.0000    0.0000    0.0000
  band No.  band energies     occupation
    141       0.3024      2.00000
    142       0.7412      2.00000
    143       4.2463      0.00000
    144       5.2046      0.00000
 k-point     2 :       0.3333    0.0000    0.0000
  band No.  band energies     occupation
    141       0.1040      2.00000
    142       0.8839      2.00000
    143       4.5598      0.00000
    144       5.4480      0.00000
 k-point     3 :       0.0000    0.3333    0.0000
  band No.  band energies     occupation
    141       0.0844      2.00000
    142       0.8766      2.00000
    143       4.6077      0.00000
    144       5.3848      0.00000
 k-point     4 :       0.3333    0.3333    0.0000
  band No.  band energies     occupation
    141       0.2288      2.00000
    142       0.7330      2.00000
    143       4.8839      0.00000
    144       5.3273      0.00000
 k-point     5 :      -0.3333    0.3333    0.0000
  band No.  band energies     occupation
    141       0.1021      2.00000
    142       0.9209      2.00000
    143       4.9694      0.00000
    144       5.4753      0.00000
 k-point     6 :       0.0000    0.0000    0.5000
  band No.  band energies     occupation
    141       0.3029      2.00000
    142       0.8005      2.00000
    143       4.2979      0.00000
    144       5.2029      0.00000
 k-point     7 :       0.3333    0.0000    0.5000
  band No.  band energies     occupation
    141       0.0903      2.00000
    142       0.9053      2.00000
    143       4.6018      0.00000
    144       5.5277      0.00000
 k-point     8 :       0.0000    0.3333    0.5000
  band No.  band energies     occupation
    141       0.0869      2.00000
    142       0.8879      2.00000
    143       4.6334      0.00000
    144       5.3826      0.00000
 k-point     9 :       0.3333    0.3333    0.5000
  band No.  band energies     occupation
    141       0.2289      2.00000
    142       0.7464      2.00000
    143       4.9070      0.00000
    144       5.3227      0.00000
 k-point    10 :      -0.3333    0.3333    0.5000
  band No.  band energies     occupation
    141       0.0878      2.00000
    142       0.9208      2.00000
    143       4.9784      0.00000
    144       5.4756      0.00000
 k-point    11 :      -0.2500    0.2500    0.5000
  band No.  band energies     occupation
    141       0.0236      2.00000
    142       0.9637      2.00000
    143       4.9832      0.00000
    144       5.2987      0.00000
```

The valence top lies at (-0.25, 0.25, 0.5) and the conduction bottom at Γ, so the gap is 4.2463 − 0.9637 = 3.283 eV. Among these points the least direct gap is 3.497 eV, at (0, 0, 0.5). At the same settings the hybrid thus changes the gap by +0.612 eV. Those settings, with no rVV10, a lower cutoff and fewer points, take the gap from r²SCAN+rVV10's 2.649 to 2.671 eV, which no error bar here covers. Against the gap of the spectrum's own bands, HSE06's lies 3.2826 − 2.6488 = 0.6338 eV higher. Moving all their empty levels up by that puts their least direct gap at 2.845 + 0.634 = 3.48 eV.

For an error bar both were run again on a 2×2×1 mesh. First r²SCAN, then HSE06:

```
 k-point     5 :      -0.2500    0.2500    0.5000
  band No.  band energies     occupation
    141       0.5098      2.00000
    142       1.3713      2.00000
    143       4.7598      0.00000
    144       5.0292      0.00000
 k-point     1 :       0.0000    0.0000    0.0000
  band No.  band energies     occupation
    141       0.7399      2.00000
    142       1.1709      2.00000
    143       4.0424      0.00000
    144       4.9865      0.00000
```

```
 k-point     5 :      -0.2500    0.2500    0.5000
  band No.  band energies     occupation
    141       0.0268      2.00000
    142       0.9666      2.00000
    143       4.9836      0.00000
    144       5.3003      0.00000
 k-point     1 :       0.0000    0.0000    0.0000
  band No.  band energies     occupation
    141       0.3005      2.00000
    142       0.7412      2.00000
    143       4.2516      0.00000
    144       5.2083      0.00000
```

Here the gaps are 4.0424 − 1.3713 = 2.671 eV and 4.2516 − 0.9666 = 3.285 eV, so the hybrid's change is +0.614 eV. HSE06's gaps on the two meshes differ by |3.2826 − 3.2850| = 0.0024 eV.

Heavy atoms' orbitals make up part of the band edges, so r²SCAN was also run with spinors and spin–orbit coupling, self-consistently on a 2×2×1 mesh with the band edges' own points added. These are the edges without the coupling, and then with it, where each level holds one electron.

```
 k-point     5 :      -0.2500    0.2500    0.5000
  band No.  band energies     occupation
    141       0.3269      2.00000
    142       1.1884      2.00000
    143       4.5769      0.00000
    144       4.8463      0.00000
 k-point     1 :       0.0000    0.0000    0.0000
  band No.  band energies     occupation
    141       0.5571      2.00000
    142       0.9881      2.00000
    143       3.8596      0.00000
    144       4.8037      0.00000
```

```
 k-point     5 :      -0.2500    0.2500    0.5000
  band No.  band energies     occupation
    281       0.3295      1.00000
    282       0.3297      1.00000
    283       1.1918      1.00000
    284       1.1946      1.00000
    285       4.5720      0.00000
    286       4.5769      0.00000
    287       4.8337      0.00000
    288       4.8451      0.00000
 k-point     1 :       0.0000    0.0000    0.0000
  band No.  band energies     occupation
    281       0.5609      1.00000
    282       0.5609      1.00000
    283       0.9934      1.00000
    284       0.9934      1.00000
    285       3.8593      0.00000
    286       3.8593      0.00000
    287       4.7864      0.00000
    288       4.7864      0.00000
```

The gap goes from 3.8596 − 1.1884 = 2.671 eV to 3.8593 − 1.1946 = 2.665 eV, a change of -0.006 eV. Added to HSE06's gap, that gives 3.28 eV. The spectrum below leaves the coupling out.

#### Which transitions are allowed

A transition's oscillator strength along an axis is f = ΔE |r|² / (ħ²/2m), with r the dipole between its two states, read from VASP's file WAVEDER. It is added up over degenerate levels, for one spin. ħ²/2m is 3.810 eV Å². Here and below, physical constants are CODATA's. V1 is the highest filled band and C1 the lowest empty one. Here a transition counts as allowed if f reaches 0.05 along some axis, as forbidden if it stays under 0.001, and as weak in between. These are the lowest at the points of the further run, among those from at most the 11 highest filled bands to at most the 7 lowest empty ones, with r²SCAN+rVV10's own energies.

At (0, 0, 0.5):

| ΔE (eV) | From | To | r² along x, y, z (Å²) | f along x | f along y | f along z | Kind |
| --- | --- | --- | --- | --- | --- | --- | --- |
| 2.845 | V1 (F p 31%, Sn s 28% and Ag d 26%) | C1 (Sn s 33%, F p 24% and Ag s 14%) | 0.0097, 0.0001, 0.0000 | 0.0073 | 0.0001 | 0.0000 | weak |
| 3.341 | V2 (F p 44%, Sn s 19%, Sn p 17% and Ag d 13%) | C1 (Sn s 33%, F p 24% and Ag s 14%) | 1.6385, 1.2087, 0.0001 | 1.4367 | 1.0598 | 0.0001 | allowed |
| 3.430 | V3 (F p 37%, Sn s 24%, Sn p 18% and Ag d 16%) | C1 (Sn s 33%, F p 24% and Ag s 14%) | 0.0336, 0.0196, 0.0002 | 0.0302 | 0.0177 | 0.0001 | weak |
| 3.705 | V4 (F p 34%, Ag d 31%, Sn s 14% and Sn p 12%) | C1 (Sn s 33%, F p 24% and Ag s 14%) | 0.3474, 0.5186, 0.0001 | 0.3379 | 0.5044 | 0.0001 | allowed |
| 3.710 | V1 (F p 31%, Sn s 28% and Ag d 26%) | C2 (Sn p 47% and F p 23%) | 0.0018, 0.0024, 0.0041 | 0.0018 | 0.0023 | 0.0040 | weak |
| 4.098 | V1 (F p 31%, Sn s 28% and Ag d 26%) | C3 (Sn s 27%, F p 25%, Sn p 15% and Ag s 11%) | 0.0402, 0.0008, 0.0005 | 0.0432 | 0.0009 | 0.0006 | weak |
| 4.205 | V2 (F p 44%, Sn s 19%, Sn p 17% and Ag d 13%) | C2 (Sn p 47% and F p 23%) | 0.4869, 0.9076, 0.0005 | 0.5374 | 1.0018 | 0.0005 | allowed |
| 4.232 | V5 (F p 50%, Sn s 22% and Sn p 12%) | C1 (Sn s 33%, F p 24% and Ag s 14%) | 0.0006, 0.0000, 0.0422 | 0.0007 | 0.0001 | 0.0469 | weak |
| 4.289 | V1 (F p 31%, Sn s 28% and Ag d 26%) | C4 (Sn p 35%, F p 27% and Sn s 13%) | 0.0063, 0.0071, 0.8162 | 0.0071 | 0.0080 | 0.9189 | allowed |
| 4.295 | V3 (F p 37%, Sn s 24%, Sn p 18% and Ag d 16%) | C2 (Sn p 47% and F p 23%) | 0.0006, 0.0016, 0.0136 | 0.0007 | 0.0018 | 0.0154 | weak |
| 4.567 | V1 (F p 31%, Sn s 28% and Ag d 26%) | C5 (F p 27%, Sn p 27% and Sn s 17%) | 0.0588, 0.1858, 0.1359 | 0.0705 | 0.2227 | 0.1629 | allowed |
| 4.570 | V4 (F p 34%, Ag d 31%, Sn s 14% and Sn p 12%) | C2 (Sn p 47% and F p 23%) | 0.7309, 0.1131, 0.0001 | 0.8767 | 0.1357 | 0.0001 | allowed |

At (-0.25, 0.25, 0.5):

| ΔE (eV) | From | To | r² along x, y, z (Å²) | f along x | f along y | f along z | Kind |
| --- | --- | --- | --- | --- | --- | --- | --- |
| 3.373 | V1 (Sn s 29%, F p 27%, Ag d 27% and Sn p 12%) | C1 (Sn s 32%, F p 28% and Ag s 12%) | 0.1097, 0.4435, 0.0003 | 0.0971 | 0.3927 | 0.0003 | allowed |
| 3.630 | V1 (Sn s 29%, F p 27%, Ag d 27% and Sn p 12%) | C2 (F p 24%, Sn p 24%, Sn s 21% and Ag s 12%) | 0.3491, 0.1589, 0.0035 | 0.3326 | 0.1514 | 0.0034 | allowed |
| 3.847 | V1 (Sn s 29%, F p 27%, Ag d 27% and Sn p 12%) | C3 (Sn p 31%, F p 23% and Sn s 16%) | 0.1593, 0.4697, 0.0048 | 0.1608 | 0.4743 | 0.0048 | allowed |
| 4.036 | V1 (Sn s 29%, F p 27%, Ag d 27% and Sn p 12%) | C4 (Sn p 43% and F p 25%) | 0.0066, 0.0087, 0.1926 | 0.0070 | 0.0092 | 0.2040 | allowed |
| 4.239 | V2 (F p 40%, Sn s 23%, Ag d 17% and Sn p 14%) | C1 (Sn s 32%, F p 28% and Ag s 12%) | 0.0008, 0.0011, 0.1797 | 0.0009 | 0.0013 | 0.1999 | allowed |
| 4.353 | V1 (Sn s 29%, F p 27%, Ag d 27% and Sn p 12%) | C5 (Sn p 45% and F p 23%) | 0.0316, 0.0217, 0.4142 | 0.0361 | 0.0248 | 0.4733 | allowed |
| 4.495 | V2 (F p 40%, Sn s 23%, Ag d 17% and Sn p 14%) | C2 (F p 24%, Sn p 24%, Sn s 21% and Ag s 12%) | 0.0028, 0.0045, 0.4242 | 0.0033 | 0.0053 | 0.5004 | allowed |
| 4.570 | V3 (F p 38%, Ag d 28%, Sn s 14% and Sn p 11%) | C1 (Sn s 32%, F p 28% and Ag s 12%) | 0.0664, 0.2172, 0.0017 | 0.0797 | 0.2606 | 0.0021 | allowed |
| 4.584 | V1 (Sn s 29%, F p 27%, Ag d 27% and Sn p 12%) | C6 (Sn p 26%, F p 23% and Sn s 17%) | 0.1870, 0.1059, 0.0053 | 0.2250 | 0.1274 | 0.0064 | allowed |
| 4.628 | V4 (F p 49%, Sn s 21% and Sn p 16%) | C1 (Sn s 32%, F p 28% and Ag s 12%) | 0.0569, 0.0435, 0.2974 | 0.0691 | 0.0528 | 0.3613 | allowed |
| 4.643 | V5 (F p 40%, Sn s 20%, Ag d 18% and Sn p 15%) | C1 (Sn s 32%, F p 28% and Ag s 12%) | 0.3105, 0.2089, 0.0432 | 0.3784 | 0.2546 | 0.0527 | allowed |
| 4.713 | V2 (F p 40%, Sn s 23%, Ag d 17% and Sn p 14%) | C3 (Sn p 31%, F p 23% and Sn s 16%) | 0.0009, 0.0014, 0.4558 | 0.0011 | 0.0018 | 0.5638 | allowed |

At Γ:

| ΔE (eV) | From | To | r² along x, y, z (Å²) | f along x | f along y | f along z | Kind |
| --- | --- | --- | --- | --- | --- | --- | --- |
| 2.852 | V1 (F p 29%, Sn s 28% and Ag d 27%) | C1 (Sn s 33%, F p 22% and Ag s 15%) | 0.0131, 0.0014, 0.0000 | 0.0098 | 0.0011 | 0.0000 | weak |
| 3.285 | V2 (F p 44%, Sn s 19%, Sn p 17% and Ag d 13%) | C1 (Sn s 33%, F p 22% and Ag s 15%) | 1.6433, 1.1868, 0.0002 | 1.4168 | 1.0232 | 0.0002 | allowed |
| 3.370 | V3 (F p 37%, Sn s 24%, Sn p 18% and Ag d 16%) | C1 (Sn s 33%, F p 22% and Ag s 15%) | 0.0312, 0.0183, 0.0044 | 0.0276 | 0.0162 | 0.0039 | weak |
| 3.647 | V4 (F p 34%, Ag d 32%, Sn s 14% and Sn p 12%) | C1 (Sn s 33%, F p 22% and Ag s 15%) | 0.3245, 0.4527, 0.0002 | 0.3106 | 0.4334 | 0.0002 | allowed |
| 3.775 | V1 (F p 29%, Sn s 28% and Ag d 27%) | C2 (Sn p 47% and F p 23%) | 0.0013, 0.0000, 0.0034 | 0.0013 | 0.0000 | 0.0034 | weak |
| 3.971 | V1 (F p 29%, Sn s 28% and Ag d 27%) | C3 (F p 21%, Sn s 21% and Sn p 18%) | 0.0294, 0.0033, 0.0002 | 0.0306 | 0.0034 | 0.0002 | weak |
| 4.021 | V5 (F p 54%, Sn s 21% and Sn p 13%) | C1 (Sn s 33%, F p 22% and Ag s 15%) | 0.0012, 0.0001, 0.2067 | 0.0013 | 0.0001 | 0.2181 | allowed |
| 4.208 | V2 (F p 44%, Sn s 19%, Sn p 17% and Ag d 13%) | C2 (Sn p 47% and F p 23%) | 0.4939, 0.8962, 0.0005 | 0.5454 | 0.9898 | 0.0006 | allowed |
| 4.293 | V3 (F p 37%, Sn s 24%, Sn p 18% and Ag d 16%) | C2 (Sn p 47% and F p 23%) | 0.0005, 0.0012, 0.0133 | 0.0006 | 0.0014 | 0.0150 | weak |
| 4.376 | V1 (F p 29%, Sn s 28% and Ag d 27%) | C4 (Sn p 35%, F p 28% and Sn s 13%) | 0.0060, 0.0089, 0.6633 | 0.0069 | 0.0102 | 0.7619 | allowed |
| 4.404 | V2 (F p 44%, Sn s 19%, Sn p 17% and Ag d 13%) | C3 (F p 21%, Sn s 21% and Sn p 18%) | 0.0126, 0.1168, 0.0003 | 0.0146 | 0.1350 | 0.0004 | allowed |
| 4.489 | V3 (F p 37%, Sn s 24%, Sn p 18% and Ag d 16%) | C3 (F p 21%, Sn s 21% and Sn p 18%) | 0.0000, 0.0008, 0.0056 | 0.0000 | 0.0009 | 0.0066 | weak |

The lowest transition, at (0, 0, 0.5), goes from F p 31%, Sn s 28% and Ag d 26% to Sn s 33%, F p 24% and Ag s 14%. It is weak, with f = 0.007 along x. The lowest allowed one at the points listed lies 0.440 eV higher, at Γ.

#### The spectrum

These are rows of VASP's imaginary part, every 0.1 eV and then every 0.5, on the 4×4×2 mesh, from just under the gap, before any shift.

```
  frequency dependent IMAGINARY DIELECTRIC FUNCTION (independent particle, no local field effects) density-density
     E(ev)      X         Y         Z        XY        YZ        ZX
    2.600000    0.000000    0.000000    0.000000    0.000000    0.000000    0.000000
    2.700000    0.000000    0.000000    0.000000    0.000000    0.000000    0.000000
    2.800000    0.000000    0.000000    0.000000    0.000000    0.000000    0.000000
    2.900000    0.053228    0.103341    0.001307   -0.065447   -0.000433   -0.000022
    3.000000    0.185150    0.388980    0.004381   -0.242046   -0.002798    0.000649
    3.100000    0.435023    1.012186    0.006614   -0.591882   -0.015971    0.009091
    3.200000    0.553493    1.321579    0.008193   -0.760366   -0.023125    0.013622
    3.300000    0.621460    1.449745    0.013324   -0.829893   -0.033487    0.020348
    3.400000    0.740940    1.073510    0.035680   -0.079354   -0.041429    0.020458
    3.500000    1.322248    1.367859    0.036084    0.517402   -0.042339    0.005985
    3.600000    1.927321    1.667549    0.034000    1.075168   -0.039878   -0.010063
    3.700000    2.930704    3.167202    0.450241    0.360477   -0.173399    0.140325
    3.800000    3.225264    3.506764    1.072331    0.560705   -0.286973    0.271346
    3.900000    3.669102    3.328487    2.837154    0.887329   -0.268690    0.393870
    4.000000    3.642845    2.898909    1.245164    0.500594    0.163718   -0.246098
    4.100000    2.772620    2.289958    1.861812   -0.024369    0.313254   -0.302203
    4.200000    2.202117    4.028075    4.346905   -0.552985    1.170064   -0.210730
    4.300000    2.180852    2.198045    3.086160   -0.222643   -0.382534    0.236777
    4.400000    2.692348    3.336957    2.975274   -1.148376    0.178265   -0.042025
    4.500000    5.005881    4.985591    6.160267   -3.018590   -1.022422    1.389172
    4.600000    2.574541    2.716455    4.716777   -1.462812    0.051468    0.075884
    4.700000    1.977228    2.236482    6.327989    0.064635    0.579488    0.040041
    4.800000    1.698251    1.489739    2.298876    0.464335    0.345468    0.184315
    4.900000    5.493262    4.936696    2.497599    0.498755   -0.022258   -0.170822
    5.000000    5.480987    4.101142    1.731377    1.820600    0.274848   -0.227301
    5.100000    1.609810    1.874002    3.350654   -0.380550    0.487912   -0.186233
    5.200000    2.589559    2.327968    7.382730    0.218119   -0.481392   -0.222519
    5.300000    2.368833    2.221859    5.589810    0.517342   -0.447366    0.072125
    5.400000    1.130395    1.409120    3.405225   -0.214237   -0.162942   -0.188358
    5.500000    1.689142    2.936575    4.066770   -0.740221   -0.289647   -0.049316
    5.600000    1.388509    1.481792    2.723577   -0.238409    0.118598    0.102333
    5.700000    1.065322    0.986146    2.704345   -0.104685    0.003717   -0.128971
    5.800000    0.960366    0.865098    3.644633    0.097546   -0.072986   -0.115733
    5.900000    1.679457    1.132974    0.850923    0.415944    0.012779    0.074063
    6.000000    3.843217    2.184544    0.875748    1.710369    0.013078    0.046868
    6.100000    1.243110    1.262012    1.090939    0.150052   -0.011163   -0.014193
    6.200000    0.908949    1.090306    1.165597   -0.285979   -0.039439   -0.015885
    6.300000    0.839805    1.134911    1.644978   -0.497485    0.012868    0.006555
    6.400000    0.755184    1.351389    1.714196   -0.270173   -0.027646    0.023102
    6.500000    0.808045    1.267484    1.930580    0.054253   -0.052046   -0.012929
    6.600000    0.870280    1.323716    2.339361   -0.029967   -0.082828   -0.012334
    6.700000    0.709161    1.127638    1.403465   -0.249908   -0.001930    0.014858
    6.800000    0.902712    1.405983    1.895438   -0.381552   -0.030575    0.035547
    6.900000    0.990012    1.456578    1.826401   -0.463998   -0.041751    0.058635
    7.000000    1.277099    2.222752    1.779552   -1.006050    0.108695    0.026402
    7.100000    1.269746    1.777272    1.445237   -0.656099    0.109499   -0.025187
    7.200000    1.416286    2.081661    1.485300   -0.556411    0.025321    0.054863
    7.300000    1.526726    1.720383    1.465042   -0.306519   -0.028346    0.029303
    7.400000    1.721005    1.931530    1.597025   -0.364422   -0.027043   -0.093063
    7.500000    1.603013    1.643315    1.700168   -0.201469    0.000175   -0.036161
    7.600000    1.643443    1.647289    1.676452   -0.201308   -0.002140    0.037991
    7.700000    1.988878    1.985573    1.374673   -0.436359    0.056795   -0.012305
    7.800000    1.749523    1.652396    1.284625   -0.254662    0.018397   -0.004014
    7.900000    1.456126    1.531826    1.797857   -0.055191   -0.019275    0.060866
    8.000000    1.293354    1.317105    1.255111    0.132497    0.018779    0.032111
    8.100000    1.353663    1.291512    1.260807    0.047093    0.022190    0.027453
    8.200000    1.243447    1.377018    1.367393    0.072570    0.064879    0.056537
    8.300000    1.526147    1.754983    1.356706   -0.253518   -0.071313   -0.053848
    8.400000    1.209155    1.239665    1.365054    0.012568   -0.044619    0.035238
    8.500000    1.381368    1.477992    1.833960   -0.025335    0.003942    0.007873
    8.600000    1.278834    1.324127    1.509052    0.071665    0.043312   -0.012237
    8.700000    1.486719    1.302003    1.407632    0.045296    0.010226   -0.067741
    8.800000    1.691873    1.353059    1.355658    0.119448   -0.016039   -0.051760
    8.900000    1.577559    1.315465    1.198779    0.075205    0.011860    0.001798
    9.000000    1.645146    1.366371    1.403915    0.182636    0.027435    0.043813
    9.100000    1.390098    1.295899    1.102678    0.182634   -0.010716    0.002554
    9.200000    1.477644    1.351911    1.126242    0.234160   -0.006373    0.046302
    9.300000    1.609332    1.442919    1.237668    0.231478   -0.009926   -0.000749
    9.400000    1.443758    1.398597    1.466451    0.045189   -0.012235    0.005656
    9.500000    1.551372    1.505708    1.754227    0.022801   -0.011186   -0.114845
    9.600000    1.280143    1.323207    1.802554   -0.012838   -0.030769   -0.097677
    9.700000    1.317046    1.571594    1.108128   -0.126596   -0.020180    0.017865
    9.800000    1.536169    1.378698    1.354470    0.037574   -0.001886   -0.018784
    9.900000    1.274251    1.371222    1.194936   -0.025050    0.059084    0.030747
   10.000000    1.133419    1.368658    1.425562   -0.335700    0.053724    0.024917
   10.100000    1.307766    1.519331    2.088482   -0.202322    0.008358   -0.019728
   10.200000    1.090348    1.245781    1.369814   -0.147429    0.003011    0.025811
   10.300000    1.090013    1.230466    1.278131   -0.196501    0.031078   -0.036834
   10.400000    1.188102    1.166659    1.385411   -0.068244   -0.005357   -0.005947
   10.500000    1.111804    1.061792    1.205703   -0.126754   -0.026917    0.002120
   10.600000    1.356858    1.305019    1.145102   -0.058943   -0.002401   -0.009096
   10.700000    1.256435    1.207191    1.033904    0.048144    0.007410   -0.007478
   10.800000    1.245394    1.151885    1.048604    0.041447   -0.017623    0.002122
   10.900000    1.122810    1.073665    1.085435    0.091519    0.005130   -0.021322
   11.000000    1.084188    1.101302    1.095881    0.094071   -0.007675   -0.017819
   11.100000    1.192875    1.085379    1.154487    0.109381   -0.014308   -0.007099
   11.200000    1.118274    0.961205    1.106646    0.134807   -0.009431    0.012718
   11.300000    1.084002    0.962532    1.044770    0.147229    0.000279   -0.023638
   11.400000    1.047256    1.070715    1.064744    0.036612    0.014009    0.007415
   11.500000    0.887682    0.887302    1.000280   -0.031017    0.002051    0.008164
   11.600000    0.979428    0.909835    1.025305    0.043516   -0.004458    0.016075
   11.700000    0.951836    0.955329    0.946627    0.020695   -0.011533   -0.002965
   11.800000    0.894096    0.882650    0.962127    0.055975   -0.017003    0.029914
   11.900000    0.833198    0.843656    1.148795    0.097957    0.012804    0.039183
   12.000000    0.865300    0.855773    1.023776    0.058896    0.006384    0.021820
   12.100000    0.926113    0.895474    1.036143   -0.011405    0.007269    0.028712
   12.200000    0.793797    0.875129    0.844073   -0.031199   -0.011564   -0.019944
   12.300000    0.778007    0.802106    0.898367    0.028414   -0.011216   -0.013156
   12.400000    0.781564    0.899479    0.823521   -0.006232   -0.001632   -0.000592
   12.500000    0.772781    0.793347    0.979650    0.000363   -0.009788    0.003855
   12.600000    0.882482    0.770225    1.056241    0.043486    0.013056   -0.016582
   12.700000    0.933329    0.918679    1.057362    0.023030   -0.002381   -0.008297
   12.800000    0.884570    0.841494    1.138614    0.064869   -0.005199    0.014773
   13.000000    1.103113    1.058014    1.272827    0.089038    0.007527   -0.036128
   13.500000    1.104652    0.954255    1.097494    0.013276   -0.003633    0.004461
   14.000000    1.057453    1.061651    1.062964    0.032852    0.042702   -0.013480
   14.500000    1.043596    0.984215    0.967842    0.031501   -0.010792    0.008409
   15.000000    1.030799    0.991590    0.904215    0.067545    0.004192    0.029621
   15.500000    0.972687    0.940444    0.842163    0.043406   -0.008478    0.004081
   16.000000    0.995397    0.987254    0.707963   -0.059101    0.015665   -0.000949
   16.500000    0.877122    0.887967    0.782425   -0.046673   -0.000123    0.012301
   17.000000    1.234127    1.682661    1.523952   -0.166006   -0.037640    0.013620
   17.500000    1.169406    1.245813    0.807566   -0.146732    0.009030   -0.014268
   18.000000    0.978892    0.971786    0.874952   -0.024866    0.009072   -0.013983
   18.500000    0.934282    1.036006    1.039874   -0.033737    0.025330   -0.009718
   19.000000    1.082124    1.123638    1.045410   -0.036626   -0.015892   -0.017753
   19.500000    1.030847    1.150902    1.143409   -0.021853   -0.040369   -0.000074
   20.000000    1.205650    1.208860    1.278580   -0.059803    0.035182   -0.040607
   20.500000    1.031154    1.144455    1.246858    0.020962   -0.037984    0.015240
   21.000000    1.277750    1.296602    1.067275    0.118176    0.016280   -0.003729
   21.500000    1.319423    1.409578    1.216157    0.023975   -0.062683    0.001318
   22.000000    1.270030    1.182105    1.086308   -0.123312    0.000879   -0.020297
   22.500000    0.995695    1.009412    1.047419   -0.073195   -0.023056   -0.002715
   23.000000    0.979928    1.055815    1.081622    0.031253    0.003978    0.011245
   23.500000    1.050816    1.066207    1.023086    0.005114    0.023000   -0.069476
   24.000000    0.768079    0.846993    0.764879   -0.048005   -0.018745   -0.002243
```

Every transition under 30 eV was moved up by the 0.634 eV that brings the gap to HSE06's, with its dipole kept, and ε₁ was found again. That takes the mean static permittivity from 3.18 to 3.00, with principal values from 2.97 to 3.03.

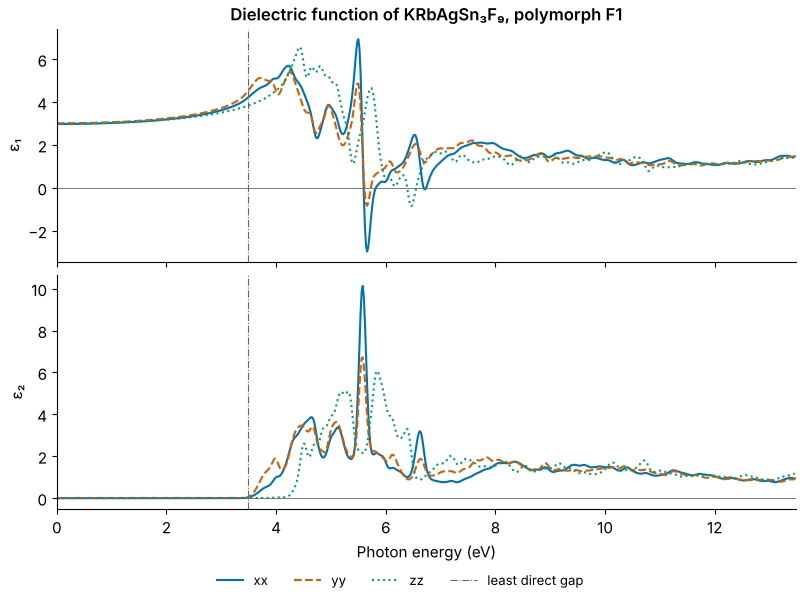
Ordering F1-3 (P1). The real (top) and imaginary (bottom) diagonal parts of the dielectric tensor from independent transitions in r²SCAN+rVV10, moved up by 0.63 eV to HSE06's gap, smoothed by 0.05 eV.

The table gives the tensor that results, in the axes above, each value as a mean over 0.02 eV. The complex index is n + ik = √ε, the absorption coefficient is α = 4πk/λ, and the reflectance face on is |(√ε − 1)/(√ε + 1)|². In the table n, k and α are those of the mean of the tensor's diagonal, and R is the mean over its three principal polarisations.

| Energy (eV) | ε₁ xx | ε₁ yy | ε₁ zz | ε₁ xy | ε₁ xz | ε₁ yz | ε₂ xx | ε₂ yy | ε₂ zz | ε₂ xy | ε₂ xz | ε₂ yz | n | k | α (1/µm) | R (%) |
| --- | --- | --- | --- | --- | --- | --- | --- | --- | --- | --- | --- | --- | --- | --- | --- | --- |
| 0.0 | 2.98 | 3.01 | 2.99 | -0.02 | 0.00 | 0.00 | 0.00 | 0.00 | 0.00 | 0.00 | 0.00 | 0.00 | 1.731 | 0.000 | 0.00 | 7.2 |
| 0.5 | 2.99 | 3.02 | 3.00 | -0.03 | 0.00 | 0.00 | 0.00 | 0.00 | 0.00 | 0.00 | 0.00 | 0.00 | 1.734 | 0.000 | 0.00 | 7.2 |
| 1.0 | 3.03 | 3.06 | 3.04 | -0.03 | 0.00 | 0.00 | 0.00 | 0.00 | 0.00 | 0.00 | 0.00 | 0.00 | 1.744 | 0.000 | 0.00 | 7.3 |
| 1.5 | 3.09 | 3.13 | 3.09 | -0.03 | 0.01 | 0.00 | 0.00 | 0.00 | 0.00 | 0.00 | 0.00 | 0.00 | 1.762 | 0.000 | 0.00 | 7.6 |
| 2.0 | 3.19 | 3.24 | 3.18 | -0.03 | 0.01 | 0.00 | 0.00 | 0.00 | 0.00 | 0.00 | 0.00 | 0.00 | 1.790 | 0.000 | 0.00 | 8.0 |
| 2.5 | 3.35 | 3.41 | 3.31 | -0.04 | 0.01 | 0.00 | 0.00 | 0.00 | 0.00 | 0.00 | 0.00 | 0.00 | 1.833 | 0.000 | 0.00 | 8.6 |
| 2.6 | 3.39 | 3.46 | 3.34 | -0.05 | 0.01 | 0.00 | 0.00 | 0.00 | 0.00 | 0.00 | 0.00 | 0.00 | 1.844 | 0.000 | 0.00 | 8.8 |
| 2.7 | 3.44 | 3.51 | 3.38 | -0.05 | 0.01 | 0.00 | 0.00 | 0.00 | 0.00 | 0.00 | 0.00 | 0.00 | 1.856 | 0.000 | 0.00 | 9.0 |
| 2.8 | 3.49 | 3.57 | 3.42 | -0.06 | 0.01 | 0.00 | 0.00 | 0.00 | 0.00 | 0.00 | 0.00 | 0.00 | 1.870 | 0.000 | 0.00 | 9.2 |
| 2.9 | 3.55 | 3.64 | 3.46 | -0.06 | 0.01 | 0.00 | 0.00 | 0.00 | 0.00 | 0.00 | 0.00 | 0.00 | 1.885 | 0.000 | 0.00 | 9.4 |
| 3.0 | 3.62 | 3.72 | 3.51 | -0.07 | 0.01 | 0.00 | 0.00 | 0.00 | 0.00 | 0.00 | 0.00 | 0.00 | 1.902 | 0.000 | 0.00 | 9.7 |
| 3.1 | 3.70 | 3.81 | 3.56 | -0.08 | 0.01 | 0.00 | 0.00 | 0.00 | 0.00 | 0.00 | 0.00 | 0.00 | 1.921 | 0.000 | 0.00 | 9.9 |
| 3.2 | 3.79 | 3.93 | 3.62 | -0.10 | 0.01 | -0.01 | 0.00 | 0.00 | 0.00 | 0.00 | 0.00 | 0.00 | 1.944 | 0.000 | 0.00 | 10.3 |
| 3.3 | 3.90 | 4.06 | 3.69 | -0.12 | 0.01 | -0.01 | 0.00 | 0.00 | 0.00 | 0.00 | 0.00 | 0.00 | 1.970 | 0.000 | 0.00 | 10.7 |
| 3.4 | 4.03 | 4.25 | 3.76 | -0.16 | 0.02 | -0.01 | 0.00 | 0.00 | 0.00 | 0.00 | 0.00 | 0.00 | 2.004 | 0.000 | 0.00 | 11.2 |
| 3.5 | 4.24 | 4.56 | 3.85 | -0.27 | 0.02 | -0.01 | 0.02 | 0.03 | 0.00 | -0.02 | 0.00 | 0.00 | 2.054 | 0.004 | 0.15 | 11.9 |
| 3.6 | 4.46 | 4.91 | 3.94 | -0.36 | 0.02 | -0.02 | 0.14 | 0.28 | 0.00 | -0.18 | 0.00 | 0.00 | 2.106 | 0.033 | 1.22 | 12.7 |
| 3.7 | 4.68 | 5.20 | 4.05 | -0.40 | 0.03 | -0.03 | 0.34 | 0.79 | 0.01 | -0.46 | 0.01 | -0.01 | 2.157 | 0.088 | 3.28 | 13.5 |
| 3.8 | 4.75 | 5.03 | 4.18 | -0.12 | 0.03 | -0.03 | 0.52 | 1.25 | 0.01 | -0.72 | 0.01 | -0.02 | 2.162 | 0.137 | 5.27 | 13.9 |
| 3.9 | 4.94 | 4.95 | 4.34 | 0.22 | 0.03 | -0.03 | 0.61 | 1.44 | 0.01 | -0.83 | 0.02 | -0.03 | 2.184 | 0.157 | 6.20 | 14.4 |
| 4.0 | 4.95 | 4.07 | 4.53 | 1.28 | 0.02 | -0.01 | 1.42 | 2.85 | 0.04 | -1.37 | 0.05 | -0.08 | 2.151 | 0.334 | 13.53 | 16.4 |
| 4.1 | 5.43 | 4.70 | 4.77 | 1.15 | 0.02 | -0.01 | 1.12 | 1.27 | 0.04 | 0.32 | 0.01 | -0.04 | 2.235 | 0.180 | 7.50 | 14.8 |
| 4.2 | 5.70 | 5.21 | 5.14 | 0.65 | 0.06 | -0.03 | 1.72 | 1.57 | 0.03 | 0.89 | 0.00 | -0.04 | 2.325 | 0.238 | 10.14 | 16.5 |
| 4.3 | 5.37 | 5.30 | 5.76 | -0.06 | 0.12 | -0.05 | 2.98 | 2.99 | 0.30 | 0.54 | 0.10 | -0.15 | 2.381 | 0.439 | 19.11 | 18.8 |
| 4.4 | 4.98 | 4.51 | 6.43 | 0.19 | 0.08 | 0.03 | 2.97 | 3.38 | 0.82 | 0.41 | 0.21 | -0.23 | 2.359 | 0.507 | 22.59 | 19.0 |
| 4.5 | 4.48 | 3.63 | 5.72 | -0.11 | -0.20 | 0.27 | 3.53 | 3.49 | 3.94 | 0.95 | 0.47 | -0.29 | 2.290 | 0.797 | 36.36 | 20.2 |
| 4.6 | 3.75 | 3.48 | 5.14 | -0.92 | -0.67 | 0.59 | 3.66 | 2.80 | 1.03 | 0.77 | -0.07 | 0.05 | 2.115 | 0.591 | 27.54 | 17.2 |
| 4.7 | 2.03 | 1.95 | 4.65 | -0.26 | 0.32 | -0.02 | 4.23 | 3.95 | 3.33 | -0.95 | -0.85 | 0.59 | 1.959 | 0.979 | 46.65 | 20.2 |
| 4.8 | 2.70 | 3.55 | 6.50 | -0.68 | 0.29 | 0.11 | 1.96 | 2.07 | 2.60 | 0.03 | -0.15 | 0.45 | 2.126 | 0.520 | 25.31 | 15.3 |
| 4.9 | 3.74 | 3.58 | 4.93 | -0.71 | 0.18 | -0.43 | 1.78 | 1.69 | 3.23 | -0.04 | 0.32 | -0.38 | 2.090 | 0.534 | 26.52 | 14.8 |
| 5.0 | 3.84 | 3.83 | 5.17 | -1.05 | 0.00 | 0.16 | 3.52 | 4.03 | 5.24 | -1.34 | -0.41 | 0.27 | 2.271 | 0.939 | 47.59 | 20.9 |
| 5.1 | 3.98 | 3.29 | 5.82 | -0.52 | 0.65 | -0.41 | 3.35 | 3.78 | 4.47 | -1.94 | 0.65 | -0.36 | 2.257 | 0.856 | 44.27 | 19.8 |
| 5.2 | 2.69 | 2.30 | 3.87 | 1.15 | -0.42 | 0.40 | 3.31 | 3.36 | 5.85 | -2.06 | 0.12 | -0.06 | 2.008 | 1.039 | 54.74 | 21.9 |
| 5.3 | 3.08 | 2.54 | 3.78 | 2.10 | -0.23 | 0.45 | 1.90 | 2.03 | 5.13 | -0.32 | 0.02 | 0.40 | 1.935 | 0.781 | 41.96 | 18.6 |
| 5.4 | 4.24 | 2.95 | 0.11 | 1.73 | -0.20 | -0.12 | 1.66 | 1.64 | 3.26 | 0.41 | 0.19 | 0.38 | 1.690 | 0.647 | 35.41 | 16.0 |
| 5.5 | 8.20 | 6.02 | 2.47 | 3.02 | -0.46 | -0.31 | 3.85 | 3.68 | 2.16 | -0.63 | -0.07 | 0.23 | 2.449 | 0.659 | 36.74 | 20.7 |
| 5.6 | -4.70 | -1.70 | 3.07 | -3.74 | -0.07 | 0.04 | 12.04 | 7.48 | 1.88 | 6.08 | -0.50 | 0.11 | 1.748 | 2.041 | 115.82 | 30.7 |
| 5.7 | -2.37 | -0.43 | 4.56 | -1.63 | -0.06 | -0.35 | 1.94 | 2.26 | 3.65 | -0.45 | -0.25 | 0.66 | 1.278 | 1.023 | 59.12 | 35.4 |
| 5.8 | 0.30 | 0.72 | 4.42 | -0.38 | -0.02 | -0.75 | 2.22 | 2.50 | 6.37 | -0.07 | -0.11 | -0.32 | 1.722 | 1.074 | 63.11 | 21.4 |
| 5.9 | 0.40 | 1.05 | 1.47 | -0.31 | 0.15 | -0.14 | 1.62 | 1.92 | 5.24 | 0.06 | -0.01 | -0.77 | 1.424 | 1.027 | 61.41 | 17.2 |
| 6.0 | -0.13 | 0.76 | -0.34 | -0.95 | -0.11 | 0.02 | 1.63 | 1.62 | 4.36 | 0.17 | -0.13 | -0.10 | 1.149 | 1.105 | 67.17 | 23.0 |
| 6.1 | 1.06 | 1.60 | 0.99 | -0.48 | 0.17 | 0.03 | 1.56 | 2.21 | 4.54 | -0.49 | -0.20 | -0.33 | 1.456 | 0.951 | 58.78 | 15.4 |
| 6.2 | 0.99 | 0.67 | 0.13 | 0.10 | 0.09 | 0.24 | 1.26 | 1.61 | 2.67 | -0.39 | 0.14 | -0.03 | 1.127 | 0.820 | 51.52 | 13.1 |
| 6.3 | 1.06 | 0.83 | 0.49 | 0.16 | -0.08 | 0.01 | 1.19 | 1.18 | 2.89 | -0.08 | -0.07 | 0.03 | 1.165 | 0.753 | 48.08 | 11.1 |
| 6.4 | 1.61 | 1.39 | 0.13 | 0.27 | 0.04 | -0.02 | 0.94 | 0.84 | 4.57 | 0.08 | -0.11 | -0.01 | 1.305 | 0.811 | 52.60 | 12.2 |
| 6.5 | 2.55 | 2.00 | -0.68 | 0.53 | 0.15 | 0.07 | 1.30 | 0.96 | 0.92 | 0.22 | 0.04 | -0.01 | 1.216 | 0.436 | 28.71 | 17.2 |
| 6.6 | 2.09 | 2.05 | 0.54 | 0.24 | 0.00 | 0.00 | 3.33 | 1.85 | 0.89 | 1.32 | 0.09 | 0.03 | 1.436 | 0.705 | 47.18 | 11.0 |
| 6.7 | -0.60 | 1.01 | 1.25 | -1.46 | -0.02 | 0.00 | 1.51 | 1.34 | 0.83 | 0.27 | 0.01 | -0.02 | 0.973 | 0.631 | 42.83 | 17.7 |
| 6.8 | 0.55 | 1.48 | 1.27 | -1.00 | 0.01 | -0.02 | 0.86 | 0.98 | 1.11 | -0.15 | -0.01 | -0.02 | 1.136 | 0.434 | 29.89 | 10.5 |
| 6.9 | 0.98 | 1.73 | 1.73 | -0.62 | 0.04 | 0.02 | 0.81 | 1.08 | 1.55 | -0.45 | 0.00 | 0.01 | 1.295 | 0.443 | 30.99 | 6.0 |
| 7.0 | 1.21 | 1.91 | 1.59 | -0.17 | 0.02 | -0.03 | 0.75 | 1.26 | 1.66 | -0.39 | 0.03 | 0.00 | 1.334 | 0.459 | 32.54 | 5.8 |
| 7.1 | 1.48 | 1.83 | 1.78 | -0.12 | 0.00 | -0.02 | 0.72 | 1.20 | 1.61 | -0.08 | 0.00 | -0.03 | 1.370 | 0.429 | 30.88 | 5.6 |
| 7.2 | 1.58 | 1.86 | 1.51 | -0.41 | 0.01 | 0.01 | 0.86 | 1.34 | 2.11 | 0.01 | -0.01 | -0.07 | 1.385 | 0.519 | 37.87 | 7.3 |
| 7.3 | 1.69 | 1.94 | 1.24 | -0.52 | 0.04 | 0.05 | 0.68 | 1.09 | 1.38 | -0.21 | 0.01 | 0.00 | 1.334 | 0.394 | 29.15 | 5.3 |
| 7.4 | 1.90 | 2.08 | 1.62 | -0.44 | 0.03 | 0.00 | 0.90 | 1.48 | 1.86 | -0.42 | 0.02 | 0.00 | 1.450 | 0.486 | 36.46 | 7.2 |
| 7.5 | 2.00 | 2.15 | 1.29 | -0.42 | 0.01 | 0.04 | 0.96 | 1.40 | 1.93 | -0.45 | 0.06 | -0.05 | 1.435 | 0.499 | 37.90 | 7.7 |
| 7.6 | 2.14 | 2.36 | 1.25 | -0.45 | -0.02 | 0.12 | 1.07 | 1.67 | 1.80 | -0.63 | 0.04 | 0.01 | 1.476 | 0.513 | 39.48 | 8.2 |
| 7.7 | 2.13 | 1.96 | 1.26 | 0.02 | -0.02 | 0.04 | 1.17 | 1.62 | 1.39 | -0.62 | -0.02 | 0.08 | 1.421 | 0.490 | 38.21 | 7.4 |
| 7.8 | 2.08 | 1.96 | 1.25 | 0.18 | 0.01 | -0.06 | 1.38 | 1.94 | 1.55 | -0.61 | 0.04 | 0.06 | 1.442 | 0.562 | 44.45 | 8.7 |
| 7.9 | 2.09 | 1.53 | 1.35 | 0.27 | -0.05 | -0.05 | 1.36 | 1.84 | 1.47 | -0.34 | 0.05 | -0.04 | 1.402 | 0.555 | 44.40 | 8.2 |
| 8.0 | 2.09 | 1.77 | 1.49 | 0.19 | -0.08 | -0.03 | 1.64 | 1.81 | 1.56 | -0.39 | -0.07 | 0.01 | 1.454 | 0.575 | 46.63 | 8.7 |
| 8.1 | 1.84 | 1.42 | 1.44 | 0.30 | 0.06 | 0.03 | 1.71 | 1.83 | 1.69 | -0.31 | -0.09 | -0.05 | 1.398 | 0.624 | 51.20 | 9.3 |
| 8.2 | 1.78 | 1.50 | 1.22 | 0.20 | 0.07 | 0.01 | 1.71 | 1.71 | 1.88 | -0.16 | 0.03 | -0.01 | 1.381 | 0.639 | 53.14 | 9.4 |
| 8.3 | 1.83 | 1.63 | 1.06 | 0.05 | 0.01 | 0.02 | 1.69 | 1.66 | 1.36 | -0.17 | 0.04 | 0.03 | 1.357 | 0.578 | 48.63 | 8.0 |
| 8.4 | 1.59 | 1.32 | 1.43 | 0.25 | -0.01 | -0.02 | 1.71 | 1.71 | 1.17 | -0.27 | 0.03 | 0.01 | 1.333 | 0.574 | 48.83 | 7.8 |
| 8.5 | 1.38 | 1.30 | 1.60 | 0.37 | 0.05 | 0.00 | 1.54 | 1.50 | 1.55 | -0.15 | 0.00 | -0.04 | 1.326 | 0.577 | 49.69 | 8.0 |
| 8.6 | 1.36 | 1.26 | 1.10 | 0.29 | -0.03 | 0.03 | 1.36 | 1.36 | 1.34 | 0.12 | 0.04 | 0.00 | 1.240 | 0.546 | 47.55 | 6.9 |
| 8.7 | 1.55 | 1.44 | 1.39 | 0.11 | 0.00 | 0.01 | 1.36 | 1.31 | 1.20 | 0.09 | 0.01 | 0.02 | 1.306 | 0.493 | 43.51 | 6.1 |
| 8.8 | 1.48 | 1.57 | 1.43 | 0.04 | -0.02 | -0.01 | 1.30 | 1.25 | 1.36 | 0.10 | 0.04 | 0.04 | 1.318 | 0.493 | 43.96 | 6.1 |
| 8.9 | 1.58 | 1.47 | 1.47 | 0.05 | -0.09 | -0.09 | 1.59 | 1.86 | 1.37 | -0.30 | 0.03 | -0.03 | 1.362 | 0.589 | 53.15 | 8.1 |
| 9.0 | 1.38 | 1.14 | 1.37 | 0.37 | -0.01 | 0.01 | 1.21 | 1.28 | 1.36 | -0.10 | 0.03 | -0.04 | 1.249 | 0.513 | 46.83 | 6.6 |
| 9.1 | 1.67 | 1.51 | 1.67 | 0.20 | -0.06 | 0.03 | 1.28 | 1.37 | 1.61 | -0.03 | 0.01 | -0.03 | 1.374 | 0.518 | 47.73 | 7.0 |
| 9.2 | 1.65 | 1.36 | 1.19 | 0.25 | -0.04 | 0.04 | 1.32 | 1.39 | 1.66 | 0.02 | 0.00 | 0.06 | 1.308 | 0.558 | 52.00 | 7.4 |
| 9.3 | 1.78 | 1.40 | 1.24 | 0.19 | -0.04 | -0.02 | 1.42 | 1.29 | 1.41 | 0.04 | -0.07 | 0.00 | 1.321 | 0.520 | 48.97 | 6.8 |
| 9.4 | 1.67 | 1.42 | 1.08 | 0.16 | 0.02 | 0.00 | 1.59 | 1.33 | 1.39 | 0.14 | -0.07 | -0.02 | 1.302 | 0.552 | 52.57 | 7.2 |
| 9.5 | 1.47 | 1.33 | 1.19 | 0.12 | 0.06 | 0.02 | 1.49 | 1.30 | 1.13 | 0.02 | -0.02 | -0.01 | 1.263 | 0.517 | 49.77 | 6.3 |
| 9.6 | 1.52 | 1.50 | 1.38 | 0.16 | 0.02 | 0.02 | 1.64 | 1.28 | 1.24 | 0.18 | 0.07 | 0.02 | 1.320 | 0.527 | 51.25 | 6.7 |
| 9.7 | 1.33 | 1.45 | 1.30 | 0.08 | -0.03 | -0.02 | 1.48 | 1.28 | 1.18 | 0.20 | 0.00 | 0.01 | 1.275 | 0.514 | 50.58 | 6.3 |
| 9.8 | 1.43 | 1.47 | 1.43 | 0.05 | 0.00 | -0.01 | 1.51 | 1.38 | 1.12 | 0.27 | 0.03 | -0.01 | 1.306 | 0.512 | 50.84 | 6.4 |
| 9.9 | 1.40 | 1.50 | 1.56 | -0.08 | -0.04 | -0.01 | 1.55 | 1.39 | 1.27 | 0.27 | 0.00 | 0.00 | 1.329 | 0.527 | 52.91 | 6.9 |
| 10.0 | 1.30 | 1.39 | 1.73 | -0.21 | -0.04 | 0.00 | 1.45 | 1.44 | 1.32 | 0.09 | -0.01 | -0.02 | 1.324 | 0.529 | 53.66 | 7.0 |
| 10.1 | 1.31 | 1.44 | 1.56 | -0.14 | -0.06 | 0.00 | 1.52 | 1.42 | 1.73 | 0.09 | -0.08 | 0.01 | 1.333 | 0.584 | 59.79 | 7.9 |
| 10.2 | 1.14 | 1.23 | 1.21 | -0.12 | 0.00 | -0.01 | 1.33 | 1.45 | 1.62 | -0.06 | -0.06 | -0.02 | 1.242 | 0.591 | 61.09 | 7.6 |
| 10.3 | 1.31 | 1.44 | 1.15 | -0.14 | 0.07 | 0.02 | 1.29 | 1.45 | 1.16 | -0.05 | -0.01 | -0.02 | 1.253 | 0.519 | 54.23 | 6.3 |
| 10.4 | 1.22 | 1.06 | 1.26 | 0.00 | 0.03 | 0.04 | 1.57 | 1.51 | 1.40 | -0.05 | -0.02 | -0.01 | 1.241 | 0.602 | 63.43 | 7.8 |
| 10.5 | 1.05 | 1.24 | 1.26 | -0.16 | 0.02 | 0.03 | 1.25 | 1.27 | 1.08 | -0.02 | 0.03 | 0.04 | 1.197 | 0.501 | 53.36 | 5.8 |
| 10.6 | 1.11 | 1.19 | 1.33 | -0.19 | 0.01 | 0.03 | 1.21 | 1.40 | 1.55 | -0.25 | 0.01 | 0.00 | 1.234 | 0.562 | 60.36 | 7.0 |
| 10.7 | 1.26 | 1.27 | 1.32 | 0.04 | -0.03 | -0.01 | 1.18 | 1.26 | 1.81 | -0.21 | 0.02 | 0.00 | 1.264 | 0.560 | 60.75 | 7.1 |
| 10.8 | 1.10 | 1.02 | 0.60 | 0.11 | 0.00 | 0.01 | 1.16 | 1.31 | 1.15 | -0.17 | 0.02 | 0.01 | 1.100 | 0.548 | 60.00 | 7.0 |
| 10.9 | 1.24 | 1.12 | 1.04 | 0.06 | -0.03 | 0.00 | 1.06 | 1.17 | 1.24 | -0.16 | -0.02 | 0.02 | 1.173 | 0.493 | 54.51 | 5.6 |
| 11.0 | 1.34 | 1.08 | 1.05 | 0.19 | 0.03 | -0.04 | 1.08 | 1.17 | 1.32 | -0.13 | -0.04 | 0.02 | 1.187 | 0.502 | 55.92 | 5.9 |
| 11.1 | 1.33 | 1.16 | 0.92 | 0.12 | 0.00 | -0.02 | 1.08 | 1.02 | 1.23 | -0.08 | 0.01 | -0.01 | 1.167 | 0.476 | 53.56 | 5.4 |
| 11.2 | 1.37 | 1.29 | 0.98 | 0.21 | 0.00 | 0.01 | 1.35 | 1.26 | 1.16 | -0.08 | -0.01 | -0.01 | 1.217 | 0.516 | 58.60 | 6.3 |
| 11.3 | 1.14 | 1.05 | 0.92 | 0.22 | 0.00 | 0.00 | 1.29 | 1.24 | 1.12 | 0.01 | 0.01 | 0.00 | 1.148 | 0.530 | 60.71 | 6.4 |
| 11.4 | 1.15 | 1.05 | 1.08 | 0.15 | 0.00 | 0.00 | 1.19 | 1.13 | 1.00 | 0.04 | 0.00 | -0.02 | 1.152 | 0.480 | 55.50 | 5.3 |
| 11.5 | 1.10 | 1.07 | 1.11 | 0.18 | -0.01 | 0.01 | 1.15 | 1.08 | 1.08 | 0.05 | -0.02 | 0.01 | 1.151 | 0.479 | 55.87 | 5.3 |
| 11.6 | 1.19 | 1.12 | 1.16 | 0.13 | 0.01 | -0.01 | 1.06 | 1.07 | 1.05 | 0.11 | -0.01 | 0.01 | 1.167 | 0.455 | 53.48 | 4.8 |
| 11.7 | 1.22 | 1.07 | 1.21 | 0.12 | 0.02 | 0.00 | 1.18 | 1.12 | 1.09 | 0.10 | -0.01 | -0.01 | 1.181 | 0.479 | 56.75 | 5.3 |
| 11.8 | 1.10 | 1.04 | 1.13 | 0.08 | 0.01 | 0.01 | 1.07 | 0.94 | 1.06 | 0.15 | 0.00 | 0.00 | 1.136 | 0.451 | 53.96 | 4.7 |
| 11.9 | 1.07 | 1.13 | 1.07 | 0.01 | 0.01 | 0.00 | 1.13 | 0.99 | 1.11 | 0.17 | -0.02 | 0.02 | 1.145 | 0.469 | 56.57 | 5.0 |
| 12.0 | 1.09 | 1.16 | 1.10 | -0.08 | 0.03 | 0.00 | 1.06 | 1.02 | 1.09 | 0.09 | 0.01 | 0.00 | 1.152 | 0.458 | 55.75 | 4.9 |
| 12.1 | 1.06 | 1.04 | 1.08 | -0.02 | 0.01 | -0.01 | 0.92 | 0.93 | 1.00 | -0.03 | 0.02 | 0.00 | 1.115 | 0.426 | 52.27 | 4.2 |
| 12.2 | 1.18 | 1.17 | 1.13 | 0.06 | 0.02 | 0.00 | 0.94 | 0.89 | 0.99 | 0.02 | 0.01 | 0.00 | 1.152 | 0.409 | 50.56 | 4.0 |
| 12.3 | 1.11 | 1.16 | 1.08 | 0.02 | 0.00 | -0.01 | 0.97 | 0.93 | 1.00 | 0.04 | 0.00 | 0.00 | 1.140 | 0.423 | 52.77 | 4.2 |
| 12.4 | 1.13 | 1.14 | 1.22 | 0.07 | 0.03 | 0.01 | 0.92 | 0.93 | 0.93 | 0.03 | 0.02 | -0.02 | 1.151 | 0.401 | 50.43 | 3.9 |
| 12.5 | 1.16 | 1.16 | 1.25 | 0.03 | 0.01 | 0.01 | 0.81 | 0.85 | 1.05 | 0.11 | 0.02 | 0.01 | 1.159 | 0.390 | 49.42 | 3.7 |
| 12.6 | 1.26 | 1.23 | 1.09 | -0.05 | -0.02 | 0.00 | 0.88 | 0.85 | 1.08 | 0.11 | 0.03 | 0.00 | 1.164 | 0.403 | 51.50 | 4.0 |
| 12.7 | 1.24 | 1.27 | 1.14 | -0.06 | -0.02 | -0.01 | 0.95 | 0.89 | 1.04 | 0.03 | 0.03 | 0.02 | 1.176 | 0.408 | 52.53 | 4.1 |
| 12.8 | 1.19 | 1.24 | 1.06 | -0.03 | -0.05 | -0.01 | 0.82 | 0.86 | 0.91 | -0.01 | 0.01 | -0.01 | 1.143 | 0.378 | 49.00 | 3.5 |
| 12.9 | 1.27 | 1.23 | 1.20 | 0.07 | 0.00 | -0.01 | 0.80 | 0.85 | 0.91 | -0.04 | -0.03 | 0.00 | 1.168 | 0.364 | 47.55 | 3.4 |
| 13.0 | 1.25 | 1.27 | 1.20 | -0.01 | 0.01 | 0.01 | 0.87 | 0.90 | 0.87 | 0.04 | -0.01 | -0.02 | 1.175 | 0.375 | 49.36 | 3.5 |
| 13.1 | 1.39 | 1.26 | 1.42 | 0.05 | -0.01 | 0.00 | 0.74 | 0.82 | 0.85 | -0.04 | 0.01 | -0.02 | 1.210 | 0.332 | 44.04 | 3.1 |
| 13.2 | 1.51 | 1.35 | 1.43 | 0.07 | -0.01 | 0.01 | 0.84 | 0.79 | 0.99 | 0.05 | -0.01 | 0.00 | 1.246 | 0.350 | 46.86 | 3.6 |
| 13.3 | 1.50 | 1.46 | 1.38 | 0.05 | 0.01 | 0.00 | 0.90 | 0.81 | 1.02 | 0.08 | -0.01 | 0.00 | 1.255 | 0.363 | 48.89 | 3.8 |
| 13.4 | 1.36 | 1.37 | 1.40 | 0.03 | 0.01 | 0.01 | 0.98 | 0.89 | 1.13 | 0.08 | 0.00 | 0.00 | 1.241 | 0.404 | 54.80 | 4.3 |
| 13.5 | 1.50 | 1.50 | 1.35 | 0.05 | -0.01 | -0.01 | 0.93 | 0.94 | 1.22 | 0.06 | 0.02 | 0.00 | 1.271 | 0.405 | 55.36 | 4.5 |
| 14.0 | 1.30 | 1.34 | 1.04 | -0.03 | 0.00 | 0.00 | 1.14 | 1.02 | 1.20 | 0.03 | 0.00 | 0.01 | 1.202 | 0.465 | 66.05 | 5.2 |
| 14.5 | 1.23 | 1.27 | 1.03 | -0.04 | -0.02 | 0.02 | 1.13 | 1.09 | 1.01 | -0.01 | 0.00 | 0.01 | 1.177 | 0.457 | 67.20 | 4.9 |
| 15.0 | 1.18 | 1.24 | 0.94 | -0.02 | 0.00 | 0.00 | 1.07 | 1.01 | 0.95 | 0.05 | -0.01 | 0.02 | 1.146 | 0.441 | 67.02 | 4.6 |
| 15.5 | 1.12 | 1.17 | 0.98 | 0.01 | 0.01 | -0.02 | 1.10 | 1.03 | 0.85 | 0.09 | 0.00 | -0.02 | 1.134 | 0.439 | 68.98 | 4.5 |
| 16.0 | 1.15 | 1.21 | 1.05 | -0.01 | 0.04 | 0.01 | 0.92 | 0.96 | 0.82 | 0.03 | -0.01 | -0.02 | 1.138 | 0.396 | 64.20 | 3.7 |
| 16.5 | 1.12 | 1.23 | 1.02 | -0.14 | 0.00 | 0.02 | 0.93 | 1.00 | 0.70 | -0.04 | 0.00 | 0.00 | 1.129 | 0.388 | 64.93 | 3.6 |
| 17.0 | 1.15 | 1.29 | 1.30 | -0.12 | 0.02 | 0.01 | 0.82 | 0.88 | 0.73 | -0.02 | 0.00 | -0.01 | 1.170 | 0.345 | 59.51 | 3.1 |
| 17.5 | 1.39 | 1.69 | 1.64 | -0.08 | 0.01 | -0.04 | 1.05 | 1.26 | 0.96 | -0.15 | 0.01 | -0.01 | 1.320 | 0.414 | 73.34 | 5.0 |
| 18.0 | 0.99 | 0.85 | 0.89 | 0.19 | 0.05 | -0.02 | 1.31 | 1.38 | 0.92 | -0.15 | 0.00 | 0.01 | 1.100 | 0.547 | 99.78 | 6.7 |
| 18.5 | 1.05 | 1.03 | 1.11 | 0.11 | 0.00 | -0.01 | 1.01 | 1.04 | 0.95 | -0.07 | -0.03 | 0.00 | 1.123 | 0.446 | 83.65 | 4.6 |
| 19.0 | 1.19 | 1.02 | 1.39 | 0.01 | -0.01 | 0.02 | 1.02 | 0.98 | 1.09 | 0.04 | 0.04 | -0.01 | 1.179 | 0.438 | 84.32 | 4.6 |
| 19.5 | 0.93 | 0.99 | 1.09 | -0.08 | 0.00 | -0.01 | 1.37 | 1.15 | 1.20 | 0.03 | 0.00 | 0.03 | 1.141 | 0.544 | 107.46 | 6.5 |
| 20.0 | 0.90 | 1.07 | 1.00 | -0.07 | 0.01 | -0.03 | 0.97 | 1.00 | 1.17 | 0.09 | 0.01 | -0.02 | 1.102 | 0.475 | 96.24 | 5.1 |
| 20.5 | 0.91 | 0.95 | 0.84 | 0.00 | -0.01 | -0.02 | 1.17 | 1.13 | 1.24 | -0.02 | 0.01 | -0.04 | 1.093 | 0.541 | 112.33 | 6.4 |
| 21.0 | 0.72 | 0.81 | 0.71 | 0.11 | -0.01 | 0.01 | 1.27 | 0.99 | 1.26 | 0.12 | 0.03 | 0.01 | 1.035 | 0.569 | 121.00 | 7.3 |
| 21.5 | 0.85 | 0.79 | 0.62 | 0.08 | -0.01 | -0.02 | 1.04 | 1.09 | 1.13 | 0.03 | -0.02 | -0.03 | 1.017 | 0.534 | 116.32 | 6.6 |
| 22.0 | 1.14 | 1.13 | 0.73 | 0.03 | 0.01 | -0.01 | 1.52 | 1.33 | 1.08 | 0.04 | 0.03 | -0.03 | 1.150 | 0.569 | 126.89 | 7.2 |
| 22.5 | 0.52 | 0.47 | 0.58 | -0.06 | -0.03 | -0.04 | 1.31 | 1.39 | 1.19 | 0.01 | -0.04 | -0.02 | 0.980 | 0.662 | 150.89 | 10.1 |
| 23.0 | 0.56 | 0.49 | 0.61 | -0.05 | -0.01 | 0.07 | 1.06 | 1.03 | 1.22 | -0.05 | 0.04 | 0.05 | 0.946 | 0.584 | 136.21 | 8.4 |
| 23.5 | 0.46 | 0.55 | 0.35 | -0.03 | -0.05 | 0.02 | 0.99 | 0.95 | 1.07 | 0.03 | 0.00 | -0.03 | 0.882 | 0.570 | 135.68 | 8.8 |
| 24.0 | 0.54 | 0.56 | 0.35 | -0.06 | -0.01 | 0.00 | 0.98 | 1.16 | 0.96 | -0.01 | -0.03 | 0.02 | 0.902 | 0.574 | 139.57 | 8.7 |
| 24.5 | 0.22 | 0.29 | 0.30 | -0.03 | -0.01 | 0.01 | 1.11 | 0.99 | 0.77 | -0.02 | 0.00 | -0.01 | 0.796 | 0.601 | 149.16 | 11.2 |
| 25.0 | 0.22 | 0.14 | 0.41 | 0.00 | 0.00 | 0.00 | 0.96 | 1.00 | 0.77 | -0.18 | 0.04 | -0.03 | 0.775 | 0.587 | 148.74 | 11.4 |

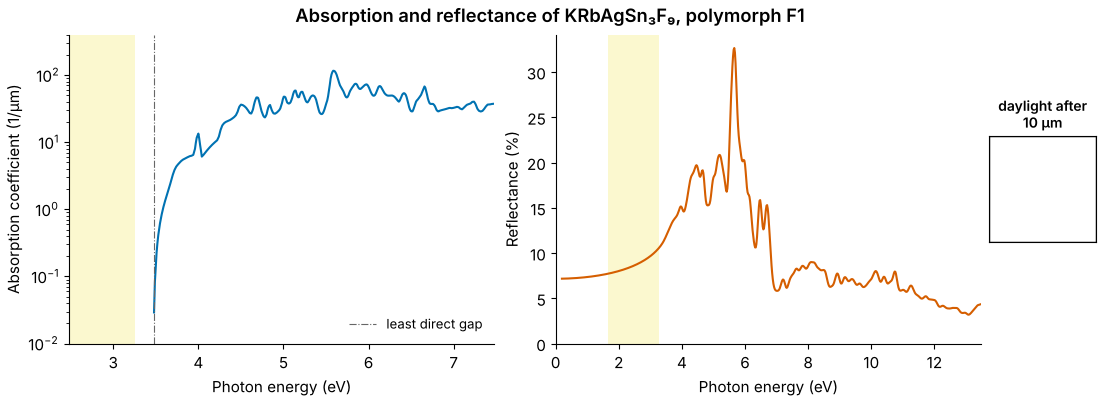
Ordering F1-3 (P1). The absorption coefficient of the mean permittivity (left), and the reflectance face on as a mean over polarisations, smoothed by 0.05 eV (middle), moved up by 0.63 eV to HSE06's gap. Yellow marks the visible range. The square is the colour of daylight after 10 µm of the crystal, with no loss to reflection.

Daylight that has passed 10 µm of the crystal has the CIELAB coordinates L* 100, a* 0, b* 0, which is colourless. With no shift it has L* 100, a* -6, b* 12, which is pale yellow-green. Daylight and the eye are the CIE's standards, D65 and the observer of 1931. Excitons, which are left out, absorb below the gap, and so could colour it.

These are the most prominent peaks of the mean ε₂ between bands below 13 eV, after smoothing by 0.1 eV. The shares are those of the transitions within 0.25 eV of each, by the shells on which they start and end.

| Energy (eV) | ε₂ | Largest shares |
| --- | --- | --- |
| 5.14 | 3.62 | F p → Sn p 10% and F p → F p 9% |
| 5.58 | 4.69 | F p → Sn p 12% and F p → F p 9% |
| 8.12 | 1.69 | F p → Sn p 22%, F p → F p 15% and F p → Sn s 9% |

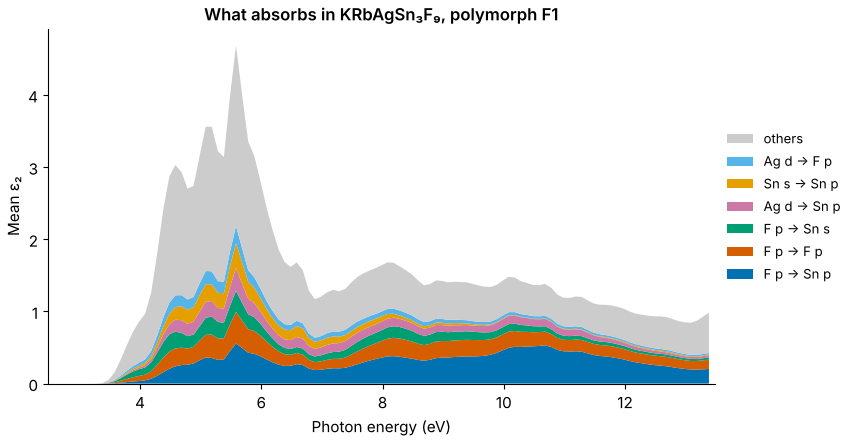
Ordering F1-3 (P1). The mean ε₂, moved up by 0.63 eV to HSE06's gap, smoothed by 0.1 eV and split by the shells on which its transitions start and end. The shares are those at the coarser mesh's points, by the states' weights in the atoms' spheres.

#### Energy loss and films

A fast electron loses energy in proportion to −Im(1/ε), which peaks at a plasmon, where ε₁ passes through zero. A peak at which ε₁ stays far from zero comes from transitions between bands, and the main plasmon can lie above the range shown. Local fields, which are left out, move such peaks, and transitions above 30 eV count here only by their static part. The curve is highest near the end of its range, and isn't reliable there, since local fields can damp such a rise strongly and the calculated bands are running out.

A free-standing film of thickness d passes the share |(1 − r²) e^(iδ) / (1 − r² e^(2iδ))|² of the light, with r = (√ε − 1)/(√ε + 1) and δ = 2π √ε d/λ. The table gives it in %, for the mean permittivity.

| Wavelength (nm) | 50 nm | 200 nm | 1000 nm |
| --- | --- | --- | --- |
| 193 | 8.0 | 0.0 | 0.0 |
| 248 | 7.1 | 0.0 | 0.0 |
| 355 | 63.3 | 69.3 | 57.7 |
| 405 | 67.6 | 94.7 | 68.0 |
| 486 | 73.5 | 70.5 | 71.3 |
| 589 | 79.5 | 86.4 | 96.3 |
| 656 | 82.5 | 97.4 | 73.7 |
| 1064 | 92.2 | 78.8 | 82.4 |
| 1550 | 96.1 | 75.2 | 86.0 |
| 2500 | 98.5 | 83.6 | 77.3 |

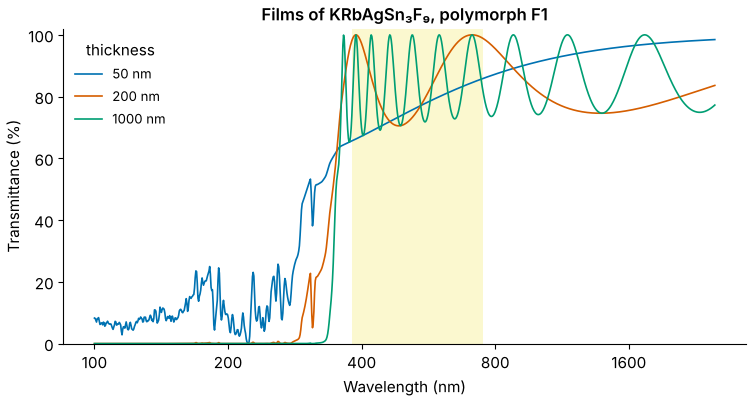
Ordering F1-3 (P1). The transmittance of free-standing films of fine grains, with their interference fringes, moved up by 0.63 eV to HSE06's gap. Yellow marks the visible range.

#### Refractive index

Under the gap the principal indices are the roots of the tensor's eigenvalues, and the birefringence is the greatest less the least. The lattice's part, which lowers the index in the infrared, is left out.

| Wavelength (nm) | Least | Middle | Greatest | Mean | Birefringence |
| --- | --- | --- | --- | --- | --- |
| 405 | 1.882 | 1.904 | 1.954 | 1.913 | 0.072 |
| 486 | 1.823 | 1.830 | 1.861 | 1.838 | 0.037 |
| 589 | 1.788 | 1.791 | 1.813 | 1.797 | 0.025 |
| 656 | 1.774 | 1.777 | 1.797 | 1.782 | 0.023 |
| 1064 | 1.740 | 1.747 | 1.759 | 1.749 | 0.019 |
| 1550 | 1.730 | 1.738 | 1.749 | 1.739 | 0.018 |
| 2500 | 1.725 | 1.733 | 1.743 | 1.734 | 0.018 |
| 5000 | 1.723 | 1.731 | 1.740 | 1.731 | 0.018 |

The Abbe number is (n₅₈₉ − 1)/(n₄₈₆ − n₆₅₆) = 0.7972/0.05564 = 14. Infrared phonons and excitons, which are missing, would both lower it.

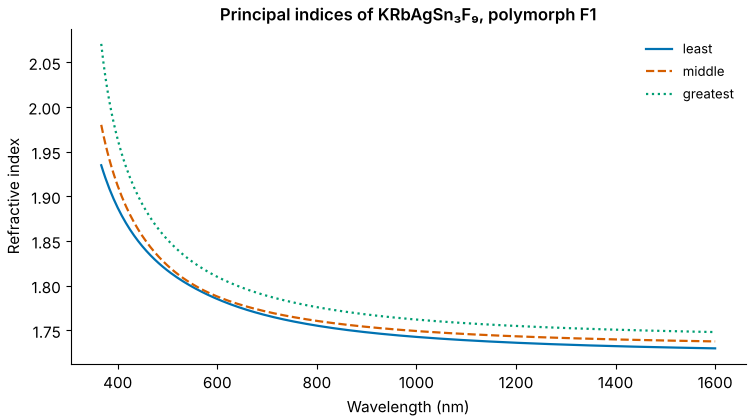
Ordering F1-3 (P1). The three principal refractive indices where the crystal doesn't absorb by direct transitions, moved up by 0.63 eV to HSE06's gap. The lattice's part is left out.

Up to 2.61 eV the mean permittivity fits Sellmeier's form n² = 1.9000 + 1.0956 λ²/(λ² − 0.06116), with λ in µm, and misses by 1.9e-04 as a root mean square. From it come the group index, n − λ dn/dλ, and the dispersion of the group velocity, λ³/(2πc²) d²n/dλ². The lattice's part, which turns the dispersion negative in the infrared, is left out.

| Wavelength (nm) | Index | Group index | Dispersion (fs²/mm) |
| --- | --- | --- | --- |
| 486 | 1.838 | 2.119 | 1027 |
| 589 | 1.797 | 1.956 | 623 |
| 656 | 1.782 | 1.901 | 496 |
| 1064 | 1.749 | 1.787 | 229 |
| 1550 | 1.739 | 1.756 | 143 |
| 2500 | 1.734 | 1.740 | 85 |

#### Excitons

The gap is indirect, so this is the exciton between the two band edges, and not the one that light makes directly. The band structure's run gave the edges' curvatures along x, y and z, as inverse masses in units of the free electron's: 0.467, 0.640, 0.052 for holes and 1.774, 1.963, 0.430 for electrons. Their means are 0.386 and 1.389, so the reduced mass is μ = 1/(0.386 + 1.389) = 0.563. With the electronic permittivity ε = 3.00, the hydrogen model binds an exciton by 13.606 eV × μ/ε² = 854 meV, at a radius of 0.529 Å × ε/μ = 2.8 Å. That radius is under 8 Å, the least at which the model is trusted here, so the number only says that the exciton is tightly bound.

#### As a solar absorber

A film of thickness d with a mirror behind it absorbs the share 1 − exp(−2αd) of each energy in the standard spectrum AM1.5G (ASTM G173, 1000 W/m²), which gives its short-circuit current J. Its dark current is taken as the emission of a perfect absorber with its gap of 3.2826 eV, without spin–orbit coupling, at 300 K: J₀ = 2πq (kT)³ (x² + 2x + 2) exp(−x)/(h³c²) = 3.21e-49 mA/cm², with q the electron's charge and x the gap over kT. So a weak edge lowers the current, and isn't allowed to raise the open-circuit voltage, V = kT ln(J/J₀ + 1)/q. The efficiency is the greatest power on the diode's curve, J × V × the fill factor, over the sunlight's. All the sunlight above the gap would give 0.9 mA/cm² and 2.4%, which is Shockley and Queisser's limit. Defects, reflection and transport are left out.

| Thickness (nm) | J (mA/cm²) | Share of the light above the gap (%) | V (V) | Fill factor | Efficiency (%) |
| --- | --- | --- | --- | --- | --- |
| 50 | 0.10 | 12 | 2.828 | 0.948 | 0.3 |
| 100 | 0.17 | 20 | 2.841 | 0.949 | 0.5 |
| 200 | 0.25 | 29 | 2.851 | 0.949 | 0.7 |
| 500 | 0.34 | 39 | 2.859 | 0.949 | 0.9 |
| 1000 | 0.39 | 45 | 2.862 | 0.949 | 1.1 |
| 2000 | 0.42 | 49 | 2.865 | 0.949 | 1.2 |
| 5000 | 0.45 | 52 | 2.866 | 0.949 | 1.2 |

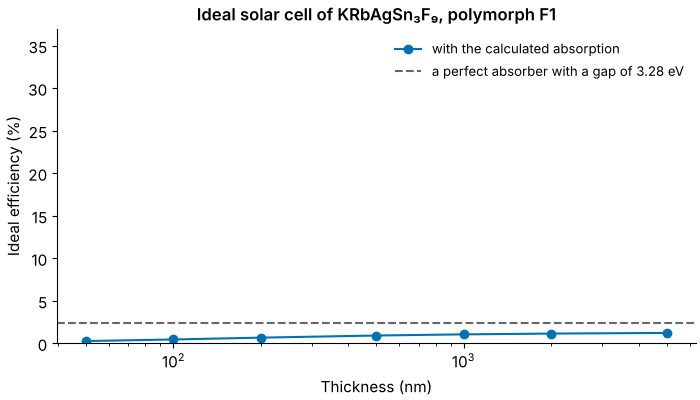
Ordering F1-3 (P1). An ideal solar cell's efficiency against the film's thickness, with two passes of the light and a perfect absorber's dark current.

#### Error bars

Each value was found again from the coarser mesh's spectrum, and with the gap raised by its own error bar. Its error bar is the root of the sum of the two changes' squares. That covers the sampling of the Brillouin zone alone. The last column has each value with r²SCAN+rVV10's own gap, and so shows how much it hangs on the functional. Neither covers excitons, local fields or the lattice's motion.

|  | Finer mesh | Coarser mesh | Gap raised by its error bar | ± | With no shift |
| --- | --- | --- | --- | --- | --- |
| Mean electronic permittivity after the shift | 2.995 | 3.023 | 2.995 | 0.027 | 3.184 |
| Least principal permittivity | 2.965 | 2.982 | 2.965 | 0.016 | 3.152 |
| Greatest principal permittivity | 3.026 | 3.049 | 3.026 | 0.023 | 3.225 |
| Mean index at 589 nm | 1.7972 | 1.8067 | 1.7969 | 0.0095 | 1.8866 |
| Birefringence at 589 nm without local fields | 0.0254 | 0.0283 | 0.0254 | 0.0029 | 0.0462 |
| Abbe number | 14.3 | 14.1 | 14.3 | 0.3 | 8.9 |
| Energy at which absorption first reaches 1 per µm (eV) | 3.583 | 3.565 | 3.585 | 0.017 | 2.967 |
| Absorption 0.5 eV above the least direct gap (1/µm) | 11.44 | 7.04 | 11.29 | 4.40 | 9.52 |
| Absorption 1 eV above the least direct gap (1/µm) | 33.33 | 58.20 | 33.35 | 24.87 | 28.52 |
| Ideal solar efficiency of a 500 nm film (%) | 0.92 | 0.98 | 0.92 | 0.05 | 4.63 |
| Ideal solar efficiency of a 2 µm film (%) | 1.15 | 1.17 | 1.14 | 0.02 | 5.47 |
| Solar limit of a perfect absorber with the same gap (%) | 2.36 | 2.36 | 2.35 | 0.01 | 9.76 |
| Reflectance at 589 nm (%) | 8.12 | 8.26 | 8.12 | 0.14 | 9.43 |

The error bar of HSE06's gaps is the 0.0024 eV between its two meshes, and covers the mesh alone.

### Means over the orderings

The weights are scaled to add to one: 0.771 and 0.229. The spread is the weighted standard deviation, and the error bar is the weighted mean of the orderings' own.

|  | F1-1 (P1) | F1-3 (P1) | Weighted mean | Spread |
| --- | --- | --- | --- | --- |
| Gap in r²SCAN+rVV10 (eV) | 2.62 | 2.65 | 2.63 | 0.01 |
| Least direct gap in r²SCAN+rVV10 (eV) | 2.82 | 2.85 | 2.82 | 0.01 |
| Gap in HSE06 (eV) | 3.25 | 3.28 | 3.26 ± 0.01 | 0.01 |
| Least direct gap after the shift (eV) | 3.45 | 3.48 | 3.46 ± 0.01 | 0.01 |
| Change of the gap by spin–orbit coupling (eV) | -0.01 | -0.01 | -0.01 | 0.00 |
| Gap in HSE06 with r²SCAN's spin–orbit change (eV) | 3.24 | 3.28 | 3.25 ± 0.01 | 0.01 |
| Mean electronic permittivity after the shift | 3.01 | 3.00 | 3.01 ± 0.03 | 0.01 |
| Most that the missing bands could add to it, by the sum rule | 0.55 | 0.64 | 0.57 | 0.04 |
| Least principal permittivity | 2.96 | 2.97 | 2.96 ± 0.03 | 0.00 |
| Greatest principal permittivity | 3.04 | 3.03 | 3.03 ± 0.03 | 0.00 |
| Mean permittivity with no shift | 3.20 | 3.18 | 3.20 | 0.01 |
| Mean index at 589 nm | 1.802 | 1.797 | 1.801 ± 0.010 | 0.002 |
| Birefringence at 589 nm without local fields | 0.034 | 0.025 | 0.032 ± 0.003 | 0.004 |
| Abbe number | 14 | 14 | 14 ± 1 | 0 |
| Energy at which absorption first reaches 1 per µm (eV) | 3.55 | 3.58 | 3.56 ± 0.01 | 0.01 |
| Absorption 0.5 eV above the least direct gap (1/µm) | 10.2 | 11.4 | 10.5 ± 2.9 | 0.5 |
| Absorption 1 eV above the least direct gap (1/µm) | 29.1 | 33.3 | 30.1 ± 11.9 | 1.8 |
| Exciton's radius in the hydrogen model (Å) | 2.8 | 2.8 | 2.8 | 0.0 |
| Ideal solar efficiency of a 500 nm film (%) | 1.0 | 0.9 | 1.0 ± 0.1 | 0.0 |
| Ideal solar efficiency of a 2 µm film (%) | 1.3 | 1.2 | 1.2 ± 0.1 | 0.0 |
| Solar limit of a perfect absorber with the same gap (%) | 2.6 | 2.4 | 2.5 ± 0.1 | 0.1 |
| Reflectance at 589 nm (%) | 8.2 | 8.1 | 8.2 ± 0.1 | 0.0 |

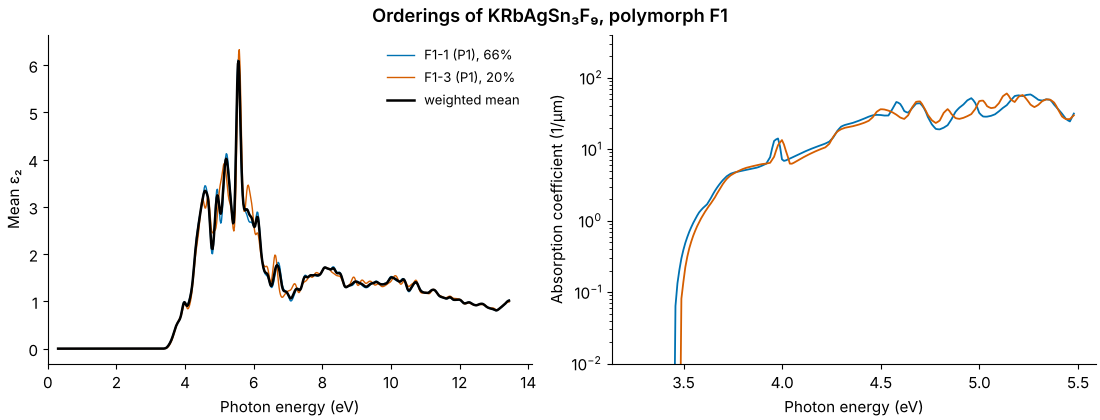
The mean ε₂ of each ordering, with the weight that it stands for at 300 K, and their weighted mean, smoothed by 0.05 eV (left), and each one's absorption near its edge (right). Any shift is each ordering's own.

### Limits

The least gap is 0.20 eV under the least direct one, and absorption between the two, which needs a phonon, is left out.

The shift rests on HSE06. Another hybrid can give another gap, which the error bars don't cover.

The exciton's radius is too small for the hydrogen model, so its binding is only a rough size.

Local fields differ between the axes, so they can change the birefringence by far more than its error bar here. A self-consistent response to a field includes them, and this spectrum doesn't.



Further known sources of error: the limited number of empty bands.

## The gap against temperature of KRbAgSn3F9 in polymorph F1

Structure: F1-1 (P1), 30 atoms, which stands for 66% of the polymorph's weight at 300 K; these results are for that ordering alone

Atoms move even at 0 K, and that moves the band edges. The shift is found here by freezing the motion. In a supercell every phonon is given its root mean square amplitude at a temperature, with a random sign, and DFT gives the levels of that one arrangement. Each pattern of signs is calculated forward and reversed, which cancels every term that is odd in the displacements, and several patterns show how much is left of the cross terms between modes. The same signs serve at every temperature. Freezing the atoms is sound between levels that lie far more than a phonon's energy apart, and is rough for closer ones.

The levels are from VASP with r²SCAN+rVV10 at a cutoff of 500 eV. The density is summed at the one wave vector (¼, ¼, ¼) of the supercell, which can split degenerate levels a little, and the wave vectors of the band edges are added with no weight. The weighted point alone sets the Fermi level, so the occupations that VASP prints at the others mean nothing, and the edges are found by counting bands. Only differences from the same supercell at rest are used. A single edge's shift is measured from the cell's mean electrostatic potential, and only the gap's is free of that reference.

### The supercells and their phonons

A displaced supercell samples only the phonons whose waves fit it, so it should be wide in every direction. Among the multiples of the cell of its size, the roundest was taken, and a smaller one to show how much the size matters.

| Supercell | Atoms | Rows, in the cell's vectors | Lengths (Å) | Volume (Å³) |
| --- | --- | --- | --- | --- |
| Main | 90 | 1 1 0; 1 −1 1; 1 0 −1 | 12.28, 12.69, 12.80 | 1646 |
| Small | 30 | 1 0 0; 0 1 0; 0 0 1 | 7.44, 7.44, 11.20 | 549 |

The phonons come from PET-MAD, a potential learned from r²SCAN, which is the one meant here unless another is named, by displacements of 0.02 Å at DFT's lattice. Relaxed in it, the atoms moved by up to 0.71 Å, to another structure, so its curvatures were taken at DFT's own positions, where its forces reach 0.32 eV/Å. The main supercell has 267 modes besides the translations, all real. Their frequencies in THz are:

```
0.40 0.40 0.46 0.55 0.60 0.62 0.62 0.90 0.90 1.03 1.03 1.08 1.14 1.19 1.19 1.23
1.24 1.24 1.37 1.37 1.46 1.49 1.49 1.51 1.57 1.62 1.62 1.67 1.67 1.82 1.82 1.85
1.85 1.92 1.96 2.02 2.02 2.03 2.10 2.10 2.19 2.19 2.21 2.26 2.30 2.30 2.32 2.35
2.35 2.38 2.38 2.39 2.41 2.41 2.42 2.49 2.52 2.52 2.55 2.59 2.59 2.62 2.65 2.65
2.70 2.72 2.72 2.78 2.85 2.85 2.86 2.94 2.94 2.94 2.99 2.99 3.00 3.03 3.08 3.08
3.13 3.13 3.16 3.19 3.19 3.23 3.28 3.31 3.31 3.38 3.38 3.41 3.43 3.43 3.48 3.48
3.57 3.58 3.58 3.62 3.69 3.69 3.71 3.77 3.77 3.77 3.84 3.84 3.88 3.88 3.88 3.96
3.96 3.99 4.03 4.03 4.08 4.20 4.20 4.21 4.22 4.27 4.27 4.30 4.41 4.42 4.42 4.58
4.58 4.61 4.61 4.72 4.72 4.74 4.80 4.87 4.87 4.97 5.02 5.02 5.13 5.13 5.20 5.20
5.21 5.39 5.39 5.39 5.53 5.55 5.55 5.60 5.66 5.66 5.73 5.83 5.85 5.90 5.90 5.93
5.94 5.94 5.96 5.96 6.06 6.07 6.07 6.15 6.18 6.18 6.30 6.35 6.38 6.38 6.43 6.43
6.51 6.56 6.61 6.72 6.74 6.74 6.77 6.93 6.93 6.97 6.97 6.97 7.06 7.29 7.29 7.43
7.43 7.54 7.54 7.68 7.68 7.68 7.80 7.90 7.90 8.31 8.31 8.34 8.34 8.49 8.63 8.76
8.76 8.90 8.95 9.03 9.30 9.30 9.40 9.40 9.82 10.00 10.03 10.03 10.30 10.30 10.66 10.66
10.71 11.50 11.61 11.61 11.75 11.90 11.90 13.90 14.02 14.02 14.09 14.13 14.13 14.22 14.22 14.31
14.40 14.40 14.41 14.57 14.57 14.60 14.60 14.63 14.69 14.69 15.06 15.06 15.06 15.19 15.22 15.22
15.27 15.27 15.35 15.37 15.43 15.43 15.52 15.52 16.10 16.10 16.31
```

A mode of angular frequency ω has the mean square amplitude σ² = (ħ/2ω) coth(ħω/2kT), in coordinates weighted by the square root of the mass. Summed over the modes, that gives each element's root mean square displacement along one axis, in pm:

| T (K) | F | K | Rb | Ag | Sn |
| --- | --- | --- | --- | --- | --- |
| 0 | 7.6 | 5.9 | 5.0 | 5.8 | 4.2 |
| 75 | 10.3 | 7.4 | 7.3 | 12.1 | 6.8 |
| 150 | 13.5 | 9.7 | 9.9 | 17.0 | 9.3 |
| 300 | 18.6 | 13.3 | 13.8 | 23.9 | 13.0 |
| 600 | 26.1 | 18.7 | 19.5 | 33.8 | 18.4 |

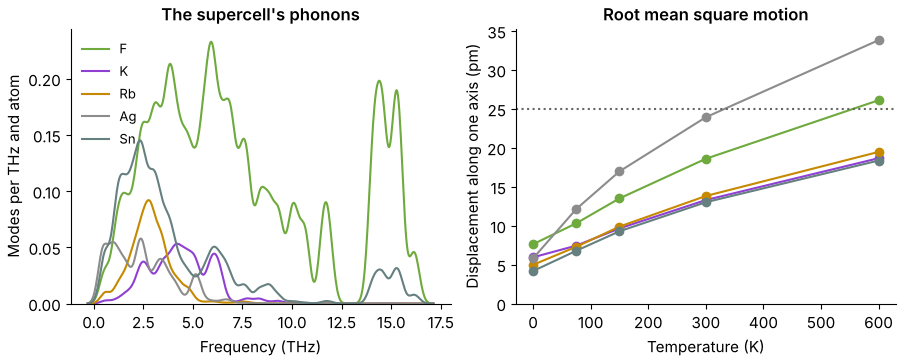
The phonons from which the supercell of 90 atoms is displaced, divided among the elements by their shares of each mode's kinetic energy (left), and each element's harmonic motion (right). Temperatures at which any element passes the dotted line aren't used.

Harmonic motion is taken as a guide only up to 25 pm, and the supercells are displaced as at 0, 150 and 300 K.

### The main supercell, of 90 atoms

At rest its 852 electrons fill 426 bands. VASP's settings, its cycles and its levels round the gap were:

```
ENCUT = 500
EDIFF = 2.7e-05
NBANDS = 507
ISMEAR = 0
SIGMA = 0.02
METAGGA = R2SCAN
LUSE_VDW = True
BPARAM = 11.95
CPARAM = 0.0093
ISYM = -1
```

```
       N       E                     dE             d eps       ncg     rms          rms(c)
DAV:   1    -0.107261701877E+04   -0.10726E+04   -0.24539E+01  5510   0.268E+01    0.107E+01
DAV:   2    -0.107232776820E+04    0.28925E+00   -0.20508E+00  5890   0.158E+01    0.832E+00
DAV:   3    -0.107240355141E+04   -0.75783E-01   -0.81246E-01  6090   0.448E+00    0.460E+00
DAV:   4    -0.107241749107E+04   -0.13940E-01   -0.22765E-01  6000   0.483E+00    0.791E-01
DAV:   5    -0.107241265576E+04    0.48353E-02   -0.57250E-02  5910   0.226E+00    0.278E-01
DAV:   6    -0.107241273600E+04   -0.80245E-04   -0.25115E-02  6120   0.712E-01    0.801E-01
DAV:   7    -0.107241276857E+04   -0.32562E-04   -0.89620E-03  6120   0.553E-01    0.837E-01
DAV:   8    -0.107241357091E+04   -0.80234E-03   -0.43425E-03  6120   0.301E-01    0.159E+00
DAV:   9    -0.107241395922E+04   -0.38831E-03   -0.32846E-03  6120   0.471E-01    0.940E-01
DAV:  10    -0.107241348758E+04    0.47163E-03   -0.21720E-03  6030   0.245E-01    0.287E-01
DAV:  11    -0.107241336029E+04    0.12729E-03   -0.13334E-03  5870   0.239E-01    0.304E-01
DAV:  12    -0.107241330241E+04    0.57875E-04   -0.69173E-04  3690   0.131E-01    0.280E-01
DAV:  13    -0.107241330378E+04   -0.13658E-05   -0.52924E-04  4090   0.118E-01    0.210E-01
DAV:  14    -0.107241323238E+04    0.71403E-04   -0.33011E-04  3480   0.119E-01    0.861E-02
DAV:  15    -0.107241326718E+04   -0.34806E-04   -0.28902E-04  3510   0.927E-02    0.789E-02
DAV:  16    -0.107241325136E+04    0.15826E-04   -0.12937E-04  2700   0.792E-02
   1 F= -.10724133E+04 E0= -.10724133E+04  d E =-.595762E-48
```

```
 k-point     2 :       0.0000    0.0000    0.2500
  band No.  band energies     occupation
    421       0.5585      2.00000
    422       0.5836      2.00000
    423       0.6545      2.00000
    424       1.1625      2.00000
    425       1.2058      2.00000
    426       1.3548      2.00000
    427       4.0912      0.00000
    428       4.6985      0.00000
    429       4.7724      0.00000
    430       4.9069      0.00000
    431       5.0115      0.00000
    432       5.0573      0.00000
 k-point     3 :       0.0000    0.0000    0.0000
  band No.  band energies     occupation
    421       0.4947      2.00000
    422       0.5924      2.00000
    423       0.7402      2.00000
    424       1.1447      2.00000
    425       1.2978      2.00000
    426       1.2979      2.00000
    427       3.9712      0.00000
    428       4.7007      0.00000
    429       4.7007      0.00000
    430       4.9053      0.00000
    431       5.1147      0.00000
    432       5.2126      0.00000
```

In the supercell's zone the valence edge lies at (0, 0, 0.25), and the conduction edge at Γ. The gap at rest is 3.9712 − 1.3548 = 2.6164 eV, the energy is −1072.4133 eV, and the root mean square force 0.011 eV/Å.

Vibrations mix levels that are closer than a phonon's energy, which here reaches 67 meV. So each edge is followed as the mean of a group of levels, cut off at the widest spacing that starts within 67 meV of the edge and ends beyond 35 meV. That is one level for the valence edge, at 1.3548 eV, and one level for the conduction edge, at 3.9712 eV. Their separation at rest is 2.6164 eV, and its change is taken as the gap's shift.

#### Main supercell at 0 K

Pattern 1, forward: 16 cycles, energy −1070.7108 eV, root mean square force 0.458 eV/Å.

```
 k-point     2 :       0.0000    0.0000    0.2500
  band No.  band energies     occupation
    421       0.5093      2.00000
    422       0.7626      2.00000
    423       0.8456      2.00000
    424       1.1529      2.00000
    425       1.2968      2.00000
    426       1.4426      2.00000
    427       4.1274      0.00000
    428       4.6773      0.00000
    429       4.7828      0.00000
    430       4.8886      0.00000
    431       4.9645      0.00000
    432       5.0263      0.00000
 k-point     3 :       0.0000    0.0000    0.0000
  band No.  band energies     occupation
    421       0.4973      2.00000
    422       0.8358      2.00000
    423       0.8545      2.00000
    424       1.1402      2.00000
    425       1.3571      2.00000
    426       1.4165      2.00000
    427       4.0107      0.00000
    428       4.6494      0.00000
    429       4.7390      0.00000
    430       4.8870      0.00000
    431       5.0012      0.00000
    432       5.0897      0.00000
```

Pattern 1, reversed: 16 cycles, energy −1070.7344 eV, root mean square force 0.388 eV/Å.

```
 k-point     2 :       0.0000    0.0000    0.2500
  band No.  band energies     occupation
    421       0.5290      2.00000
    422       0.5635      2.00000
    423       0.6469      2.00000
    424       1.0464      2.00000
    425       1.1529      2.00000
    426       1.3383      2.00000
    427       3.9660      0.00000
    428       4.5398      0.00000
    429       4.6379      0.00000
    430       4.7272      0.00000
    431       4.8057      0.00000
    432       4.9079      0.00000
 k-point     3 :       0.0000    0.0000    0.0000
  band No.  band energies     occupation
    421       0.5474      2.00000
    422       0.6123      2.00000
    423       0.6446      2.00000
    424       1.0677      2.00000
    425       1.1708      2.00000
    426       1.3148      2.00000
    427       3.8510      0.00000
    428       4.5291      0.00000
    429       4.5775      0.00000
    430       4.7795      0.00000
    431       4.8716      0.00000
    432       4.9975      0.00000
```

Pattern 2, forward: 21 cycles, energy −1070.6708 eV, root mean square force 0.415 eV/Å.

```
 k-point     2 :       0.0000    0.0000    0.2500
  band No.  band energies     occupation
    421       0.5869      2.00000
    422       0.6531      2.00000
    423       0.8265      2.00000
    424       1.0982      2.00000
    425       1.2966      2.00000
    426       1.4760      2.00000
    427       3.9473      0.00000
    428       4.5672      0.00000
    429       4.6953      0.00000
    430       4.8105      0.00000
    431       4.9164      0.00000
    432       4.9776      0.00000
 k-point     3 :       0.0000    0.0000    0.0000
  band No.  band energies     occupation
    421       0.5791      2.00000
    422       0.7294      2.00000
    423       0.8231      2.00000
    424       1.0903      2.00000
    425       1.3413      2.00000
    426       1.4605      2.00000
    427       3.8265      0.00000
    428       4.5780      0.00000
    429       4.6500      0.00000
    430       4.8282      0.00000
    431       4.9789      0.00000
    432       5.0548      0.00000
```

Pattern 2, reversed: 17 cycles, energy −1070.7538 eV, root mean square force 0.408 eV/Å.

```
 k-point     2 :       0.0000    0.0000    0.2500
  band No.  band energies     occupation
    421       0.5130      2.00000
    422       0.6785      2.00000
    423       0.8574      2.00000
    424       0.9886      2.00000
    425       1.1565      2.00000
    426       1.4078      2.00000
    427       4.0829      0.00000
    428       4.5813      0.00000
    429       4.6538      0.00000
    430       4.7113      0.00000
    431       4.7617      0.00000
    432       4.9542      0.00000
 k-point     3 :       0.0000    0.0000    0.0000
  band No.  band energies     occupation
    421       0.5094      2.00000
    422       0.7562      2.00000
    423       0.8543      2.00000
    424       0.9969      2.00000
    425       1.1799      2.00000
    426       1.3928      2.00000
    427       3.9743      0.00000
    428       4.5420      0.00000
    429       4.6290      0.00000
    430       4.6971      0.00000
    431       4.8924      0.00000
    432       4.9841      0.00000
```

Pattern 3, forward: 18 cycles, energy −1070.7469 eV, root mean square force 0.424 eV/Å.

```
 k-point     2 :       0.0000    0.0000    0.2500
  band No.  band energies     occupation
    421       0.5459      2.00000
    422       0.6053      2.00000
    423       0.6485      2.00000
    424       1.1554      2.00000
    425       1.2376      2.00000
    426       1.3917      2.00000
    427       4.0803      0.00000
    428       4.6267      0.00000
    429       4.7319      0.00000
    430       4.8401      0.00000
    431       5.0117      0.00000
    432       5.0442      0.00000
 k-point     3 :       0.0000    0.0000    0.0000
  band No.  band energies     occupation
    421       0.5522      2.00000
    422       0.6269      2.00000
    423       0.6852      2.00000
    424       1.1549      2.00000
    425       1.3018      2.00000
    426       1.3420      2.00000
    427       3.9676      0.00000
    428       4.6127      0.00000
    429       4.6993      0.00000
    430       4.8448      0.00000
    431       5.0798      0.00000
    432       5.1470      0.00000
```

Pattern 3, reversed: 18 cycles, energy −1070.7020 eV, root mean square force 0.447 eV/Å.

```
 k-point     2 :       0.0000    0.0000    0.2500
  band No.  band energies     occupation
    421       0.5702      2.00000
    422       0.6370      2.00000
    423       0.6826      2.00000
    424       1.1177      2.00000
    425       1.2145      2.00000
    426       1.3634      2.00000
    427       3.9827      0.00000
    428       4.5716      0.00000
    429       4.7216      0.00000
    430       4.7967      0.00000
    431       4.8831      0.00000
    432       5.0014      0.00000
 k-point     3 :       0.0000    0.0000    0.0000
  band No.  band energies     occupation
    421       0.5422      2.00000
    422       0.6430      2.00000
    423       0.7647      2.00000
    424       1.1052      2.00000
    425       1.2808      2.00000
    426       1.3293      2.00000
    427       3.8663      0.00000
    428       4.5464      0.00000
    429       4.6862      0.00000
    430       4.8021      0.00000
    431       5.0028      0.00000
    432       5.0774      0.00000
```

| Pattern | Separation, forward (eV) | Reversed (eV) | Their mean (eV) | Less that at rest (meV) | Valence edge's shift (meV) | Conduction edge's shift (meV) |
| --- | --- | --- | --- | --- | --- | --- |
| 1 | 2.5681 | 2.5127 | 2.5404 | −76.0 | +35.6 | −40.4 |
| 2 | 2.3505 | 2.5665 | 2.4585 | −157.9 | +87.1 | −70.8 |
| 3 | 2.5759 | 2.5029 | 2.5394 | −77.0 | +22.7 | −54.3 |

The mean shift of the gap is −103.6 meV, with a standard error of 27.1 meV over the 3 patterns.

#### Main supercell at 150 K

Pattern 1, forward: 17 cycles, energy −1069.8159 eV, root mean square force 0.483 eV/Å.

```
 k-point     2 :       0.0000    0.0000    0.2500
  band No.  band energies     occupation
    421       0.4669      2.00000
    422       0.7599      2.00000
    423       0.8119      2.00000
    424       1.1151      2.00000
    425       1.2875      2.00000
    426       1.4358      2.00000
    427       4.1326      0.00000
    428       4.6240      0.00000
    429       4.6774      0.00000
    430       4.8051      0.00000
    431       4.9118      0.00000
    432       4.9567      0.00000
 k-point     3 :       0.0000    0.0000    0.0000
  band No.  band energies     occupation
    421       0.4502      2.00000
    422       0.8032      2.00000
    423       0.8460      2.00000
    424       1.1058      2.00000
    425       1.3317      2.00000
    426       1.4235      2.00000
    427       4.0183      0.00000
    428       4.5835      0.00000
    429       4.6299      0.00000
    430       4.8381      0.00000
    431       4.9242      0.00000
    432       5.0406      0.00000
```

Pattern 1, reversed: 20 cycles, energy −1069.8361 eV, root mean square force 0.417 eV/Å.

```
 k-point     2 :       0.0000    0.0000    0.2500
  band No.  band energies     occupation
    421       0.4959      2.00000
    422       0.6335      2.00000
    423       0.6962      2.00000
    424       1.0024      2.00000
    425       1.1244      2.00000
    426       1.2859      2.00000
    427       3.8903      0.00000
    428       4.4033      0.00000
    429       4.4934      0.00000
    430       4.6164      0.00000
    431       4.7227      0.00000
    432       4.8642      0.00000
 k-point     3 :       0.0000    0.0000    0.0000
  band No.  band energies     occupation
    421       0.5663      2.00000
    422       0.6195      2.00000
    423       0.6973      2.00000
    424       1.0310      2.00000
    425       1.1349      2.00000
    426       1.2634      2.00000
    427       3.7785      0.00000
    428       4.3884      0.00000
    429       4.4408      0.00000
    430       4.7096      0.00000
    431       4.7575      0.00000
    432       4.9197      0.00000
```

Pattern 2, forward: 17 cycles, energy −1069.6547 eV, root mean square force 0.463 eV/Å.

```
 k-point     2 :       0.0000    0.0000    0.2500
  band No.  band energies     occupation
    421       0.5158      2.00000
    422       0.5893      2.00000
    423       0.8331      2.00000
    424       1.1042      2.00000
    425       1.2784      2.00000
    426       1.4675      2.00000
    427       3.8611      0.00000
    428       4.4509      0.00000
    429       4.5569      0.00000
    430       4.7179      0.00000
    431       4.8720      0.00000
    432       4.9386      0.00000
 k-point     3 :       0.0000    0.0000    0.0000
  band No.  band energies     occupation
    421       0.5034      2.00000
    422       0.6562      2.00000
    423       0.8288      2.00000
    424       1.0859      2.00000
    425       1.3295      2.00000
    426       1.4555      2.00000
    427       3.7411      0.00000
    428       4.4689      0.00000
    429       4.5141      0.00000
    430       4.7492      0.00000
    431       4.8979      0.00000
    432       5.0181      0.00000
```

Pattern 2, reversed: 38 cycles, energy −1069.8769 eV, root mean square force 0.415 eV/Å.

```
 k-point     2 :       0.0000    0.0000    0.2500
  band No.  band energies     occupation
    421       0.5594      2.00000
    422       0.6685      2.00000
    423       0.8886      2.00000
    424       0.9939      2.00000
    425       1.0670      2.00000
    426       1.3930      2.00000
    427       3.9424      0.00000
    428       4.3132      0.00000
    429       4.4789      0.00000
    430       4.5573      0.00000
    431       4.6613      0.00000
    432       4.8401      0.00000
 k-point     3 :       0.0000    0.0000    0.0000
  band No.  band energies     occupation
    421       0.5577      2.00000
    422       0.7365      2.00000
    423       0.9160      2.00000
    424       0.9850      2.00000
    425       1.0748      2.00000
    426       1.3760      2.00000
    427       3.8429      0.00000
    428       4.2835      0.00000
    429       4.4675      0.00000
    430       4.6255      0.00000
    431       4.7358      0.00000
    432       4.8285      0.00000
```

Pattern 3, forward: 17 cycles, energy −1069.8133 eV, root mean square force 0.453 eV/Å.

```
 k-point     2 :       0.0000    0.0000    0.2500
  band No.  band energies     occupation
    421       0.5214      2.00000
    422       0.5755      2.00000
    423       0.6329      2.00000
    424       1.1386      2.00000
    425       1.2296      2.00000
    426       1.3886      2.00000
    427       4.0593      0.00000
    428       4.5470      0.00000
    429       4.6537      0.00000
    430       4.7916      0.00000
    431       4.9602      0.00000
    432       5.0311      0.00000
 k-point     3 :       0.0000    0.0000    0.0000
  band No.  band energies     occupation
    421       0.5240      2.00000
    422       0.6088      2.00000
    423       0.6465      2.00000
    424       1.1366      2.00000
    425       1.2849      2.00000
    426       1.3509      2.00000
    427       3.9522      0.00000
    428       4.5177      0.00000
    429       4.6338      0.00000
    430       4.8118      0.00000
    431       4.9972      0.00000
    432       5.1392      0.00000
```

Pattern 3, reversed: 17 cycles, energy −1069.7975 eV, root mean square force 0.474 eV/Å.

```
 k-point     2 :       0.0000    0.0000    0.2500
  band No.  band energies     occupation
    421       0.6259      2.00000
    422       0.6750      2.00000
    423       0.7375      2.00000
    424       1.0403      2.00000
    425       1.1865      2.00000
    426       1.3446      2.00000
    427       3.8778      0.00000
    428       4.3747      0.00000
    429       4.5718      0.00000
    430       4.6722      0.00000
    431       4.8147      0.00000
    432       4.9446      0.00000
 k-point     3 :       0.0000    0.0000    0.0000
  band No.  band energies     occupation
    421       0.6082      2.00000
    422       0.7181      2.00000
    423       0.7407      2.00000
    424       1.0404      2.00000
    425       1.2373      2.00000
    426       1.3117      2.00000
    427       3.7659      0.00000
    428       4.3545      0.00000
    429       4.5504      0.00000
    430       4.7128      0.00000
    431       4.9378      0.00000
    432       4.9838      0.00000
```

| Pattern | Separation, forward (eV) | Reversed (eV) | Their mean (eV) | Less that at rest (meV) | Valence edge's shift (meV) | Conduction edge's shift (meV) |
| --- | --- | --- | --- | --- | --- | --- |
| 1 | 2.5825 | 2.4926 | 2.5376 | −78.8 | +6.1 | −72.8 |
| 2 | 2.2736 | 2.4499 | 2.3618 | −254.6 | +75.5 | −179.2 |
| 3 | 2.5636 | 2.4213 | 2.4924 | −124.0 | +11.8 | −112.2 |

The mean shift of the gap is −152.5 meV, with a standard error of 52.7 meV over the 3 patterns.

#### Main supercell at 300 K

Pattern 1, forward: 17 cycles, energy −1067.9985 eV, root mean square force 0.594 eV/Å.

```
 k-point     2 :       0.0000    0.0000    0.2500
  band No.  band energies     occupation
    421       0.4674      2.00000
    422       0.7584      2.00000
    423       0.7792      2.00000
    424       1.0674      2.00000
    425       1.2969      2.00000
    426       1.4403      2.00000
    427       4.0996      0.00000
    428       4.5142      0.00000
    429       4.5876      0.00000
    430       4.7009      0.00000
    431       4.8287      0.00000
    432       4.8773      0.00000
 k-point     3 :       0.0000    0.0000    0.0000
  band No.  band energies     occupation
    421       0.4511      2.00000
    422       0.7613      2.00000
    423       0.8497      2.00000
    424       1.0628      2.00000
    425       1.3337      2.00000
    426       1.4323      2.00000
    427       3.9911      0.00000
    428       4.4759      0.00000
    429       4.5331      0.00000
    430       4.7435      0.00000
    431       4.8491      0.00000
    432       4.9452      0.00000
```

Pattern 1, reversed: 14 cycles, energy −1068.0189 eV, root mean square force 0.510 eV/Å.

```
 k-point     2 :       0.0000    0.0000    0.2500
  band No.  band energies     occupation
    421       0.4593      2.00000
    422       0.6814      2.00000
    423       0.7580      2.00000
    424       0.9306      2.00000
    425       1.0954      2.00000
    426       1.2435      2.00000
    427       3.7902      0.00000
    428       4.2248      0.00000
    429       4.3270      0.00000
    430       4.4879      0.00000
    431       4.5975      0.00000
    432       4.7555      0.00000
 k-point     3 :       0.0000    0.0000    0.0000
  band No.  band energies     occupation
    421       0.5137      2.00000
    422       0.6653      2.00000
    423       0.7645      2.00000
    424       0.9585      2.00000
    425       1.1046      2.00000
    426       1.2220      2.00000
    427       3.6841      0.00000
    428       4.2075      0.00000
    429       4.2863      0.00000
    430       4.5814      0.00000
    431       4.6089      0.00000
    432       4.7851      0.00000
```

Pattern 2, forward: 16 cycles, energy −1067.7168 eV, root mean square force 0.569 eV/Å.

```
 k-point     2 :       0.0000    0.0000    0.2500
  band No.  band energies     occupation
    421       0.4802      2.00000
    422       0.5624      2.00000
    423       0.8647      2.00000
    424       1.0772      2.00000
    425       1.2477      2.00000
    426       1.4712      2.00000
    427       3.7124      0.00000
    428       4.2807      0.00000
    429       4.3885      0.00000
    430       4.5663      0.00000
    431       4.7742      0.00000
    432       4.8694      0.00000
 k-point     3 :       0.0000    0.0000    0.0000
  band No.  band energies     occupation
    421       0.4655      2.00000
    422       0.6104      2.00000
    423       0.8621      2.00000
    424       1.0583      2.00000
    425       1.2924      2.00000
    426       1.4664      2.00000
    427       3.5941      0.00000
    428       4.3014      0.00000
    429       4.3605      0.00000
    430       4.5954      0.00000
    431       4.7904      0.00000
    432       4.9362      0.00000
```

Pattern 2, reversed: 36 cycles, energy −1067.9828 eV, root mean square force 0.515 eV/Å.

```
 k-point     2 :       0.0000    0.0000    0.2500
  band No.  band energies     occupation
    421       0.5781      2.00000
    422       0.6549      2.00000
    423       0.8070      2.00000
    424       0.9841      2.00000
    425       1.1408      2.00000
    426       1.4276      2.00000
    427       3.7712      0.00000
    428       4.0712      0.00000
    429       4.2653      0.00000
    430       4.3958      0.00000
    431       4.4895      0.00000
    432       4.7086      0.00000
 k-point     3 :       0.0000    0.0000    0.0000
  band No.  band energies     occupation
    421       0.5877      2.00000
    422       0.7067      2.00000
    423       0.8362      2.00000
    424       0.9825      2.00000
    425       1.1350      2.00000
    426       1.4106      2.00000
    427       3.6889      0.00000
    428       4.0455      0.00000
    429       4.2685      0.00000
    430       4.4687      0.00000
    431       4.5459      0.00000
    432       4.6750      0.00000
```

Pattern 3, forward: 31 cycles, energy −1067.9648 eV, root mean square force 0.557 eV/Å.

```
 k-point     2 :       0.0000    0.0000    0.2500
  band No.  band energies     occupation
    421       0.5297      2.00000
    422       0.6234      2.00000
    423       0.6651      2.00000
    424       1.1148      2.00000
    425       1.2334      2.00000
    426       1.3813      2.00000
    427       3.9819      0.00000
    428       4.4160      0.00000
    429       4.5921      0.00000
    430       4.7210      0.00000
    431       4.8295      0.00000
    432       4.9869      0.00000
 k-point     3 :       0.0000    0.0000    0.0000
  band No.  band energies     occupation
    421       0.5322      2.00000
    422       0.6326      2.00000
    423       0.6752      2.00000
    424       1.1305      2.00000
    425       1.2612      2.00000
    426       1.3529      2.00000
    427       3.8846      0.00000
    428       4.3894      0.00000
    429       4.5693      0.00000
    430       4.7545      0.00000
    431       4.8587      0.00000
    432       5.0538      0.00000
```

Pattern 3, reversed: 21 cycles, energy −1067.9689 eV, root mean square force 0.567 eV/Å.

```
 k-point     2 :       0.0000    0.0000    0.2500
  band No.  band energies     occupation
    421       0.6353      2.00000
    422       0.7302      2.00000
    423       0.8391      2.00000
    424       0.9944      2.00000
    425       1.1574      2.00000
    426       1.3509      2.00000
    427       3.7574      0.00000
    428       4.1728      0.00000
    429       4.4176      0.00000
    430       4.5441      0.00000
    431       4.6918      0.00000
    432       4.8616      0.00000
 k-point     3 :       0.0000    0.0000    0.0000
  band No.  band energies     occupation
    421       0.6747      2.00000
    422       0.6905      2.00000
    423       0.8402      2.00000
    424       0.9931      2.00000
    425       1.1975      2.00000
    426       1.3259      2.00000
    427       3.6522      0.00000
    428       4.1530      0.00000
    429       4.4064      0.00000
    430       4.5965      0.00000
    431       4.7816      0.00000
    432       4.8522      0.00000
```

| Pattern | Separation, forward (eV) | Reversed (eV) | Their mean (eV) | Less that at rest (meV) | Valence edge's shift (meV) | Conduction edge's shift (meV) |
| --- | --- | --- | --- | --- | --- | --- |
| 1 | 2.5508 | 2.4406 | 2.4957 | −120.7 | −12.9 | −133.6 |
| 2 | 2.1229 | 2.2613 | 2.1921 | −424.3 | +94.6 | −329.7 |
| 3 | 2.5033 | 2.3013 | 2.4023 | −214.1 | +11.3 | −202.8 |

The mean shift of the gap is −253.0 meV, with a standard error of 89.8 meV over the 3 patterns.

### The small supercell, of 30 atoms

At rest its 284 electrons fill 142 bands. VASP's settings, its cycles and its levels round the gap were:

```
ENCUT = 500
EDIFF = 9e-06
NBANDS = 169
ISMEAR = 0
SIGMA = 0.02
METAGGA = R2SCAN
LUSE_VDW = True
BPARAM = 11.95
CPARAM = 0.0093
ISYM = -1
```

```
       N       E                     dE             d eps       ncg     rms          rms(c)
DAV:   1    -0.357526567045E+03   -0.35753E+03   -0.73477E+00  1856   0.483E+01    0.166E+01
DAV:   2    -0.357382292234E+03    0.14427E+00   -0.11424E+00  1984   0.177E+01    0.115E+01
DAV:   3    -0.357442692150E+03   -0.60400E-01   -0.88061E-01  2040   0.148E+01    0.519E+00
DAV:   4    -0.357391399283E+03    0.51293E-01   -0.36755E-01  2032   0.117E+01    0.282E+00
DAV:   5    -0.357397615792E+03   -0.62165E-02   -0.77624E-02  2064   0.223E+00    0.200E+00
DAV:   6    -0.357397033391E+03    0.58240E-03   -0.18041E-02  2016   0.171E+00    0.162E+00
DAV:   7    -0.357397841713E+03   -0.80832E-03   -0.60945E-03  2064   0.582E-01    0.173E+00
DAV:   8    -0.357398148434E+03   -0.30672E-03   -0.28163E-03  2064   0.394E-01    0.248E+00
DAV:   9    -0.357398045481E+03    0.10295E-03   -0.22778E-03  2048   0.454E-01    0.188E-01
DAV:  10    -0.357397687992E+03    0.35749E-03   -0.12749E-03  2064   0.401E-01    0.800E-01
DAV:  11    -0.357397686900E+03    0.10924E-05   -0.70455E-04  2064   0.196E-01    0.648E-01
DAV:  12    -0.357397701693E+03   -0.14793E-04   -0.33124E-04  1440   0.133E-01    0.730E-01
DAV:  13    -0.357397736816E+03   -0.35123E-04   -0.23132E-04  1392   0.137E-01    0.434E-01
DAV:  14    -0.357397603903E+03    0.13291E-03   -0.29039E-04  1944   0.181E-01    0.412E-01
DAV:  15    -0.357397573309E+03    0.30594E-04   -0.10684E-04  1224   0.929E-02    0.379E-01
DAV:  16    -0.357397570298E+03    0.30111E-05   -0.60169E-05  1056   0.912E-02
   1 F= -.35739757E+03 E0= -.35739757E+03  d E =-.906066E-18
```

```
 k-point     2 :      -0.2500    0.2500   -0.5000
  band No.  band energies     occupation
    137      -1.0370      2.00000
    138       0.0532      2.00000
    139       0.1033      2.00000
    140       0.1538      2.00000
    141       0.4639      2.00000
    142       1.3516      0.00000
    143       4.6927      0.00000
    144       5.0123      0.00000
    145       5.0484      0.00000
    146       5.4933      0.00000
    147       5.6008      0.00000
    148       5.9656      0.00000
 k-point     3 :       0.0000    0.0000    0.0000
  band No.  band energies     occupation
    137      -1.1675      2.00000
    138      -0.0612      2.00000
    139       0.3848      2.00000
    140       0.6063      2.00000
    141       0.7116      2.00000
    142       1.1420      2.00000
    143       3.9599      0.00000
    144       4.8912      0.00000
    145       5.1248      0.00000
    146       5.5262      0.00000
    147       5.6598      0.00000
    148       5.9433      0.00000
```

In the supercell's zone the valence edge lies at (−0.25, 0.25, −0.5), and the conduction edge at Γ. The gap at rest is 3.9599 − 1.3516 = 2.6083 eV, the energy is −357.3976 eV, and the root mean square force 0.022 eV/Å.

Vibrations mix levels that are closer than a phonon's energy, which here reaches 67 meV. So each edge is followed as the mean of a group of levels, cut off at the widest spacing that starts within 67 meV of the edge and ends beyond 35 meV. That is one level for the valence edge, at 1.3516 eV, and one level for the conduction edge, at 3.9599 eV. Their separation at rest is 2.6083 eV, and its change is taken as the gap's shift.

#### Small supercell at 300 K

Pattern 1, forward: 20 cycles, energy −356.1404 eV, root mean square force 0.445 eV/Å.

```
 k-point     2 :      -0.2500    0.2500   -0.5000
  band No.  band energies     occupation
    137      -0.9224      2.00000
    138       0.0947      2.00000
    139       0.1683      2.00000
    140       0.3664      2.00000
    141       0.5835      2.00000
    142       1.2454      1.99994
    143       4.6682      0.00000
    144       4.7544      0.00000
    145       5.2047      0.00000
    146       5.4492      0.00000
    147       5.6473      0.00000
    148       6.0143      0.00000
 k-point     3 :       0.0000    0.0000    0.0000
  band No.  band energies     occupation
    137      -1.0259      2.00000
    138       0.1019      2.00000
    139       0.3722      2.00000
    140       0.7186      2.00000
    141       0.8390      2.00000
    142       1.0837      2.00000
    143       3.9298      0.00000
    144       4.7776      0.00000
    145       5.0470      0.00000
    146       5.4943      0.00000
    147       5.6451      0.00000
    148       5.8880      0.00000
```

Pattern 1, reversed: 17 cycles, energy −355.1878 eV, root mean square force 0.801 eV/Å.

```
 k-point     2 :      -0.2500    0.2500   -0.5000
  band No.  band energies     occupation
    137      -0.7530      2.00000
    138      -0.0630      2.00000
    139       0.2152      2.00000
    140       0.3999      2.00000
    141       0.5327      2.00000
    142       1.2683      0.00000
    143       4.2583      0.00000
    144       4.7040      0.00000
    145       5.0249      0.00000
    146       5.4032      0.00000
    147       5.4784      0.00000
    148       5.9891      0.00000
 k-point     3 :       0.0000    0.0000    0.0000
  band No.  band energies     occupation
    137      -0.8919      2.00000
    138       0.0620      2.00000
    139       0.4199      2.00000
    140       0.6545      2.00000
    141       0.7388      2.00000
    142       1.0542      1.99991
    143       3.6802      0.00000
    144       4.8538      0.00000
    145       5.1089      0.00000
    146       5.3136      0.00000
    147       5.4437      0.00000
    148       5.6373      0.00000
```

Pattern 2, forward: 18 cycles, energy −355.8639 eV, root mean square force 0.583 eV/Å.

```
 k-point     2 :      -0.2500    0.2500   -0.5000
  band No.  band energies     occupation
    137      -0.8927      2.00000
    138      -0.0152      2.00000
    139       0.1082      2.00000
    140       0.3698      2.00000
    141       0.5979      2.00000
    142       1.2774      2.00000
    143       4.5651      0.00000
    144       4.7159      0.00000
    145       5.1111      0.00000
    146       5.3323      0.00000
    147       5.5885      0.00000
    148       5.9810      0.00000
 k-point     3 :       0.0000    0.0000    0.0000
  band No.  band energies     occupation
    137      -1.0600      2.00000
    138       0.0802      2.00000
    139       0.4341      2.00000
    140       0.5284      2.00000
    141       0.7668      2.00000
    142       1.1472      2.00000
    143       3.8991      0.00000
    144       4.7573      0.00000
    145       5.0817      0.00000
    146       5.4187      0.00000
    147       5.4966      0.00000
    148       5.9952      0.00000
```

Pattern 2, reversed: 17 cycles, energy −355.9259 eV, root mean square force 0.474 eV/Å.

```
 k-point     2 :      -0.2500    0.2500   -0.5000
  band No.  band energies     occupation
    137      -0.9316      2.00000
    138       0.0013      2.00000
    139       0.1320      2.00000
    140       0.2815      2.00000
    141       0.4927      2.00000
    142       1.2849      2.00000
    143       4.3738      0.00000
    144       4.6106      0.00000
    145       5.1201      0.00000
    146       5.4759      0.00000
    147       5.6800      0.00000
    148       5.8951      0.00000
 k-point     3 :       0.0000    0.0000    0.0000
  band No.  band energies     occupation
    137      -1.0428      2.00000
    138       0.0557      2.00000
    139       0.3559      2.00000
    140       0.4796      2.00000
    141       0.7714      2.00000
    142       1.0767      2.00000
    143       3.7816      0.00000
    144       4.6829      0.00000
    145       4.9263      0.00000
    146       5.4008      0.00000
    147       5.4935      0.00000
    148       5.9250      0.00000
```

| Pattern | Separation, forward (eV) | Reversed (eV) | Their mean (eV) | Less that at rest (meV) | Valence edge's shift (meV) | Conduction edge's shift (meV) |
| --- | --- | --- | --- | --- | --- | --- |
| 1 | 2.6844 | 2.4119 | 2.5482 | −60.2 | −94.7 | −154.9 |
| 2 | 2.6217 | 2.4967 | 2.5592 | −49.1 | −70.4 | −119.6 |

The mean shift of the gap is −54.6 meV, with a standard error of 5.5 meV over the 2 patterns.

### Wider groups of levels

Displacements also make the edge's levels repel those a little further out. That narrows the gap in the real crystal too, but a supercell holds only a few of those levels, and one that happens to lie close can push far too hard. In a flat band the outermost level is also just that of the site which the displacements favour most. The mean of a wider group, cut off at the widest spacing between 0.15 and 0.35 eV from the edge, has none of these effects among its own levels, real or not, though it keeps those with deeper ones, and may take in other bands that move differently. Its difference from the edge's own shift is counted as an error. In the main supercell the wide groups have 3 and 1 of the valence and conduction levels, whose means lie 2.7302 eV apart at rest. In the small supercell the wide groups have 1 and 1 of the valence and conduction levels, whose means lie 2.6083 eV apart at rest.

| Supercell | T (K) | Pattern | Separation, forward (eV) | Reversed (eV) | Their mean less that at rest (meV) |
| --- | --- | --- | --- | --- | --- |
| Main | 0 | 1 | 2.7133 | 2.6718 | −37.6 |
| Main | 0 | 2 | 2.5362 | 2.7900 | −67.1 |
| Main | 0 | 3 | 2.7060 | 2.6344 | −59.9 |
| Main | 150 | 1 | 2.7388 | 2.6409 | −40.3 |
| Main | 150 | 2 | 2.4577 | 2.6916 | −155.5 |
| Main | 150 | 3 | 2.6999 | 2.5754 | −92.5 |
| Main | 300 | 1 | 2.7229 | 2.5943 | −71.6 |
| Main | 300 | 2 | 2.3287 | 2.5047 | −313.4 |
| Main | 300 | 3 | 2.6414 | 2.4846 | −167.1 |
| Small | 300 | 1 | 2.6844 | 2.4119 | −60.2 |
| Small | 300 | 2 | 2.6217 | 2.4967 | −49.1 |

### The amplitudes against DFT's forces

The displaced supercells also test the amplitudes. DFT's forces F do the work W = −F·u against the displacements u, which for harmonic motion is twice the energy E above rest. So 2E − W/2 is the quadratic part of DFT's energy, which should equal the potential's harmonic energy, and W/2 − E is the quartic part.

| T (K) | Pattern | Potential's harmonic energy (eV) | E, mean of the pair (eV) | W, mean of the pair (eV) | Quadratic part (eV) | Quartic part (eV) |
| --- | --- | --- | --- | --- | --- | --- |
| 0 | 1 | 1.671 | 1.691 | 3.410 | 1.676 | 0.014 |
| 0 | 2 | 1.671 | 1.701 | 3.437 | 1.684 | 0.017 |
| 0 | 3 | 1.671 | 1.689 | 3.416 | 1.670 | 0.019 |
| 150 | 1 | 2.396 | 2.587 | 5.384 | 2.483 | 0.105 |
| 150 | 2 | 2.396 | 2.647 | 5.529 | 2.530 | 0.117 |
| 150 | 3 | 2.396 | 2.608 | 5.421 | 2.505 | 0.102 |
| 300 | 1 | 3.835 | 4.405 | 9.543 | 4.038 | 0.367 |
| 300 | 2 | 3.835 | 4.563 | 9.979 | 4.138 | 0.426 |
| 300 | 3 | 3.835 | 4.446 | 9.644 | 4.071 | 0.376 |

The mean work over twice the potential's mean harmonic energy is r = 1.024 at 0 K, r = 1.136 at 150 K and r = 1.268 at 300 K. A ratio above 1, from either part, means that DFT's own amplitudes would be smaller. Their squares, and with them the shift, go as 1/√r at 0 K and nearer to 1/r when warm.

### Polar waves longer than the supercell

A periodic supercell holds no wave longer than itself, and so misses the long-range field of those longitudinal optical phonons, which binds a free electron and a free hole. That part is added by Fröhlich's model, to lowest order, over a sphere of wave vectors with the volume of the supercell's zone. Its radius is q = (6π²/1646)^(1/3) = 0.3301 Å⁻¹. A phonon of energy ħω and strength s moves an edge of mass m into the gap by s (e²k/π) [(n + 1) arctan(q/k) + (n/2) ln|(q − k)/(q + k)|], where k = √(2mω/ħ), n is its Bose occupation and e² = 14.400 eV Å. The second term, for absorption, works against the first, so this part need not grow on warming. Its singularity at q = k is rounded off over a tenth of k.

The phonons and strengths are the poles of the inverse of the direction-averaged permittivity, from this structure's Born charges, modes at Γ and electronic permittivity, ε∞ = 3.012. Those three are taken from the calculation of the permittivity and Born charges, by perturbation theory and finite displacements. The strengths add up to 0.2487, which is 1/ε∞ less the inverse of the static permittivity. The bands' curvatures are second differences of VASP's r²SCAN levels in the relaxed structure, at each edge and 0.05 Å⁻¹ to either side of it:

| Inverse mass (1/mₑ) | Along x | Along y | Along z |
| --- | --- | --- | --- |
| Holes | 0.478 | 0.661 | 0.052 |
| Electrons | 1.837 | 1.837 | 0.420 |

The masses are the inverses of these, and are capped at 50 electron masses. An inverse mass under 0.1 means that the level moves by under 1 meV over that step, or the wrong way, so it shows little more than that the band is flat there. The formula is averaged over 400 directions d, along each of which the inverse mass is the sum of d²/m over x, y and z.

| Phonon (meV) | Strength s | Hole at 0 K (meV) | Electron at 0 K (meV) | Hole at 150 K (meV) | Electron at 150 K (meV) | Hole at 300 K (meV) | Electron at 300 K (meV) |
| --- | --- | --- | --- | --- | --- | --- | --- |
| 2.49 | 0.0007 | 0.2 | 0.1 | 1.0 | 0.6 | 1.9 | 1.1 |
| 2.84 | 0.0002 | 0.1 | 0.0 | 0.3 | 0.2 | 0.6 | 0.3 |
| 4.22 | 0.0105 | 3.9 | 2.1 | 12.5 | 7.3 | 22.7 | 13.4 |
| 4.85 | 0.0012 | 0.5 | 0.3 | 1.3 | 0.8 | 2.3 | 1.4 |
| 5.73 | 0.0026 | 1.1 | 0.6 | 2.7 | 1.6 | 4.8 | 2.9 |
| 6.33 | 0.0003 | 0.1 | 0.1 | 0.3 | 0.2 | 0.6 | 0.3 |
| 6.85 | 0.0003 | 0.1 | 0.1 | 0.3 | 0.2 | 0.5 | 0.3 |
| 7.11 | 0.0008 | 0.4 | 0.2 | 0.7 | 0.4 | 1.2 | 0.8 |
| 8.10 | 0.0003 | 0.2 | 0.1 | 0.3 | 0.2 | 0.5 | 0.3 |
| 8.88 | 0.0002 | 0.1 | 0.1 | 0.2 | 0.1 | 0.3 | 0.2 |
| 9.57 | 0.0071 | 3.7 | 2.1 | 6.3 | 3.8 | 10.0 | 6.3 |
| 9.73 | 0.0025 | 1.3 | 0.8 | 2.2 | 1.4 | 3.5 | 2.2 |
| 10.17 | 0.0001 | 0.1 | 0.0 | 0.1 | 0.1 | 0.2 | 0.1 |
| 10.20 | 0.0008 | 0.5 | 0.3 | 0.7 | 0.4 | 1.1 | 0.7 |
| 10.49 | 0.0003 | 0.1 | 0.1 | 0.2 | 0.1 | 0.4 | 0.2 |
| 10.64 | 0.0013 | 0.7 | 0.4 | 1.1 | 0.7 | 1.8 | 1.1 |
| 10.79 | 0.0012 | 0.7 | 0.4 | 1.0 | 0.6 | 1.6 | 1.0 |
| 11.07 | 0.0047 | 2.6 | 1.5 | 3.9 | 2.4 | 6.1 | 3.9 |
| 11.55 | 0.0006 | 0.3 | 0.2 | 0.5 | 0.3 | 0.8 | 0.5 |
| 11.69 | 0.0012 | 0.7 | 0.4 | 1.0 | 0.6 | 1.5 | 1.0 |
| 12.13 | 0.0002 | 0.1 | 0.1 | 0.2 | 0.1 | 0.3 | 0.2 |
| 12.43 | 0.0006 | 0.3 | 0.2 | 0.5 | 0.3 | 0.7 | 0.5 |
| 12.58 | 0.0023 | 1.3 | 0.8 | 1.9 | 1.2 | 2.9 | 1.9 |
| 13.16 | 0.0003 | 0.2 | 0.1 | 0.2 | 0.1 | 0.3 | 0.2 |
| 13.31 | 0.0007 | 0.4 | 0.3 | 0.6 | 0.4 | 0.9 | 0.6 |
| 13.97 | 0.0036 | 2.2 | 1.3 | 3.0 | 1.8 | 4.3 | 2.8 |
| 14.16 | 0.0007 | 0.4 | 0.3 | 0.6 | 0.4 | 0.9 | 0.6 |
| 15.07 | 0.0002 | 0.1 | 0.1 | 0.2 | 0.1 | 0.2 | 0.1 |
| 15.42 | 0.0001 | 0.1 | 0.1 | 0.1 | 0.1 | 0.2 | 0.1 |
| 15.50 | 0.0009 | 0.5 | 0.3 | 0.7 | 0.4 | 1.0 | 0.6 |
| 15.99 | 0.0002 | 0.1 | 0.1 | 0.1 | 0.1 | 0.2 | 0.1 |
| 16.29 | 0.0006 | 0.4 | 0.2 | 0.5 | 0.3 | 0.7 | 0.5 |
| 17.28 | 0.0002 | 0.1 | 0.1 | 0.1 | 0.1 | 0.2 | 0.1 |
| 17.91 | 0.0010 | 0.7 | 0.4 | 0.8 | 0.5 | 1.1 | 0.8 |
| 18.52 | 0.0010 | 0.7 | 0.4 | 0.8 | 0.5 | 1.1 | 0.7 |
| 19.80 | 0.0003 | 0.2 | 0.1 | 0.2 | 0.2 | 0.3 | 0.2 |
| 20.46 | 0.0051 | 3.5 | 2.1 | 4.1 | 2.6 | 5.2 | 3.6 |
| 21.09 | 0.0014 | 1.0 | 0.6 | 1.1 | 0.7 | 1.4 | 1.0 |
| 21.77 | 0.0001 | 0.1 | 0.1 | 0.1 | 0.1 | 0.1 | 0.1 |
| 22.75 | 0.0025 | 1.8 | 1.1 | 2.0 | 1.3 | 2.5 | 1.7 |
| 23.93 | 0.0051 | 3.8 | 2.3 | 4.1 | 2.6 | 5.0 | 3.5 |
| 24.42 | 0.0010 | 0.7 | 0.4 | 0.8 | 0.5 | 0.9 | 0.6 |
| 24.73 | 0.0003 | 0.2 | 0.1 | 0.3 | 0.2 | 0.3 | 0.2 |
| 25.02 | 0.0005 | 0.4 | 0.2 | 0.4 | 0.3 | 0.5 | 0.3 |
| 25.44 | 0.0003 | 0.2 | 0.1 | 0.2 | 0.2 | 0.3 | 0.2 |
| 25.72 | 0.0010 | 0.8 | 0.5 | 0.8 | 0.5 | 1.0 | 0.7 |
| 26.32 | 0.0002 | 0.1 | 0.1 | 0.1 | 0.1 | 0.1 | 0.1 |
| 27.14 | 0.0009 | 0.7 | 0.4 | 0.7 | 0.5 | 0.9 | 0.6 |
| 27.44 | 0.0003 | 0.2 | 0.1 | 0.2 | 0.1 | 0.3 | 0.2 |
| 27.65 | 0.0011 | 0.8 | 0.5 | 0.9 | 0.5 | 1.0 | 0.7 |
| 27.74 | 0.0021 | 1.6 | 1.0 | 1.7 | 1.1 | 2.0 | 1.4 |
| 28.47 | 0.0002 | 0.1 | 0.1 | 0.1 | 0.1 | 0.2 | 0.1 |
| 29.25 | 0.0012 | 0.9 | 0.6 | 1.0 | 0.6 | 1.1 | 0.8 |
| 29.50 | 0.0010 | 0.8 | 0.5 | 0.8 | 0.5 | 0.9 | 0.6 |
| 30.38 | 0.0320 | 25.3 | 15.6 | 26.5 | 16.9 | 30.2 | 21.2 |
| 32.95 | 0.0012 | 0.9 | 0.6 | 1.0 | 0.6 | 1.1 | 0.8 |
| 33.53 | 0.0206 | 16.8 | 10.5 | 17.4 | 11.1 | 19.3 | 13.6 |
| 36.25 | 0.0016 | 1.3 | 0.8 | 1.3 | 0.9 | 1.5 | 1.0 |
| 36.57 | 0.0012 | 1.0 | 0.6 | 1.0 | 0.7 | 1.1 | 0.8 |
| 37.41 | 0.0001 | 0.1 | 0.1 | 0.1 | 0.1 | 0.1 | 0.1 |
| 37.78 | 0.0003 | 0.2 | 0.2 | 0.3 | 0.2 | 0.3 | 0.2 |
| 38.33 | 0.0186 | 15.8 | 10.0 | 16.1 | 10.4 | 17.4 | 12.2 |
| 41.36 | 0.0006 | 0.5 | 0.3 | 0.5 | 0.3 | 0.5 | 0.4 |
| 42.51 | 0.0066 | 5.8 | 3.7 | 5.9 | 3.8 | 6.2 | 4.4 |
| 44.07 | 0.0156 | 13.8 | 8.8 | 13.9 | 9.0 | 14.6 | 10.3 |
| 48.37 | 0.0005 | 0.5 | 0.3 | 0.5 | 0.3 | 0.5 | 0.4 |
| 49.23 | 0.0077 | 7.0 | 4.5 | 7.1 | 4.6 | 7.3 | 5.1 |
| 58.51 | 0.0008 | 0.7 | 0.5 | 0.7 | 0.5 | 0.7 | 0.5 |
| 58.58 | 0.0037 | 3.6 | 2.4 | 3.6 | 2.4 | 3.6 | 2.5 |
| 60.06 | 0.0015 | 1.4 | 1.0 | 1.4 | 1.0 | 1.5 | 1.0 |
| 60.90 | 0.0009 | 0.9 | 0.6 | 0.9 | 0.6 | 0.9 | 0.6 |
| 62.46 | 0.0041 | 4.0 | 2.7 | 4.0 | 2.7 | 4.1 | 2.8 |
| 62.97 | 0.0010 | 0.9 | 0.6 | 0.9 | 0.6 | 1.0 | 0.7 |
| 63.84 | 0.0002 | 0.2 | 0.1 | 0.2 | 0.1 | 0.2 | 0.1 |
| 66.81 | 0.0535 | 53.1 | 35.4 | 53.1 | 35.6 | 53.4 | 37.4 |
| 67.81 | 0.0021 | 2.1 | 1.4 | 2.1 | 1.4 | 2.1 | 1.4 |
| Sum | 0.2487 | 199.1 | 125.7 | 225.4 | 144.9 | 268.9 | 182.4 |

Both edges move into the gap, so its shift is minus their sum. A band isn't parabolic over the whole sphere, so the sum is repeated with every mass halved and doubled, and the larger change is its error bar.

| T (K) | Shift of the gap (meV) | With the masses halved | Doubled | Error bar |
| --- | --- | --- | --- | --- |
| 0 | −324.8 | −252.9 | −404.1 | 79.3 |
| 150 | −370.3 | −290.6 | −454.0 | 83.7 |
| 300 | −451.3 | −362.4 | −532.7 | 88.9 |

Fröhlich's coupling constant, the sum of s e²k/2ħω averaged over directions, is 10.02 for holes and 5.12 for electrons with these masses. The carriers' calculation uses its own bands' thermally averaged masses and one effective phonon, so its constants differ.

### Thermal expansion

The supercells keep the static lattice. In the calculation of compression and biaxial strain, VASP's relaxations under pressure changed this polymorph's gap by dE/d ln V = −0.05 eV. The calculation of thermal expansion and heat capacity works to first order in the phonons' Grüneisen tensors, in the structure search's learned potential, which isn't PET-MAD. It gave the volume's expansion coefficient, in 10⁻⁶/K, as 53.6 at 100 K, 69.6 at 200 K and 74.5 at 300 K. That is joined by straight lines from zero at 0 K and integrated. This leaves out the expansion by zero-point motion, and takes the cell to swell in the shape in which it shrinks under pressure.

| T (K) | ΔV/V | Shift of the gap (meV) |
| --- | --- | --- |
| 150 | 0.00556 | −0.05 eV × 0.00556 = −0.3 |
| 300 | 0.01605 | −0.05 eV × 0.01605 = −0.8 |

### Error bars and the sum

The sampling error is the standard error over the patterns. The error from the choice of levels is the difference from the wide groups' mean shifts, of −54.9 meV at 0 K, −96.1 meV at 150 K and −184.0 meV at 300 K. The error from the size is the difference between the two supercells' wide groups at 300 K, |−184.0 − (−54.6)| = 129.4 meV, or that difference's standard error of 70.5 meV if it is more. It includes the smaller supercell's sampling noise and its coarser sum over the electrons' wave vectors, and tests no direction in which the two are equally long. At another temperature it is multiplied by the ratio of the wide groups' shifts, capped at 2. The error from the amplitudes is the shift times |1/√r − 1| at 0 K, and times |1/r − 1| above.

| T (K) | Sampling (meV) | Choice of levels (meV) | Supercell's size, by the wider groups (meV) | Amplitudes (meV) | In quadrature (meV) | DFT's restoring work over the harmonic one |
| --- | --- | --- | --- | --- | --- | --- |
| 0 | 27.1 | 48.8 | 38.6 | 1.2 | 67.9 | 1.02 |
| 150 | 52.7 | 56.4 | 67.6 | 18.3 | 104.2 | 1.14 |
| 300 | 89.8 | 69.0 | 129.4 | 53.4 | 180.1 | 1.27 |

The parts add up as follows, and their bars in quadrature.

| T (K) | In the supercell (meV) | By longer polar waves (meV) | By expansion (meV) | In all (meV) |
| --- | --- | --- | --- | --- |
| 0 | −104 ± 68 | −325 ± 79 | 0 | −429 ± 104 |
| 150 | −152 ± 104 | −370 ± 84 | 0 | −522 ± 134 |
| 300 | −253 ± 180 | −451 ± 89 | −1 | −705 ± 201 |

Between 150 and 300 K the slope is (−705 − (−522))/150 = −1.220 meV/K. The patterns' own slopes in the supercell are −0.279, −1.131 and −0.601 meV/K, with a standard error of 0.248. The errors from the levels, the size and the amplitudes change between those temperatures by 0.084, 0.412 and 0.234 meV/K, and all four in quadrature give ±0.542 meV/K.

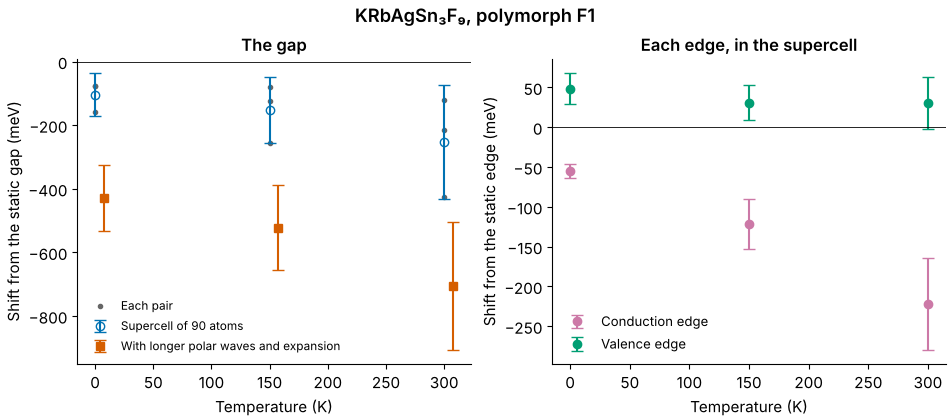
The gap's shift from its value with the atoms at rest, with its error bars (left), and each edge's shift in the main supercell, with its standard error (right). Points of one temperature are set a little apart.

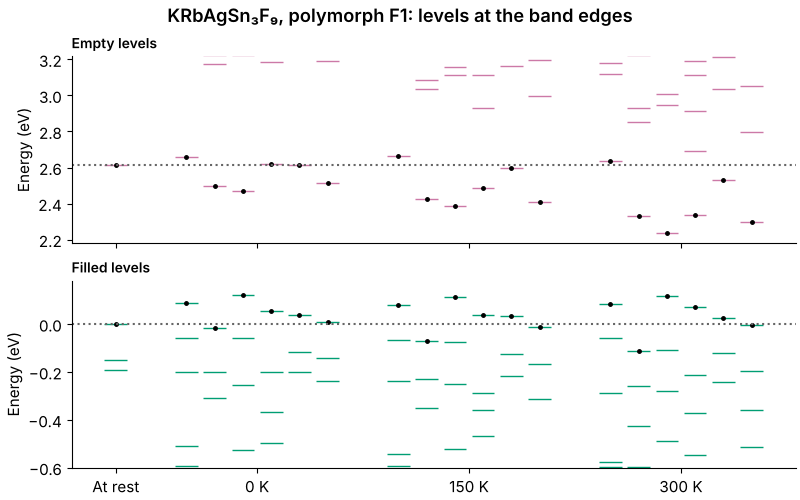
The levels at each band edge's wave vector in the main supercell, at rest and in each displaced arrangement that is used, measured from the highest filled level at rest. Black dots are the means that stand for the edges, and the dotted lines are those at rest.

### Limits

No bar covers the functional's error in the coupling, or the error of the expansion's part. Self-trapping and spin–orbit coupling are left out. Each edge is followed at one wave vector, and another may pass it.

The potential has no minimum at this structure, as relaxing moved its atoms by up to 0.71 Å. Its curvatures were taken at DFT's positions, where its forces reach 0.32 eV/Å, and no dynamics was run in it.

At 300 K DFT's restoring work is over 1.25 times the harmonic one. The amplitudes' error is then one-sided, towards a smaller shift.

Fröhlich's coupling constant is 10.0 for holes and 5.1 for electrons, from the masses at the very edges and summed over all polar phonons (thermally averaged masses and one effective phonon, as used for mobility, give other values). The longer polar waves are taken only to lowest order, which no bar covers.

The longer polar waves' part is for a free electron and a free hole, and would be smaller for a bound pair. Its bar is from halving and doubling the masses.

The expansion by zero-point motion is left out.

Harmonic motion would pass 25 pm at 600 K, so no harmonic displacements were made above 300 K.

### Wall time and hardware

Phonons by finite displacements in PET-MAD, supercells of 90 and 30 atoms: 268 s of wall time on 16 virtual x86-64 CPUs (Intel(R) Xeon(R) Processor), loading included

## Molecular dynamics of KRbAgSn3F9, polymorph F1

Classical molecular dynamics in a learned interatomic potential, by velocity Verlet with stochastic rescaling of the velocities and of the cell, which sample the constant-temperature, constant-pressure ensemble. It asks whether the structure survives heat, where it melts, and how its atoms move. The nuclei are classical, which overstates the heat capacity and the expansion of light or stiffly bound atoms near room temperature, and understates their motion. The potential has no explicit electrons. The runs last tens of picoseconds in small boxes, so surviving them shows that nothing happens quickly, and says nothing of slow decomposition.

Polymorph F1 has several orderings. Only F1-1 was run, and it stands for orderings that have 66% of the weight at 300 K. No run is long enough for the orderings to come to equilibrium, so each keeps the one that it began with unless atoms are seen to move.

### The box

Relaxed again in the learned potential, the cell has 30 atoms, with a = 7.440, b = 7.440 and c = 11.208 Å, α = 71.8°, β = 84.1° and γ = 68.4°. Its volume is 18.274 Å³ per atom, 0.1% less than in r²SCAN+rVV10. This is the smallest cell with its shortest edges, and all directions below refer to it.

| Atom | Element | x | y | z |
| --- | --- | --- | --- | --- |
| 1 | F | 0.3914 | 0.4612 | 0.8254 |
| 2 | F | 0.8928 | 0.6470 | 0.4994 |
| 3 | F | 0.1090 | 0.7555 | 0.6523 |
| 4 | F | 0.0625 | 0.3110 | 0.4340 |
| 5 | F | 0.2585 | 0.5785 | 0.4278 |
| 6 | F | 0.7404 | 0.7089 | 0.1699 |
| 7 | F | 0.9159 | 0.3686 | 0.1099 |
| 8 | F | 0.0740 | 0.6520 | 0.9367 |
| 9 | F | 0.5480 | 0.4390 | 0.1727 |
| 10 | F | 0.9408 | 0.0324 | 0.7836 |
| 11 | F | 0.4302 | 0.1829 | 0.5227 |
| 12 | F | 0.6929 | 0.4029 | 0.6702 |
| 13 | F | 0.5240 | 0.8506 | 0.4373 |
| 14 | F | 0.7865 | 0.0466 | 0.4354 |
| 15 | F | 0.2833 | 0.1587 | 0.1780 |
| 16 | F | 0.3638 | 0.8378 | 0.0854 |
| 17 | F | 0.7329 | 0.2275 | 0.9566 |
| 18 | F | 0.0179 | 0.9665 | 0.1832 |
| 19 | K | 0.6513 | 0.0535 | 0.2146 |
| 20 | K | 0.1549 | 0.9585 | 0.4020 |
| 21 | Rb | 0.1480 | 0.5574 | 0.1959 |
| 22 | Rb | 0.6579 | 0.4595 | 0.4077 |
| 23 | Ag | 0.1777 | 0.2363 | 0.8052 |
| 24 | Ag | 0.5387 | 0.8740 | 0.8045 |
| 25 | Sn | 0.2144 | 0.7796 | 0.7991 |
| 26 | Sn | 0.6579 | 0.6191 | 0.0414 |
| 27 | Sn | 0.1581 | 0.3936 | 0.5596 |
| 28 | Sn | 0.6359 | 0.1951 | 0.8097 |
| 29 | Sn | 0.1379 | 0.1304 | 0.0504 |
| 30 | Sn | 0.6740 | 0.8698 | 0.5675 |

It was repeated 2×2×2 times, which gives 240 atoms and a box 13.2 Å wide at its narrowest. The time step was 2 fs, set by the lightest atom.

### Heating until it flows

Three independent runs began at 100 K and were heated at 20 K/ps at zero pressure, with the cell free to change size and shape. The first run's table has every element. Each row is a mean over 2 ps. An element's order is the projection of its 20 strongest Bragg amplitudes on those of the crystal at rest, Re Σ F(hkl) F₀(hkl)* / Σ |F₀(hkl)|². Vibration lowers it gently, and melting takes it to 0. Its move is the mean squared shift, in Å², of its atoms' mean positions since two rows before. The order counts as lost from where its mean over the atoms stays under 0.25, which sliding layers or turning groups can bring about too. The box flows from where every element's move stays over 1.5 Å².

| T (K) | Enthalpy (meV/atom) | V (Å³/atom) | F order | K order | Rb order | Ag order | Sn order | Mean order | F move | K move | Rb move | Ag move | Sn move |
| --- | --- | --- | --- | --- | --- | --- | --- | --- | --- | --- | --- | --- | --- |
| 120 | 0.0 | 18.354 | 0.97 | 0.99 | 0.99 | 0.95 | 0.99 | 0.98 | 0.00 | 0.00 | 0.00 | 0.00 | 0.00 |
| 160 | 11.6 | 18.470 | 0.95 | 0.99 | 0.99 | 0.94 | 0.98 | 0.96 | 0.01 | 0.00 | 0.00 | 0.01 | 0.00 |
| 200 | 21.6 | 18.548 | 0.95 | 0.98 | 0.98 | 0.93 | 0.97 | 0.96 | 0.01 | 0.00 | 0.00 | 0.01 | 0.00 |
| 240 | 31.5 | 18.515 | 0.94 | 0.97 | 0.98 | 0.93 | 0.96 | 0.95 | 0.01 | 0.00 | 0.00 | 0.01 | 0.00 |
| 280 | 43.7 | 18.638 | 0.88 | 0.97 | 0.97 | 0.92 | 0.96 | 0.91 | 0.04 | 0.00 | 0.00 | 0.02 | 0.00 |
| 320 | 56.5 | 18.749 | 0.85 | 0.96 | 0.96 | 0.89 | 0.95 | 0.89 | 0.09 | 0.01 | 0.01 | 0.18 | 0.02 |
| 360 | 64.0 | 18.771 | 0.84 | 0.97 | 0.96 | 0.84 | 0.93 | 0.87 | 0.13 | 0.00 | 0.00 | 0.36 | 0.04 |
| 400 | 73.7 | 18.717 | 0.87 | 0.96 | 0.96 | 0.83 | 0.93 | 0.89 | 0.12 | 0.01 | 0.01 | 0.21 | 0.01 |
| 440 | 88.5 | 18.807 | 0.76 | 0.95 | 0.94 | 0.80 | 0.90 | 0.82 | 0.17 | 0.00 | 0.00 | 0.16 | 0.01 |
| 480 | 96.7 | 18.741 | 0.71 | 0.94 | 0.94 | 0.77 | 0.90 | 0.78 | 0.47 | 0.01 | 0.01 | 0.48 | 0.03 |
| 520 | 110.3 | 18.895 | 0.69 | 0.93 | 0.94 | 0.77 | 0.89 | 0.77 | 0.15 | 0.01 | 0.01 | 0.25 | 0.02 |
| 560 | 124.9 | 19.028 | 0.72 | 0.92 | 0.93 | 0.76 | 0.91 | 0.79 | 0.20 | 0.01 | 0.01 | 0.29 | 0.02 |
| 600 | 131.9 | 19.078 | 0.69 | 0.93 | 0.93 | 0.77 | 0.88 | 0.77 | 0.22 | 0.01 | 0.01 | 0.48 | 0.03 |
| 640 | 147.2 | 19.207 | 0.68 | 0.93 | 0.93 | 0.71 | 0.87 | 0.75 | 0.70 | 0.02 | 0.02 | 0.45 | 0.03 |
| 680 | 153.4 | 19.538 | 0.68 | 0.92 | 0.91 | 0.72 | 0.87 | 0.75 | 0.81 | 0.02 | 0.01 | 0.33 | 0.03 |
| 720 | 169.2 | 19.547 | 0.67 | 0.90 | 0.90 | 0.70 | 0.85 | 0.74 | 0.21 | 0.03 | 0.03 | 0.59 | 0.09 |
| 760 | 182.4 | 19.597 | 0.64 | 0.89 | 0.90 | 0.71 | 0.84 | 0.72 | 0.34 | 0.03 | 0.03 | 0.51 | 0.04 |
| 800 | 193.6 | 20.004 | 0.60 | 0.89 | 0.88 | 0.63 | 0.79 | 0.68 | 0.96 | 0.03 | 0.03 | 0.91 | 0.06 |
| 840 | 205.0 | 20.101 | 0.56 | 0.85 | 0.84 | 0.58 | 0.77 | 0.64 | 1.02 | 0.06 | 0.05 | 0.41 | 0.10 |
| 880 | 230.2 | 20.361 | 0.54 | 0.86 | 0.85 | 0.63 | 0.77 | 0.63 | 1.74 | 0.04 | 0.04 | 0.78 | 0.20 |
| 920 | 243.6 | 20.503 | 0.50 | 0.85 | 0.87 | 0.60 | 0.77 | 0.61 | 1.91 | 0.07 | 0.08 | 0.63 | 0.23 |
| 960 | 260.9 | 20.703 | 0.48 | 0.80 | 0.84 | 0.60 | 0.75 | 0.59 | 2.21 | 0.07 | 0.06 | 3.63 | 0.17 |
| 1000 | 275.6 | 20.646 | 0.45 | 0.79 | 0.82 | 0.54 | 0.70 | 0.55 | 2.46 | 0.11 | 0.08 | 2.15 | 0.18 |
| 1040 | 294.9 | 21.127 | 0.44 | 0.82 | 0.80 | 0.55 | 0.72 | 0.55 | 2.94 | 0.10 | 0.11 | 1.15 | 0.24 |
| 1080 | 300.8 | 21.444 | 0.33 | 0.72 | 0.71 | 0.56 | 0.62 | 0.45 | 2.90 | 0.48 | 0.42 | 2.17 | 0.61 |
| 1120 | 332.0 | 21.755 | 0.27 | 0.70 | 0.72 | 0.39 | 0.56 | 0.39 | 3.66 | 0.14 | 0.22 | 3.29 | 0.34 |
| 1160 | 362.7 | 22.312 | 0.18 | 0.58 | 0.66 | 0.33 | 0.46 | 0.31 | 5.27 | 0.61 | 0.64 | 5.93 | 0.98 |
| 1200 | 388.2 | 23.161 | 0.11 | 0.46 | 0.51 | 0.25 | 0.28 | 0.20 | 6.84 | 1.48 | 0.94 | 8.25 | 1.86 |
| 1240 | 409.4 | 24.261 | 0.02 | 0.16 | 0.18 | 0.17 | 0.11 | 0.07 | 9.64 | 4.24 | 6.29 | 5.63 | 4.32 |
| 1280 | 445.5 | 25.129 | 0.02 | 0.13 | 0.11 | 0.08 | 0.05 | 0.04 | 13.60 | 13.52 | 12.33 | 10.75 | 8.64 |
| 1320 | 455.7 | 25.418 | 0.03 | 0.05 | 0.04 | 0.06 | 0.06 | 0.04 | 15.90 | 9.98 | 14.76 | 10.87 | 10.30 |
| 1360 | 457.4 | 24.959 | 0.01 | -0.01 | 0.03 | 0.03 | 0.02 | 0.02 | 16.71 | 11.34 | 14.06 | 12.90 | 10.00 |
| 1400 | 456.9 | 25.177 | 0.02 | 0.00 | 0.01 | 0.06 | 0.00 | 0.02 | 17.77 | 15.81 | 18.29 | 15.46 | 11.94 |

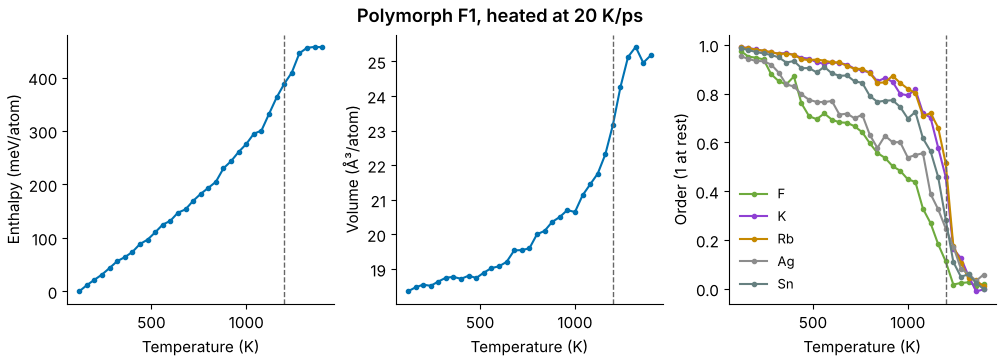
The enthalpy (from the first point), volume and each element's order as polymorph F1 is heated at 20 K/ps in the learned potential. The dashed line, at 1200 K, is where the order's mean over the atoms falls under 0.25 for good.

Heated at 20 K/ps, the crystal lost its order at about 1200 K, and all its atoms flowed from about 1240 K. A perfect crystal with no surface superheats at this rate, so it would melt below where it flowed.



### The crystal beside its own melt

A second copy of the box was melted, and cooled to 880 K. That melt and the crystal were each followed there for 8 ps at zero pressure. The enthalpy is from the crystal at rest. Errors are from five blocks, and are doubled, since blocks so short are correlated.

|  | Enthalpy (meV/atom) | V (Å³/atom) |
| --- | --- | --- |
| Crystal | 276.7 ± 9.8 | 20.649 ± 0.354 |
| Melt | 336.3 ± 7.9 | 23.258 ± 0.133 |

So the heat of melting at that temperature is 336.3 − 276.7 = 60 ± 13 meV per atom, and the volume changes by 23.258/20.649 − 1 = 13%. A melt that is thick at that temperature may not have had time to settle, which those errors leave out.

A surface takes away the barrier to melting, so such a melt was stacked on a slab of the crystal 43.5 Å thick, cut across the c axis where that leaves the least dipole. That gave 720 atoms, 70.5 Å long, with two interfaces of 225 Å². Copies settled for 4 ps at each temperature and then ran for 40 ps at zero pressure. Melting takes up heat and freezing gives it out, so the enthalpy shows which side grows. The table has it in meV per atom, from the mean of each run's first three values.

| Time (ps) | 690 K | 780 K | 870 K | 950 K | 1040 K | 1130 K |
| --- | --- | --- | --- | --- | --- | --- |
| 1 | 0.9 | 1.2 | -0.9 | -4.1 | -5.3 | -9.3 |
| 3 | 0.6 | -0.9 | -0.2 | 1.5 | 4.5 | 3.8 |
| 5 | -1.5 | -0.3 | 1.1 | 2.6 | 0.8 | 5.5 |
| 7 | 1.0 | -1.8 | 2.6 | 4.8 | 3.2 | 12.4 |
| 9 | -0.4 | 8.3 | -1.2 | 21.8 | 13.5 | 16.4 |
| 11 | 4.1 | 7.6 | 6.9 | 20.6 | 13.2 | 20.1 |
| 13 | 2.0 | 2.5 | 11.9 | 28.1 | 19.8 | 19.8 |
| 15 | -0.8 | -2.5 | 12.9 | 24.3 | 23.3 | 24.1 |
| 17 | -1.6 | -4.1 | 14.7 | 27.2 | 22.6 | 16.3 |
| 19 | -3.0 | 1.3 | 8.3 | 38.1 | 23.8 | 18.6 |
| 21 | -2.4 | 1.4 | 9.6 | 32.5 | 22.4 | 25.7 |
| 23 | -3.9 | -1.3 | 9.3 | 32.7 | 30.1 | 21.8 |
| 25 | -5.4 | -3.6 | 12.0 | 40.3 | 42.0 | 30.1 |
| 27 | -5.6 | -2.5 | 4.8 | 38.6 | 43.4 | 24.8 |
| 29 | -4.2 | -2.7 | 6.7 | 38.8 | 40.5 | 19.9 |
| 31 | -1.0 | -3.2 | 17.2 | 35.3 | 48.7 | 26.1 |
| 33 | 0.3 | -2.3 | 7.2 | 37.9 | 46.4 | 24.3 |
| 35 | -3.1 | 2.0 | 7.1 | 42.4 | 44.6 | 26.0 |
| 37 | -6.4 | 8.3 | 6.2 | 31.3 | 39.7 | 30.5 |
| 39 | -0.7 | 6.0 | 14.8 | 40.4 | 34.3 | 31.1 |

The mean of the last three values, over the heat of melting of 60 meV per atom, is the run's rise, which is about the share of the box that melted between those times. It misses what melted sooner, so it can be small in a hot run whose slab has gone. Its error is from the scatter between successive values, taken 1.6 times since they are correlated. The table also gives the share of each element's atoms in the slab that ended within 1.5 Å of where they began, and the share of the melt's atoms within 0.7 Å of the crystal's lattice, carried on beyond its faces, at the start and at the end. A run melts if its rise is over 6% and over twice its error. If instead no element kept 30% of its places, its slab counts as gone, by melting while it settled, provided that a colder run melted. Otherwise it has only left its places, as sliding would do too. It grows if half the melt ends on the lattice, or if the enthalpy fell by 6% and the share on the lattice rose by 10 points, since a cold melt also gives out heat by relaxing.

| T (K) | Rise (%) | F kept (%) | K kept (%) | Rb kept (%) | Ag kept (%) | Sn kept (%) | Melt on the lattice (%) | Verdict |
| --- | --- | --- | --- | --- | --- | --- | --- | --- |
| 690 | -6 ± 4 | 66 | 91 | 100 | 75 | 97 | 0 to 3 | steady |
| 780 | 9 ± 6 | 53 | 91 | 94 | 72 | 96 | 2 to 2 | steady |
| 870 | 16 ± 8 | 23 | 75 | 75 | 31 | 65 | 3 to 7 | steady |
| 950 | 64 ± 10 | 1 | 0 | 0 | 9 | 1 | 3 to 6 | melts |
| 1040 | 66 ± 8 | 1 | 3 | 0 | 0 | 0 | 2 to 5 | melts |
| 1130 | 49 ± 8 | 0 | 0 | 0 | 0 | 0 | 1 to 3 | melts |

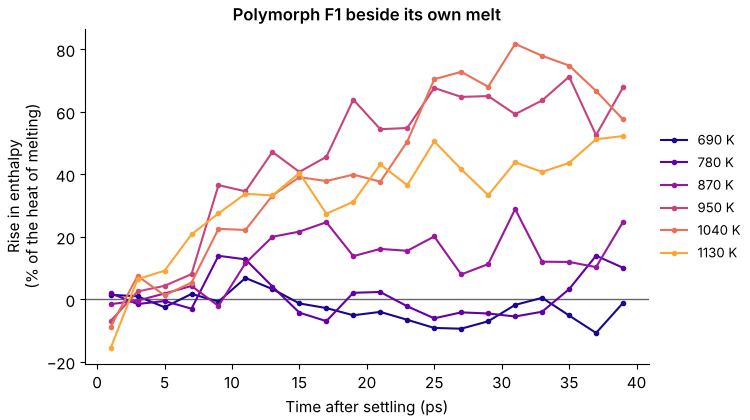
The enthalpy of a box of polymorph F1 and its melt against time, at 6 temperatures, from each run's start and as a share of the heat of melting. A rising line is melting, and a falling one is growth or a relaxing melt. A level line is a slab that neither melts nor grows, or one that has already gone.

Beside its own melt it melted from 950 K, and at 870 K did not clearly melt in 40 ps. It was never seen to grow, so the melting point may be well below 950 K, and below runs in which the slab stood. A complex crystal grows far more slowly than it melts, and a slab this thin can melt a little below the bulk. This is melting to a liquid of the same composition, and a real sample may first split into other compounds, which takes longer than any of these runs.

### Runs at fixed temperatures

Independent runs began from the crystal at rest. Each settled for 10 ps and was measured for 20 ps at zero pressure, and then ran for 20 ps in its mean cell with a weak thermostat, so that the vibrations are undisturbed. The temperatures were chosen from the runs above. The enthalpy is measured from the crystal at rest, and errors are from five blocks.

| T set (K) | T found (K) | Enthalpy (meV/atom) | V (Å³/atom) | a (Å) | b (Å) | c (Å) | α (°) | β (°) | γ (°) |
| --- | --- | --- | --- | --- | --- | --- | --- | --- | --- |
| 300 | 297 | 79.6 ± 1.0 | 18.738 ± 0.032 | 7.508 ± 0.011 | 7.509 ± 0.009 | 11.240 ± 0.013 | 71.99 ± 0.10 | 84.00 ± 0.15 | 68.90 ± 0.12 |
| 400 | 408 | 112.2 ± 0.9 | 18.878 ± 0.041 | 7.529 ± 0.017 | 7.546 ± 0.011 | 11.264 ± 0.032 | 72.00 ± 0.28 | 83.71 ± 0.18 | 68.55 ± 0.30 |
| 500 | 500 | 140.1 ± 1.3 | 19.126 ± 0.033 | 7.617 ± 0.011 | 7.626 ± 0.018 | 11.178 ± 0.032 | 72.55 ± 0.42 | 83.88 ± 0.36 | 67.93 ± 0.14 |
| 625 | 627 | 179.1 ± 1.9 | 19.522 ± 0.033 | 7.627 ± 0.019 | 7.699 ± 0.008 | 11.469 ± 0.029 | 69.98 ± 0.26 | 82.99 ± 0.27 | 67.80 ± 0.10 |
| 725 | 719 | 206.0 ± 1.7 | 19.666 ± 0.066 | 7.675 ± 0.014 | 7.637 ± 0.016 | 11.420 ± 0.054 | 71.11 ± 0.60 | 83.32 ± 0.27 | 68.76 ± 0.29 |

A run that is still changing shows a drift. These are successive tenths of each measured stretch, as the enthalpy in meV per atom and V in Å³ per atom.

| Tenth | 300 K | 400 K | 500 K | 625 K | 725 K |
| --- | --- | --- | --- | --- | --- |
| 1 | 77.2, 18.761 | 110.1, 18.749 | 132.7, 18.995 | 184.3, 19.628 | 204.3, 19.451 |
| 2 | 78.7, 18.683 | 113.7, 18.709 | 143.6, 19.264 | 186.6, 19.623 | 210.7, 19.523 |
| 3 | 83.8, 18.782 | 112.7, 19.032 | 142.0, 19.194 | 172.6, 19.385 | 205.6, 19.679 |
| 4 | 82.0, 18.775 | 114.7, 18.885 | 139.9, 19.158 | 180.5, 19.606 | 205.4, 19.838 |
| 5 | 83.2, 18.637 | 109.4, 18.726 | 141.5, 19.109 | 179.5, 19.661 | 211.0, 19.905 |
| 6 | 78.5, 18.609 | 109.1, 18.973 | 142.5, 19.087 | 169.5, 19.322 | 212.7, 19.759 |
| 7 | 77.7, 18.814 | 112.0, 19.028 | 135.1, 19.017 | 182.1, 19.552 | 211.9, 19.440 |
| 8 | 76.6, 18.793 | 110.8, 18.836 | 137.1, 19.023 | 178.6, 19.569 | 194.7, 19.634 |
| 9 | 79.3, 18.824 | 114.4, 18.874 | 140.8, 19.275 | 183.7, 19.480 | 204.3, 19.777 |
| 10 | 79.4, 18.699 | 114.7, 18.964 | 146.2, 19.140 | 173.3, 19.391 | 199.6, 19.653 |

Straight lines were put through the runs at 300 and 400 K. They take the two coldest runs, and further ones for as long as the framework stands, no element diffuses and the relaxed frame stays within 3 meV per atom of the coldest's (below). A line's slope is Σ (T − T̄) y / Σ (T − T̄)², where T is the temperature found and Σ (T − T̄)² = 6160 K². With y = ln V, the volume's expansion is 0.412/6160 = 67 ± 25 × 10⁻⁶/K. The same for a, b and c gives 25 ± 24, 45 ± 17 and 19 ± 27 × 10⁻⁶/K. With y the enthalpy in meV, the heat capacity is 1805/6160 = 0.2930 meV/K per atom, or 3.40 ± 0.15 k. The errors are from the blocks' errors, or from the points' scatter about the line where that is larger. These are means over that range with classical nuclei, and a classical harmonic crystal has exactly 3 k. Here F diffuses at 400 K, so the slopes need not be those of the undisturbed crystal at 300 K.

### Whether it survives

The last frame of each run was relaxed at 0 K, cell and all. A crystal that only vibrated returns to its starting energy, one that gathered defects ends above it, and an end below it is a lower structure or distortion that this box can hold. The framework counts as standing if the order's mean over the atoms is over 0.2 and some element's is over 0.3.

| T (K) | F order | K order | Rb order | Ag order | Sn order | Mean order | Relaxed energy (meV/atom) | Relaxed V (Å³/atom) | Atoms off their sites |
| --- | --- | --- | --- | --- | --- | --- | --- | --- | --- |
| 300 | 0.88 | 0.96 | 0.97 | 0.85 | 0.94 | 0.90 | 0.0 | 18.285 | 4 F, 8 Ag |
| 400 | 0.75 | 0.95 | 0.95 | 0.78 | 0.93 | 0.81 | 2.0 | 18.263 | 14 F, 4 Ag, 1 Sn |
| 500 | 0.75 | 0.94 | 0.93 | 0.68 | 0.91 | 0.80 | 3.3 | 18.360 | 5 F, 3 Ag, 3 Sn |
| 625 | 0.66 | 0.91 | 0.91 | 0.71 | 0.85 | 0.73 | 3.8 | 18.315 | 17 F, 14 Ag, 2 Sn |
| 725 | 0.62 | 0.89 | 0.89 | 0.66 | 0.83 | 0.70 | 3.0 | 18.291 | 32 F, 7 Ag, 10 Sn |

The framework stood for 50 ps at 300, 400, 500, 625 and 725 K. That from 625 K ended 3.8 meV per atom above the starting structure, with 33 atoms more than 0.7 Å from any starting site of their element, and 400, 500 and 725 K gave a higher state too. That from 300 K ended level with the starting structure, with 12 atoms more than 0.7 Å from any starting site of their element. F diffused through the standing framework at 400, 500, 625 and 725 K, with D = 2.1 × 10⁻⁶ cm²/s at 725 K. F changed place at 300 K without travelling far, whether by hops, by groups that turn or by a part that slid. Most Ag atoms were at some time over 1 Å from their first site at 400, 500, 625 and 725 K, though no D was resolved. Wide swings, groups that turn or tilt, and a few hops can each do that.

### Thermal motion

The atoms' paths were followed over the last 40 ps of each run.

The mean squared displacement of F, in Å²:

| Time (ps) | 300 K | 400 K | 500 K | 625 K | 725 K |
| --- | --- | --- | --- | --- | --- |
| 0.05 | 0.060 | 0.082 | 0.102 | 0.127 | 0.149 |
| 0.10 | 0.128 | 0.179 | 0.226 | 0.285 | 0.340 |
| 0.15 | 0.166 | 0.237 | 0.306 | 0.394 | 0.477 |
| 0.25 | 0.199 | 0.307 | 0.417 | 0.552 | 0.691 |
| 0.45 | 0.235 | 0.385 | 0.534 | 0.728 | 0.932 |
| 0.75 | 0.229 | 0.422 | 0.572 | 0.820 | 1.061 |
| 1.35 | 0.267 | 0.521 | 0.655 | 0.963 | 1.234 |
| 2.30 | 0.303 | 0.620 | 0.790 | 1.094 | 1.464 |
| 4.00 | 0.373 | 0.898 | 1.036 | 1.325 | 1.837 |
| 6.00 | 0.455 | 1.182 | 1.353 | 1.582 | 2.106 |
| 8.00 | 0.569 | 1.511 | 1.656 | 1.896 | 2.347 |
| 10.00 | 0.665 | 1.737 | 2.028 | 2.211 | 2.611 |
| 12.00 | 0.776 | 2.052 | 2.337 | 2.491 | 2.746 |
| 14.00 | 0.860 | 2.210 | 2.730 | 2.791 | 3.049 |
| 16.00 | 0.896 | 2.199 | 3.036 | 3.146 | 3.427 |

The mean squared displacement of K, in Å²:

| Time (ps) | 300 K | 400 K | 500 K | 625 K | 725 K |
| --- | --- | --- | --- | --- | --- |
| 0.05 | 0.041 | 0.058 | 0.070 | 0.090 | 0.103 |
| 0.10 | 0.109 | 0.156 | 0.191 | 0.254 | 0.293 |
| 0.15 | 0.135 | 0.203 | 0.256 | 0.355 | 0.416 |
| 0.25 | 0.114 | 0.187 | 0.241 | 0.348 | 0.428 |
| 0.45 | 0.117 | 0.192 | 0.257 | 0.371 | 0.455 |
| 0.75 | 0.122 | 0.208 | 0.278 | 0.400 | 0.474 |
| 1.35 | 0.122 | 0.205 | 0.262 | 0.394 | 0.469 |
| 2.30 | 0.119 | 0.192 | 0.247 | 0.355 | 0.448 |
| 4.00 | 0.120 | 0.206 | 0.256 | 0.366 | 0.453 |
| 6.00 | 0.124 | 0.221 | 0.247 | 0.352 | 0.447 |
| 8.00 | 0.124 | 0.208 | 0.256 | 0.359 | 0.479 |
| 10.00 | 0.125 | 0.189 | 0.252 | 0.358 | 0.424 |
| 12.00 | 0.117 | 0.214 | 0.274 | 0.373 | 0.438 |
| 14.00 | 0.118 | 0.232 | 0.238 | 0.354 | 0.480 |
| 16.00 | 0.120 | 0.230 | 0.257 | 0.379 | 0.473 |

The mean squared displacement of Rb, in Å²:

| Time (ps) | 300 K | 400 K | 500 K | 625 K | 725 K |
| --- | --- | --- | --- | --- | --- |
| 0.05 | 0.021 | 0.029 | 0.035 | 0.044 | 0.052 |
| 0.10 | 0.068 | 0.095 | 0.118 | 0.148 | 0.175 |
| 0.15 | 0.114 | 0.164 | 0.207 | 0.262 | 0.313 |
| 0.25 | 0.144 | 0.220 | 0.297 | 0.391 | 0.481 |
| 0.45 | 0.117 | 0.190 | 0.272 | 0.368 | 0.473 |
| 0.75 | 0.116 | 0.206 | 0.297 | 0.404 | 0.494 |
| 1.35 | 0.127 | 0.208 | 0.290 | 0.400 | 0.480 |
| 2.30 | 0.124 | 0.189 | 0.261 | 0.355 | 0.438 |
| 4.00 | 0.119 | 0.199 | 0.264 | 0.365 | 0.447 |
| 6.00 | 0.117 | 0.207 | 0.262 | 0.346 | 0.454 |
| 8.00 | 0.121 | 0.194 | 0.267 | 0.360 | 0.457 |
| 10.00 | 0.116 | 0.202 | 0.252 | 0.354 | 0.429 |
| 12.00 | 0.113 | 0.209 | 0.249 | 0.329 | 0.454 |
| 14.00 | 0.114 | 0.196 | 0.235 | 0.346 | 0.478 |
| 16.00 | 0.119 | 0.202 | 0.280 | 0.361 | 0.395 |

The mean squared displacement of Ag, in Å²:

| Time (ps) | 300 K | 400 K | 500 K | 625 K | 725 K |
| --- | --- | --- | --- | --- | --- |
| 0.05 | 0.016 | 0.023 | 0.028 | 0.035 | 0.041 |
| 0.10 | 0.054 | 0.079 | 0.096 | 0.121 | 0.141 |
| 0.15 | 0.100 | 0.148 | 0.180 | 0.228 | 0.266 |
| 0.25 | 0.198 | 0.299 | 0.370 | 0.472 | 0.545 |
| 0.45 | 0.356 | 0.570 | 0.705 | 0.922 | 1.045 |
| 0.75 | 0.408 | 0.765 | 0.899 | 1.225 | 1.354 |
| 1.35 | 0.348 | 0.806 | 0.898 | 1.247 | 1.407 |
| 2.30 | 0.395 | 0.844 | 0.936 | 1.252 | 1.501 |
| 4.00 | 0.452 | 1.013 | 0.981 | 1.381 | 1.488 |
| 6.00 | 0.483 | 1.034 | 1.098 | 1.357 | 1.565 |
| 8.00 | 0.530 | 0.964 | 1.074 | 1.359 | 1.494 |
| 10.00 | 0.500 | 0.945 | 1.117 | 1.358 | 1.519 |
| 12.00 | 0.573 | 0.966 | 1.119 | 1.184 | 1.543 |
| 14.00 | 0.542 | 0.927 | 1.207 | 1.311 | 1.638 |
| 16.00 | 0.585 | 0.979 | 1.256 | 1.354 | 1.545 |

The mean squared displacement of Sn, in Å²:

| Time (ps) | 300 K | 400 K | 500 K | 625 K | 725 K |
| --- | --- | --- | --- | --- | --- |
| 0.05 | 0.013 | 0.018 | 0.022 | 0.028 | 0.033 |
| 0.10 | 0.039 | 0.054 | 0.067 | 0.084 | 0.101 |
| 0.15 | 0.065 | 0.092 | 0.116 | 0.146 | 0.176 |
| 0.25 | 0.097 | 0.146 | 0.191 | 0.244 | 0.302 |
| 0.45 | 0.112 | 0.186 | 0.252 | 0.331 | 0.413 |
| 0.75 | 0.093 | 0.185 | 0.244 | 0.348 | 0.416 |
| 1.35 | 0.102 | 0.191 | 0.242 | 0.356 | 0.414 |
| 2.30 | 0.096 | 0.169 | 0.227 | 0.325 | 0.390 |
| 4.00 | 0.101 | 0.190 | 0.237 | 0.348 | 0.424 |
| 6.00 | 0.106 | 0.188 | 0.242 | 0.339 | 0.416 |
| 8.00 | 0.104 | 0.185 | 0.255 | 0.351 | 0.454 |
| 10.00 | 0.106 | 0.182 | 0.255 | 0.354 | 0.419 |
| 12.00 | 0.110 | 0.186 | 0.251 | 0.367 | 0.451 |
| 14.00 | 0.108 | 0.211 | 0.243 | 0.342 | 0.482 |
| 16.00 | 0.109 | 0.206 | 0.266 | 0.369 | 0.470 |

U is the variance of an atom's position along one direction, for the atoms that kept to one site, with their mean position over each picosecond within 1 Å of it, and B = 8π²U is the thermal factor that diffraction would measure. Their errors are from the scatter among copies of one site, and from how far the run was off its temperature, and are doubled, since the copies don't move independently. The counts and the furthest move compare an atom's mean position in the last picosecond with that in the first, so they leave out vibration and fast turning. D is a sixth of the slope of the mean squared displacement, between a tenth and four tenths of the run. It is resolved if it's over three times its error, from resampling the atoms, and ten atoms went beyond 2 Å, or if it's over twice its error and five went beyond 6 Å. The element then diffuses if two went beyond 6 Å, and otherwise D is an upper limit. Short of that, it changes place if any atom went beyond 2 Å, and strays if over a quarter of its atoms didn't keep to one site. Otherwise it vibrates, off its site if half its atoms ended over 0.5 Å from any.

| T (K) | Element | Atoms | Kept one site | Median from a site (Å) | U (Å²) | B (Å²) | Over 2 Å | Over 6 Å | Furthest (Å) | D (cm²/s) | Verdict |
| --- | --- | --- | --- | --- | --- | --- | --- | --- | --- | --- | --- |
| 300 | F | 144 | 112 | 0.12 | 0.0278 ± 0.0007 | 2.20 ± 0.05 | 29 | 0 | 3.2 | at most 7.70e-7 ± 1.52e-7 | changes place |
| 300 | K | 16 | 16 | 0.11 | 0.0196 ± 0.0006 | 1.55 ± 0.05 | 0 | 0 | 0.2 | not resolved | vibrates |
| 300 | Rb | 16 | 16 | 0.11 | 0.0196 ± 0.0007 | 1.54 ± 0.05 | 0 | 0 | 0.2 | not resolved | vibrates |
| 300 | Ag | 16 | 8 | 0.25 | 0.0875 ± 0.0192 | 6.91 ± 1.52 | 0 | 0 | 1.3 | not resolved | strays |
| 300 | Sn | 48 | 48 | 0.12 | 0.0177 ± 0.0009 | 1.40 ± 0.07 | 0 | 0 | 0.3 | not resolved | vibrates |
| 400 | F | 144 | 110 | 0.15 | 0.0454 ± 0.0019 | 3.58 ± 0.15 | 25 | 8 | 7.6 | 1.93e-6 ± 3.06e-7 | diffuses |
| 400 | K | 16 | 16 | 0.11 | 0.0331 ± 0.0015 | 2.61 ± 0.12 | 0 | 0 | 0.3 | not resolved | vibrates |
| 400 | Rb | 16 | 16 | 0.09 | 0.0324 ± 0.0016 | 2.56 ± 0.13 | 0 | 0 | 0.3 | not resolved | vibrates |
| 400 | Ag | 16 | 1 | 0.49 | none | none | 0 | 0 | 1.7 | not resolved | strays |
| 400 | Sn | 48 | 47 | 0.12 | 0.0301 ± 0.0014 | 2.38 ± 0.11 | 0 | 0 | 1.0 | not resolved | vibrates |
| 500 | F | 144 | 100 | 0.22 | 0.0566 ± 0.0013 | 4.47 ± 0.10 | 32 | 6 | 9.0 | 2.81e-6 ± 5.17e-7 | diffuses |
| 500 | K | 16 | 16 | 0.15 | 0.0429 ± 0.0012 | 3.39 ± 0.09 | 0 | 0 | 0.3 | not resolved | vibrates |
| 500 | Rb | 16 | 16 | 0.14 | 0.0449 ± 0.0014 | 3.55 ± 0.11 | 0 | 0 | 0.2 | not resolved | vibrates |
| 500 | Ag | 16 | 4 | 0.81 | 0.1772 ± 0.0165 | 13.99 ± 1.30 | 0 | 0 | 1.8 | not resolved | strays |
| 500 | Sn | 48 | 44 | 0.17 | 0.0384 ± 0.0008 | 3.03 ± 0.06 | 0 | 0 | 0.9 | not resolved | vibrates |
| 625 | F | 144 | 96 | 0.32 | 0.0758 ± 0.0013 | 5.98 ± 0.11 | 36 | 7 | 10.5 | 2.52e-6 ± 5.10e-7 | diffuses |
| 625 | K | 16 | 16 | 0.17 | 0.0628 ± 0.0020 | 4.96 ± 0.16 | 0 | 0 | 0.3 | not resolved | vibrates |
| 625 | Rb | 16 | 16 | 0.15 | 0.0613 ± 0.0020 | 4.84 ± 0.16 | 0 | 0 | 0.5 | not resolved | vibrates |
| 625 | Ag | 16 | 1 | 0.80 | none | none | 0 | 0 | 1.9 | not resolved | strays |
| 625 | Sn | 48 | 45 | 0.23 | 0.0553 ± 0.0021 | 4.37 ± 0.17 | 0 | 0 | 1.1 | not resolved | vibrates |
| 725 | F | 144 | 94 | 0.27 | 0.0957 ± 0.0026 | 7.56 ± 0.20 | 41 | 2 | 6.9 | 2.10e-6 ± 4.06e-7 | diffuses |
| 725 | K | 16 | 16 | 0.17 | 0.0752 ± 0.0024 | 5.94 ± 0.19 | 0 | 0 | 0.3 | not resolved | vibrates |
| 725 | Rb | 16 | 16 | 0.12 | 0.0760 ± 0.0028 | 6.00 ± 0.22 | 0 | 0 | 0.3 | not resolved | vibrates |
| 725 | Ag | 16 | 0 | 0.81 | none | none | 0 | 0 | 1.7 | not resolved | strays |
| 725 | Sn | 48 | 37 | 0.21 | 0.0582 ± 0.0021 | 4.59 ± 0.16 | 0 | 0 | 1.3 | not resolved | vibrates |

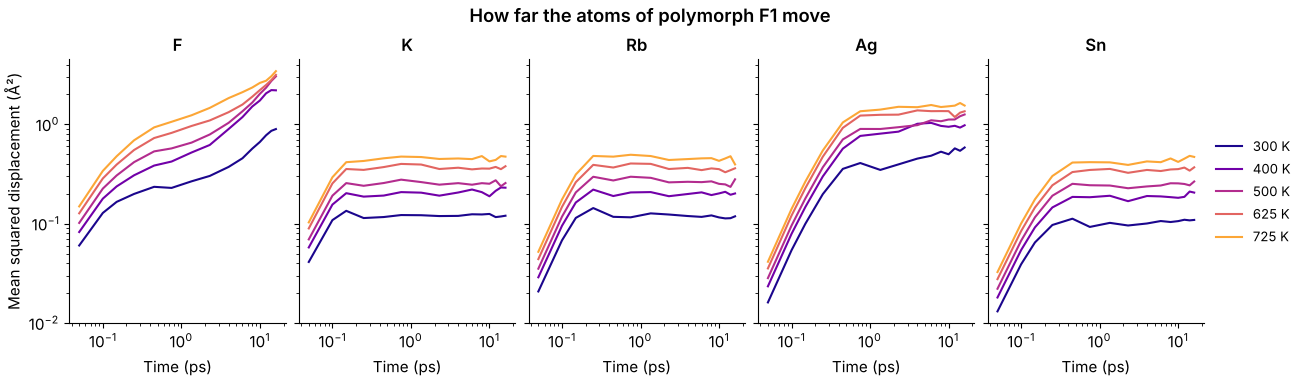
Each element's mean squared displacement against time in polymorph F1, with no defects put in. A level line is bounded motion, such as vibration or a group's turning, and one that keeps rising is hopping, diffusion or the sliding of layers or chains.

### Radial distributions

g(r) is the density of one element's atoms at a distance r from another's, over their mean density. It was gathered in the mean cell in steps of 0.05 Å, and is printed in steps of 0.1 Å from the first that isn't empty.

At 300 K:

| r (Å) | F–F | F–K | F–Rb | F–Ag | F–Sn | K–K | K–Rb | K–Ag | K–Sn | Rb–Rb | Rb–Ag | Rb–Sn | Ag–Ag | Ag–Sn | Sn–Sn |
| --- | --- | --- | --- | --- | --- | --- | --- | --- | --- | --- | --- | --- | --- | --- | --- |
| 1.85 | 0 | 0 | 0 | 0 | 0.27 | 0 | 0 | 0 | 0 | 0 | 0 | 0 | 0 | 0 | 0 |
| 1.95 | 0 | 0 | 0 | 0 | 7.90 | 0 | 0 | 0 | 0 | 0 | 0 | 0 | 0 | 0 | 0 |
| 2.05 | 0 | 0 | 0 | 0 | 6.51 | 0 | 0 | 0 | 0 | 0 | 0 | 0 | 0 | 0 | 0 |
| 2.15 | 0 | 0 | 0 | 0 | 3.60 | 0 | 0 | 0 | 0 | 0 | 0 | 0 | 0 | 0 | 0 |
| 2.25 | 0 | 0.01 | 0 | 0.01 | 2.30 | 0 | 0 | 0 | 0 | 0 | 0 | 0 | 0 | 0 | 0 |
| 2.35 | 0.01 | 0.23 | 0 | 0.11 | 1.14 | 0 | 0 | 0 | 0 | 0 | 0 | 0 | 0 | 0 | 0 |
| 2.45 | 0.21 | 1.95 | 0.05 | 0.21 | 0.52 | 0 | 0 | 0 | 0 | 0 | 0 | 0 | 0 | 0.12 | 0 |
| 2.55 | 1.25 | 5.18 | 0.54 | 0.41 | 0.28 | 0 | 0 | 0 | 0 | 0 | 0 | 0 | 0 | 3.16 | 0 |
| 2.65 | 2.71 | 6.19 | 2.55 | 0.53 | 0.16 | 0 | 0 | 0 | 0 | 0 | 0 | 0 | 0.08 | 9.24 | 0 |
| 2.75 | 3.11 | 4.66 | 5.33 | 0.67 | 0.14 | 0 | 0 | 0 | 0 | 0 | 0 | 0 | 0.22 | 9.13 | 0 |
| 2.85 | 2.40 | 2.68 | 6.00 | 0.79 | 0.23 | 0 | 0 | 0 | 0 | 0 | 0 | 0 | 1.17 | 5.32 | 0 |
| 2.95 | 1.52 | 1.50 | 4.87 | 0.84 | 0.32 | 0 | 0 | 0 | 0 | 0 | 0 | 0 | 1.92 | 2.21 | 0 |
| 3.05 | 0.96 | 0.83 | 3.26 | 0.95 | 0.44 | 0 | 0 | 0 | 0 | 0 | 0 | 0 | 3.01 | 0.83 | 0 |
| 3.15 | 0.79 | 0.65 | 1.94 | 1.20 | 0.49 | 0 | 0 | 0 | 0 | 0 | 0 | 0 | 2.71 | 0.59 | 0 |
| 3.25 | 0.73 | 0.55 | 0.98 | 1.09 | 0.51 | 0 | 0 | 0 | 0 | 0 | 0 | 0 | 2.49 | 0.70 | 0 |
| 3.35 | 0.84 | 0.60 | 0.52 | 1.30 | 0.53 | 0 | 0 | 0 | 0 | 0 | 0 | 0 | 2.09 | 0.77 | 0 |
| 3.45 | 0.86 | 0.71 | 0.30 | 1.34 | 0.44 | 0 | 0 | 0 | 0.05 | 0 | 0 | 0 | 1.93 | 0.83 | 0 |
| 3.55 | 0.80 | 0.72 | 0.28 | 1.43 | 0.43 | 0 | 0 | 0 | 0.30 | 0 | 0 | 0.02 | 1.33 | 0.97 | 0 |
| 3.65 | 0.80 | 0.82 | 0.33 | 1.41 | 0.41 | 0 | 0 | 0 | 0.92 | 0 | 0 | 0.18 | 0.97 | 1.05 | 0 |
| 3.75 | 0.79 | 0.80 | 0.36 | 1.38 | 0.37 | 0.04 | 0.12 | 0 | 1.85 | 0.04 | 0 | 0.92 | 0.79 | 1.16 | 0.06 |
| 3.85 | 0.80 | 0.78 | 0.45 | 1.30 | 0.37 | 0.34 | 0.30 | 0 | 2.15 | 0.11 | 0 | 2.81 | 0.79 | 1.06 | 0.33 |
| 3.95 | 0.82 | 0.65 | 0.50 | 1.51 | 0.38 | 0.82 | 1.93 | 0 | 3.63 | 0.36 | 0 | 4.64 | 0.54 | 1.29 | 1.22 |
| 4.05 | 0.77 | 0.68 | 0.46 | 1.85 | 0.45 | 2.52 | 4.45 | 0 | 4.19 | 0.92 | 0 | 5.89 | 0.48 | 1.43 | 2.26 |
| 4.15 | 0.83 | 0.42 | 0.45 | 2.41 | 0.55 | 4.28 | 8.22 | 0 | 4.87 | 1.75 | 0 | 5.22 | 0.13 | 1.51 | 3.00 |
| 4.25 | 0.92 | 0.35 | 0.39 | 2.65 | 0.71 | 5.81 | 10.01 | 0 | 4.04 | 3.55 | 0 | 3.59 | 0.12 | 1.42 | 3.50 |
| 4.35 | 0.96 | 0.29 | 0.39 | 2.52 | 0.93 | 5.17 | 10.61 | 0 | 2.59 | 4.64 | 0 | 1.92 | 0.30 | 1.25 | 3.89 |
| 4.45 | 0.93 | 0.28 | 0.40 | 1.86 | 1.16 | 3.11 | 7.37 | 0 | 1.28 | 5.19 | 0 | 0.92 | 0.28 | 0.96 | 3.18 |
| 4.55 | 0.99 | 0.35 | 0.44 | 1.27 | 1.48 | 1.49 | 3.40 | 0 | 0.49 | 3.09 | 0 | 0.38 | 0.35 | 0.99 | 2.07 |
| 4.65 | 1.00 | 0.47 | 0.72 | 0.78 | 1.74 | 0.65 | 1.41 | 0 | 0.23 | 2.07 | 0 | 0.14 | 0.36 | 1.10 | 1.75 |
| 4.75 | 1.04 | 0.75 | 1.14 | 0.59 | 1.93 | 0.12 | 0.53 | 0 | 0.04 | 0.92 | 0.11 | 0.02 | 0.57 | 1.25 | 1.56 |
| 4.85 | 0.99 | 1.26 | 1.54 | 0.48 | 1.98 | 0.07 | 0.08 | 0.06 | 0.01 | 0.31 | 0.02 | 0.01 | 0.62 | 1.37 | 1.48 |
| 4.95 | 1.06 | 1.83 | 1.87 | 0.48 | 1.75 | 0 | 0.05 | 0.26 | 0 | 0.12 | 0.22 | 0 | 0.85 | 1.13 | 1.46 |
| 5.05 | 1.13 | 2.34 | 1.75 | 0.52 | 1.49 | 0 | 0.02 | 0.46 | 0 | 0 | 0.55 | 0 | 0.72 | 0.97 | 1.43 |
| 5.15 | 1.13 | 2.60 | 1.65 | 0.47 | 1.04 | 0 | 0 | 1.13 | 0.01 | 0 | 1.14 | 0.01 | 1.03 | 0.75 | 1.35 |
| 5.25 | 1.07 | 2.51 | 1.51 | 0.52 | 0.66 | 0 | 0 | 1.74 | 0.05 | 0 | 1.91 | 0.05 | 0.73 | 0.50 | 0.95 |
| 5.35 | 1.02 | 1.94 | 1.58 | 0.57 | 0.46 | 0 | 0 | 2.31 | 0.18 | 0 | 2.65 | 0.19 | 0.64 | 0.41 | 0.59 |
| 5.45 | 1.00 | 1.31 | 1.51 | 0.59 | 0.42 | 0 | 0 | 2.55 | 0.41 | 0 | 3.38 | 0.39 | 0.51 | 0.44 | 0.15 |
| 5.55 | 1.03 | 0.90 | 1.33 | 0.65 | 0.50 | 0 | 0.01 | 2.87 | 0.86 | 0 | 2.92 | 0.69 | 0.58 | 0.38 | 0.04 |
| 5.65 | 1.08 | 0.69 | 1.14 | 0.65 | 0.65 | 0 | 0.01 | 2.69 | 0.94 | 0 | 3.08 | 1.15 | 0.54 | 0.42 | 0.01 |
| 5.75 | 1.08 | 0.50 | 0.85 | 0.77 | 0.84 | 0 | 0.17 | 2.26 | 1.08 | 0 | 2.87 | 1.37 | 0.52 | 0.41 | 0.02 |
| 5.85 | 1.07 | 0.42 | 0.67 | 0.87 | 1.05 | 0 | 0.48 | 2.16 | 1.06 | 0 | 2.67 | 1.30 | 0.59 | 0.50 | 0.09 |
| 5.95 | 1.07 | 0.38 | 0.56 | 0.94 | 1.19 | 0 | 1.22 | 1.89 | 0.96 | 0 | 2.32 | 1.20 | 1.01 | 0.42 | 0.20 |

At 400 K:

| r (Å) | F–F | F–K | F–Rb | F–Ag | F–Sn | K–K | K–Rb | K–Ag | K–Sn | Rb–Rb | Rb–Ag | Rb–Sn | Ag–Ag | Ag–Sn | Sn–Sn |
| --- | --- | --- | --- | --- | --- | --- | --- | --- | --- | --- | --- | --- | --- | --- | --- |
| 1.85 | 0 | 0 | 0 | 0 | 0.39 | 0 | 0 | 0 | 0 | 0 | 0 | 0 | 0 | 0 | 0 |
| 1.95 | 0 | 0 | 0 | 0 | 7.94 | 0 | 0 | 0 | 0 | 0 | 0 | 0 | 0 | 0 | 0 |
| 2.05 | 0 | 0 | 0 | 0 | 6.83 | 0 | 0 | 0 | 0 | 0 | 0 | 0 | 0 | 0 | 0 |
| 2.15 | 0 | 0 | 0 | 0.01 | 3.24 | 0 | 0 | 0 | 0 | 0 | 0 | 0 | 0 | 0 | 0 |
| 2.25 | 0 | 0.05 | 0 | 0.05 | 1.98 | 0 | 0 | 0 | 0 | 0 | 0 | 0 | 0 | 0 | 0 |
| 2.35 | 0.04 | 0.49 | 0.01 | 0.19 | 1.02 | 0 | 0 | 0 | 0 | 0 | 0 | 0 | 0 | 0 | 0 |
| 2.45 | 0.33 | 2.39 | 0.10 | 0.30 | 0.46 | 0 | 0 | 0 | 0 | 0 | 0 | 0 | 0 | 0.26 | 0 |
| 2.55 | 1.18 | 4.72 | 0.68 | 0.47 | 0.35 | 0 | 0 | 0 | 0 | 0 | 0 | 0 | 0 | 3.62 | 0 |
| 2.65 | 2.33 | 5.20 | 2.74 | 0.59 | 0.23 | 0 | 0 | 0 | 0 | 0 | 0 | 0 | 0.55 | 9.66 | 0 |
| 2.75 | 2.86 | 4.15 | 4.51 | 0.63 | 0.29 | 0 | 0 | 0 | 0 | 0 | 0 | 0 | 0.96 | 8.05 | 0 |
| 2.85 | 2.30 | 2.59 | 5.41 | 0.65 | 0.31 | 0 | 0 | 0 | 0 | 0 | 0 | 0 | 2.02 | 4.91 | 0 |
| 2.95 | 1.71 | 1.66 | 4.72 | 0.80 | 0.42 | 0 | 0 | 0 | 0 | 0 | 0 | 0 | 3.04 | 2.17 | 0 |
| 3.05 | 1.17 | 1.03 | 3.09 | 0.92 | 0.47 | 0 | 0 | 0 | 0 | 0 | 0 | 0 | 2.24 | 1.23 | 0 |
| 3.15 | 0.97 | 0.74 | 2.20 | 1.08 | 0.54 | 0 | 0 | 0 | 0 | 0 | 0 | 0 | 2.20 | 0.80 | 0 |
| 3.25 | 0.90 | 0.65 | 1.41 | 1.16 | 0.58 | 0 | 0 | 0 | 0 | 0 | 0 | 0 | 1.70 | 0.72 | 0 |
| 3.35 | 0.96 | 0.70 | 0.87 | 1.35 | 0.54 | 0 | 0 | 0 | 0.01 | 0 | 0 | 0 | 1.21 | 0.79 | 0 |
| 3.45 | 0.92 | 0.65 | 0.64 | 1.41 | 0.49 | 0 | 0 | 0 | 0.09 | 0 | 0 | 0 | 1.37 | 0.79 | 0 |
| 3.55 | 0.89 | 0.67 | 0.39 | 1.47 | 0.45 | 0 | 0 | 0 | 0.24 | 0 | 0 | 0.01 | 1.12 | 0.80 | 0.01 |
| 3.65 | 0.86 | 0.83 | 0.35 | 1.47 | 0.43 | 0.04 | 0.13 | 0 | 0.89 | 0.04 | 0 | 0.27 | 1.18 | 1.04 | 0.05 |
| 3.75 | 0.77 | 0.82 | 0.40 | 1.59 | 0.40 | 0.08 | 0.28 | 0 | 1.41 | 0 | 0 | 1.07 | 0.72 | 1.03 | 0.16 |
| 3.85 | 0.76 | 0.87 | 0.40 | 1.51 | 0.38 | 0.73 | 0.93 | 0 | 2.52 | 0.15 | 0 | 2.92 | 1.10 | 1.18 | 0.60 |
| 3.95 | 0.72 | 0.84 | 0.48 | 1.59 | 0.39 | 1.12 | 2.63 | 0 | 3.34 | 0.40 | 0 | 4.80 | 0.90 | 1.15 | 1.26 |
| 4.05 | 0.69 | 0.76 | 0.47 | 1.85 | 0.46 | 2.40 | 4.01 | 0 | 4.08 | 1.03 | 0 | 5.71 | 0.90 | 1.38 | 2.30 |
| 4.15 | 0.76 | 0.62 | 0.54 | 2.21 | 0.51 | 3.30 | 6.91 | 0 | 4.55 | 1.77 | 0 | 5.06 | 0.59 | 1.29 | 3.14 |
| 4.25 | 0.84 | 0.63 | 0.40 | 2.29 | 0.66 | 4.05 | 8.53 | 0 | 3.97 | 2.43 | 0 | 3.47 | 0.72 | 1.17 | 3.60 |
| 4.35 | 0.83 | 0.50 | 0.40 | 2.24 | 0.84 | 4.52 | 8.28 | 0 | 2.89 | 3.16 | 0 | 2.07 | 0.56 | 1.36 | 3.36 |
| 4.45 | 0.87 | 0.45 | 0.45 | 1.72 | 1.13 | 3.08 | 7.10 | 0 | 1.36 | 3.84 | 0 | 0.93 | 0.68 | 1.44 | 2.58 |
| 4.55 | 0.90 | 0.47 | 0.48 | 1.18 | 1.42 | 2.53 | 4.61 | 0.04 | 0.65 | 3.65 | 0.01 | 0.38 | 0.49 | 1.26 | 2.23 |
| 4.65 | 0.94 | 0.52 | 0.67 | 0.89 | 1.58 | 1.36 | 2.49 | 0.05 | 0.36 | 2.81 | 0.04 | 0.14 | 0.42 | 1.31 | 1.76 |
| 4.75 | 0.99 | 0.74 | 1.02 | 0.57 | 1.70 | 0.43 | 1.28 | 0.10 | 0.12 | 1.60 | 0.14 | 0.05 | 0.60 | 1.18 | 1.54 |
| 4.85 | 1.05 | 1.11 | 1.36 | 0.57 | 1.83 | 0.36 | 0.64 | 0.29 | 0.06 | 0.93 | 0.21 | 0.03 | 0.43 | 1.31 | 1.68 |
| 4.95 | 1.14 | 1.53 | 1.51 | 0.57 | 1.73 | 0.14 | 0.31 | 0.48 | 0.03 | 0.48 | 0.57 | 0 | 0.41 | 1.05 | 1.53 |
| 5.05 | 1.17 | 1.91 | 1.48 | 0.54 | 1.50 | 0.02 | 0.11 | 0.71 | 0.06 | 0.27 | 0.88 | 0.02 | 0.40 | 0.97 | 1.44 |
| 5.15 | 1.15 | 2.25 | 1.43 | 0.58 | 1.16 | 0.04 | 0.05 | 1.32 | 0.07 | 0.06 | 1.40 | 0.06 | 0.47 | 0.80 | 1.26 |
| 5.25 | 1.11 | 2.14 | 1.42 | 0.59 | 0.89 | 0 | 0 | 1.74 | 0.13 | 0 | 2.15 | 0.09 | 0.31 | 0.63 | 0.90 |
| 5.35 | 1.05 | 1.78 | 1.45 | 0.62 | 0.69 | 0 | 0 | 1.88 | 0.26 | 0 | 2.73 | 0.18 | 0.53 | 0.62 | 0.55 |
| 5.45 | 1.07 | 1.38 | 1.52 | 0.67 | 0.58 | 0 | 0 | 2.46 | 0.49 | 0 | 2.80 | 0.43 | 0.44 | 0.46 | 0.28 |
| 5.55 | 1.07 | 1.01 | 1.52 | 0.73 | 0.58 | 0 | 0.03 | 2.57 | 0.68 | 0 | 3.18 | 0.66 | 0.53 | 0.45 | 0.11 |
| 5.65 | 1.06 | 0.76 | 1.29 | 0.72 | 0.67 | 0 | 0.08 | 2.29 | 0.88 | 0 | 2.87 | 0.97 | 0.71 | 0.38 | 0.06 |
| 5.75 | 1.09 | 0.60 | 1.04 | 0.79 | 0.83 | 0 | 0.15 | 2.22 | 1.07 | 0 | 2.65 | 1.18 | 0.87 | 0.41 | 0.06 |
| 5.85 | 1.06 | 0.52 | 0.78 | 0.83 | 0.98 | 0 | 0.46 | 2.17 | 1.07 | 0 | 2.49 | 1.27 | 0.84 | 0.38 | 0.12 |
| 5.95 | 1.08 | 0.42 | 0.67 | 0.89 | 1.09 | 0 | 0.93 | 1.85 | 1.02 | 0 | 1.82 | 1.11 | 1.03 | 0.46 | 0.19 |

At 500 K:

| r (Å) | F–F | F–K | F–Rb | F–Ag | F–Sn | K–K | K–Rb | K–Ag | K–Sn | Rb–Rb | Rb–Ag | Rb–Sn | Ag–Ag | Ag–Sn | Sn–Sn |
| --- | --- | --- | --- | --- | --- | --- | --- | --- | --- | --- | --- | --- | --- | --- | --- |
| 1.85 | 0 | 0 | 0 | 0 | 0.62 | 0 | 0 | 0 | 0 | 0 | 0 | 0 | 0 | 0 | 0 |
| 1.95 | 0 | 0 | 0 | 0 | 7.35 | 0 | 0 | 0 | 0 | 0 | 0 | 0 | 0 | 0 | 0 |
| 2.05 | 0 | 0 | 0 | 0.01 | 7.47 | 0 | 0 | 0 | 0 | 0 | 0 | 0 | 0 | 0 | 0 |
| 2.15 | 0 | 0 | 0 | 0.02 | 3.06 | 0 | 0 | 0 | 0 | 0 | 0 | 0 | 0 | 0 | 0 |
| 2.25 | 0.01 | 0.06 | 0 | 0.15 | 1.62 | 0 | 0 | 0 | 0 | 0 | 0 | 0 | 0 | 0 | 0 |
| 2.35 | 0.05 | 0.54 | 0 | 0.34 | 1.00 | 0 | 0 | 0 | 0 | 0 | 0 | 0 | 0 | 0 | 0 |
| 2.45 | 0.36 | 2.11 | 0.17 | 0.52 | 0.67 | 0 | 0 | 0 | 0 | 0 | 0 | 0 | 0 | 0.50 | 0 |
| 2.55 | 1.19 | 4.42 | 0.97 | 0.66 | 0.43 | 0 | 0 | 0 | 0 | 0 | 0 | 0 | 0.09 | 4.64 | 0 |
| 2.65 | 2.17 | 4.84 | 2.62 | 0.61 | 0.38 | 0 | 0 | 0 | 0 | 0 | 0 | 0 | 0.24 | 9.34 | 0 |
| 2.75 | 2.61 | 4.02 | 4.26 | 0.76 | 0.35 | 0 | 0 | 0 | 0 | 0 | 0 | 0 | 0.38 | 7.39 | 0 |
| 2.85 | 2.30 | 2.91 | 4.84 | 0.78 | 0.39 | 0 | 0 | 0 | 0 | 0 | 0 | 0 | 0.42 | 3.79 | 0 |
| 2.95 | 1.84 | 1.97 | 4.10 | 0.92 | 0.38 | 0 | 0 | 0 | 0 | 0 | 0 | 0 | 0.46 | 1.86 | 0 |
| 3.05 | 1.26 | 1.33 | 3.24 | 0.84 | 0.46 | 0 | 0 | 0 | 0 | 0 | 0 | 0 | 0.79 | 1.17 | 0 |
| 3.15 | 0.99 | 0.81 | 2.33 | 1.13 | 0.48 | 0 | 0 | 0 | 0 | 0 | 0 | 0 | 1.15 | 0.71 | 0 |
| 3.25 | 0.91 | 0.78 | 1.46 | 1.22 | 0.51 | 0 | 0 | 0 | 0 | 0 | 0 | 0 | 1.08 | 0.60 | 0 |
| 3.35 | 0.95 | 0.62 | 1.07 | 1.31 | 0.51 | 0 | 0.03 | 0 | 0.03 | 0 | 0 | 0.01 | 1.28 | 0.48 | 0 |
| 3.45 | 0.91 | 0.68 | 0.72 | 1.39 | 0.48 | 0 | 0 | 0 | 0.12 | 0 | 0 | 0 | 1.39 | 0.69 | 0.01 |
| 3.55 | 0.87 | 0.74 | 0.60 | 1.49 | 0.46 | 0.04 | 0.05 | 0 | 0.47 | 0 | 0 | 0.09 | 1.00 | 0.84 | 0.04 |
| 3.65 | 0.86 | 0.82 | 0.48 | 1.65 | 0.47 | 0.13 | 0.28 | 0 | 0.88 | 0.09 | 0 | 0.41 | 1.29 | 1.12 | 0.10 |
| 3.75 | 0.81 | 0.79 | 0.53 | 1.68 | 0.43 | 0.32 | 0.50 | 0 | 1.59 | 0.04 | 0 | 1.24 | 1.01 | 1.11 | 0.27 |
| 3.85 | 0.75 | 0.85 | 0.48 | 1.65 | 0.43 | 0.62 | 1.23 | 0 | 2.44 | 0.15 | 0 | 2.90 | 0.97 | 1.25 | 0.66 |
| 3.95 | 0.71 | 0.80 | 0.48 | 1.85 | 0.44 | 0.95 | 2.32 | 0 | 3.26 | 0.55 | 0 | 4.09 | 1.58 | 1.37 | 1.31 |
| 4.05 | 0.73 | 0.75 | 0.52 | 1.97 | 0.48 | 1.56 | 4.68 | 0 | 3.90 | 1.04 | 0 | 4.79 | 1.22 | 1.46 | 2.06 |
| 4.15 | 0.76 | 0.66 | 0.47 | 1.95 | 0.55 | 2.58 | 5.97 | 0.02 | 4.18 | 1.75 | 0 | 4.53 | 1.26 | 1.57 | 3.18 |
| 4.25 | 0.82 | 0.60 | 0.50 | 1.96 | 0.71 | 3.51 | 7.49 | 0 | 3.77 | 2.02 | 0 | 3.64 | 1.39 | 1.39 | 3.27 |
| 4.35 | 0.87 | 0.52 | 0.42 | 1.77 | 0.83 | 4.31 | 7.27 | 0 | 2.70 | 2.99 | 0.02 | 2.48 | 1.12 | 1.46 | 3.01 |
| 4.45 | 0.90 | 0.42 | 0.44 | 1.51 | 1.10 | 3.95 | 6.43 | 0.01 | 1.76 | 3.43 | 0.07 | 1.36 | 0.89 | 1.43 | 2.62 |
| 4.55 | 0.91 | 0.48 | 0.52 | 1.10 | 1.27 | 2.40 | 5.07 | 0.07 | 0.99 | 3.22 | 0.11 | 0.70 | 1.16 | 1.49 | 2.35 |
| 4.65 | 0.95 | 0.57 | 0.68 | 0.75 | 1.50 | 1.56 | 2.92 | 0.12 | 0.44 | 2.62 | 0.18 | 0.41 | 0.82 | 1.35 | 1.97 |
| 4.75 | 0.97 | 0.74 | 0.94 | 0.59 | 1.66 | 1.09 | 2.05 | 0.23 | 0.21 | 2.18 | 0.43 | 0.21 | 0.99 | 1.30 | 1.65 |
| 4.85 | 1.00 | 0.98 | 1.16 | 0.47 | 1.75 | 0.56 | 1.12 | 0.51 | 0.09 | 1.15 | 0.56 | 0.12 | 1.14 | 1.09 | 1.41 |
| 4.95 | 1.06 | 1.32 | 1.38 | 0.44 | 1.66 | 0.28 | 0.63 | 0.59 | 0.05 | 0.79 | 0.76 | 0.03 | 0.63 | 1.05 | 1.44 |
| 5.05 | 1.10 | 1.77 | 1.37 | 0.47 | 1.44 | 0.11 | 0.31 | 0.92 | 0.07 | 0.29 | 1.05 | 0.10 | 0.78 | 1.08 | 1.32 |
| 5.15 | 1.14 | 2.06 | 1.47 | 0.55 | 1.23 | 0 | 0.06 | 1.37 | 0.11 | 0.22 | 1.69 | 0.08 | 0.58 | 0.93 | 1.19 |
| 5.25 | 1.11 | 2.00 | 1.45 | 0.58 | 1.02 | 0.02 | 0.03 | 1.79 | 0.20 | 0.10 | 2.14 | 0.18 | 0.58 | 0.76 | 0.94 |
| 5.35 | 1.13 | 1.77 | 1.44 | 0.61 | 0.82 | 0.04 | 0.04 | 1.86 | 0.34 | 0.02 | 1.98 | 0.31 | 0.64 | 0.61 | 0.66 |
| 5.45 | 1.08 | 1.56 | 1.44 | 0.71 | 0.69 | 0 | 0.01 | 1.83 | 0.46 | 0.02 | 2.55 | 0.55 | 0.48 | 0.60 | 0.38 |
| 5.55 | 1.09 | 1.22 | 1.41 | 0.79 | 0.71 | 0 | 0.04 | 2.26 | 0.65 | 0 | 2.38 | 0.69 | 0.59 | 0.51 | 0.24 |
| 5.65 | 1.09 | 0.89 | 1.29 | 0.84 | 0.72 | 0 | 0.03 | 2.37 | 0.91 | 0 | 2.56 | 1.03 | 0.61 | 0.55 | 0.14 |
| 5.75 | 1.09 | 0.74 | 1.11 | 0.82 | 0.80 | 0 | 0.13 | 2.19 | 0.97 | 0 | 2.41 | 1.01 | 0.79 | 0.42 | 0.11 |
| 5.85 | 1.07 | 0.55 | 0.91 | 0.89 | 0.90 | 0 | 0.23 | 2.33 | 1.05 | 0 | 2.48 | 1.04 | 0.83 | 0.43 | 0.11 |
| 5.95 | 1.05 | 0.45 | 0.80 | 0.92 | 0.98 | 0 | 0.55 | 2.15 | 0.93 | 0 | 1.98 | 1.00 | 0.69 | 0.46 | 0.19 |

At 625 K:

| r (Å) | F–F | F–K | F–Rb | F–Ag | F–Sn | K–K | K–Rb | K–Ag | K–Sn | Rb–Rb | Rb–Ag | Rb–Sn | Ag–Ag | Ag–Sn | Sn–Sn |
| --- | --- | --- | --- | --- | --- | --- | --- | --- | --- | --- | --- | --- | --- | --- | --- |
| 1.85 | 0 | 0 | 0 | 0 | 0.84 | 0 | 0 | 0 | 0 | 0 | 0 | 0 | 0 | 0 | 0 |
| 1.95 | 0 | 0 | 0 | 0 | 7.15 | 0 | 0 | 0 | 0 | 0 | 0 | 0 | 0 | 0 | 0 |
| 2.05 | 0 | 0 | 0 | 0.01 | 7.36 | 0 | 0 | 0 | 0 | 0 | 0 | 0 | 0 | 0 | 0 |
| 2.15 | 0 | 0.01 | 0 | 0.08 | 3.24 | 0 | 0 | 0 | 0 | 0 | 0 | 0 | 0 | 0 | 0 |
| 2.25 | 0.02 | 0.11 | 0 | 0.26 | 1.82 | 0 | 0 | 0 | 0 | 0 | 0 | 0 | 0 | 0 | 0 |
| 2.35 | 0.12 | 0.74 | 0.03 | 0.37 | 1.00 | 0 | 0 | 0 | 0 | 0 | 0 | 0 | 0 | 0.03 | 0 |
| 2.45 | 0.47 | 2.11 | 0.32 | 0.64 | 0.66 | 0 | 0 | 0 | 0 | 0 | 0 | 0 | 0 | 0.53 | 0 |
| 2.55 | 1.28 | 3.62 | 1.16 | 0.52 | 0.46 | 0 | 0 | 0 | 0 | 0 | 0 | 0 | 0.09 | 3.56 | 0 |
| 2.65 | 2.09 | 4.38 | 2.82 | 0.79 | 0.36 | 0 | 0 | 0 | 0 | 0 | 0 | 0 | 0.25 | 7.80 | 0 |
| 2.75 | 2.40 | 4.01 | 3.95 | 0.72 | 0.37 | 0 | 0 | 0 | 0 | 0 | 0 | 0 | 0.46 | 7.83 | 0 |
| 2.85 | 2.18 | 2.95 | 4.16 | 0.80 | 0.30 | 0 | 0 | 0 | 0 | 0 | 0 | 0 | 1.15 | 4.40 | 0 |
| 2.95 | 1.77 | 2.23 | 3.72 | 0.82 | 0.37 | 0 | 0 | 0 | 0 | 0 | 0 | 0 | 1.34 | 2.43 | 0 |
| 3.05 | 1.27 | 1.54 | 2.99 | 0.87 | 0.43 | 0 | 0 | 0 | 0 | 0 | 0 | 0 | 1.31 | 1.45 | 0 |
| 3.15 | 1.03 | 1.15 | 2.17 | 1.24 | 0.45 | 0 | 0 | 0 | 0 | 0 | 0 | 0 | 1.06 | 1.05 | 0 |
| 3.25 | 0.91 | 0.97 | 1.62 | 1.19 | 0.47 | 0 | 0.03 | 0 | 0 | 0 | 0 | 0 | 1.32 | 0.84 | 0 |
| 3.35 | 0.88 | 0.86 | 1.23 | 1.14 | 0.48 | 0 | 0.03 | 0 | 0.03 | 0 | 0 | 0 | 1.46 | 0.76 | 0.01 |
| 3.45 | 0.89 | 0.70 | 0.89 | 1.28 | 0.49 | 0 | 0 | 0 | 0.07 | 0 | 0 | 0.03 | 1.37 | 0.86 | 0.01 |
| 3.55 | 0.88 | 0.86 | 0.81 | 1.45 | 0.48 | 0.05 | 0.14 | 0 | 0.42 | 0 | 0 | 0.15 | 1.20 | 0.89 | 0.07 |
| 3.65 | 0.84 | 0.69 | 0.63 | 1.57 | 0.46 | 0.09 | 0.26 | 0 | 0.84 | 0.04 | 0 | 0.61 | 0.92 | 0.95 | 0.11 |
| 3.75 | 0.83 | 0.73 | 0.53 | 1.56 | 0.45 | 0.33 | 0.68 | 0 | 1.64 | 0.21 | 0 | 1.38 | 1.00 | 1.12 | 0.30 |
| 3.85 | 0.78 | 0.69 | 0.54 | 1.66 | 0.55 | 0.67 | 1.35 | 0 | 2.64 | 0.24 | 0 | 2.32 | 1.15 | 1.22 | 0.66 |
| 3.95 | 0.75 | 0.74 | 0.48 | 1.83 | 0.49 | 1.34 | 3.00 | 0 | 3.27 | 0.67 | 0 | 3.74 | 1.19 | 1.29 | 1.26 |
| 4.05 | 0.79 | 0.69 | 0.48 | 1.81 | 0.53 | 1.60 | 4.08 | 0 | 3.54 | 0.99 | 0 | 4.21 | 1.14 | 1.34 | 1.93 |
| 4.15 | 0.82 | 0.60 | 0.51 | 1.91 | 0.62 | 2.95 | 5.17 | 0 | 3.90 | 1.45 | 0 | 4.18 | 1.08 | 1.39 | 2.65 |
| 4.25 | 0.88 | 0.58 | 0.48 | 1.93 | 0.70 | 3.09 | 6.24 | 0 | 3.44 | 1.90 | 0 | 3.79 | 1.00 | 1.52 | 3.04 |
| 4.35 | 0.91 | 0.56 | 0.58 | 1.91 | 0.80 | 3.05 | 6.46 | 0 | 2.52 | 2.43 | 0.02 | 2.80 | 1.10 | 1.44 | 3.13 |
| 4.45 | 0.91 | 0.51 | 0.57 | 1.48 | 1.03 | 2.65 | 5.73 | 0.01 | 1.96 | 3.00 | 0.07 | 1.80 | 1.03 | 1.36 | 2.63 |
| 4.55 | 0.91 | 0.51 | 0.64 | 1.23 | 1.27 | 2.84 | 4.63 | 0.11 | 1.36 | 3.09 | 0.18 | 0.98 | 0.90 | 1.37 | 2.23 |
| 4.65 | 0.92 | 0.65 | 0.68 | 0.92 | 1.39 | 2.37 | 3.97 | 0.08 | 0.67 | 2.61 | 0.15 | 0.52 | 0.94 | 1.26 | 1.95 |
| 4.75 | 0.95 | 0.78 | 0.92 | 0.68 | 1.57 | 1.22 | 2.92 | 0.21 | 0.49 | 2.43 | 0.23 | 0.31 | 0.80 | 1.26 | 1.78 |
| 4.85 | 0.97 | 1.00 | 1.10 | 0.60 | 1.58 | 0.79 | 1.76 | 0.22 | 0.19 | 1.49 | 0.77 | 0.22 | 0.92 | 1.31 | 1.64 |
| 4.95 | 1.03 | 1.31 | 1.24 | 0.55 | 1.52 | 0.64 | 1.12 | 0.56 | 0.12 | 1.12 | 0.81 | 0.14 | 0.69 | 1.21 | 1.51 |
| 5.05 | 1.08 | 1.59 | 1.35 | 0.52 | 1.39 | 0.23 | 0.57 | 0.74 | 0.10 | 0.55 | 1.03 | 0.11 | 0.41 | 0.98 | 1.40 |
| 5.15 | 1.10 | 1.77 | 1.37 | 0.58 | 1.28 | 0.22 | 0.23 | 1.21 | 0.14 | 0.24 | 1.61 | 0.14 | 0.81 | 0.83 | 1.25 |
| 5.25 | 1.10 | 1.79 | 1.42 | 0.61 | 1.10 | 0.06 | 0.18 | 1.39 | 0.20 | 0.21 | 1.94 | 0.22 | 0.44 | 0.76 | 1.07 |
| 5.35 | 1.13 | 1.71 | 1.48 | 0.63 | 0.95 | 0 | 0.05 | 1.89 | 0.39 | 0.08 | 2.05 | 0.38 | 0.69 | 0.73 | 0.80 |
| 5.45 | 1.09 | 1.51 | 1.42 | 0.65 | 0.78 | 0.02 | 0.09 | 2.11 | 0.44 | 0.02 | 2.41 | 0.51 | 0.59 | 0.62 | 0.54 |
| 5.55 | 1.10 | 1.34 | 1.33 | 0.78 | 0.76 | 0 | 0.04 | 1.99 | 0.58 | 0 | 2.38 | 0.65 | 0.53 | 0.48 | 0.28 |
| 5.65 | 1.08 | 1.08 | 1.21 | 0.76 | 0.78 | 0 | 0.08 | 2.44 | 0.75 | 0.02 | 2.33 | 0.81 | 0.62 | 0.49 | 0.18 |
| 5.75 | 1.09 | 0.84 | 1.03 | 0.82 | 0.81 | 0 | 0.19 | 2.48 | 0.84 | 0 | 2.27 | 0.84 | 0.74 | 0.43 | 0.14 |
| 5.85 | 1.09 | 0.69 | 0.96 | 0.83 | 0.87 | 0 | 0.32 | 2.25 | 0.88 | 0 | 2.10 | 0.95 | 0.83 | 0.49 | 0.13 |
| 5.95 | 1.05 | 0.60 | 0.82 | 0.93 | 0.97 | 0 | 0.61 | 2.32 | 0.91 | 0 | 2.02 | 1.04 | 0.74 | 0.43 | 0.19 |

At 725 K:

| r (Å) | F–F | F–K | F–Rb | F–Ag | F–Sn | K–K | K–Rb | K–Ag | K–Sn | Rb–Rb | Rb–Ag | Rb–Sn | Ag–Ag | Ag–Sn | Sn–Sn |
| --- | --- | --- | --- | --- | --- | --- | --- | --- | --- | --- | --- | --- | --- | --- | --- |
| 1.75 | 0 | 0 | 0 | 0 | 0.01 | 0 | 0 | 0 | 0 | 0 | 0 | 0 | 0 | 0 | 0 |
| 1.85 | 0 | 0 | 0 | 0 | 0.99 | 0 | 0 | 0 | 0 | 0 | 0 | 0 | 0 | 0 | 0 |
| 1.95 | 0 | 0 | 0 | 0 | 6.98 | 0 | 0 | 0 | 0 | 0 | 0 | 0 | 0 | 0 | 0 |
| 2.05 | 0 | 0 | 0 | 0.01 | 7.43 | 0 | 0 | 0 | 0 | 0 | 0 | 0 | 0 | 0 | 0 |
| 2.15 | 0 | 0.02 | 0 | 0.10 | 3.05 | 0 | 0 | 0 | 0 | 0 | 0 | 0 | 0 | 0 | 0 |
| 2.25 | 0.02 | 0.17 | 0.01 | 0.40 | 1.51 | 0 | 0 | 0 | 0 | 0 | 0 | 0 | 0 | 0 | 0 |
| 2.35 | 0.11 | 0.83 | 0.09 | 0.59 | 1.05 | 0 | 0 | 0 | 0 | 0 | 0 | 0 | 0 | 0.05 | 0 |
| 2.45 | 0.53 | 2.25 | 0.54 | 0.77 | 0.77 | 0 | 0 | 0 | 0 | 0 | 0 | 0 | 0 | 0.82 | 0 |
| 2.55 | 1.24 | 3.53 | 1.46 | 0.86 | 0.54 | 0 | 0 | 0 | 0 | 0 | 0 | 0 | 0 | 4.26 | 0 |
| 2.65 | 1.98 | 3.84 | 2.91 | 0.91 | 0.44 | 0 | 0 | 0 | 0 | 0 | 0 | 0 | 0.42 | 7.24 | 0 |
| 2.75 | 2.27 | 3.54 | 3.80 | 0.88 | 0.39 | 0 | 0 | 0 | 0 | 0 | 0 | 0 | 0.70 | 6.22 | 0 |
| 2.85 | 2.20 | 3.18 | 3.97 | 1.00 | 0.39 | 0 | 0 | 0 | 0 | 0 | 0 | 0 | 1.08 | 4.41 | 0 |
| 2.95 | 1.75 | 2.24 | 3.17 | 0.88 | 0.39 | 0 | 0 | 0 | 0 | 0 | 0 | 0 | 1.09 | 2.40 | 0 |
| 3.05 | 1.37 | 1.61 | 2.69 | 0.91 | 0.45 | 0 | 0 | 0 | 0 | 0 | 0 | 0 | 0.82 | 1.43 | 0 |
| 3.15 | 1.11 | 1.37 | 2.24 | 1.18 | 0.47 | 0 | 0 | 0 | 0 | 0 | 0 | 0 | 0.71 | 1.01 | 0 |
| 3.25 | 0.93 | 1.04 | 1.67 | 1.14 | 0.44 | 0 | 0 | 0 | 0.01 | 0 | 0 | 0 | 1.06 | 0.78 | 0 |
| 3.35 | 0.86 | 0.89 | 1.22 | 1.19 | 0.46 | 0 | 0.11 | 0 | 0.05 | 0 | 0 | 0.02 | 0.94 | 0.82 | 0.01 |
| 3.45 | 0.86 | 0.80 | 1.01 | 1.26 | 0.49 | 0 | 0.05 | 0 | 0.22 | 0 | 0 | 0.08 | 1.04 | 0.95 | 0.03 |
| 3.55 | 0.88 | 0.78 | 0.79 | 1.35 | 0.48 | 0 | 0.07 | 0 | 0.60 | 0.14 | 0 | 0.25 | 1.49 | 1.01 | 0.06 |
| 3.65 | 0.81 | 0.75 | 0.70 | 1.42 | 0.53 | 0.27 | 0.62 | 0 | 1.03 | 0.22 | 0 | 0.64 | 0.88 | 1.38 | 0.15 |
| 3.75 | 0.82 | 0.71 | 0.54 | 1.45 | 0.50 | 0.71 | 0.88 | 0 | 1.79 | 0.21 | 0 | 1.52 | 1.25 | 1.47 | 0.46 |
| 3.85 | 0.75 | 0.67 | 0.60 | 1.63 | 0.51 | 0.79 | 1.58 | 0 | 2.27 | 0.40 | 0 | 2.69 | 1.38 | 1.33 | 0.71 |
| 3.95 | 0.77 | 0.63 | 0.51 | 1.70 | 0.52 | 1.32 | 2.78 | 0 | 3.09 | 0.87 | 0.02 | 3.27 | 1.58 | 1.41 | 1.26 |
| 4.05 | 0.77 | 0.64 | 0.53 | 1.82 | 0.57 | 1.36 | 3.65 | 0.04 | 3.64 | 0.68 | 0 | 3.98 | 1.18 | 1.50 | 1.93 |
| 4.15 | 0.81 | 0.68 | 0.57 | 1.84 | 0.61 | 2.28 | 4.74 | 0.03 | 3.39 | 1.57 | 0 | 3.91 | 1.13 | 1.51 | 2.50 |
| 4.25 | 0.85 | 0.62 | 0.56 | 1.87 | 0.70 | 2.44 | 5.94 | 0.05 | 3.43 | 2.02 | 0.07 | 3.48 | 0.81 | 1.45 | 2.94 |
| 4.35 | 0.94 | 0.61 | 0.50 | 1.66 | 0.82 | 2.08 | 5.83 | 0.09 | 2.59 | 2.48 | 0.06 | 2.52 | 0.93 | 1.45 | 2.78 |
| 4.45 | 0.92 | 0.58 | 0.59 | 1.48 | 1.01 | 3.14 | 6.07 | 0.07 | 2.07 | 2.49 | 0.06 | 1.79 | 1.19 | 1.32 | 2.84 |
| 4.55 | 0.95 | 0.60 | 0.67 | 1.21 | 1.18 | 2.47 | 4.78 | 0.16 | 1.19 | 3.04 | 0.11 | 1.36 | 0.82 | 1.20 | 2.31 |
| 4.65 | 0.94 | 0.71 | 0.77 | 0.90 | 1.35 | 2.34 | 3.80 | 0.15 | 0.88 | 2.53 | 0.28 | 0.65 | 0.95 | 1.22 | 2.00 |
| 4.75 | 0.96 | 0.82 | 0.83 | 0.76 | 1.50 | 1.30 | 2.71 | 0.25 | 0.50 | 2.09 | 0.40 | 0.46 | 0.91 | 1.27 | 1.79 |
| 4.85 | 1.00 | 0.97 | 1.09 | 0.61 | 1.52 | 1.30 | 2.02 | 0.31 | 0.28 | 1.50 | 0.74 | 0.32 | 0.78 | 1.07 | 1.53 |
| 4.95 | 1.02 | 1.21 | 1.14 | 0.58 | 1.53 | 0.98 | 1.37 | 0.66 | 0.23 | 1.01 | 0.85 | 0.18 | 1.03 | 1.06 | 1.53 |
| 5.05 | 1.08 | 1.42 | 1.36 | 0.58 | 1.39 | 0.41 | 0.84 | 0.86 | 0.13 | 0.78 | 1.01 | 0.20 | 0.67 | 1.06 | 1.27 |
| 5.15 | 1.10 | 1.55 | 1.35 | 0.56 | 1.27 | 0.27 | 0.50 | 1.26 | 0.18 | 0.55 | 1.49 | 0.20 | 0.75 | 0.83 | 1.26 |
| 5.25 | 1.12 | 1.65 | 1.38 | 0.65 | 1.13 | 0.28 | 0.23 | 1.75 | 0.27 | 0.17 | 1.57 | 0.27 | 0.62 | 0.76 | 1.01 |
| 5.35 | 1.09 | 1.65 | 1.37 | 0.60 | 0.97 | 0.12 | 0.13 | 1.68 | 0.26 | 0.21 | 1.99 | 0.33 | 0.64 | 0.76 | 0.81 |
| 5.45 | 1.13 | 1.53 | 1.43 | 0.67 | 0.85 | 0.02 | 0.09 | 2.13 | 0.39 | 0.04 | 2.23 | 0.51 | 0.55 | 0.65 | 0.59 |
| 5.55 | 1.12 | 1.27 | 1.32 | 0.72 | 0.86 | 0.06 | 0.16 | 2.01 | 0.52 | 0.02 | 2.09 | 0.49 | 0.97 | 0.57 | 0.39 |
| 5.65 | 1.10 | 1.09 | 1.22 | 0.84 | 0.82 | 0 | 0.24 | 2.08 | 0.59 | 0 | 2.30 | 0.74 | 0.88 | 0.51 | 0.24 |
| 5.75 | 1.06 | 0.91 | 1.07 | 0.78 | 0.85 | 0 | 0.42 | 2.26 | 0.79 | 0 | 2.32 | 0.75 | 0.87 | 0.52 | 0.21 |
| 5.85 | 1.07 | 0.82 | 1.01 | 0.84 | 0.92 | 0 | 0.45 | 2.22 | 0.85 | 0 | 2.19 | 0.93 | 0.70 | 0.49 | 0.22 |
| 5.95 | 1.05 | 0.67 | 0.86 | 0.90 | 0.98 | 0 | 0.92 | 2.15 | 0.73 | 0.03 | 1.96 | 0.85 | 0.93 | 0.46 | 0.25 |

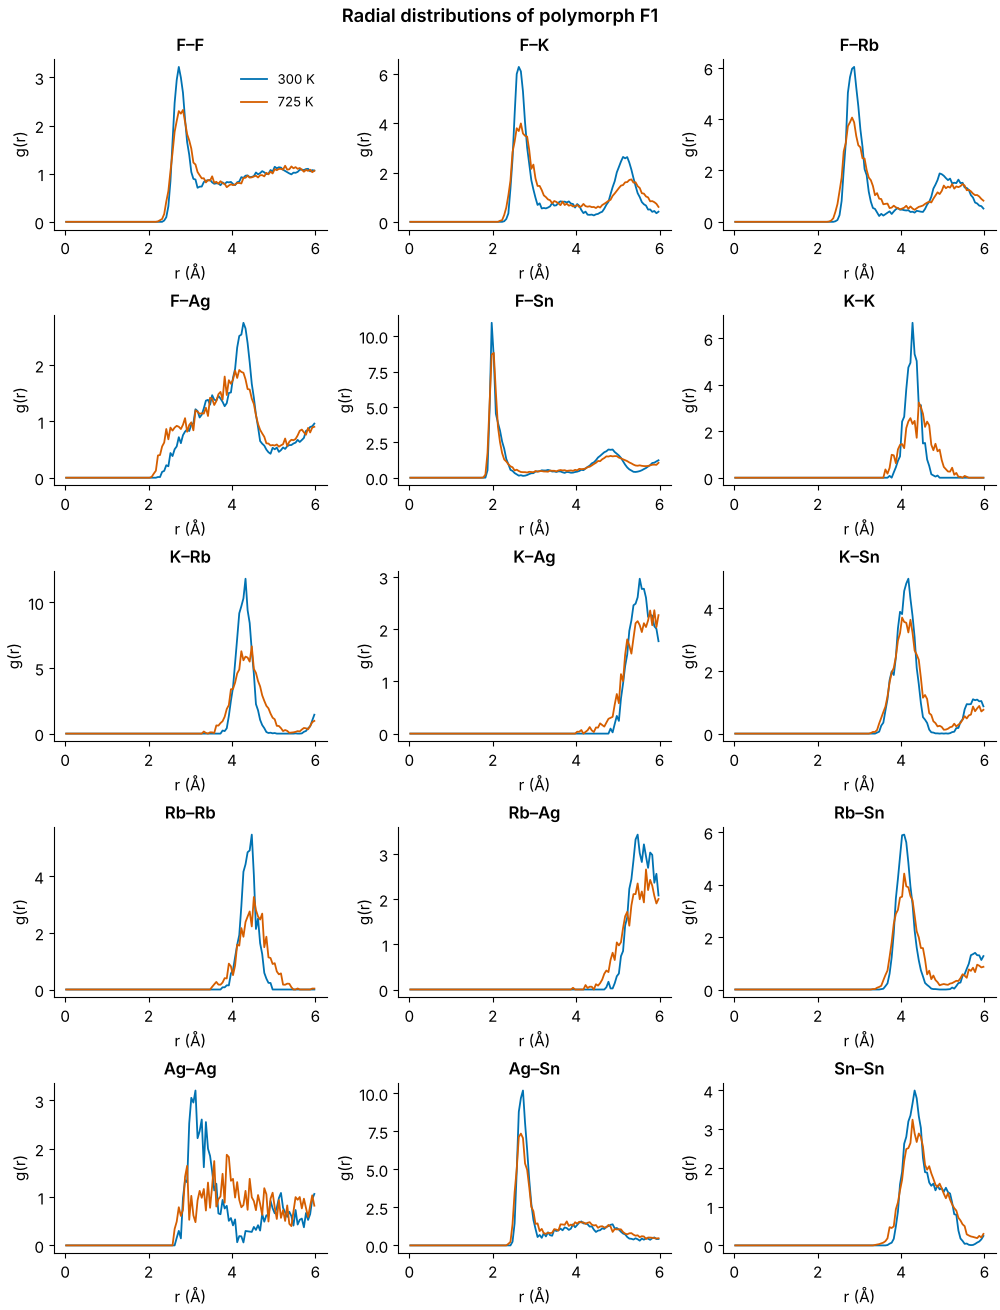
The radial distribution of each pair of elements in polymorph F1, at 300 and 725 K.

The number of neighbours is the integral of 4πr²ρ g(r) out to the minimum after the first peak, on the finer steps. A peak under 0.8 doesn't count, and a pair is left out unless g(r), smoothed, then falls to under 1 and under 0.6 of the peak within the range gathered.

| T (K) | Pair | Peak (Å) | Height | Minimum (Å) | Of the second round the first | Of the first round the second |
| --- | --- | --- | --- | --- | --- | --- |
| 300 | F–F | 2.73 | 3.2 | 3.25 | 4.24 | 4.24 |
| 400 | F–F | 2.73 | 3.0 | 4.05 | 7.77 | 7.77 |
| 500 | F–F | 2.73 | 2.6 | 4.00 | 7.44 | 7.44 |
| 625 | F–F | 2.78 | 2.4 | 3.95 | 7.00 | 7.00 |
| 725 | F–F | 2.83 | 2.3 | 3.95 | 6.91 | 6.91 |
| 300 | F–K | 2.62 | 6.3 | 4.40 | 1.25 | 11.21 |
| 400 | F–K | 2.62 | 5.5 | 4.50 | 1.33 | 12.01 |
| 500 | F–K | 2.58 | 5.2 | 4.45 | 1.30 | 11.74 |
| 625 | F–K | 2.62 | 4.5 | 4.50 | 1.30 | 11.74 |
| 725 | F–K | 2.68 | 4.0 | 4.50 | 1.30 | 11.74 |
| 300 | F–Rb | 2.88 | 6.0 | 3.60 | 1.01 | 9.09 |
| 400 | F–Rb | 2.88 | 5.5 | 3.65 | 1.04 | 9.32 |
| 500 | F–Rb | 2.83 | 5.0 | 4.45 | 1.29 | 11.65 |
| 625 | F–Rb | 2.88 | 4.3 | 4.05 | 1.12 | 10.12 |
| 725 | F–Rb | 2.83 | 4.1 | 4.00 | 1.09 | 9.83 |
| 400 | F–Ag | 4.28 | 2.4 | 5.05 | 2.11 | 18.95 |
| 500 | F–Ag | 4.23 | 2.1 | 5.00 | 1.99 | 17.90 |
| 625 | F–Ag | 4.33 | 2.0 | 5.05 | 2.01 | 18.10 |
| 725 | F–Ag | 4.17 | 1.9 | 5.15 | 2.05 | 18.42 |
| 300 | F–Sn | 1.98 | 10.9 | 2.75 | 1.33 | 4.00 |
| 400 | F–Sn | 1.98 | 10.7 | 2.70 | 1.30 | 3.89 |
| 500 | F–Sn | 1.98 | 9.5 | 2.75 | 1.31 | 3.94 |
| 625 | F–Sn | 1.98 | 9.0 | 2.85 | 1.34 | 4.02 |
| 725 | F–Sn | 2.02 | 8.8 | 2.85 | 1.33 | 4.00 |
| 300 | K–K | 4.28 | 6.7 | 5.05 | 2.00 | 2.00 |
| 400 | K–K | 4.38 | 4.8 | 5.35 | 2.00 | 2.00 |
| 500 | K–K | 4.38 | 4.5 | 5.55 | 2.00 | 2.00 |
| 625 | K–K | 4.28 | 4.0 | 5.65 | 2.00 | 2.00 |
| 725 | K–K | 4.42 | 3.2 | 5.75 | 2.00 | 2.00 |
| 300 | K–Rb | 4.33 | 11.8 | 5.20 | 4.00 | 4.00 |
| 400 | K–Rb | 4.28 | 8.8 | 5.35 | 4.00 | 4.00 |
| 500 | K–Rb | 4.28 | 7.5 | 5.45 | 4.00 | 4.00 |
| 625 | K–Rb | 4.33 | 7.0 | 5.60 | 4.01 | 4.01 |
| 725 | K–Rb | 4.48 | 6.7 | 5.45 | 4.00 | 4.00 |
| 300 | K–Sn | 4.17 | 5.0 | 5.05 | 6.00 | 2.00 |
| 400 | K–Sn | 4.12 | 4.7 | 5.00 | 5.99 | 2.00 |
| 500 | K–Sn | 4.17 | 4.4 | 5.00 | 6.00 | 2.00 |
| 625 | K–Sn | 4.12 | 4.0 | 5.05 | 6.01 | 2.00 |
| 725 | K–Sn | 4.03 | 3.7 | 5.10 | 6.03 | 2.01 |
| 300 | Rb–Rb | 4.48 | 5.5 | 5.10 | 2.00 | 2.00 |
| 400 | Rb–Rb | 4.48 | 3.9 | 5.35 | 2.00 | 2.00 |
| 500 | Rb–Rb | 4.42 | 3.7 | 5.65 | 2.00 | 2.00 |
| 625 | Rb–Rb | 4.58 | 3.2 | 5.80 | 2.00 | 2.00 |
| 725 | Rb–Rb | 4.53 | 3.3 | 5.75 | 2.00 | 2.00 |
| 300 | Rb–Sn | 4.08 | 5.9 | 5.05 | 6.00 | 2.00 |
| 400 | Rb–Sn | 4.08 | 5.9 | 5.00 | 6.00 | 2.00 |
| 500 | Rb–Sn | 4.03 | 5.0 | 4.95 | 6.01 | 2.00 |
| 625 | Rb–Sn | 4.03 | 4.3 | 5.05 | 6.04 | 2.01 |
| 725 | Rb–Sn | 4.08 | 4.4 | 5.05 | 6.02 | 2.01 |
| 300 | Ag–Ag | 3.12 | 3.2 | 4.25 | 1.02 | 1.02 |
| 400 | Ag–Ag | 2.98 | 3.1 | 5.25 | 1.59 | 1.59 |
| 500 | Ag–Ag | 3.33 | 1.5 | 5.45 | 1.94 | 1.94 |
| 625 | Ag–Ag | 3.33 | 1.7 | 5.50 | 1.92 | 1.92 |
| 725 | Ag–Ag | 2.93 | 1.6 | 3.10 | 0.15 | 0.15 |
| 300 | Ag–Sn | 2.73 | 10.2 | 3.20 | 3.10 | 1.03 |
| 400 | Ag–Sn | 2.68 | 10.2 | 3.25 | 3.13 | 1.04 |
| 500 | Ag–Sn | 2.68 | 9.7 | 3.35 | 3.00 | 1.00 |
| 625 | Ag–Sn | 2.73 | 8.3 | 3.35 | 3.01 | 1.00 |
| 725 | Ag–Sn | 2.68 | 7.4 | 3.35 | 2.86 | 0.95 |
| 300 | Sn–Sn | 4.33 | 4.0 | 5.70 | 8.34 | 8.34 |
| 400 | Sn–Sn | 4.28 | 3.7 | 5.70 | 8.29 | 8.29 |
| 500 | Sn–Sn | 4.17 | 3.3 | 5.80 | 8.22 | 8.22 |
| 625 | Sn–Sn | 4.33 | 3.2 | 5.85 | 8.26 | 8.26 |
| 725 | Sn–Sn | 4.28 | 3.2 | 5.85 | 8.25 | 8.25 |

### Vibrational spectra

Each element's spectrum is the power of the Fourier transform of its velocities, in overlapping windows of 4 ps, with the frequencies corrected for the time step. For comparison the 720 harmonic modes of the same box were found at 0 K by finite displacements, up to 17.1 THz, and none is imaginary beyond 0.3i THz. The difference between the two is from expansion and anharmonic motion.

The spectrum of F in 1/THz, smoothed by a Gaussian of σ = 0.15 THz, up to 19.6 THz and without the empty rows:

| THz | Harmonic | 300 K | 400 K | 500 K | 625 K | 725 K |
| --- | --- | --- | --- | --- | --- | --- |
| 0.12 | 0.003 | 0.004 | 0.009 | 0.008 | 0.011 | 0.013 |
| 0.38 | 0.003 | 0.009 | 0.015 | 0.018 | 0.023 | 0.025 |
| 0.62 | 0.011 | 0.019 | 0.025 | 0.034 | 0.039 | 0.044 |
| 0.88 | 0.027 | 0.035 | 0.039 | 0.052 | 0.056 | 0.064 |
| 1.12 | 0.047 | 0.050 | 0.053 | 0.066 | 0.068 | 0.078 |
| 1.38 | 0.058 | 0.055 | 0.062 | 0.071 | 0.072 | 0.083 |
| 1.62 | 0.049 | 0.057 | 0.068 | 0.073 | 0.075 | 0.085 |
| 1.88 | 0.040 | 0.063 | 0.071 | 0.078 | 0.079 | 0.088 |
| 2.12 | 0.045 | 0.078 | 0.078 | 0.083 | 0.086 | 0.091 |
| 2.38 | 0.070 | 0.093 | 0.089 | 0.089 | 0.092 | 0.094 |
| 2.62 | 0.099 | 0.102 | 0.097 | 0.096 | 0.096 | 0.097 |
| 2.88 | 0.103 | 0.108 | 0.102 | 0.100 | 0.097 | 0.098 |
| 3.12 | 0.105 | 0.116 | 0.107 | 0.103 | 0.100 | 0.099 |
| 3.38 | 0.099 | 0.122 | 0.112 | 0.101 | 0.101 | 0.100 |
| 3.62 | 0.120 | 0.119 | 0.113 | 0.098 | 0.099 | 0.098 |
| 3.88 | 0.143 | 0.108 | 0.105 | 0.099 | 0.096 | 0.093 |
| 4.12 | 0.115 | 0.099 | 0.094 | 0.094 | 0.091 | 0.088 |
| 4.38 | 0.104 | 0.090 | 0.084 | 0.088 | 0.085 | 0.083 |
| 4.62 | 0.085 | 0.084 | 0.081 | 0.084 | 0.080 | 0.079 |
| 4.88 | 0.042 | 0.084 | 0.085 | 0.081 | 0.078 | 0.078 |
| 5.12 | 0.070 | 0.084 | 0.088 | 0.081 | 0.080 | 0.079 |
| 5.38 | 0.114 | 0.083 | 0.089 | 0.085 | 0.083 | 0.081 |
| 5.62 | 0.071 | 0.084 | 0.089 | 0.088 | 0.083 | 0.083 |
| 5.88 | 0.110 | 0.082 | 0.088 | 0.089 | 0.083 | 0.085 |
| 6.12 | 0.112 | 0.084 | 0.089 | 0.089 | 0.086 | 0.092 |
| 6.38 | 0.067 | 0.092 | 0.092 | 0.091 | 0.092 | 0.096 |
| 6.62 | 0.094 | 0.099 | 0.094 | 0.095 | 0.098 | 0.095 |
| 6.88 | 0.108 | 0.102 | 0.095 | 0.097 | 0.097 | 0.094 |
| 7.12 | 0.115 | 0.097 | 0.092 | 0.090 | 0.090 | 0.091 |
| 7.38 | 0.076 | 0.084 | 0.088 | 0.082 | 0.083 | 0.085 |
| 7.62 | 0.087 | 0.076 | 0.082 | 0.076 | 0.077 | 0.079 |
| 7.88 | 0.075 | 0.071 | 0.074 | 0.069 | 0.071 | 0.071 |
| 8.12 | 0.073 | 0.066 | 0.068 | 0.061 | 0.064 | 0.060 |
| 8.38 | 0.041 | 0.061 | 0.062 | 0.055 | 0.055 | 0.052 |
| 8.62 | 0.052 | 0.056 | 0.055 | 0.051 | 0.046 | 0.045 |
| 8.88 | 0.057 | 0.049 | 0.048 | 0.043 | 0.038 | 0.038 |
| 9.12 | 0.055 | 0.042 | 0.041 | 0.034 | 0.033 | 0.033 |
| 9.38 | 0.068 | 0.034 | 0.033 | 0.029 | 0.030 | 0.029 |
| 9.62 | 0.023 | 0.030 | 0.027 | 0.027 | 0.028 | 0.026 |
| 9.88 | 0.036 | 0.028 | 0.025 | 0.026 | 0.026 | 0.025 |
| 10.12 | 0.085 | 0.027 | 0.026 | 0.025 | 0.025 | 0.025 |
| 10.38 | 0.042 | 0.028 | 0.028 | 0.025 | 0.026 | 0.025 |
| 10.62 | 0.021 | 0.028 | 0.029 | 0.026 | 0.027 | 0.025 |
| 10.88 | 0.036 | 0.027 | 0.028 | 0.027 | 0.028 | 0.025 |
| 11.12 | 0.024 | 0.027 | 0.027 | 0.028 | 0.029 | 0.027 |
| 11.38 | 0.010 | 0.028 | 0.027 | 0.028 | 0.028 | 0.028 |
| 11.62 | 0.030 | 0.028 | 0.026 | 0.029 | 0.026 | 0.028 |
| 11.88 | 0.055 | 0.025 | 0.025 | 0.027 | 0.026 | 0.027 |
| 12.12 | 0.039 | 0.020 | 0.023 | 0.026 | 0.027 | 0.027 |
| 12.38 | 0.013 | 0.016 | 0.022 | 0.026 | 0.027 | 0.029 |
| 12.62 | 0.002 | 0.013 | 0.020 | 0.026 | 0.027 | 0.031 |
| 12.88 | 0.000 | 0.011 | 0.020 | 0.028 | 0.030 | 0.034 |
| 13.12 | 0.000 | 0.012 | 0.022 | 0.030 | 0.034 | 0.037 |
| 13.38 | 0.000 | 0.014 | 0.026 | 0.035 | 0.041 | 0.041 |
| 13.62 | 0.000 | 0.021 | 0.033 | 0.042 | 0.052 | 0.047 |
| 13.88 | 0.001 | 0.037 | 0.045 | 0.052 | 0.061 | 0.053 |
| 14.12 | 0.015 | 0.057 | 0.058 | 0.062 | 0.069 | 0.060 |
| 14.38 | 0.065 | 0.074 | 0.070 | 0.071 | 0.074 | 0.066 |
| 14.62 | 0.068 | 0.085 | 0.080 | 0.076 | 0.073 | 0.065 |
| 14.88 | 0.089 | 0.091 | 0.082 | 0.072 | 0.068 | 0.060 |
| 15.12 | 0.118 | 0.089 | 0.075 | 0.065 | 0.062 | 0.057 |
| 15.38 | 0.072 | 0.081 | 0.067 | 0.060 | 0.054 | 0.052 |
| 15.62 | 0.081 | 0.069 | 0.056 | 0.053 | 0.044 | 0.043 |
| 15.88 | 0.103 | 0.050 | 0.042 | 0.042 | 0.037 | 0.034 |
| 16.12 | 0.069 | 0.032 | 0.030 | 0.034 | 0.030 | 0.028 |
| 16.38 | 0.016 | 0.027 | 0.024 | 0.027 | 0.024 | 0.021 |
| 16.62 | 0.013 | 0.025 | 0.020 | 0.020 | 0.017 | 0.015 |
| 16.88 | 0.037 | 0.017 | 0.014 | 0.013 | 0.011 | 0.010 |
| 17.12 | 0.019 | 0.009 | 0.008 | 0.007 | 0.007 | 0.007 |
| 17.38 | 0.003 | 0.004 | 0.004 | 0.005 | 0.005 | 0.005 |
| 17.62 | 0.000 | 0.003 | 0.003 | 0.003 | 0.004 | 0.004 |
| 17.88 | 0.000 | 0.002 | 0.002 | 0.003 | 0.003 | 0.003 |
| 18.12 | 0.000 | 0.002 | 0.002 | 0.002 | 0.002 | 0.003 |
| 18.38 | 0.000 | 0.001 | 0.001 | 0.002 | 0.002 | 0.002 |
| 18.62 | 0.000 | 0.001 | 0.001 | 0.001 | 0.002 | 0.002 |
| 18.88 | 0.000 | 0.001 | 0.001 | 0.001 | 0.001 | 0.002 |
| 19.12 | 0.000 | 0.001 | 0.001 | 0.001 | 0.001 | 0.001 |
| 19.38 | 0.000 | 0.001 | 0.001 | 0.001 | 0.001 | 0.001 |
| 19.62 | 0.000 | 0.001 | 0.001 | 0.001 | 0.001 | 0.001 |

The spectrum of K in 1/THz, smoothed by a Gaussian of σ = 0.15 THz, up to 19.6 THz and without the empty rows:

| THz | Harmonic | 300 K | 400 K | 500 K | 625 K | 725 K |
| --- | --- | --- | --- | --- | --- | --- |
| 0.12 | 0.007 | 0.002 | 0.003 | 0.003 | 0.005 | 0.004 |
| 0.38 | 0.006 | 0.007 | 0.008 | 0.012 | 0.015 | 0.016 |
| 0.62 | 0.015 | 0.013 | 0.015 | 0.024 | 0.026 | 0.033 |
| 0.88 | 0.014 | 0.021 | 0.025 | 0.036 | 0.037 | 0.055 |
| 1.12 | 0.021 | 0.034 | 0.041 | 0.050 | 0.053 | 0.075 |
| 1.38 | 0.035 | 0.054 | 0.062 | 0.070 | 0.076 | 0.098 |
| 1.62 | 0.068 | 0.076 | 0.084 | 0.097 | 0.109 | 0.127 |
| 1.88 | 0.083 | 0.100 | 0.109 | 0.127 | 0.146 | 0.153 |
| 2.12 | 0.109 | 0.134 | 0.142 | 0.159 | 0.178 | 0.179 |
| 2.38 | 0.150 | 0.163 | 0.175 | 0.180 | 0.207 | 0.209 |
| 2.62 | 0.181 | 0.174 | 0.194 | 0.192 | 0.240 | 0.237 |
| 2.88 | 0.161 | 0.190 | 0.207 | 0.224 | 0.281 | 0.263 |
| 3.12 | 0.181 | 0.236 | 0.245 | 0.263 | 0.313 | 0.284 |
| 3.38 | 0.237 | 0.268 | 0.284 | 0.282 | 0.319 | 0.305 |
| 3.62 | 0.237 | 0.276 | 0.304 | 0.310 | 0.320 | 0.310 |
| 3.88 | 0.261 | 0.308 | 0.322 | 0.330 | 0.316 | 0.287 |
| 4.12 | 0.278 | 0.335 | 0.315 | 0.314 | 0.276 | 0.252 |
| 4.38 | 0.320 | 0.312 | 0.268 | 0.274 | 0.217 | 0.209 |
| 4.62 | 0.384 | 0.263 | 0.226 | 0.215 | 0.164 | 0.165 |
| 4.88 | 0.146 | 0.218 | 0.200 | 0.165 | 0.123 | 0.125 |
| 5.12 | 0.118 | 0.176 | 0.158 | 0.126 | 0.095 | 0.093 |
| 5.38 | 0.193 | 0.137 | 0.114 | 0.091 | 0.075 | 0.075 |
| 5.62 | 0.140 | 0.099 | 0.086 | 0.069 | 0.060 | 0.064 |
| 5.88 | 0.234 | 0.070 | 0.066 | 0.055 | 0.048 | 0.052 |
| 6.12 | 0.161 | 0.051 | 0.049 | 0.045 | 0.037 | 0.042 |
| 6.38 | 0.049 | 0.038 | 0.038 | 0.037 | 0.030 | 0.035 |
| 6.62 | 0.019 | 0.031 | 0.031 | 0.030 | 0.027 | 0.030 |
| 6.88 | 0.020 | 0.028 | 0.027 | 0.026 | 0.025 | 0.026 |
| 7.12 | 0.027 | 0.025 | 0.025 | 0.023 | 0.022 | 0.023 |
| 7.38 | 0.021 | 0.021 | 0.022 | 0.021 | 0.020 | 0.020 |
| 7.62 | 0.028 | 0.017 | 0.018 | 0.019 | 0.017 | 0.018 |
| 7.88 | 0.010 | 0.015 | 0.016 | 0.017 | 0.015 | 0.016 |
| 8.12 | 0.005 | 0.014 | 0.015 | 0.015 | 0.014 | 0.013 |
| 8.38 | 0.005 | 0.013 | 0.014 | 0.014 | 0.012 | 0.012 |
| 8.62 | 0.014 | 0.012 | 0.013 | 0.013 | 0.010 | 0.011 |
| 8.88 | 0.013 | 0.011 | 0.012 | 0.010 | 0.008 | 0.009 |
| 9.12 | 0.011 | 0.009 | 0.010 | 0.007 | 0.006 | 0.007 |
| 9.38 | 0.014 | 0.007 | 0.008 | 0.006 | 0.005 | 0.006 |
| 9.62 | 0.006 | 0.005 | 0.006 | 0.005 | 0.005 | 0.005 |
| 9.88 | 0.001 | 0.004 | 0.004 | 0.004 | 0.004 | 0.005 |
| 10.12 | 0.003 | 0.003 | 0.004 | 0.004 | 0.004 | 0.004 |
| 10.38 | 0.001 | 0.003 | 0.003 | 0.003 | 0.003 | 0.003 |
| 10.62 | 0.000 | 0.002 | 0.003 | 0.003 | 0.003 | 0.003 |
| 10.88 | 0.001 | 0.002 | 0.002 | 0.003 | 0.003 | 0.003 |
| 11.12 | 0.000 | 0.002 | 0.002 | 0.002 | 0.002 | 0.003 |
| 11.38 | 0.000 | 0.002 | 0.002 | 0.002 | 0.002 | 0.002 |
| 11.62 | 0.000 | 0.001 | 0.002 | 0.002 | 0.002 | 0.002 |
| 11.88 | 0.001 | 0.001 | 0.001 | 0.002 | 0.002 | 0.002 |
| 12.12 | 0.001 | 0.001 | 0.001 | 0.001 | 0.001 | 0.002 |
| 12.38 | 0.000 | 0.001 | 0.001 | 0.001 | 0.001 | 0.001 |
| 12.62 | 0.000 | 0.001 | 0.001 | 0.001 | 0.001 | 0.001 |
| 12.88 | 0.000 | 0.001 | 0.001 | 0.001 | 0.001 | 0.001 |
| 13.12 | 0.000 | 0.001 | 0.001 | 0.001 | 0.001 | 0.001 |
| 13.38 | 0.000 | 0.000 | 0.001 | 0.001 | 0.001 | 0.001 |
| 13.62 | 0.000 | 0.000 | 0.001 | 0.001 | 0.001 | 0.001 |
| 13.88 | 0.000 | 0.000 | 0.001 | 0.001 | 0.001 | 0.001 |
| 14.12 | 0.000 | 0.000 | 0.001 | 0.001 | 0.001 | 0.001 |
| 14.38 | 0.000 | 0.000 | 0.001 | 0.001 | 0.001 | 0.001 |
| 14.62 | 0.000 | 0.000 | 0.001 | 0.001 | 0.001 | 0.001 |
| 14.88 | 0.000 | 0.000 | 0.001 | 0.001 | 0.001 | 0.001 |
| 15.12 | 0.001 | 0.000 | 0.001 | 0.000 | 0.001 | 0.001 |
| 15.38 | 0.000 | 0.000 | 0.000 | 0.000 | 0.000 | 0.001 |

The spectrum of Rb in 1/THz, smoothed by a Gaussian of σ = 0.15 THz, up to 19.6 THz and without the empty rows:

| THz | Harmonic | 300 K | 400 K | 500 K | 625 K | 725 K |
| --- | --- | --- | --- | --- | --- | --- |
| 0.12 | 0.015 | 0.004 | 0.007 | 0.009 | 0.013 | 0.011 |
| 0.38 | 0.015 | 0.017 | 0.023 | 0.034 | 0.044 | 0.040 |
| 0.62 | 0.038 | 0.039 | 0.048 | 0.079 | 0.087 | 0.092 |
| 0.88 | 0.054 | 0.084 | 0.093 | 0.139 | 0.141 | 0.161 |
| 1.12 | 0.132 | 0.135 | 0.148 | 0.192 | 0.195 | 0.225 |
| 1.38 | 0.129 | 0.160 | 0.194 | 0.217 | 0.245 | 0.265 |
| 1.62 | 0.153 | 0.194 | 0.250 | 0.282 | 0.330 | 0.328 |
| 1.88 | 0.214 | 0.282 | 0.349 | 0.402 | 0.433 | 0.434 |
| 2.12 | 0.363 | 0.419 | 0.484 | 0.500 | 0.486 | 0.507 |
| 2.38 | 0.485 | 0.553 | 0.554 | 0.502 | 0.465 | 0.461 |
| 2.62 | 0.610 | 0.557 | 0.486 | 0.412 | 0.380 | 0.345 |
| 2.88 | 0.477 | 0.421 | 0.348 | 0.309 | 0.278 | 0.248 |
| 3.12 | 0.341 | 0.294 | 0.239 | 0.219 | 0.205 | 0.184 |
| 3.38 | 0.254 | 0.213 | 0.176 | 0.149 | 0.151 | 0.139 |
| 3.62 | 0.210 | 0.146 | 0.133 | 0.114 | 0.113 | 0.106 |
| 3.88 | 0.150 | 0.104 | 0.105 | 0.093 | 0.090 | 0.083 |
| 4.12 | 0.089 | 0.086 | 0.084 | 0.071 | 0.070 | 0.068 |
| 4.38 | 0.069 | 0.068 | 0.060 | 0.053 | 0.051 | 0.054 |
| 4.62 | 0.078 | 0.048 | 0.040 | 0.040 | 0.036 | 0.040 |
| 4.88 | 0.022 | 0.033 | 0.029 | 0.029 | 0.027 | 0.030 |
| 5.12 | 0.010 | 0.022 | 0.022 | 0.022 | 0.021 | 0.024 |
| 5.38 | 0.014 | 0.017 | 0.017 | 0.018 | 0.017 | 0.020 |
| 5.62 | 0.006 | 0.013 | 0.013 | 0.014 | 0.014 | 0.016 |
| 5.88 | 0.007 | 0.010 | 0.010 | 0.012 | 0.011 | 0.013 |
| 6.12 | 0.009 | 0.009 | 0.009 | 0.010 | 0.010 | 0.011 |
| 6.38 | 0.005 | 0.008 | 0.008 | 0.008 | 0.009 | 0.010 |
| 6.62 | 0.005 | 0.008 | 0.007 | 0.007 | 0.008 | 0.008 |
| 6.88 | 0.006 | 0.007 | 0.007 | 0.007 | 0.007 | 0.007 |
| 7.12 | 0.003 | 0.006 | 0.006 | 0.006 | 0.006 | 0.007 |
| 7.38 | 0.002 | 0.005 | 0.006 | 0.006 | 0.006 | 0.007 |
| 7.62 | 0.004 | 0.005 | 0.006 | 0.005 | 0.005 | 0.006 |
| 7.88 | 0.004 | 0.005 | 0.005 | 0.005 | 0.005 | 0.005 |
| 8.12 | 0.005 | 0.004 | 0.004 | 0.004 | 0.004 | 0.004 |
| 8.38 | 0.001 | 0.003 | 0.003 | 0.003 | 0.004 | 0.004 |
| 8.62 | 0.001 | 0.003 | 0.003 | 0.003 | 0.003 | 0.003 |
| 8.88 | 0.002 | 0.002 | 0.002 | 0.002 | 0.002 | 0.003 |
| 9.12 | 0.001 | 0.002 | 0.002 | 0.002 | 0.002 | 0.002 |
| 9.38 | 0.001 | 0.001 | 0.002 | 0.001 | 0.002 | 0.002 |
| 9.62 | 0.000 | 0.001 | 0.001 | 0.001 | 0.002 | 0.002 |
| 9.88 | 0.000 | 0.001 | 0.001 | 0.001 | 0.001 | 0.002 |
| 10.12 | 0.000 | 0.001 | 0.001 | 0.001 | 0.001 | 0.001 |
| 10.38 | 0.000 | 0.001 | 0.001 | 0.001 | 0.001 | 0.001 |
| 10.62 | 0.000 | 0.001 | 0.001 | 0.001 | 0.001 | 0.001 |
| 10.88 | 0.000 | 0.001 | 0.001 | 0.001 | 0.001 | 0.001 |
| 11.12 | 0.000 | 0.000 | 0.001 | 0.001 | 0.001 | 0.001 |
| 11.38 | 0.000 | 0.000 | 0.001 | 0.001 | 0.001 | 0.001 |
| 11.62 | 0.000 | 0.000 | 0.000 | 0.001 | 0.001 | 0.001 |
| 11.88 | 0.000 | 0.000 | 0.000 | 0.000 | 0.001 | 0.001 |
| 12.12 | 0.000 | 0.000 | 0.000 | 0.000 | 0.000 | 0.001 |

The spectrum of Ag in 1/THz, smoothed by a Gaussian of σ = 0.15 THz, up to 19.6 THz and without the empty rows:

| THz | Harmonic | 300 K | 400 K | 500 K | 625 K | 725 K |
| --- | --- | --- | --- | --- | --- | --- |
| 0.12 | 0.021 | 0.047 | 0.101 | 0.080 | 0.096 | 0.090 |
| 0.38 | 0.055 | 0.152 | 0.232 | 0.223 | 0.249 | 0.236 |
| 0.62 | 0.362 | 0.336 | 0.353 | 0.402 | 0.421 | 0.422 |
| 0.88 | 0.530 | 0.448 | 0.385 | 0.477 | 0.470 | 0.490 |
| 1.12 | 0.258 | 0.440 | 0.382 | 0.418 | 0.407 | 0.421 |
| 1.38 | 0.189 | 0.360 | 0.358 | 0.320 | 0.326 | 0.321 |
| 1.62 | 0.292 | 0.262 | 0.289 | 0.239 | 0.249 | 0.246 |
| 1.88 | 0.425 | 0.196 | 0.204 | 0.179 | 0.185 | 0.192 |
| 2.12 | 0.243 | 0.154 | 0.146 | 0.138 | 0.149 | 0.149 |
| 2.38 | 0.124 | 0.128 | 0.128 | 0.117 | 0.132 | 0.125 |
| 2.62 | 0.106 | 0.126 | 0.116 | 0.108 | 0.115 | 0.111 |
| 2.88 | 0.098 | 0.139 | 0.107 | 0.108 | 0.101 | 0.109 |
| 3.12 | 0.103 | 0.149 | 0.113 | 0.107 | 0.098 | 0.110 |
| 3.38 | 0.139 | 0.137 | 0.115 | 0.097 | 0.098 | 0.108 |
| 3.62 | 0.188 | 0.108 | 0.107 | 0.090 | 0.100 | 0.105 |
| 3.88 | 0.204 | 0.087 | 0.095 | 0.092 | 0.105 | 0.101 |
| 4.12 | 0.100 | 0.075 | 0.087 | 0.099 | 0.109 | 0.100 |
| 4.38 | 0.046 | 0.073 | 0.090 | 0.112 | 0.110 | 0.100 |
| 4.62 | 0.031 | 0.086 | 0.107 | 0.125 | 0.097 | 0.094 |
| 4.88 | 0.031 | 0.112 | 0.120 | 0.115 | 0.076 | 0.075 |
| 5.12 | 0.135 | 0.115 | 0.100 | 0.084 | 0.058 | 0.053 |
| 5.38 | 0.157 | 0.076 | 0.058 | 0.058 | 0.041 | 0.038 |
| 5.62 | 0.049 | 0.037 | 0.032 | 0.041 | 0.029 | 0.027 |
| 5.88 | 0.011 | 0.021 | 0.021 | 0.027 | 0.022 | 0.021 |
| 6.12 | 0.009 | 0.016 | 0.017 | 0.019 | 0.017 | 0.017 |
| 6.38 | 0.006 | 0.015 | 0.015 | 0.015 | 0.015 | 0.016 |
| 6.62 | 0.013 | 0.015 | 0.015 | 0.013 | 0.014 | 0.014 |
| 6.88 | 0.017 | 0.014 | 0.013 | 0.012 | 0.012 | 0.011 |
| 7.12 | 0.014 | 0.012 | 0.010 | 0.009 | 0.011 | 0.010 |
| 7.38 | 0.007 | 0.008 | 0.008 | 0.008 | 0.009 | 0.008 |
| 7.62 | 0.003 | 0.006 | 0.006 | 0.007 | 0.006 | 0.007 |
| 7.88 | 0.002 | 0.005 | 0.005 | 0.006 | 0.005 | 0.006 |
| 8.12 | 0.002 | 0.004 | 0.004 | 0.004 | 0.004 | 0.005 |
| 8.38 | 0.001 | 0.003 | 0.003 | 0.004 | 0.004 | 0.004 |
| 8.62 | 0.002 | 0.002 | 0.003 | 0.003 | 0.003 | 0.003 |
| 8.88 | 0.001 | 0.002 | 0.002 | 0.002 | 0.002 | 0.002 |
| 9.12 | 0.001 | 0.001 | 0.002 | 0.002 | 0.002 | 0.002 |
| 9.38 | 0.001 | 0.001 | 0.001 | 0.001 | 0.001 | 0.002 |
| 9.62 | 0.000 | 0.001 | 0.001 | 0.001 | 0.001 | 0.001 |
| 9.88 | 0.000 | 0.001 | 0.001 | 0.001 | 0.001 | 0.001 |
| 10.12 | 0.001 | 0.001 | 0.001 | 0.001 | 0.001 | 0.001 |
| 10.38 | 0.000 | 0.001 | 0.001 | 0.001 | 0.001 | 0.001 |
| 10.62 | 0.000 | 0.001 | 0.001 | 0.001 | 0.001 | 0.001 |
| 10.88 | 0.001 | 0.000 | 0.000 | 0.001 | 0.001 | 0.001 |
| 11.12 | 0.000 | 0.000 | 0.000 | 0.001 | 0.001 | 0.001 |
| 11.38 | 0.000 | 0.000 | 0.000 | 0.000 | 0.000 | 0.001 |
| 14.38 | 0.000 | 0.000 | 0.000 | 0.000 | 0.001 | 0.000 |
| 14.62 | 0.000 | 0.001 | 0.000 | 0.001 | 0.001 | 0.000 |
| 14.88 | 0.001 | 0.001 | 0.001 | 0.001 | 0.001 | 0.001 |
| 15.12 | 0.001 | 0.001 | 0.001 | 0.001 | 0.001 | 0.001 |
| 15.38 | 0.001 | 0.001 | 0.001 | 0.001 | 0.000 | 0.000 |
| 15.62 | 0.001 | 0.001 | 0.001 | 0.001 | 0.000 | 0.000 |
| 15.88 | 0.001 | 0.000 | 0.000 | 0.000 | 0.000 | 0.000 |
| 16.12 | 0.001 | 0.000 | 0.000 | 0.000 | 0.000 | 0.000 |

The spectrum of Sn in 1/THz, smoothed by a Gaussian of σ = 0.15 THz, up to 19.6 THz and without the empty rows:

| THz | Harmonic | 300 K | 400 K | 500 K | 625 K | 725 K |
| --- | --- | --- | --- | --- | --- | --- |
| 0.12 | 0.022 | 0.007 | 0.014 | 0.015 | 0.023 | 0.020 |
| 0.38 | 0.024 | 0.025 | 0.040 | 0.053 | 0.069 | 0.063 |
| 0.62 | 0.059 | 0.060 | 0.081 | 0.118 | 0.128 | 0.137 |
| 0.88 | 0.103 | 0.129 | 0.145 | 0.188 | 0.185 | 0.221 |
| 1.12 | 0.165 | 0.207 | 0.212 | 0.243 | 0.231 | 0.272 |
| 1.38 | 0.232 | 0.236 | 0.248 | 0.265 | 0.250 | 0.274 |
| 1.62 | 0.250 | 0.222 | 0.249 | 0.255 | 0.247 | 0.259 |
| 1.88 | 0.180 | 0.206 | 0.225 | 0.224 | 0.231 | 0.250 |
| 2.12 | 0.154 | 0.209 | 0.208 | 0.200 | 0.221 | 0.236 |
| 2.38 | 0.194 | 0.234 | 0.223 | 0.207 | 0.220 | 0.208 |
| 2.62 | 0.249 | 0.254 | 0.232 | 0.212 | 0.205 | 0.184 |
| 2.88 | 0.265 | 0.237 | 0.213 | 0.192 | 0.178 | 0.165 |
| 3.12 | 0.198 | 0.210 | 0.181 | 0.159 | 0.154 | 0.143 |
| 3.38 | 0.153 | 0.180 | 0.152 | 0.130 | 0.129 | 0.121 |
| 3.62 | 0.157 | 0.136 | 0.125 | 0.107 | 0.107 | 0.101 |
| 3.88 | 0.150 | 0.100 | 0.097 | 0.094 | 0.093 | 0.084 |
| 4.12 | 0.107 | 0.082 | 0.078 | 0.085 | 0.081 | 0.072 |
| 4.38 | 0.095 | 0.070 | 0.067 | 0.074 | 0.072 | 0.063 |
| 4.62 | 0.072 | 0.061 | 0.061 | 0.065 | 0.063 | 0.056 |
| 4.88 | 0.029 | 0.055 | 0.057 | 0.056 | 0.052 | 0.049 |
| 5.12 | 0.033 | 0.051 | 0.052 | 0.049 | 0.045 | 0.044 |
| 5.38 | 0.058 | 0.047 | 0.048 | 0.046 | 0.042 | 0.043 |
| 5.62 | 0.037 | 0.046 | 0.046 | 0.044 | 0.041 | 0.040 |
| 5.88 | 0.059 | 0.048 | 0.047 | 0.042 | 0.042 | 0.040 |
| 6.12 | 0.090 | 0.050 | 0.048 | 0.040 | 0.043 | 0.042 |
| 6.38 | 0.044 | 0.050 | 0.049 | 0.040 | 0.045 | 0.043 |
| 6.62 | 0.059 | 0.050 | 0.049 | 0.041 | 0.044 | 0.041 |
| 6.88 | 0.068 | 0.047 | 0.045 | 0.041 | 0.041 | 0.039 |
| 7.12 | 0.051 | 0.040 | 0.038 | 0.037 | 0.037 | 0.037 |
| 7.38 | 0.026 | 0.031 | 0.033 | 0.031 | 0.034 | 0.034 |
| 7.62 | 0.027 | 0.026 | 0.030 | 0.028 | 0.031 | 0.030 |
| 7.88 | 0.021 | 0.025 | 0.028 | 0.026 | 0.027 | 0.027 |
| 8.12 | 0.020 | 0.024 | 0.026 | 0.024 | 0.025 | 0.023 |
| 8.38 | 0.018 | 0.023 | 0.025 | 0.023 | 0.021 | 0.020 |
| 8.62 | 0.030 | 0.021 | 0.023 | 0.021 | 0.017 | 0.016 |
| 8.88 | 0.025 | 0.019 | 0.020 | 0.017 | 0.014 | 0.013 |
| 9.12 | 0.022 | 0.015 | 0.016 | 0.012 | 0.011 | 0.010 |
| 9.38 | 0.032 | 0.011 | 0.011 | 0.009 | 0.010 | 0.009 |
| 9.62 | 0.012 | 0.008 | 0.008 | 0.007 | 0.008 | 0.008 |
| 9.88 | 0.004 | 0.006 | 0.006 | 0.007 | 0.007 | 0.008 |
| 10.12 | 0.008 | 0.005 | 0.006 | 0.006 | 0.007 | 0.007 |
| 10.38 | 0.003 | 0.005 | 0.006 | 0.006 | 0.006 | 0.007 |
| 10.62 | 0.001 | 0.005 | 0.006 | 0.006 | 0.007 | 0.007 |
| 10.88 | 0.002 | 0.005 | 0.005 | 0.006 | 0.007 | 0.007 |
| 11.12 | 0.001 | 0.005 | 0.005 | 0.006 | 0.007 | 0.008 |
| 11.38 | 0.000 | 0.005 | 0.005 | 0.007 | 0.007 | 0.008 |
| 11.62 | 0.002 | 0.005 | 0.006 | 0.007 | 0.007 | 0.008 |
| 11.88 | 0.004 | 0.005 | 0.006 | 0.007 | 0.008 | 0.009 |
| 12.12 | 0.004 | 0.004 | 0.006 | 0.008 | 0.008 | 0.010 |
| 12.38 | 0.002 | 0.004 | 0.006 | 0.008 | 0.009 | 0.011 |
| 12.62 | 0.000 | 0.004 | 0.006 | 0.009 | 0.010 | 0.012 |
| 12.88 | 0.000 | 0.004 | 0.007 | 0.011 | 0.011 | 0.013 |
| 13.12 | 0.000 | 0.004 | 0.009 | 0.012 | 0.013 | 0.015 |
| 13.38 | 0.000 | 0.005 | 0.011 | 0.015 | 0.017 | 0.017 |
| 13.62 | 0.000 | 0.008 | 0.014 | 0.018 | 0.022 | 0.020 |
| 13.88 | 0.000 | 0.016 | 0.020 | 0.023 | 0.027 | 0.023 |
| 14.12 | 0.006 | 0.025 | 0.026 | 0.028 | 0.031 | 0.027 |
| 14.38 | 0.027 | 0.033 | 0.032 | 0.033 | 0.034 | 0.030 |
| 14.62 | 0.030 | 0.039 | 0.037 | 0.035 | 0.034 | 0.030 |
| 14.88 | 0.040 | 0.042 | 0.039 | 0.034 | 0.032 | 0.028 |
| 15.12 | 0.055 | 0.043 | 0.037 | 0.031 | 0.030 | 0.027 |
| 15.38 | 0.035 | 0.039 | 0.032 | 0.029 | 0.026 | 0.024 |
| 15.62 | 0.040 | 0.034 | 0.027 | 0.026 | 0.022 | 0.020 |
| 15.88 | 0.051 | 0.025 | 0.021 | 0.021 | 0.018 | 0.016 |
| 16.12 | 0.034 | 0.016 | 0.015 | 0.017 | 0.015 | 0.013 |
| 16.38 | 0.008 | 0.014 | 0.012 | 0.014 | 0.012 | 0.010 |
| 16.62 | 0.007 | 0.013 | 0.010 | 0.010 | 0.008 | 0.007 |
| 16.88 | 0.019 | 0.009 | 0.007 | 0.007 | 0.005 | 0.005 |
| 17.12 | 0.010 | 0.005 | 0.004 | 0.004 | 0.003 | 0.003 |
| 17.38 | 0.001 | 0.002 | 0.002 | 0.002 | 0.002 | 0.002 |
| 17.62 | 0.000 | 0.001 | 0.001 | 0.002 | 0.002 | 0.002 |
| 17.88 | 0.000 | 0.001 | 0.001 | 0.001 | 0.001 | 0.001 |
| 18.12 | 0.000 | 0.001 | 0.001 | 0.001 | 0.001 | 0.001 |
| 18.38 | 0.000 | 0.001 | 0.001 | 0.001 | 0.001 | 0.001 |
| 18.62 | 0.000 | 0.000 | 0.000 | 0.001 | 0.001 | 0.001 |
| 18.88 | 0.000 | 0.000 | 0.000 | 0.000 | 0.001 | 0.001 |
| 19.12 | 0.000 | 0.000 | 0.000 | 0.000 | 0.000 | 0.001 |

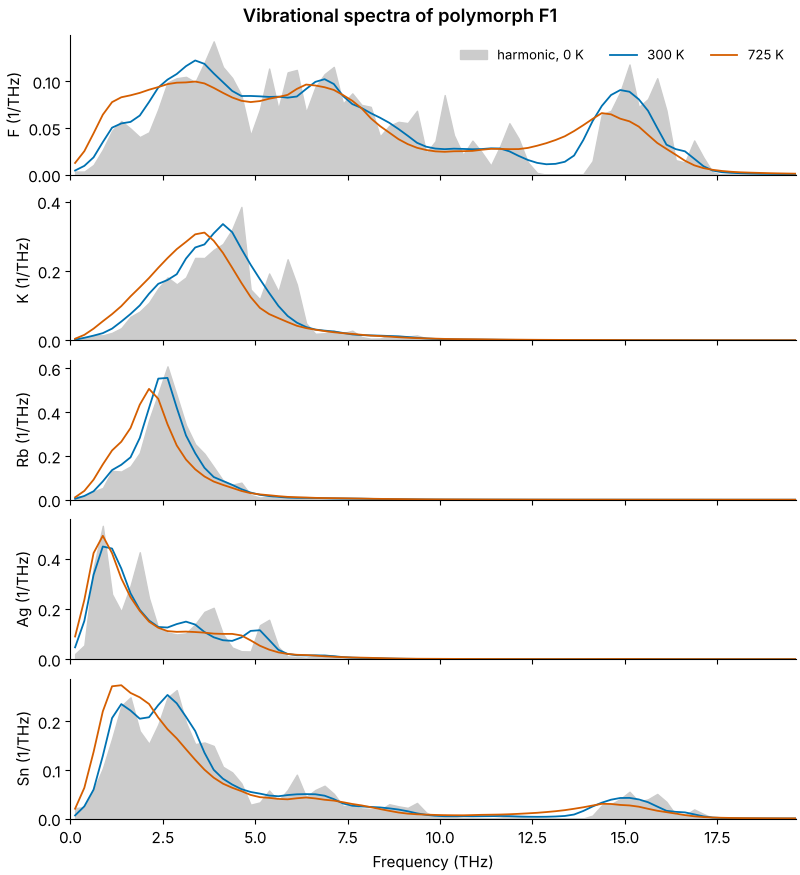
Each element's vibrational spectrum in polymorph F1, from its velocities at 300 and 725 K, over the harmonic spectrum of the same box at 0 K (grey). Each curve has an area of 1.

Each element's mean frequency is the first moment of its spectrum before smoothing, from 0.2 THz to a quarter above the highest harmonic mode. Broad tails count in it, so it can rise while the peaks fall. The table has it in THz, with the error from the scatter between parts of the run, and its change from the harmonic one.

| Element | Harmonic | 300 K | 400 K | 500 K | 625 K | 725 K |
| --- | --- | --- | --- | --- | --- | --- |
| F | 7.71 | 7.51 ± 0.07 (−2.7%) | 7.41 ± 0.06 (−3.9%) | 7.39 ± 0.08 (−4.2%) | 7.35 ± 0.08 (−4.7%) | 7.16 ± 0.08 (−7.2%) |
| K | 4.23 | 4.04 ± 0.02 (−4.5%) | 3.96 ± 0.04 (−6.2%) | 3.85 ± 0.04 (−8.9%) | 3.68 ± 0.03 (−12.9%) | 3.66 ± 0.03 (−13.4%) |
| Rb | 2.74 | 2.69 ± 0.03 (−1.9%) | 2.60 ± 0.02 (−5.1%) | 2.49 ± 0.04 (−9.0%) | 2.45 ± 0.02 (−10.3%) | 2.44 ± 0.03 (−10.8%) |
| Ag | 2.40 | 2.33 ± 0.03 (−3.0%) | 2.28 ± 0.07 (−5.1%) | 2.27 ± 0.02 (−5.7%) | 2.17 ± 0.05 (−9.8%) | 2.16 ± 0.07 (−10.2%) |
| Sn | 4.56 | 4.48 ± 0.07 (−1.8%) | 4.41 ± 0.04 (−3.3%) | 4.33 ± 0.05 (−5.0%) | 4.30 ± 0.09 (−5.6%) | 4.14 ± 0.04 (−9.1%) |

## The melt of KRbAgSn3F9

Classical molecular dynamics of the melt in a learned interatomic potential, with diffusion from mean squared displacements and viscosity from the Green–Kubo relation. A melt has no memory of a polymorph, so this holds for the composition. The box holds 240 atoms for 82 ps, so the melt cannot part into two liquids or lose a gas as a real one might, and diffusion in so small a box is somewhat too slow. The nuclei are classical, and the potential has no explicit electrons.

A box of 240 atoms was melted at 1400 K and drawn out into a cube. Copies were run at 1.05, 1.2 and 1.35 times 780 K, a working value that was set from the runs on polymorph F1 and is not a melting point. Each settled for 12 ps and was measured for 20 ps at zero pressure, and then ran for 50 ps at its mean volume with a weak thermostat. The time step was 2 fs.

A run is left out if it swelled to over 2.5 times the volume of the crystal at rest, as when something boils off, or if its volume drifted steadily by over 6% from the first three tenths of the measured stretch to the last three. So is any run hotter than one that swelled.

| T (K) | Volume over the crystal's | Drift (%) | Kept |
| --- | --- | --- | --- |
| 820 | 1.25 ± 0.01 | -0.7 | yes |
| 940 | 1.32 ± 0.01 | -2.8 | yes |
| 1050 | 1.41 ± 0.02 | -2.2 | yes |

### Density and heat capacity

The enthalpy is measured from the crystal at rest, whose volume is 18.27 Å³ per atom. Errors are from five blocks, and are doubled, since a melt's blocks are correlated. The density is 1.66054 × 50.637/V, where 50.637 is the mean atomic mass.

| T set (K) | T found (K) | Enthalpy (meV/atom) | V (Å³/atom) | Density (g/cm³) |
| --- | --- | --- | --- | --- |
| 820 | 801 | 309.9 ± 6.8 | 22.92 ± 0.16 | 3.669 ± 0.025 |
| 940 | 930 | 359.1 ± 4.2 | 24.09 ± 0.24 | 3.491 ± 0.034 |
| 1050 | 1062 | 413.0 ± 5.8 | 25.75 ± 0.40 | 3.266 ± 0.051 |

A melt that is still settling, or boiling, shows a drift. These are successive tenths of each measured stretch, as the enthalpy and V.

| Tenth | 820 K | 940 K | 1050 K |
| --- | --- | --- | --- |
| 1 | 322.9, 23.44 | 371.9, 24.03 | 425.4, 26.41 |
| 2 | 316.4, 22.65 | 361.6, 24.84 | 412.5, 26.23 |
| 3 | 297.8, 22.82 | 368.4, 24.47 | 410.2, 25.79 |
| 4 | 300.9, 23.07 | 351.1, 24.02 | 400.2, 25.34 |
| 5 | 306.7, 23.11 | 353.9, 23.92 | 414.8, 24.87 |
| 6 | 319.4, 22.73 | 355.0, 24.22 | 424.4, 26.46 |
| 7 | 318.3, 22.97 | 359.3, 24.06 | 407.4, 25.63 |
| 8 | 304.1, 23.16 | 353.2, 23.46 | 408.2, 24.68 |
| 9 | 306.9, 22.91 | 361.1, 24.03 | 416.2, 25.69 |
| 10 | 305.5, 22.35 | 355.2, 23.84 | 410.4, 26.38 |

A straight line's slope is Σ (T − T̄) y / Σ (T − T̄)², with the temperatures found, and its error is from the points' errors or their scatter, whichever is larger. With y = ln V the expansion is 15.19/34062 = 446 ± 65 × 10⁻⁶/K, and with y the enthalpy the heat capacity is 13455/34062 = 0.3950 meV/K per atom, or 4.58 ± 0.40 k.

### Structure

g(r) is the density of one element's atoms at a distance r from another's, over their mean density. It was gathered in steps of 0.05 Å, and is printed in steps of 0.1 Å from the first that isn't empty.

At 820 K:

| r (Å) | F–F | F–K | F–Rb | F–Ag | F–Sn | K–K | K–Rb | K–Ag | K–Sn | Rb–Rb | Rb–Ag | Rb–Sn | Ag–Ag | Ag–Sn | Sn–Sn |
| --- | --- | --- | --- | --- | --- | --- | --- | --- | --- | --- | --- | --- | --- | --- | --- |
| 1.75 | 0 | 0 | 0 | 0 | 0.01 | 0 | 0 | 0 | 0 | 0 | 0 | 0 | 0 | 0 | 0 |
| 1.85 | 0 | 0 | 0 | 0 | 1.27 | 0 | 0 | 0 | 0 | 0 | 0 | 0 | 0 | 0 | 0 |
| 1.95 | 0 | 0 | 0 | 0.06 | 7.48 | 0 | 0 | 0 | 0 | 0 | 0 | 0 | 0 | 0 | 0 |
| 2.05 | 0 | 0 | 0 | 0.41 | 8.25 | 0 | 0 | 0 | 0 | 0 | 0 | 0 | 0 | 0 | 0 |
| 2.15 | 0.01 | 0.03 | 0 | 1.18 | 3.79 | 0 | 0 | 0 | 0 | 0 | 0 | 0 | 0 | 0 | 0 |
| 2.25 | 0.04 | 0.41 | 0.03 | 2.02 | 1.41 | 0 | 0 | 0 | 0 | 0 | 0 | 0 | 0 | 0.01 | 0 |
| 2.35 | 0.16 | 1.33 | 0.21 | 2.06 | 0.74 | 0 | 0 | 0 | 0 | 0 | 0 | 0 | 0 | 0.08 | 0 |
| 2.45 | 0.49 | 2.60 | 0.93 | 1.81 | 0.55 | 0 | 0 | 0 | 0 | 0 | 0 | 0 | 0.13 | 1.21 | 0 |
| 2.55 | 1.12 | 3.66 | 1.83 | 1.54 | 0.49 | 0 | 0 | 0 | 0 | 0 | 0 | 0 | 0.55 | 3.48 | 0 |
| 2.65 | 1.71 | 3.48 | 2.64 | 1.14 | 0.46 | 0 | 0 | 0 | 0 | 0 | 0 | 0 | 1.21 | 4.64 | 0 |
| 2.75 | 2.12 | 3.10 | 3.11 | 1.05 | 0.47 | 0 | 0 | 0 | 0 | 0 | 0 | 0 | 1.73 | 3.81 | 0 |
| 2.85 | 2.09 | 2.54 | 2.97 | 0.86 | 0.44 | 0 | 0 | 0 | 0 | 0 | 0.02 | 0 | 1.52 | 2.98 | 0 |
| 2.95 | 1.77 | 2.12 | 2.56 | 0.77 | 0.51 | 0.03 | 0 | 0.03 | 0 | 0.03 | 0.02 | 0 | 1.51 | 1.82 | 0 |
| 3.05 | 1.48 | 1.53 | 2.10 | 0.81 | 0.52 | 0.06 | 0.07 | 0.04 | 0.01 | 0.03 | 0.06 | 0 | 1.12 | 1.29 | 0 |
| 3.15 | 1.22 | 1.26 | 1.85 | 0.80 | 0.51 | 0.06 | 0.03 | 0.08 | 0.09 | 0.06 | 0.11 | 0 | 1.60 | 1.02 | 0.02 |
| 3.25 | 1.04 | 1.03 | 1.39 | 0.84 | 0.50 | 0.34 | 0.13 | 0.15 | 0.20 | 0.10 | 0.15 | 0.03 | 0.96 | 1.10 | 0.03 |
| 3.35 | 0.93 | 0.93 | 1.25 | 0.90 | 0.56 | 0.27 | 0.18 | 0.24 | 0.50 | 0.12 | 0.27 | 0.15 | 1.12 | 1.13 | 0.11 |
| 3.45 | 0.86 | 0.80 | 1.08 | 0.97 | 0.56 | 0.46 | 0.33 | 0.35 | 0.78 | 0.25 | 0.42 | 0.33 | 1.10 | 1.34 | 0.25 |
| 3.55 | 0.81 | 0.73 | 0.89 | 1.12 | 0.55 | 0.65 | 0.46 | 0.50 | 1.36 | 0.30 | 0.42 | 0.65 | 1.06 | 1.34 | 0.41 |
| 3.65 | 0.81 | 0.68 | 0.84 | 1.21 | 0.59 | 0.72 | 0.71 | 0.68 | 1.90 | 0.31 | 0.54 | 1.13 | 0.60 | 1.55 | 0.72 |
| 3.75 | 0.76 | 0.62 | 0.77 | 1.32 | 0.64 | 0.97 | 1.00 | 0.57 | 2.33 | 0.74 | 0.47 | 1.66 | 1.11 | 1.58 | 0.90 |
| 3.85 | 0.79 | 0.70 | 0.71 | 1.36 | 0.63 | 1.11 | 1.32 | 0.88 | 2.67 | 0.87 | 0.77 | 2.04 | 0.98 | 1.55 | 1.21 |
| 3.95 | 0.75 | 0.65 | 0.66 | 1.45 | 0.67 | 1.67 | 1.36 | 0.97 | 2.66 | 1.23 | 0.83 | 2.51 | 1.12 | 1.65 | 1.41 |
| 4.05 | 0.76 | 0.67 | 0.64 | 1.44 | 0.72 | 1.82 | 1.78 | 1.01 | 2.66 | 1.47 | 0.87 | 2.59 | 0.85 | 1.55 | 1.53 |
| 4.15 | 0.79 | 0.70 | 0.66 | 1.52 | 0.79 | 1.65 | 1.78 | 1.06 | 2.59 | 1.27 | 0.91 | 2.53 | 0.79 | 1.50 | 1.64 |
| 4.25 | 0.82 | 0.72 | 0.65 | 1.52 | 0.83 | 1.67 | 1.85 | 1.26 | 2.47 | 1.38 | 1.01 | 2.70 | 0.83 | 1.34 | 1.70 |
| 4.35 | 0.85 | 0.75 | 0.71 | 1.38 | 0.94 | 1.60 | 1.96 | 1.16 | 2.18 | 1.52 | 0.90 | 2.50 | 0.77 | 1.14 | 1.61 |
| 4.45 | 0.88 | 0.79 | 0.74 | 1.35 | 0.96 | 1.73 | 1.92 | 0.93 | 1.93 | 1.40 | 0.90 | 2.28 | 1.06 | 1.05 | 1.55 |
| 4.55 | 0.91 | 0.79 | 0.73 | 1.18 | 1.02 | 1.40 | 1.93 | 1.22 | 1.63 | 1.69 | 1.15 | 2.07 | 0.87 | 0.92 | 1.51 |
| 4.65 | 0.96 | 0.89 | 0.78 | 1.17 | 1.07 | 1.23 | 1.71 | 1.12 | 1.35 | 1.47 | 1.08 | 1.63 | 1.01 | 0.81 | 1.38 |
| 4.75 | 0.97 | 0.97 | 0.88 | 1.03 | 1.10 | 1.47 | 1.63 | 1.16 | 1.04 | 1.58 | 1.12 | 1.43 | 1.02 | 0.80 | 1.28 |
| 4.85 | 1.00 | 1.05 | 0.92 | 1.01 | 1.12 | 1.12 | 1.42 | 1.04 | 0.96 | 1.69 | 1.05 | 1.20 | 0.84 | 0.82 | 1.21 |
| 4.95 | 1.08 | 0.99 | 0.94 | 0.97 | 1.12 | 0.94 | 1.26 | 1.08 | 0.83 | 1.41 | 1.05 | 1.05 | 0.91 | 0.79 | 1.11 |
| 5.05 | 1.07 | 1.11 | 1.06 | 0.97 | 1.11 | 0.91 | 1.21 | 0.91 | 0.73 | 1.31 | 1.07 | 0.97 | 0.91 | 0.66 | 1.10 |
| 5.15 | 1.07 | 1.11 | 1.07 | 0.89 | 1.12 | 0.72 | 1.10 | 1.04 | 0.72 | 1.24 | 1.01 | 0.77 | 0.81 | 0.86 | 1.05 |
| 5.25 | 1.10 | 1.14 | 1.10 | 0.86 | 1.08 | 0.66 | 1.13 | 1.21 | 0.65 | 1.03 | 0.98 | 0.74 | 0.94 | 0.73 | 0.98 |
| 5.35 | 1.12 | 1.13 | 1.13 | 0.81 | 1.08 | 0.73 | 0.98 | 1.09 | 0.65 | 1.09 | 1.07 | 0.64 | 1.05 | 0.73 | 0.93 |
| 5.45 | 1.12 | 1.11 | 1.17 | 0.80 | 1.08 | 0.63 | 0.91 | 1.02 | 0.62 | 0.78 | 1.11 | 0.56 | 0.91 | 0.72 | 0.91 |
| 5.55 | 1.11 | 1.04 | 1.12 | 0.82 | 1.10 | 0.68 | 0.81 | 1.13 | 0.56 | 0.75 | 1.12 | 0.55 | 1.14 | 0.72 | 0.87 |
| 5.65 | 1.10 | 1.02 | 1.10 | 0.85 | 1.09 | 0.45 | 0.64 | 1.34 | 0.60 | 0.76 | 1.22 | 0.55 | 1.02 | 0.75 | 0.83 |
| 5.75 | 1.10 | 1.02 | 1.04 | 0.80 | 1.10 | 0.65 | 0.75 | 1.34 | 0.56 | 0.68 | 1.07 | 0.55 | 0.91 | 0.75 | 0.87 |
| 5.85 | 1.08 | 0.95 | 1.00 | 0.83 | 1.12 | 0.62 | 0.73 | 1.32 | 0.61 | 0.71 | 1.27 | 0.54 | 0.95 | 0.74 | 0.85 |
| 5.95 | 1.07 | 0.95 | 0.97 | 0.87 | 1.13 | 0.57 | 0.75 | 1.50 | 0.58 | 0.66 | 1.24 | 0.63 | 1.11 | 0.79 | 0.86 |

At 940 K:

| r (Å) | F–F | F–K | F–Rb | F–Ag | F–Sn | K–K | K–Rb | K–Ag | K–Sn | Rb–Rb | Rb–Ag | Rb–Sn | Ag–Ag | Ag–Sn | Sn–Sn |
| --- | --- | --- | --- | --- | --- | --- | --- | --- | --- | --- | --- | --- | --- | --- | --- |
| 1.75 | 0 | 0 | 0 | 0 | 0.03 | 0 | 0 | 0 | 0 | 0 | 0 | 0 | 0 | 0 | 0 |
| 1.85 | 0 | 0 | 0 | 0 | 1.38 | 0 | 0 | 0 | 0 | 0 | 0 | 0 | 0 | 0 | 0 |
| 1.95 | 0 | 0 | 0 | 0.06 | 7.62 | 0 | 0 | 0 | 0 | 0 | 0 | 0 | 0 | 0 | 0 |
| 2.05 | 0 | 0 | 0 | 0.68 | 8.35 | 0 | 0 | 0 | 0 | 0 | 0 | 0 | 0 | 0 | 0 |
| 2.15 | 0 | 0.11 | 0 | 1.57 | 4.06 | 0 | 0 | 0 | 0 | 0 | 0 | 0 | 0 | 0 | 0 |
| 2.25 | 0.04 | 0.51 | 0.03 | 2.31 | 1.65 | 0 | 0 | 0 | 0 | 0 | 0 | 0 | 0.06 | 0 | 0 |
| 2.35 | 0.22 | 1.55 | 0.28 | 2.09 | 0.80 | 0 | 0 | 0 | 0 | 0 | 0 | 0 | 0 | 0.15 | 0 |
| 2.45 | 0.57 | 2.68 | 1.03 | 1.98 | 0.61 | 0 | 0 | 0 | 0 | 0 | 0 | 0 | 0.19 | 1.21 | 0 |
| 2.55 | 1.16 | 3.39 | 1.91 | 1.52 | 0.49 | 0 | 0 | 0 | 0 | 0 | 0 | 0 | 0.62 | 3.26 | 0 |
| 2.65 | 1.67 | 3.34 | 2.73 | 1.34 | 0.51 | 0 | 0 | 0 | 0 | 0 | 0 | 0 | 1.22 | 4.09 | 0 |
| 2.75 | 2.02 | 2.83 | 3.02 | 0.97 | 0.44 | 0.04 | 0 | 0.02 | 0 | 0 | 0 | 0 | 1.78 | 3.42 | 0 |
| 2.85 | 2.03 | 2.42 | 2.73 | 0.94 | 0.47 | 0 | 0 | 0 | 0.01 | 0 | 0.02 | 0 | 1.74 | 2.57 | 0 |
| 2.95 | 1.74 | 1.88 | 2.54 | 0.89 | 0.48 | 0 | 0 | 0.03 | 0.01 | 0 | 0.03 | 0 | 1.66 | 1.88 | 0 |
| 3.05 | 1.53 | 1.55 | 2.00 | 0.84 | 0.47 | 0.06 | 0.05 | 0.08 | 0.04 | 0.03 | 0.11 | 0 | 1.76 | 1.20 | 0 |
| 3.15 | 1.23 | 1.25 | 1.66 | 0.93 | 0.50 | 0.17 | 0.03 | 0.12 | 0.07 | 0.06 | 0.09 | 0.01 | 1.60 | 1.09 | 0 |
| 3.25 | 1.04 | 1.09 | 1.42 | 0.81 | 0.51 | 0.19 | 0.16 | 0.27 | 0.21 | 0.11 | 0.15 | 0.08 | 1.60 | 1.06 | 0.05 |
| 3.35 | 0.92 | 0.93 | 1.16 | 0.92 | 0.54 | 0.28 | 0.17 | 0.37 | 0.55 | 0.10 | 0.27 | 0.21 | 1.54 | 1.23 | 0.13 |
| 3.45 | 0.87 | 0.78 | 1.06 | 0.98 | 0.53 | 0.48 | 0.40 | 0.41 | 0.84 | 0.36 | 0.38 | 0.45 | 1.11 | 1.56 | 0.32 |
| 3.55 | 0.80 | 0.79 | 0.92 | 1.01 | 0.57 | 0.68 | 0.50 | 0.60 | 1.18 | 0.39 | 0.47 | 0.74 | 1.03 | 1.55 | 0.52 |
| 3.65 | 0.80 | 0.73 | 0.77 | 1.11 | 0.58 | 0.78 | 0.68 | 0.69 | 1.84 | 0.39 | 0.54 | 1.14 | 0.89 | 1.78 | 0.68 |
| 3.75 | 0.76 | 0.69 | 0.74 | 1.25 | 0.61 | 1.04 | 0.76 | 0.78 | 2.17 | 0.61 | 0.70 | 1.45 | 1.41 | 1.56 | 0.95 |
| 3.85 | 0.80 | 0.70 | 0.74 | 1.24 | 0.66 | 1.34 | 0.85 | 0.86 | 2.43 | 0.89 | 0.76 | 2.09 | 1.28 | 1.68 | 1.22 |
| 3.95 | 0.77 | 0.69 | 0.73 | 1.42 | 0.70 | 1.31 | 1.21 | 0.94 | 2.68 | 1.42 | 0.88 | 2.30 | 1.34 | 1.62 | 1.28 |
| 4.05 | 0.80 | 0.71 | 0.68 | 1.41 | 0.73 | 1.54 | 1.25 | 0.97 | 2.73 | 1.10 | 0.98 | 2.68 | 0.91 | 1.49 | 1.44 |
| 4.15 | 0.79 | 0.74 | 0.71 | 1.49 | 0.78 | 1.72 | 1.40 | 1.04 | 2.68 | 1.32 | 1.10 | 2.70 | 1.22 | 1.31 | 1.51 |
| 4.25 | 0.81 | 0.74 | 0.72 | 1.38 | 0.81 | 1.73 | 1.73 | 0.92 | 2.49 | 1.13 | 1.11 | 2.39 | 1.30 | 1.19 | 1.53 |
| 4.35 | 0.86 | 0.79 | 0.76 | 1.32 | 0.89 | 1.55 | 1.53 | 1.05 | 2.19 | 1.78 | 1.12 | 2.54 | 1.14 | 1.08 | 1.48 |
| 4.45 | 0.90 | 0.79 | 0.76 | 1.29 | 0.97 | 1.65 | 1.53 | 0.93 | 1.91 | 1.70 | 1.12 | 2.28 | 0.80 | 1.11 | 1.46 |
| 4.55 | 0.91 | 0.83 | 0.77 | 1.18 | 1.00 | 1.64 | 1.19 | 1.03 | 1.57 | 1.39 | 1.08 | 2.00 | 1.03 | 0.89 | 1.44 |
| 4.65 | 0.93 | 0.89 | 0.83 | 1.10 | 1.06 | 1.69 | 1.58 | 1.02 | 1.46 | 1.48 | 1.11 | 1.81 | 0.96 | 0.88 | 1.23 |
| 4.75 | 0.97 | 0.95 | 0.86 | 1.13 | 1.05 | 1.30 | 1.50 | 1.06 | 1.22 | 1.50 | 1.21 | 1.61 | 0.99 | 0.78 | 1.19 |
| 4.85 | 1.02 | 1.03 | 0.96 | 1.01 | 1.11 | 1.31 | 1.38 | 1.13 | 0.94 | 1.14 | 1.09 | 1.26 | 1.00 | 0.78 | 1.17 |
| 4.95 | 1.05 | 1.02 | 0.98 | 0.98 | 1.09 | 1.12 | 1.37 | 0.85 | 0.90 | 1.33 | 1.20 | 1.04 | 0.98 | 0.73 | 1.12 |
| 5.05 | 1.05 | 1.09 | 1.04 | 0.94 | 1.08 | 1.16 | 1.25 | 1.02 | 0.82 | 1.12 | 1.18 | 0.96 | 1.06 | 0.75 | 1.10 |
| 5.15 | 1.07 | 1.16 | 1.10 | 0.94 | 1.09 | 0.84 | 1.05 | 1.21 | 0.81 | 1.36 | 1.07 | 0.85 | 0.85 | 0.85 | 1.00 |
| 5.25 | 1.09 | 1.12 | 1.13 | 0.88 | 1.11 | 0.98 | 0.99 | 1.00 | 0.72 | 1.43 | 1.15 | 0.79 | 0.87 | 0.67 | 0.97 |
| 5.35 | 1.09 | 1.14 | 1.15 | 0.88 | 1.08 | 1.03 | 1.01 | 1.11 | 0.71 | 0.96 | 1.03 | 0.71 | 0.80 | 0.75 | 0.94 |
| 5.45 | 1.12 | 1.06 | 1.12 | 0.87 | 1.08 | 0.88 | 0.98 | 1.02 | 0.66 | 1.09 | 1.17 | 0.69 | 0.97 | 0.72 | 0.90 |
| 5.55 | 1.11 | 1.06 | 1.12 | 0.80 | 1.08 | 0.77 | 0.82 | 1.12 | 0.65 | 1.02 | 0.96 | 0.69 | 1.19 | 0.78 | 0.90 |
| 5.65 | 1.09 | 1.04 | 1.07 | 0.86 | 1.09 | 0.78 | 0.86 | 1.21 | 0.64 | 0.89 | 1.23 | 0.63 | 1.03 | 0.75 | 0.83 |
| 5.75 | 1.06 | 0.99 | 1.07 | 0.85 | 1.07 | 0.69 | 0.82 | 1.26 | 0.64 | 0.60 | 1.04 | 0.57 | 1.00 | 0.69 | 0.92 |
| 5.85 | 1.07 | 0.99 | 0.97 | 0.84 | 1.08 | 0.80 | 0.77 | 1.29 | 0.65 | 0.67 | 1.10 | 0.66 | 1.24 | 0.75 | 0.85 |
| 5.95 | 1.05 | 0.93 | 1.00 | 0.87 | 1.12 | 0.68 | 0.72 | 1.45 | 0.63 | 0.72 | 1.10 | 0.63 | 1.28 | 0.78 | 0.88 |

At 1050 K:

| r (Å) | F–F | F–K | F–Rb | F–Ag | F–Sn | K–K | K–Rb | K–Ag | K–Sn | Rb–Rb | Rb–Ag | Rb–Sn | Ag–Ag | Ag–Sn | Sn–Sn |
| --- | --- | --- | --- | --- | --- | --- | --- | --- | --- | --- | --- | --- | --- | --- | --- |
| 1.75 | 0 | 0 | 0 | 0 | 0.03 | 0 | 0 | 0 | 0 | 0 | 0 | 0 | 0 | 0 | 0 |
| 1.85 | 0 | 0 | 0 | 0.01 | 1.65 | 0 | 0 | 0 | 0 | 0 | 0 | 0 | 0 | 0 | 0 |
| 1.95 | 0 | 0 | 0 | 0.17 | 7.70 | 0 | 0 | 0 | 0 | 0 | 0 | 0 | 0 | 0 | 0 |
| 2.05 | 0 | 0.02 | 0 | 0.99 | 8.58 | 0 | 0 | 0 | 0 | 0 | 0 | 0 | 0 | 0 | 0 |
| 2.15 | 0.01 | 0.10 | 0 | 2.11 | 4.41 | 0 | 0 | 0 | 0 | 0 | 0 | 0 | 0 | 0 | 0 |
| 2.25 | 0.07 | 0.75 | 0.07 | 2.68 | 1.85 | 0 | 0 | 0 | 0 | 0 | 0 | 0 | 0 | 0 | 0 |
| 2.35 | 0.24 | 1.67 | 0.39 | 2.49 | 0.89 | 0 | 0 | 0 | 0 | 0 | 0 | 0 | 0 | 0.24 | 0 |
| 2.45 | 0.62 | 2.73 | 1.13 | 2.05 | 0.58 | 0 | 0 | 0 | 0 | 0 | 0 | 0 | 0.05 | 1.16 | 0 |
| 2.55 | 1.10 | 3.28 | 2.01 | 1.68 | 0.50 | 0 | 0 | 0 | 0 | 0 | 0 | 0 | 0.42 | 2.78 | 0 |
| 2.65 | 1.74 | 3.16 | 2.62 | 1.32 | 0.45 | 0 | 0 | 0 | 0 | 0 | 0 | 0 | 1.13 | 3.25 | 0 |
| 2.75 | 1.90 | 2.84 | 2.91 | 1.19 | 0.52 | 0 | 0 | 0 | 0 | 0 | 0 | 0 | 1.01 | 2.83 | 0 |
| 2.85 | 1.97 | 2.24 | 2.66 | 0.95 | 0.45 | 0.04 | 0 | 0.02 | 0.01 | 0 | 0 | 0 | 1.74 | 2.35 | 0 |
| 2.95 | 1.77 | 1.91 | 2.33 | 0.89 | 0.47 | 0.11 | 0.02 | 0.09 | 0 | 0 | 0 | 0 | 1.91 | 1.61 | 0 |
| 3.05 | 1.54 | 1.58 | 1.92 | 0.84 | 0.48 | 0.10 | 0.03 | 0.15 | 0.03 | 0 | 0.07 | 0.02 | 1.35 | 1.25 | 0.02 |
| 3.15 | 1.26 | 1.33 | 1.64 | 0.82 | 0.48 | 0.16 | 0.09 | 0.23 | 0.09 | 0.03 | 0.14 | 0.04 | 1.18 | 1.07 | 0.03 |
| 3.25 | 1.07 | 1.17 | 1.38 | 0.85 | 0.50 | 0.29 | 0.19 | 0.38 | 0.21 | 0.03 | 0.32 | 0.10 | 1.34 | 1.11 | 0.09 |
| 3.35 | 0.92 | 0.96 | 1.20 | 0.83 | 0.51 | 0.33 | 0.32 | 0.52 | 0.58 | 0.11 | 0.25 | 0.24 | 1.05 | 1.30 | 0.16 |
| 3.45 | 0.84 | 0.84 | 0.98 | 0.96 | 0.51 | 0.64 | 0.49 | 0.67 | 0.94 | 0.15 | 0.49 | 0.54 | 1.03 | 1.49 | 0.32 |
| 3.55 | 0.84 | 0.79 | 0.91 | 1.08 | 0.57 | 0.85 | 0.59 | 0.89 | 1.54 | 0.34 | 0.60 | 0.86 | 1.27 | 1.54 | 0.52 |
| 3.65 | 0.79 | 0.78 | 0.86 | 1.14 | 0.57 | 0.81 | 0.78 | 0.94 | 1.74 | 0.32 | 0.84 | 1.32 | 1.50 | 1.88 | 0.72 |
| 3.75 | 0.79 | 0.68 | 0.77 | 1.14 | 0.63 | 1.05 | 0.85 | 1.05 | 2.15 | 0.46 | 0.59 | 1.55 | 1.14 | 1.69 | 0.85 |
| 3.85 | 0.79 | 0.67 | 0.73 | 1.17 | 0.65 | 1.10 | 1.07 | 1.01 | 2.41 | 0.95 | 0.94 | 1.94 | 1.20 | 1.80 | 1.14 |
| 3.95 | 0.77 | 0.74 | 0.75 | 1.25 | 0.67 | 0.89 | 1.24 | 1.22 | 2.55 | 0.99 | 1.01 | 2.31 | 1.18 | 1.77 | 1.32 |
| 4.05 | 0.80 | 0.75 | 0.68 | 1.29 | 0.73 | 1.16 | 1.28 | 1.12 | 2.68 | 1.11 | 0.96 | 2.41 | 1.18 | 1.59 | 1.31 |
| 4.15 | 0.85 | 0.72 | 0.70 | 1.31 | 0.77 | 1.43 | 1.31 | 1.28 | 2.54 | 1.16 | 1.13 | 2.42 | 1.09 | 1.57 | 1.50 |
| 4.25 | 0.83 | 0.73 | 0.65 | 1.36 | 0.85 | 1.27 | 1.46 | 1.14 | 2.30 | 1.05 | 1.31 | 2.20 | 1.09 | 1.38 | 1.45 |
| 4.35 | 0.85 | 0.76 | 0.77 | 1.31 | 0.89 | 1.35 | 1.53 | 1.28 | 2.12 | 1.41 | 1.12 | 2.38 | 1.02 | 1.14 | 1.49 |
| 4.45 | 0.88 | 0.80 | 0.80 | 1.24 | 0.93 | 1.46 | 1.42 | 1.10 | 1.90 | 1.33 | 0.91 | 2.22 | 1.09 | 1.07 | 1.45 |
| 4.55 | 0.90 | 0.86 | 0.79 | 1.21 | 1.00 | 1.22 | 1.64 | 1.12 | 1.69 | 1.44 | 1.12 | 2.03 | 1.17 | 1.05 | 1.22 |
| 4.65 | 0.96 | 0.92 | 0.85 | 1.12 | 1.03 | 1.29 | 1.42 | 1.16 | 1.54 | 1.48 | 0.95 | 1.79 | 0.82 | 0.84 | 1.18 |
| 4.75 | 0.97 | 0.98 | 0.92 | 1.10 | 1.06 | 1.14 | 1.32 | 1.12 | 1.26 | 1.24 | 1.06 | 1.62 | 1.09 | 0.83 | 1.16 |
| 4.85 | 1.01 | 1.01 | 0.92 | 1.03 | 1.10 | 1.02 | 1.33 | 1.20 | 1.08 | 1.28 | 1.00 | 1.27 | 1.07 | 0.70 | 1.17 |
| 4.95 | 1.03 | 1.03 | 1.02 | 0.99 | 1.08 | 1.06 | 1.29 | 1.06 | 0.96 | 1.13 | 0.97 | 1.10 | 1.01 | 0.73 | 1.06 |
| 5.05 | 1.04 | 1.09 | 0.98 | 1.00 | 1.06 | 1.04 | 1.10 | 1.02 | 0.85 | 1.47 | 0.93 | 0.99 | 1.17 | 0.73 | 1.03 |
| 5.15 | 1.06 | 1.11 | 1.08 | 1.00 | 1.07 | 1.03 | 1.24 | 0.99 | 0.73 | 1.09 | 1.08 | 0.89 | 1.04 | 0.69 | 0.96 |
| 5.25 | 1.07 | 1.11 | 1.14 | 0.96 | 1.09 | 0.97 | 1.02 | 1.12 | 0.72 | 1.08 | 1.01 | 0.82 | 0.96 | 0.79 | 1.03 |
| 5.35 | 1.08 | 1.06 | 1.15 | 0.94 | 1.09 | 0.82 | 1.08 | 0.95 | 0.71 | 0.93 | 1.04 | 0.81 | 0.85 | 0.71 | 0.96 |
| 5.45 | 1.10 | 1.10 | 1.15 | 0.91 | 1.11 | 0.97 | 0.94 | 1.04 | 0.65 | 0.98 | 0.95 | 0.72 | 1.17 | 0.81 | 0.95 |
| 5.55 | 1.07 | 1.08 | 1.10 | 0.91 | 1.09 | 0.84 | 1.03 | 1.00 | 0.69 | 0.89 | 0.92 | 0.72 | 1.09 | 0.76 | 0.92 |
| 5.65 | 1.07 | 1.01 | 1.08 | 0.91 | 1.09 | 0.83 | 0.82 | 1.12 | 0.70 | 0.78 | 1.15 | 0.71 | 1.13 | 0.77 | 0.86 |
| 5.75 | 1.08 | 1.05 | 1.04 | 0.86 | 1.11 | 0.91 | 0.77 | 1.16 | 0.66 | 0.81 | 0.99 | 0.71 | 1.18 | 0.71 | 0.89 |
| 5.85 | 1.08 | 0.99 | 1.01 | 0.88 | 1.09 | 0.77 | 0.81 | 1.12 | 0.67 | 0.82 | 0.96 | 0.68 | 1.11 | 0.72 | 0.99 |
| 5.95 | 1.06 | 0.96 | 1.00 | 0.88 | 1.08 | 0.82 | 0.72 | 1.19 | 0.68 | 0.78 | 0.95 | 0.64 | 1.02 | 0.77 | 0.90 |

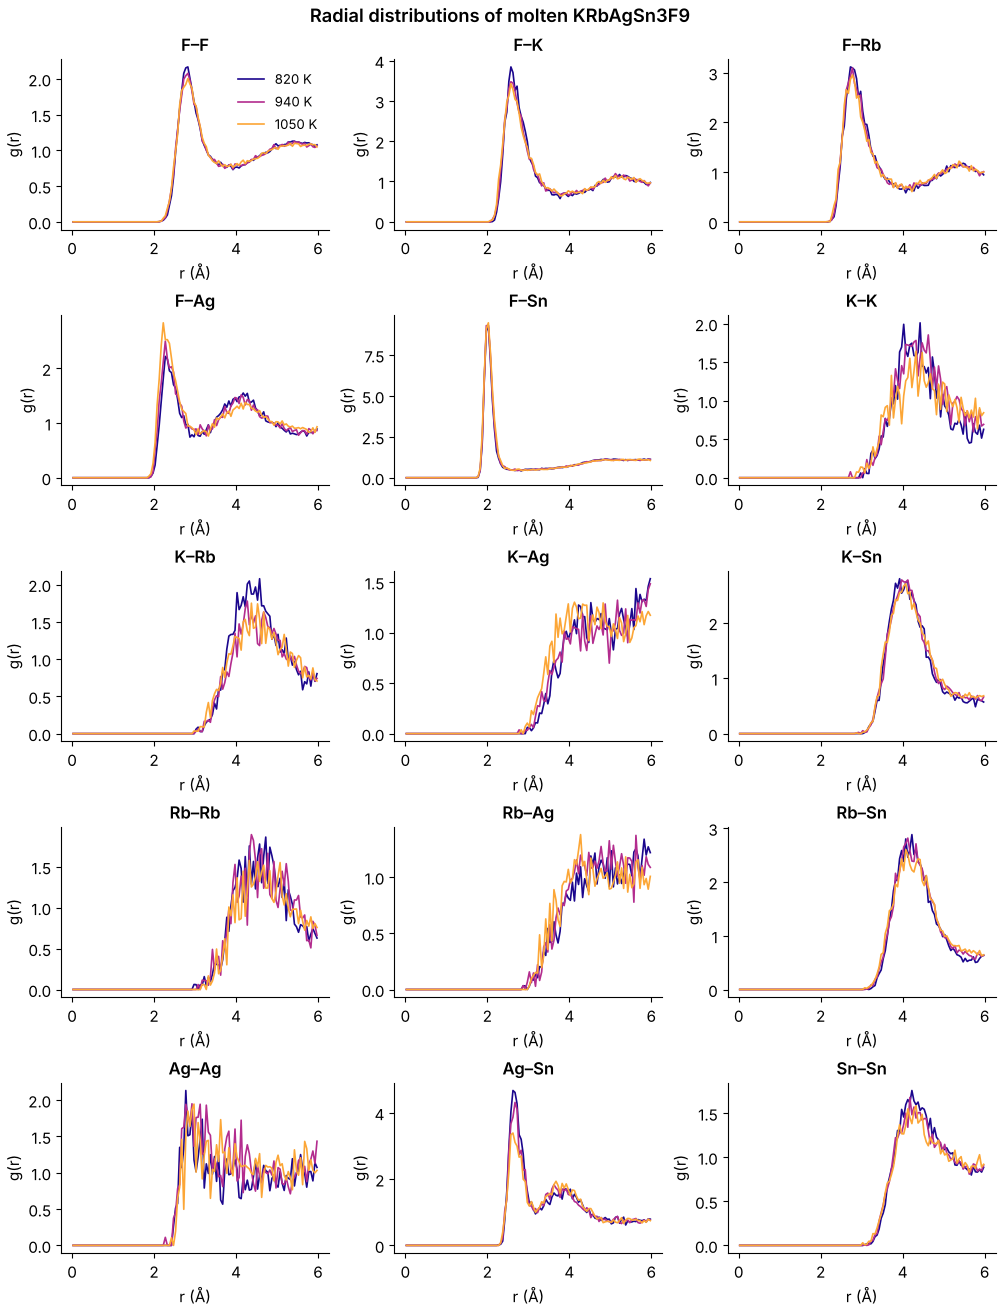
The radial distribution of each pair of elements in molten KRbAgSn3F9, at 820, 940 and 1050 K.

The number of neighbours is the integral of 4πr²ρ g(r) out to the minimum after the first peak, on the finer steps. A peak under 0.8 doesn't count, and a pair is left out unless g(r), smoothed, then falls to under 1 and under 0.6 of the peak within the range gathered.

| T (K) | Pair | Peak (Å) | Height | Minimum (Å) | Of the second round the first | Of the first round the second |
| --- | --- | --- | --- | --- | --- | --- |
| 820 | F–F | 2.83 | 2.2 | 4.00 | 6.06 | 6.06 |
| 940 | F–F | 2.83 | 2.1 | 3.75 | 4.85 | 4.85 |
| 1050 | F–F | 2.83 | 2.0 | 3.85 | 4.89 | 4.89 |
| 820 | F–K | 2.58 | 3.8 | 3.80 | 0.81 | 7.25 |
| 940 | F–K | 2.58 | 3.5 | 4.00 | 0.83 | 7.50 |
| 1050 | F–K | 2.58 | 3.4 | 3.85 | 0.73 | 6.60 |
| 820 | F–Rb | 2.73 | 3.1 | 4.10 | 0.92 | 8.26 |
| 940 | F–Rb | 2.78 | 3.1 | 4.15 | 0.88 | 7.95 |
| 1050 | F–Rb | 2.78 | 3.0 | 4.25 | 0.86 | 7.72 |
| 820 | F–Ag | 2.27 | 2.2 | 3.00 | 0.29 | 2.61 |
| 940 | F–Ag | 2.27 | 2.5 | 3.30 | 0.39 | 3.54 |
| 1050 | F–Ag | 2.23 | 2.8 | 3.30 | 0.40 | 3.63 |
| 820 | F–Sn | 2.02 | 9.3 | 2.80 | 1.20 | 3.60 |
| 940 | F–Sn | 1.98 | 9.3 | 2.85 | 1.21 | 3.63 |
| 1050 | F–Sn | 2.02 | 9.5 | 2.95 | 1.22 | 3.67 |
| 820 | K–K | 4.03 | 2.0 | 5.70 | 1.88 | 1.88 |
| 940 | K–K | 4.33 | 1.8 | 5.75 | 2.04 | 2.04 |
| 1050 | K–K | 4.33 | 1.6 | 5.85 | 1.82 | 1.82 |
| 820 | K–Rb | 4.33 | 2.0 | 5.70 | 2.25 | 2.25 |
| 1050 | K–Rb | 4.38 | 1.8 | 5.85 | 1.97 | 1.97 |
| 820 | K–Sn | 3.93 | 2.8 | 5.60 | 6.86 | 2.29 |
| 1050 | K–Sn | 4.08 | 2.7 | 5.80 | 6.72 | 2.24 |
| 820 | Rb–Rb | 4.73 | 1.9 | 5.80 | 2.12 | 2.12 |
| 940 | Rb–Rb | 4.38 | 1.9 | 5.80 | 2.04 | 2.04 |
| 820 | Rb–Sn | 4.23 | 2.9 | 5.80 | 7.31 | 2.44 |
| 940 | Rb–Sn | 4.12 | 2.8 | 5.75 | 7.09 | 2.36 |
| 820 | Ag–Ag | 2.78 | 2.1 | 4.15 | 0.74 | 0.74 |
| 940 | Ag–Ag | 2.93 | 1.9 | 3.65 | 0.54 | 0.54 |
| 820 | Sn–Sn | 4.23 | 1.8 | 5.85 | 6.53 | 6.53 |
| 940 | Sn–Sn | 4.17 | 1.7 | 5.65 | 5.43 | 5.43 |
| 1050 | Sn–Sn | 4.33 | 1.6 | 5.70 | 5.13 | 5.13 |

### Diffusion

The mean squared displacement of F, in Å²:

| Time (ps) | 820 K | 940 K | 1050 K |
| --- | --- | --- | --- |
| 0.1 | 0.41 | 0.48 | 0.55 |
| 0.2 | 0.85 | 1.01 | 1.21 |
| 0.3 | 1.22 | 1.50 | 1.84 |
| 0.4 | 1.54 | 1.92 | 2.42 |
| 0.7 | 2.33 | 3.03 | 4.00 |
| 1.2 | 3.40 | 4.57 | 6.23 |
| 1.9 | 4.70 | 6.45 | 8.95 |
| 3.1 | 6.68 | 9.30 | 13.09 |
| 5.0 | 9.47 | 13.58 | 19.15 |
| 7.5 | 12.83 | 18.42 | 26.68 |
| 10.0 | 15.83 | 22.92 | 34.17 |
| 12.5 | 18.78 | 27.41 | 41.78 |
| 15.0 | 22.02 | 31.92 | 48.68 |
| 17.5 | 24.77 | 36.45 | 55.85 |
| 20.0 | 26.90 | 41.04 | 62.94 |

The mean squared displacement of K, in Å²:

| Time (ps) | 820 K | 940 K | 1050 K |
| --- | --- | --- | --- |
| 0.1 | 0.35 | 0.40 | 0.46 |
| 0.2 | 0.70 | 0.85 | 1.02 |
| 0.3 | 0.93 | 1.15 | 1.45 |
| 0.4 | 1.14 | 1.41 | 1.84 |
| 0.7 | 1.65 | 2.07 | 3.01 |
| 1.2 | 2.30 | 3.00 | 4.80 |
| 1.9 | 3.10 | 4.10 | 7.28 |
| 3.1 | 4.35 | 5.86 | 11.34 |
| 5.0 | 6.15 | 8.54 | 17.83 |
| 7.5 | 8.71 | 11.87 | 26.90 |
| 10.0 | 11.01 | 14.80 | 35.22 |
| 12.5 | 13.69 | 17.68 | 43.07 |
| 15.0 | 16.58 | 21.32 | 50.17 |
| 17.5 | 18.21 | 24.45 | 55.36 |
| 20.0 | 20.56 | 28.27 | 60.08 |

The mean squared displacement of Rb, in Å²:

| Time (ps) | 820 K | 940 K | 1050 K |
| --- | --- | --- | --- |
| 0.1 | 0.20 | 0.23 | 0.26 |
| 0.2 | 0.55 | 0.66 | 0.77 |
| 0.3 | 0.84 | 1.04 | 1.27 |
| 0.4 | 1.05 | 1.36 | 1.72 |
| 0.7 | 1.52 | 2.10 | 2.88 |
| 1.2 | 2.11 | 3.06 | 4.55 |
| 1.9 | 2.83 | 4.38 | 6.79 |
| 3.1 | 3.83 | 6.47 | 10.35 |
| 5.0 | 5.35 | 9.66 | 16.34 |
| 7.5 | 7.41 | 13.96 | 25.28 |
| 10.0 | 9.14 | 18.46 | 33.89 |
| 12.5 | 11.32 | 22.43 | 41.93 |
| 15.0 | 13.85 | 26.76 | 48.99 |
| 17.5 | 15.41 | 31.28 | 56.57 |
| 20.0 | 18.01 | 34.94 | 62.45 |

The mean squared displacement of Ag, in Å²:

| Time (ps) | 820 K | 940 K | 1050 K |
| --- | --- | --- | --- |
| 0.1 | 0.16 | 0.18 | 0.20 |
| 0.2 | 0.47 | 0.52 | 0.60 |
| 0.3 | 0.81 | 0.91 | 1.07 |
| 0.4 | 1.14 | 1.30 | 1.55 |
| 0.7 | 1.94 | 2.27 | 2.87 |
| 1.2 | 2.86 | 3.47 | 4.82 |
| 1.9 | 3.93 | 4.91 | 7.41 |
| 3.1 | 5.60 | 7.36 | 12.38 |
| 5.0 | 8.29 | 11.15 | 20.24 |
| 7.5 | 12.25 | 15.49 | 30.94 |
| 10.0 | 16.84 | 19.48 | 41.65 |
| 12.5 | 20.68 | 23.96 | 51.94 |
| 15.0 | 25.38 | 28.08 | 62.56 |
| 17.5 | 30.06 | 33.15 | 73.19 |
| 20.0 | 35.77 | 36.87 | 81.10 |

The mean squared displacement of Sn, in Å²:

| Time (ps) | 820 K | 940 K | 1050 K |
| --- | --- | --- | --- |
| 0.1 | 0.12 | 0.13 | 0.15 |
| 0.2 | 0.33 | 0.39 | 0.45 |
| 0.3 | 0.55 | 0.66 | 0.79 |
| 0.4 | 0.73 | 0.90 | 1.12 |
| 0.7 | 1.15 | 1.53 | 2.03 |
| 1.2 | 1.67 | 2.39 | 3.34 |
| 1.9 | 2.33 | 3.41 | 5.06 |
| 3.1 | 3.35 | 5.02 | 7.92 |
| 5.0 | 4.75 | 7.68 | 12.25 |
| 7.5 | 6.52 | 10.90 | 18.13 |
| 10.0 | 8.42 | 13.81 | 23.97 |
| 12.5 | 10.22 | 16.56 | 29.66 |
| 15.0 | 12.48 | 19.36 | 34.74 |
| 17.5 | 14.32 | 22.05 | 40.11 |
| 20.0 | 15.73 | 25.18 | 45.44 |

D is a sixth of the slope between a tenth and four tenths of the run, with an error from resampling the atoms. The table has it in 10⁻⁵ cm²/s, which is a tenth of an Å²/ps.

| Element | 820 K | 940 K | 1050 K |
| --- | --- | --- | --- |
| F | 1.96 ± 0.12 | 3.03 ± 0.16 | 4.86 ± 0.27 |
| K | 1.61 ± 0.20 | 2.16 ± 0.41 | 4.73 ± 0.51 |
| Rb | 1.40 ± 0.16 | 2.83 ± 0.52 | 5.14 ± 0.56 |
| Ag | 3.01 ± 0.43 | 2.88 ± 0.64 | 6.86 ± 0.98 |
| Sn | 1.25 ± 0.10 | 1.91 ± 0.18 | 3.67 ± 0.36 |

### Ionic conductivity

If the ions moved independently with their nominal charges, σ would be Σ N q² D / (V kT), which is 16.02 S/cm when q is in e, D in Å²/ps, V in Å³ and kT in eV. At 820 K that is 16.02 × (144 × 1² × 0.1960 + 16 × 1² × 0.1615 + 16 × 1² × 0.1397 + 16 × 1² × 0.3015 + 48 × 2² × 0.1252)/(5501 × 0.0707) = 2.55 S/cm. Ions that are bound in a complex move together and carry less. So the second value uses the growth of the squared total dipole, Σ q r, between 1 and 3 ps, in the place of 6 t Σ N q² D. Its error is from five blocks.

| T (K) | Independent (S/cm) | Dipole's growth over 6 t V (e²/Å ps) | Together (S/cm) |
| --- | --- | --- | --- |
| 820 | 2.55 ± 0.11 | 5.85e-3 ± 1.42e-3 | 1.33 ± 0.32 |
| 940 | 3.18 ± 0.15 | 7.12e-3 ± 2.79e-3 | 1.41 ± 0.55 |
| 1050 | 4.79 ± 0.23 | 1.01e-2 ± 1.89e-3 | 1.78 ± 0.33 |

### Viscosity

The viscosity is V/kT times the integral of a shear stress's correlation with itself. Five independent shear stresses were followed, each in two halves of the run, and the error is the standard error of those ten. The table has the integral in mPa s against its upper limit.

| Limit (ps) | 820 K | 940 K | 1050 K |
| --- | --- | --- | --- |
| 0.2 | 0.93 ± 0.06 | 0.77 ± 0.04 | 0.62 ± 0.04 |
| 0.4 | 1.28 ± 0.10 | 1.05 ± 0.08 | 0.73 ± 0.05 |
| 0.6 | 1.49 ± 0.12 | 1.25 ± 0.12 | 0.80 ± 0.07 |
| 0.8 | 1.68 ± 0.15 | 1.41 ± 0.15 | 0.85 ± 0.08 |
| 1.0 | 1.85 ± 0.18 | 1.56 ± 0.18 | 0.87 ± 0.09 |
| 1.2 | 1.99 ± 0.21 | 1.68 ± 0.19 | 0.88 ± 0.09 |
| 1.4 | 2.07 ± 0.25 | 1.79 ± 0.22 | 0.88 ± 0.09 |
| 1.6 | 2.18 ± 0.30 | 1.85 ± 0.23 | 0.86 ± 0.09 |
| 1.8 | 2.21 ± 0.33 | 1.93 ± 0.23 | 0.89 ± 0.10 |
| 2.0 | 2.28 ± 0.36 | 1.98 ± 0.23 | 0.93 ± 0.10 |
| 2.2 | 2.29 ± 0.40 | 2.01 ± 0.24 | 0.93 ± 0.11 |
| 2.4 | 2.32 ± 0.43 | 2.02 ± 0.23 | 0.92 ± 0.13 |
| 2.6 | 2.31 ± 0.46 | 1.98 ± 0.23 | 0.91 ± 0.15 |
| 2.8 | 2.32 ± 0.49 | 1.98 ± 0.23 | 0.95 ± 0.18 |
| 3.0 | 2.27 ± 0.51 | 1.96 ± 0.22 | 1.02 ± 0.20 |
| 3.2 | 2.26 ± 0.53 | 1.99 ± 0.22 | 1.07 ± 0.21 |
| 3.4 | 2.29 ± 0.55 | 1.99 ± 0.22 | 1.09 ± 0.22 |
| 3.6 | 2.30 ± 0.56 | 2.01 ± 0.24 | 1.05 ± 0.24 |
| 3.8 | 2.34 ± 0.56 | 2.03 ± 0.25 | 1.02 ± 0.26 |
| 4.0 | 2.35 ± 0.58 | 2.04 ± 0.28 | 1.01 ± 0.26 |

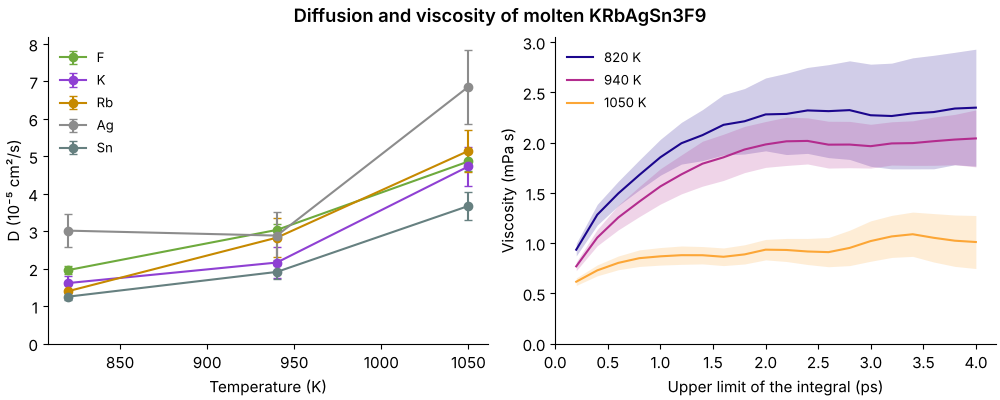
Each element's diffusion coefficient in molten KRbAgSn3F9 against temperature (left), and the Green–Kubo integral of its shear stress with its standard error (right). Its noise grows with the limit, so a viscosity is read from the first stretch that rises by under 15%, if there is one, and leaves out any later drift.

Noise grows with the limit, so the value taken is the mean over the first stretch, from 0.6, 1, 1.4 or 2 ps to twice that, in which the integral rises by under 15%. Half that stretch's change is added to its error in quadrature. Failing such a stretch the last is used, and gives only a lower limit if the rise is larger than the error. At 820 K it is 2.25 ± 0.40 mPa s, from 1.4 to 2.8 ps. At 940 K it is 1.94 ± 0.25 mPa s, from 1.4 to 2.8 ps. At 1050 K it is 0.85 ± 0.09 mPa s, from 0.6 to 1.2 ps.

## Ion migration in KRbAgSn3F9, polymorph F1

Barriers to a vacancy's hops by the climbing-image nudged elastic band, and its diffusion by molecular dynamics, in a learned interatomic potential that is given the cell's charge. It asks whether any ion moves easily enough to conduct. Only single vacancies are followed. Interstitials, the cost of making a vacancy, its trapping by dopants, grain boundaries and electronic conduction are left out, and the nuclei are classical. Runs with vacancies were made only for F, which needn't be the most mobile ion. One hop of F was checked in DFT.

Polymorph F1 has several orderings. Only F1-1 was run, and it stands for orderings that have 66% of the weight at 300 K. No run is long enough for the orderings to come to equilibrium, so each keeps the one that it began with unless atoms are seen to move.

### The cell

The hops below are between the numbered atoms of the cell as the potential relaxed it.

Relaxed again in the learned potential, the cell has 30 atoms, with a = 7.440, b = 7.440 and c = 11.208 Å, α = 71.8°, β = 84.1° and γ = 68.4°. Its volume is 18.274 Å³ per atom, 0.1% less than in r²SCAN+rVV10. This is the smallest cell with its shortest edges, and all directions below refer to it.

(This table is printed above, under “Molecular dynamics of KRbAgSn3F9, polymorph F1”.)

### Hops of an Ag vacancy

Taking out one Ag ion leaves a cell of charge -1, by the nominal charges, and that was given to the potential. The box was 2×2×1 cells, with 120 sites and a width of 10.6 Å. All energies are differences at one charge. In P1 the cell's 2 Ag sites are of 2 kinds, with 4 distinct hops of up to 6.5 Å. All were calculated. A longer hop, or a way through another element's sites, can be easier, so the barriers below are upper bounds in that respect.

For each hop both ends were relaxed, and a band of seven images between them was relaxed with its highest image climbing to the saddle, until no nudged force was over 0.03 eV/Å. Each band follows, with the moving ion's fractional coordinates. Energies are measured from the lowest point of all the bands, which is the vacancy's lowest form and can lie between two sites. A band can settle on a ridge or fail to converge, so those that failed, and those within 0.25 eV of the highest crossing, were tried twice more from other starts. The lowest is kept.

Hop 1 takes the ion from the site of atom 24 in cell [0 −1 0] to that of atom 23. At the highest image its neighbours are Sn at 2.68, Sn at 2.68, F at 2.87, F at 2.88, Sn at 3.11, Sn at 3.13 Å. The tries that converged had saddles at 0.260, 0.261 and 0.259 eV.

| Path (Å) | x | y | z | Energy (eV) |
| --- | --- | --- | --- | --- |
| 0.00 | 0.552 | -0.140 | 0.804 | 0.000 |
| 0.44 | 0.519 | -0.107 | 0.804 | 0.033 |
| 0.86 | 0.476 | -0.063 | 0.804 | 0.134 |
| 1.27 | 0.429 | -0.017 | 0.804 | 0.229 |
| 1.68 | 0.382 | 0.030 | 0.804 | 0.259 |
| 2.21 | 0.325 | 0.087 | 0.804 | 0.218 |
| 2.73 | 0.275 | 0.138 | 0.805 | 0.192 |
| 3.24 | 0.232 | 0.185 | 0.806 | 0.232 |
| 3.73 | 0.185 | 0.230 | 0.806 | 0.259 |

Hop 2 takes the ion from the site of atom 24 in cell [−1 0 0] to that of atom 23. At the highest image its neighbours are F at 2.57, F at 2.61, F at 2.86, F at 2.92, Sn at 3.07, Sn at 3.12 Å. The tries that converged had saddles at 0.838, 0.908 and 0.909 eV.

| Path (Å) | x | y | z | Energy (eV) |
| --- | --- | --- | --- | --- |
| 0.00 | -0.459 | 0.872 | 0.805 | 0.002 |
| 1.01 | -0.408 | 0.820 | 0.805 | 0.088 |
| 2.01 | -0.318 | 0.731 | 0.805 | 0.216 |
| 3.01 | -0.210 | 0.624 | 0.804 | 0.491 |
| 4.00 | -0.096 | 0.513 | 0.797 | 0.838 |
| 4.93 | 0.011 | 0.404 | 0.804 | 0.540 |
| 5.85 | 0.112 | 0.304 | 0.806 | 0.250 |
| 6.76 | 0.195 | 0.218 | 0.806 | 0.196 |
| 7.67 | 0.183 | 0.230 | 0.806 | 0.256 |

Hop 3 takes the ion from the site of atom 24 in cell [0 0 0] to that of atom 23. At the highest image its neighbours are F at 2.30, F at 2.31, F at 2.33, F at 2.69, Sn at 2.77, F at 2.83 Å. The tries that converged had saddles at 1.608, 1.607 and 1.699 eV.

| Path (Å) | x | y | z | Energy (eV) |
| --- | --- | --- | --- | --- |
| 0.00 | 0.536 | 0.874 | 0.806 | 0.001 |
| 1.84 | 0.561 | 0.715 | 0.795 | 0.386 |
| 3.69 | 0.476 | 0.646 | 0.732 | 1.264 |
| 5.52 | 0.357 | 0.556 | 0.660 | 1.607 |
| 6.51 | 0.304 | 0.487 | 0.712 | 1.390 |
| 7.52 | 0.232 | 0.415 | 0.765 | 0.940 |
| 8.53 | 0.190 | 0.337 | 0.799 | 0.461 |
| 9.56 | 0.189 | 0.278 | 0.804 | 0.278 |
| 10.59 | 0.184 | 0.231 | 0.805 | 0.258 |

Hop 4 takes the ion from the site of atom 24 in cell [−1 −1 0] to that of atom 23. At the highest image its neighbours are F at 2.30, F at 2.30, F at 2.36, F at 2.64, F at 2.76, Sn at 2.79 Å.

| Path (Å) | x | y | z | Energy (eV) |
| --- | --- | --- | --- | --- |
| 0.00 | -0.460 | -0.124 | 0.804 | 0.000 |
| 1.16 | -0.366 | -0.147 | 0.813 | 0.237 |
| 2.34 | -0.257 | -0.151 | 0.834 | 0.566 |
| 3.54 | -0.201 | -0.118 | 0.910 | 1.364 |
| 4.75 | -0.138 | -0.073 | 0.975 | 1.549 |
| 5.99 | -0.079 | -0.020 | 0.951 | 1.621 |
| 7.54 | -0.016 | 0.126 | 0.865 | 1.179 |
| 9.09 | 0.068 | 0.231 | 0.807 | 0.394 |
| 10.65 | 0.182 | 0.231 | 0.804 | 0.260 |

A hop's forward barrier is its saddle less its start, and its backward one the saddle less its end. The last column is the furthest that any other atom ends from where it began, which is large when the hop rearranges its surroundings.

| Hop | Length (Å) | Start (eV) | Saddle (eV) | End (eV) | Forward (eV) | Back (eV) | Steps | Others move (Å) |
| --- | --- | --- | --- | --- | --- | --- | --- | --- |
| 1 | 3.03 | 0.000 | 0.259 | 0.259 | 0.259 | 0.001 | 49 | 0.14 |
| 2 | 5.34 | 0.002 | 0.838 | 0.256 | 0.836 | 0.582 | 171 | 0.16 |
| 3 | 6.25 | 0.001 | 1.607 | 0.258 | 1.606 | 1.349 | 279 | 0.15 |
| 4 | 6.27 | 0.000 | 1.621 | 0.260 | 1.621 | 1.361 | 102 | 0.15 |

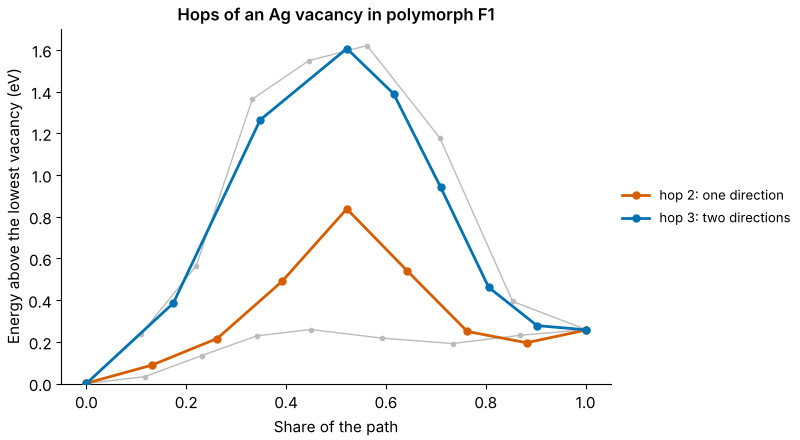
The energy along 4 hops of an Ag vacancy in polymorph F1, with a point for each image of the band. The coloured ones are those that first open a way across the crystal.

The ends also give a vacancy's energy on each kind of site. Where the lowest and highest differ, the vacancy can relax in more than one way.

| Atoms | Lowest end (eV) | Highest end (eV) |
| --- | --- | --- |
| 23 | 0.000 | 0.002 |
| 24 | 0.256 | 0.260 |

An easy hop may only rattle a vacancy between two sites. So the hops and their copies under the symmetry were added in order of their saddles, until they joined a site to its own image in another cell. That saddle, measured from the lowest vacancy, is the barrier to crossing the crystal.

| Crosses | Barrier (eV) | Set by hop |
| --- | --- | --- |
| along [1 −1 0] | 0.838 | 2 |
| within the (0 0 1) planes | 1.607 | 3 |

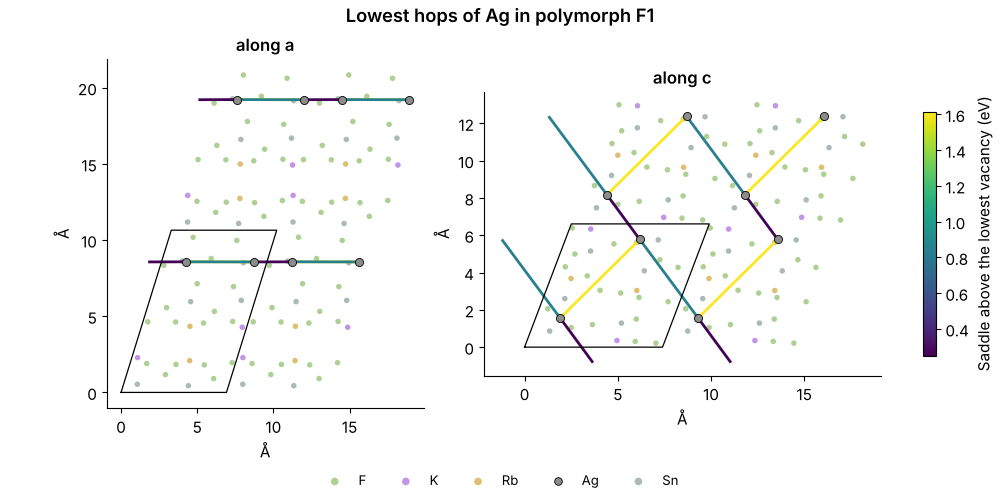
The Ag sites of polymorph F1 (outlined) and the hops between them whose saddles lie at most 1.61 eV above the lowest vacancy, drawn as straight lines and coloured by that height. They cross the crystal within the (0 0 1) planes. The black outline is the smallest cell (a, b, c = 7.44, 7.44, 11.21 Å; α, β, γ = 72°, 84°, 68°), whose axes needn't be the conventional cell's. Hops that overlap in projection may lie at different depths.

A vacancy's strain and charge reach its images, so the limiting hops were found again in 3×3×2 cells (540 sites, 19.8 Å wide). The largest of the changes in a hop's forward barrier, its backward barrier and its saddle's height above the band's lowest point is taken as the error, or 0.01 eV if it's less.

| Hop | The band's energies in the larger box (eV) | Forward and back there (eV) | In the first box (eV) |
| --- | --- | --- | --- |
| 2 | 0.000, 0.187, 0.546, 0.653, 0.807, 0.678, 0.383, 0.074, 0.002 | 0.807, 0.805 | 0.836, 0.582 |
| 3 | 0.000, 0.285, 0.585, 0.852, 1.352, 0.728, 0.570, 0.434, 0.006 | 1.352, 1.347 | 1.606, 1.349 |

In hops 2 and 3 the difference between the ends, or the band's dip below its start, changes by over 0.1 eV, so the vacancy relaxed differently in the larger box.

An Ag vacancy crosses the crystal along [1 −1 0] over 0.84 ± 0.22 eV and within the (0 0 1) planes over 1.61 ± 0.25 eV. The error is the change in the limiting hop's own barrier in a larger box,
  though a way in more directions may need an earlier row's hop too, and share its error. It leaves out any change in that hop's height above the lowest vacancy, and the potential's own error. No chain of the hops tried crosses it in the third direction.

With no vacancies put in, no diffusion of Ag through the framework was resolved in 40 ps at up to 725 K.

### Hops of an F vacancy

Taking out one F ion leaves a cell of charge +1, by the nominal charges, and that was given to the potential. The box was 2×2×1 cells, with 120 sites and a width of 10.6 Å. All energies are differences at one charge. In P1 the cell's 18 F sites are of 18 kinds, with 335 distinct hops of up to 6.5 Å. The shortest, and any others needed to join the sites, were calculated, 48 in all. A longer hop, or a way through another element's sites, can be easier, so the barriers below are upper bounds in that respect.

For each hop both ends were relaxed, and a band of seven images between them was relaxed with its highest image climbing to the saddle, until no nudged force was over 0.03 eV/Å. Each band follows, with the moving ion's fractional coordinates. Energies are measured from the lowest point of all the bands, which is the vacancy's lowest form and can lie between two sites. A band can settle on a ridge or fail to converge, so those that failed, and those within 0.25 eV of the highest crossing, were tried twice more from other starts. The lowest is kept.

In hops 2, 3, 10, 11, 13, 17, 18, 19, 20 and 21 the ends merged: once they were relaxed, no atom differed by 0.5 Å between them. There is then no real hop, since the two sites share one split vacancy, and such a pair counts as joined.

Hop 1 takes the ion from the site of atom 13 in cell [0 0 0] to that of atom 2. At the highest image its neighbours are Sn at 2.02, Sn at 2.52, F at 2.65, F at 2.80, F at 2.82, F at 2.84 Å. The tries that converged had saddles at 0.648, 0.647 and 0.648 eV.

| Path (Å) | x | y | z | Energy (eV) |
| --- | --- | --- | --- | --- |
| 0.00 | 0.544 | 0.831 | 0.442 | 0.449 |
| 0.61 | 0.581 | 0.809 | 0.442 | 0.470 |
| 1.22 | 0.640 | 0.785 | 0.442 | 0.528 |
| 1.81 | 0.707 | 0.758 | 0.448 | 0.561 |
| 2.38 | 0.766 | 0.728 | 0.458 | 0.540 |
| 2.96 | 0.816 | 0.698 | 0.471 | 0.405 |
| 3.54 | 0.853 | 0.670 | 0.490 | 0.372 |
| 4.12 | 0.839 | 0.678 | 0.488 | 0.592 |
| 4.71 | 0.847 | 0.672 | 0.492 | 0.647 |

Hop 4 takes the ion from the site of atom 4 in cell [1 0 0] to that of atom 2. At the highest image its neighbours are Sn at 1.96, Rb at 2.65, F at 2.68, F at 2.80, Rb at 2.86, F at 3.12 Å. The tries that converged had saddles at 0.538, 0.539 and 0.540 eV.

| Path (Å) | x | y | z | Energy (eV) |
| --- | --- | --- | --- | --- |
| 0.00 | 1.043 | 0.333 | 0.438 | 0.449 |
| 0.52 | 1.019 | 0.367 | 0.437 | 0.468 |
| 1.05 | 0.995 | 0.419 | 0.436 | 0.513 |
| 1.57 | 0.971 | 0.477 | 0.439 | 0.538 |
| 2.11 | 0.948 | 0.532 | 0.447 | 0.500 |
| 2.66 | 0.927 | 0.577 | 0.459 | 0.388 |
| 3.20 | 0.909 | 0.613 | 0.475 | 0.218 |
| 3.75 | 0.898 | 0.637 | 0.485 | 0.072 |
| 4.29 | 0.892 | 0.657 | 0.490 | 0.009 |

Hop 5 takes the ion from the site of atom 7 in cell [0 0 0] to that of atom 6. At the highest image its neighbours are Sn at 2.00, F at 2.66, Sn at 2.71, Rb at 2.86, F at 2.90, F at 2.92 Å. The tries that converged had saddles at 0.636, 0.634 and 0.634 eV.

| Path (Å) | x | y | z | Energy (eV) |
| --- | --- | --- | --- | --- |
| 0.00 | 0.895 | 0.405 | 0.117 | 0.633 |
| 0.37 | 0.877 | 0.428 | 0.126 | 0.634 |
| 0.78 | 0.857 | 0.457 | 0.138 | 0.606 |
| 1.19 | 0.840 | 0.488 | 0.152 | 0.580 |
| 1.60 | 0.824 | 0.531 | 0.160 | 0.574 |
| 2.01 | 0.808 | 0.577 | 0.163 | 0.552 |
| 2.43 | 0.791 | 0.622 | 0.165 | 0.510 |
| 2.85 | 0.774 | 0.662 | 0.164 | 0.466 |
| 3.28 | 0.758 | 0.690 | 0.165 | 0.454 |

Hop 6 takes the ion from the site of atom 14 in cell [0 1 0] to that of atom 2. At the highest image its neighbours are Sn at 1.98, K at 2.63, F at 2.67, K at 2.76, F at 2.86, F at 2.91 Å. The tries that converged had saddles at 0.558, 0.555 and 0.553 eV.

| Path (Å) | x | y | z | Energy (eV) |
| --- | --- | --- | --- | --- |
| 0.00 | 0.800 | 1.019 | 0.436 | 0.449 |
| 0.51 | 0.813 | 0.974 | 0.436 | 0.470 |
| 1.01 | 0.830 | 0.914 | 0.439 | 0.521 |
| 1.51 | 0.850 | 0.857 | 0.445 | 0.553 |
| 2.04 | 0.869 | 0.802 | 0.456 | 0.510 |
| 2.57 | 0.887 | 0.749 | 0.469 | 0.367 |
| 3.10 | 0.896 | 0.707 | 0.479 | 0.188 |
| 3.64 | 0.896 | 0.676 | 0.484 | 0.058 |
| 4.17 | 0.894 | 0.650 | 0.489 | 0.009 |

Hop 7 takes the ion from the site of atom 9 in cell [0 0 0] to that of atom 7. At the highest image its neighbours are Sn at 1.98, K at 2.62, F at 2.68, F at 2.87, F at 2.89, Rb at 2.90 Å. The tries that converged had saddles at 0.548, 0.552 and 0.547 eV.

| Path (Å) | x | y | z | Energy (eV) |
| --- | --- | --- | --- | --- |
| 0.00 | 0.578 | 0.424 | 0.172 | 0.456 |
| 0.49 | 0.624 | 0.412 | 0.170 | 0.478 |
| 0.98 | 0.680 | 0.396 | 0.166 | 0.525 |
| 1.45 | 0.731 | 0.381 | 0.161 | 0.547 |
| 1.98 | 0.783 | 0.368 | 0.150 | 0.498 |
| 2.51 | 0.830 | 0.358 | 0.138 | 0.356 |
| 3.03 | 0.867 | 0.355 | 0.129 | 0.188 |
| 3.54 | 0.894 | 0.357 | 0.124 | 0.064 |
| 4.06 | 0.917 | 0.362 | 0.120 | 0.012 |

Hop 8 takes the ion from the site of atom 15 in cell [1 0 0] to that of atom 7. At the highest image its neighbours are Sn at 1.96, Rb at 2.65, F at 2.66, K at 2.72, F at 2.80, F at 3.01 Å. The tries that converged had saddles at 0.575, 0.576 and 0.577 eV.

| Path (Å) | x | y | z | Energy (eV) |
| --- | --- | --- | --- | --- |
| 0.00 | 1.263 | 0.178 | 0.174 | 0.456 |
| 0.55 | 1.226 | 0.201 | 0.177 | 0.483 |
| 1.10 | 1.172 | 0.225 | 0.177 | 0.544 |
| 1.64 | 1.110 | 0.253 | 0.174 | 0.575 |
| 2.21 | 1.051 | 0.282 | 0.165 | 0.527 |
| 2.77 | 0.999 | 0.312 | 0.150 | 0.395 |
| 3.33 | 0.957 | 0.340 | 0.133 | 0.208 |
| 3.88 | 0.929 | 0.356 | 0.123 | 0.065 |
| 4.43 | 0.910 | 0.366 | 0.118 | 0.013 |

Hop 9 takes the ion from the site of atom 5 in cell [1 0 0] to that of atom 2. At the highest image its neighbours are Sn at 1.96, K at 2.58, F at 2.67, F at 2.82, Rb at 2.84, F at 2.88 Å. The tries that converged had saddles at 0.511, 0.512 and 0.513 eV.

| Path (Å) | x | y | z | Energy (eV) |
| --- | --- | --- | --- | --- |
| 0.00 | 1.227 | 0.595 | 0.428 | 0.448 |
| 0.44 | 1.184 | 0.606 | 0.429 | 0.466 |
| 0.88 | 1.133 | 0.621 | 0.431 | 0.501 |
| 1.31 | 1.086 | 0.636 | 0.436 | 0.511 |
| 1.87 | 1.030 | 0.650 | 0.445 | 0.466 |
| 2.42 | 0.981 | 0.660 | 0.459 | 0.346 |
| 2.96 | 0.941 | 0.664 | 0.473 | 0.181 |
| 3.49 | 0.912 | 0.662 | 0.482 | 0.050 |
| 4.00 | 0.890 | 0.657 | 0.489 | 0.002 |

Hop 12 takes the ion from the site of atom 18 in cell [1 −1 0] to that of atom 7. At the highest image its neighbours are Sn at 1.96, K at 2.58, F at 2.67, K at 2.71, F at 2.82, F at 2.88 Å. The tries that converged had saddles at 0.535, 0.534 and 0.533 eV.

| Path (Å) | x | y | z | Energy (eV) |
| --- | --- | --- | --- | --- |
| 0.00 | 1.003 | -0.004 | 0.183 | 0.454 |
| 0.61 | 0.983 | 0.064 | 0.182 | 0.493 |
| 1.23 | 0.960 | 0.136 | 0.177 | 0.533 |
| 1.67 | 0.944 | 0.183 | 0.171 | 0.523 |
| 2.12 | 0.931 | 0.228 | 0.162 | 0.461 |
| 2.59 | 0.917 | 0.274 | 0.149 | 0.336 |
| 3.06 | 0.910 | 0.314 | 0.136 | 0.183 |
| 3.53 | 0.908 | 0.344 | 0.127 | 0.062 |
| 3.99 | 0.911 | 0.366 | 0.120 | 0.012 |

Hop 14 takes the ion from the site of atom 12 in cell [0 0 0] to that of atom 10. At the highest image its neighbours are Sn at 1.96, F at 2.82, F at 2.94, F at 3.09, Rb at 3.11, Ag at 3.14 Å. The tries that converged had saddles at 0.072, 0.072 and 0.071 eV.

| Path (Å) | x | y | z | Energy (eV) |
| --- | --- | --- | --- | --- |
| 0.00 | 0.779 | 0.287 | 0.694 | 0.071 |
| 0.15 | 0.786 | 0.279 | 0.695 | 0.068 |
| 0.30 | 0.791 | 0.271 | 0.695 | 0.066 |
| 0.44 | 0.796 | 0.263 | 0.696 | 0.064 |
| 0.59 | 0.802 | 0.255 | 0.697 | 0.063 |
| 0.74 | 0.808 | 0.247 | 0.700 | 0.061 |
| 0.89 | 0.814 | 0.240 | 0.703 | 0.059 |
| 1.04 | 0.821 | 0.232 | 0.707 | 0.058 |
| 1.19 | 0.827 | 0.222 | 0.712 | 0.059 |

Hop 15 takes the ion from the site of atom 12 in cell [0 0 0] to that of atom 1. At the highest image its neighbours are Sn at 1.98, F at 2.86, F at 2.89, Sn at 2.97, F at 3.11, F at 3.26 Å. The tries that converged had saddles at 0.091, 0.090 and 0.091 eV.

| Path (Å) | x | y | z | Energy (eV) |
| --- | --- | --- | --- | --- |
| 0.00 | 0.587 | 0.437 | 0.695 | 0.067 |
| 0.21 | 0.570 | 0.446 | 0.698 | 0.071 |
| 0.42 | 0.552 | 0.455 | 0.702 | 0.080 |
| 0.63 | 0.536 | 0.463 | 0.707 | 0.087 |
| 0.85 | 0.519 | 0.471 | 0.713 | 0.090 |
| 1.10 | 0.501 | 0.480 | 0.722 | 0.085 |
| 1.34 | 0.485 | 0.487 | 0.731 | 0.074 |
| 1.57 | 0.470 | 0.491 | 0.740 | 0.064 |
| 1.81 | 0.461 | 0.491 | 0.750 | 0.060 |

Hop 16 takes the ion from the site of atom 10 in cell [−1 1 0] to that of atom 8. At the highest image its neighbours are Sn at 1.98, F at 2.85, F at 2.90, Sn at 3.06, F at 3.17, Rb at 3.32 Å. The tries that converged had saddles at 0.087, 0.089 and 0.088 eV.

| Path (Å) | x | y | z | Energy (eV) |
| --- | --- | --- | --- | --- |
| 0.00 | -0.051 | 0.924 | 0.861 | 0.056 |
| 0.22 | -0.046 | 0.909 | 0.870 | 0.061 |
| 0.44 | -0.038 | 0.890 | 0.877 | 0.071 |
| 0.66 | -0.029 | 0.872 | 0.883 | 0.081 |
| 0.87 | -0.018 | 0.852 | 0.891 | 0.087 |
| 1.09 | -0.007 | 0.833 | 0.897 | 0.087 |
| 1.30 | 0.005 | 0.814 | 0.903 | 0.082 |
| 1.52 | 0.017 | 0.795 | 0.909 | 0.074 |
| 1.74 | 0.028 | 0.774 | 0.914 | 0.072 |

Hop 22 takes the ion from the site of atom 16 in cell [0 0 0] to that of atom 6. At the highest image its neighbours are Sn at 2.12, Sn at 2.62, F at 2.68, F at 2.80, F at 2.81, K at 3.21 Å. The tries that converged had saddles at 0.635, 0.638 and 0.636 eV.

| Path (Å) | x | y | z | Energy (eV) |
| --- | --- | --- | --- | --- |
| 0.00 | 0.434 | 0.849 | 0.096 | 0.635 |
| 0.41 | 0.456 | 0.837 | 0.098 | 0.632 |
| 0.84 | 0.497 | 0.817 | 0.106 | 0.595 |
| 1.26 | 0.540 | 0.799 | 0.117 | 0.475 |
| 1.67 | 0.581 | 0.779 | 0.127 | 0.325 |
| 2.07 | 0.621 | 0.758 | 0.136 | 0.188 |
| 2.46 | 0.664 | 0.739 | 0.142 | 0.086 |
| 2.86 | 0.703 | 0.728 | 0.145 | 0.027 |
| 3.26 | 0.729 | 0.724 | 0.148 | 0.017 |

Hop 23 takes the ion from the site of atom 17 in cell [0 0 0] to that of atom 10. At the highest image its neighbours are Sn at 1.97, Ag at 2.70, F at 2.84, F at 2.85, F at 2.96, Sn at 3.04 Å. The tries that converged had saddles at 0.398, 0.391 and 0.393 eV.

| Path (Å) | x | y | z | Energy (eV) |
| --- | --- | --- | --- | --- |
| 0.00 | 0.714 | 0.217 | 0.965 | 0.072 |
| 0.71 | 0.748 | 0.191 | 0.958 | 0.111 |
| 1.42 | 0.785 | 0.175 | 0.937 | 0.199 |
| 2.13 | 0.829 | 0.157 | 0.903 | 0.323 |
| 2.85 | 0.864 | 0.133 | 0.870 | 0.391 |
| 3.54 | 0.889 | 0.108 | 0.841 | 0.337 |
| 4.23 | 0.907 | 0.087 | 0.813 | 0.211 |
| 4.92 | 0.915 | 0.080 | 0.786 | 0.109 |
| 5.61 | 0.918 | 0.079 | 0.758 | 0.063 |

Hop 24 takes the ion from the site of atom 3 in cell [0 0 0] to that of atom 1. At the highest image its neighbours are Sn at 1.97, Ag at 2.74, F at 2.83, F at 2.85, F at 2.94, Sn at 2.99 Å. The tries that converged had saddles at 0.408, 0.409 and 0.414 eV.

| Path (Å) | x | y | z | Energy (eV) |
| --- | --- | --- | --- | --- |
| 0.00 | 0.111 | 0.780 | 0.647 | 0.066 |
| 0.69 | 0.147 | 0.743 | 0.650 | 0.105 |
| 1.39 | 0.177 | 0.701 | 0.665 | 0.191 |
| 2.11 | 0.212 | 0.641 | 0.696 | 0.328 |
| 2.84 | 0.251 | 0.586 | 0.730 | 0.408 |
| 3.55 | 0.289 | 0.545 | 0.761 | 0.349 |
| 4.25 | 0.323 | 0.510 | 0.793 | 0.217 |
| 4.94 | 0.342 | 0.488 | 0.825 | 0.113 |
| 5.62 | 0.354 | 0.471 | 0.853 | 0.066 |

Hop 25 takes the ion from the site of atom 18 in cell [0 −1 0] to that of atom 15. At the highest image its neighbours are Sn at 2.11, F at 2.56, Sn at 2.76, Rb at 2.82, F at 2.89, Sn at 3.11 Å. The tries that converged had saddles at 0.895, 0.893 and 0.892 eV.

| Path (Å) | x | y | z | Energy (eV) |
| --- | --- | --- | --- | --- |
| 0.00 | 0.038 | -0.044 | 0.161 | 0.015 |
| 1.20 | 0.024 | -0.067 | 0.112 | 0.198 |
| 2.40 | 0.050 | -0.103 | 0.044 | 0.641 |
| 3.61 | 0.089 | -0.132 | 0.002 | 0.798 |
| 4.80 | 0.188 | -0.154 | 0.008 | 0.803 |
| 5.98 | 0.290 | -0.143 | 0.044 | 0.892 |
| 7.21 | 0.336 | -0.067 | 0.094 | 0.723 |
| 8.44 | 0.315 | 0.048 | 0.142 | 0.215 |
| 9.67 | 0.289 | 0.158 | 0.157 | 0.011 |

Hop 26 takes the ion from the site of atom 14 in cell [0 1 0] to that of atom 13. At the highest image its neighbours are Sn at 1.99, F at 2.51, K at 2.62, F at 2.73, F at 3.52, K at 3.69 Å. The tries that converged had saddles at 1.203, 1.205 and 1.206 eV.

| Path (Å) | x | y | z | Energy (eV) |
| --- | --- | --- | --- | --- |
| 0.00 | 0.799 | 1.055 | 0.458 | 0.648 |
| 0.80 | 0.801 | 1.035 | 0.450 | 0.691 |
| 1.60 | 0.782 | 1.016 | 0.442 | 0.795 |
| 2.39 | 0.719 | 0.987 | 0.438 | 1.038 |
| 3.18 | 0.643 | 0.946 | 0.443 | 1.203 |
| 4.30 | 0.559 | 0.870 | 0.455 | 0.890 |
| 5.41 | 0.529 | 0.840 | 0.454 | 0.777 |
| 6.53 | 0.516 | 0.825 | 0.464 | 0.253 |
| 7.65 | 0.514 | 0.854 | 0.462 | 0.006 |

Hop 27 takes the ion from the site of atom 5 in cell [0 0 0] to that of atom 4. At the highest image its neighbours are Sn at 2.09, F at 2.55, Rb at 2.79, Sn at 2.85, F at 2.92, Sn at 3.02 Å. The tries that converged had saddles at 0.931, 1.391 and 1.609 eV.

| Path (Å) | x | y | z | Energy (eV) |
| --- | --- | --- | --- | --- |
| 0.00 | 0.282 | 0.542 | 0.453 | 0.010 |
| 1.22 | 0.328 | 0.533 | 0.497 | 0.197 |
| 2.45 | 0.398 | 0.479 | 0.562 | 0.625 |
| 3.66 | 0.451 | 0.422 | 0.607 | 0.817 |
| 4.87 | 0.473 | 0.333 | 0.605 | 0.826 |
| 6.08 | 0.443 | 0.250 | 0.573 | 0.931 |
| 7.40 | 0.343 | 0.216 | 0.520 | 0.736 |
| 8.72 | 0.194 | 0.260 | 0.470 | 0.208 |
| 10.05 | 0.073 | 0.290 | 0.458 | 0.003 |

Hop 28 takes the ion from the site of atom 9 in cell [0 0 0] to that of atom 6. At the highest image its neighbours are Sn at 1.99, F at 2.51, F at 2.73, Rb at 2.76, F at 3.48, K at 3.67 Å. The tries that converged had saddles at 1.220, 1.221 and 1.219 eV.

| Path (Å) | x | y | z | Energy (eV) |
| --- | --- | --- | --- | --- |
| 0.00 | 0.529 | 0.430 | 0.145 | 0.637 |
| 0.79 | 0.551 | 0.428 | 0.156 | 0.684 |
| 1.59 | 0.573 | 0.450 | 0.167 | 0.800 |
| 2.38 | 0.603 | 0.513 | 0.169 | 1.054 |
| 3.17 | 0.642 | 0.592 | 0.164 | 1.219 |
| 4.29 | 0.713 | 0.683 | 0.151 | 0.900 |
| 5.42 | 0.744 | 0.713 | 0.152 | 0.774 |
| 6.55 | 0.752 | 0.728 | 0.144 | 0.258 |
| 7.69 | 0.728 | 0.731 | 0.145 | 0.012 |

Hop 29 takes the ion from the site of atom 8 in cell [1 0 −1] to that of atom 7. At the highest image its neighbours are Sn at 2.08, F at 2.74, F at 2.75, F at 2.76, Sn at 2.77, Rb at 2.84 Å. The tries that converged had saddles at 0.968, 0.944 and 0.963 eV.

| Path (Å) | x | y | z | Energy (eV) |
| --- | --- | --- | --- | --- |
| 0.00 | 1.070 | 0.639 | -0.061 | 0.455 |
| 0.86 | 1.065 | 0.614 | -0.051 | 0.496 |
| 1.74 | 1.048 | 0.590 | -0.043 | 0.648 |
| 2.63 | 1.011 | 0.539 | -0.012 | 0.944 |
| 3.31 | 0.997 | 0.489 | 0.014 | 0.719 |
| 3.99 | 0.978 | 0.445 | 0.040 | 0.384 |
| 4.67 | 0.952 | 0.412 | 0.067 | 0.165 |
| 5.33 | 0.935 | 0.394 | 0.085 | 0.088 |
| 5.99 | 0.925 | 0.382 | 0.096 | 0.056 |

Hop 30 takes the ion from the site of atom 12 in cell [0 0 0] to that of atom 2. At the highest image its neighbours are Sn at 2.08, F at 2.75, F at 2.76, Sn at 2.78, F at 2.78, Sn at 2.80 Å. The tries that converged had saddles at 0.938, 0.954 and 0.945 eV.

| Path (Å) | x | y | z | Energy (eV) |
| --- | --- | --- | --- | --- |
| 0.00 | 0.705 | 0.409 | 0.668 | 0.449 |
| 0.89 | 0.728 | 0.420 | 0.657 | 0.492 |
| 1.76 | 0.748 | 0.442 | 0.650 | 0.663 |
| 2.63 | 0.782 | 0.495 | 0.618 | 0.938 |
| 3.29 | 0.818 | 0.521 | 0.594 | 0.695 |
| 3.94 | 0.847 | 0.552 | 0.569 | 0.371 |
| 4.60 | 0.866 | 0.589 | 0.542 | 0.165 |
| 5.25 | 0.878 | 0.615 | 0.523 | 0.090 |
| 5.92 | 0.885 | 0.630 | 0.512 | 0.059 |

Hop 31 takes the ion from the site of atom 3 in cell [1 0 0] to that of atom 2. At the highest image its neighbours are Sn at 2.16, Sn at 2.47, F at 2.66, F at 2.70, Sn at 2.88, F at 2.90 Å. The tries that converged had saddles at 1.082, 1.077 and 1.072 eV.

| Path (Å) | x | y | z | Energy (eV) |
| --- | --- | --- | --- | --- |
| 0.00 | 1.102 | 0.750 | 0.651 | 0.451 |
| 0.98 | 1.061 | 0.733 | 0.647 | 0.596 |
| 1.95 | 1.002 | 0.711 | 0.609 | 1.072 |
| 2.68 | 0.979 | 0.689 | 0.583 | 0.835 |
| 3.38 | 0.951 | 0.673 | 0.556 | 0.558 |
| 4.07 | 0.928 | 0.663 | 0.534 | 0.384 |
| 4.77 | 0.910 | 0.657 | 0.518 | 0.227 |
| 5.49 | 0.898 | 0.653 | 0.509 | 0.118 |
| 6.21 | 0.893 | 0.651 | 0.504 | 0.068 |

Hop 32 takes the ion from the site of atom 17 in cell [0 0 −1] to that of atom 7. At the highest image its neighbours are Sn at 2.08, Sn at 2.55, F at 2.66, F at 2.73, F at 2.78, F at 2.86 Å. The tries that converged had saddles at 1.025, 1.026 and 1.025 eV.

| Path (Å) | x | y | z | Energy (eV) |
| --- | --- | --- | --- | --- |
| 0.00 | 0.740 | 0.234 | -0.044 | 0.458 |
| 0.85 | 0.743 | 0.261 | -0.045 | 0.517 |
| 1.70 | 0.754 | 0.280 | -0.040 | 0.688 |
| 2.56 | 0.791 | 0.298 | -0.004 | 1.025 |
| 3.49 | 0.835 | 0.313 | 0.029 | 0.807 |
| 4.41 | 0.871 | 0.337 | 0.062 | 0.516 |
| 5.32 | 0.896 | 0.355 | 0.087 | 0.293 |
| 6.23 | 0.907 | 0.366 | 0.100 | 0.130 |
| 7.13 | 0.910 | 0.371 | 0.106 | 0.063 |

Hop 33 takes the ion from the site of atom 8 in cell [0 0 0] to that of atom 3. At the highest image its neighbours are Sn at 1.96, F at 2.67, Rb at 2.72, F at 2.73, F at 2.78, F at 2.91 Å. The tries that converged had saddles at 0.660, 1.088 and 1.088 eV.

| Path (Å) | x | y | z | Energy (eV) |
| --- | --- | --- | --- | --- |
| 0.00 | 0.029 | 0.773 | 0.916 | 0.067 |
| 1.75 | 0.105 | 0.655 | 0.945 | 0.296 |
| 3.50 | 0.163 | 0.568 | 0.961 | 0.660 |
| 5.32 | 0.074 | 0.613 | 0.936 | 0.512 |
| 7.15 | 0.011 | 0.647 | 0.842 | 0.462 |
| 8.96 | 0.058 | 0.698 | 0.729 | 0.284 |
| 10.76 | 0.139 | 0.779 | 0.641 | 0.365 |
| 12.54 | 0.127 | 0.788 | 0.643 | 0.256 |
| 14.32 | 0.107 | 0.793 | 0.646 | 0.056 |

Hop 35 takes the ion from the site of atom 5 in cell [0 0 0] to that of atom 3. At the highest image its neighbours are Sn at 2.08, K at 2.59, F at 2.60, F at 2.69, F at 2.72, F at 2.89 Å. The tries that converged had saddles at 0.775, 0.768 and 0.780 eV.

| Path (Å) | x | y | z | Energy (eV) |
| --- | --- | --- | --- | --- |
| 0.00 | 0.257 | 0.583 | 0.428 | 0.067 |
| 0.79 | 0.267 | 0.588 | 0.458 | 0.151 |
| 1.58 | 0.279 | 0.597 | 0.505 | 0.410 |
| 2.37 | 0.281 | 0.606 | 0.541 | 0.685 |
| 3.17 | 0.278 | 0.614 | 0.574 | 0.768 |
| 4.10 | 0.258 | 0.632 | 0.616 | 0.601 |
| 5.04 | 0.211 | 0.657 | 0.634 | 0.390 |
| 6.00 | 0.151 | 0.695 | 0.646 | 0.115 |
| 6.95 | 0.102 | 0.732 | 0.658 | 0.002 |

Hop 36 takes the ion from the site of atom 18 in cell [1 −1 1] to that of atom 17. At the highest image its neighbours are Sn at 2.07, F at 2.59, K at 2.61, F at 2.69, F at 2.72, F at 2.92 Å. The tries that converged had saddles at 0.785, 0.799 and 0.799 eV.

| Path (Å) | x | y | z | Energy (eV) |
| --- | --- | --- | --- | --- |
| 0.00 | 1.012 | -0.031 | 1.180 | 0.062 |
| 0.80 | 0.993 | -0.025 | 1.155 | 0.141 |
| 1.59 | 0.959 | -0.013 | 1.109 | 0.414 |
| 2.37 | 0.933 | 0.002 | 1.075 | 0.700 |
| 3.15 | 0.909 | 0.020 | 1.041 | 0.785 |
| 4.08 | 0.871 | 0.060 | 0.999 | 0.618 |
| 5.01 | 0.837 | 0.114 | 0.980 | 0.402 |
| 5.94 | 0.796 | 0.178 | 0.967 | 0.133 |
| 6.87 | 0.755 | 0.233 | 0.955 | 0.011 |

Hop 37 takes the ion from the site of atom 17 in cell [0 0 −1] to that of atom 9. At the highest image its neighbours are Sn at 2.07, K at 2.55, F at 2.61, F at 2.66, F at 2.79, F at 3.01 Å. The tries that converged had saddles at 0.890, 0.893 and 0.893 eV.

| Path (Å) | x | y | z | Energy (eV) |
| --- | --- | --- | --- | --- |
| 0.00 | 0.736 | 0.254 | -0.051 | 0.012 |
| 1.37 | 0.675 | 0.293 | -0.043 | 0.133 |
| 2.74 | 0.595 | 0.331 | -0.021 | 0.579 |
| 4.12 | 0.563 | 0.372 | 0.037 | 0.890 |
| 5.87 | 0.541 | 0.413 | 0.114 | 0.435 |
| 7.63 | 0.550 | 0.435 | 0.170 | 0.084 |
| 9.37 | 0.551 | 0.437 | 0.161 | 0.309 |
| 11.10 | 0.548 | 0.442 | 0.170 | 0.292 |
| 12.84 | 0.544 | 0.441 | 0.175 | 0.063 |

Hop 38 takes the ion from the site of atom 14 in cell [−1 1 0] to that of atom 3. At the highest image its neighbours are Sn at 2.07, K at 2.56, F at 2.59, F at 2.70, F at 2.73, F at 2.98 Å. The tries that converged had saddles at 0.907, 0.913 and 0.909 eV.

| Path (Å) | x | y | z | Energy (eV) |
| --- | --- | --- | --- | --- |
| 0.00 | -0.214 | 1.050 | 0.437 | 0.067 |
| 1.71 | -0.216 | 1.048 | 0.435 | 0.294 |
| 3.42 | -0.209 | 1.042 | 0.441 | 0.327 |
| 5.15 | -0.208 | 1.043 | 0.439 | 0.086 |
| 6.89 | -0.153 | 1.029 | 0.502 | 0.472 |
| 8.62 | -0.088 | 0.983 | 0.573 | 0.907 |
| 10.09 | -0.017 | 0.914 | 0.633 | 0.510 |
| 11.57 | 0.041 | 0.815 | 0.650 | 0.088 |
| 13.05 | 0.087 | 0.751 | 0.656 | 0.009 |

Hop 39 takes the ion from the site of atom 18 in cell [1 −1 0] to that of atom 14. At the highest image its neighbours are K at 2.33, K at 2.36, Rb at 2.53, F at 2.69, F at 2.86, F at 2.92 Å. The tries that converged had saddles at 1.982, 1.979 and 1.991 eV.

| Path (Å) | x | y | z | Energy (eV) |
| --- | --- | --- | --- | --- |
| 0.00 | 1.011 | -0.031 | 0.185 | 0.009 |
| 1.35 | 0.976 | 0.021 | 0.194 | 0.236 |
| 2.69 | 0.942 | 0.108 | 0.209 | 0.873 |
| 4.02 | 0.930 | 0.165 | 0.233 | 1.380 |
| 5.35 | 0.867 | 0.159 | 0.310 | 1.979 |
| 6.25 | 0.839 | 0.101 | 0.361 | 1.807 |
| 7.15 | 0.809 | 0.045 | 0.411 | 0.617 |
| 8.06 | 0.790 | 0.043 | 0.431 | 0.041 |
| 8.98 | 0.790 | 0.048 | 0.434 | 0.011 |

Hop 40 takes the ion from the site of atom 15 in cell [0 1 0] to that of atom 13. At the highest image its neighbours are K at 2.36, K at 2.39, Rb at 2.71, F at 2.86, F at 2.99, F at 3.01 Å.

| Path (Å) | x | y | z | Energy (eV) |
| --- | --- | --- | --- | --- |
| 0.00 | 0.289 | 1.152 | 0.182 | 0.645 |
| 1.08 | 0.289 | 1.144 | 0.198 | 0.742 |
| 2.17 | 0.314 | 1.128 | 0.248 | 1.909 |
| 3.25 | 0.374 | 1.108 | 0.314 | 2.522 |
| 4.08 | 0.433 | 1.040 | 0.362 | 2.177 |
| 4.90 | 0.488 | 0.960 | 0.404 | 0.857 |
| 5.72 | 0.506 | 0.898 | 0.424 | 0.383 |
| 6.54 | 0.514 | 0.869 | 0.430 | 0.114 |
| 7.37 | 0.524 | 0.851 | 0.427 | 0.014 |

Hop 42 takes the ion from the site of atom 18 in cell [1 0 0] to that of atom 6. At the highest image its neighbours are Sn at 2.13, F at 2.54, K at 2.54, F at 2.63, F at 2.80, Sn at 2.86 Å. The tries that converged had saddles at 1.478, 1.478 and 1.480 eV.

| Path (Å) | x | y | z | Energy (eV) |
| --- | --- | --- | --- | --- |
| 0.00 | 1.018 | 0.960 | 0.181 | 0.637 |
| 1.20 | 0.978 | 0.961 | 0.139 | 0.922 |
| 2.39 | 0.939 | 0.971 | 0.092 | 1.346 |
| 3.58 | 0.895 | 1.002 | 0.044 | 1.478 |
| 4.81 | 0.849 | 1.036 | 0.012 | 1.395 |
| 6.01 | 0.803 | 0.967 | 0.011 | 1.408 |
| 7.21 | 0.769 | 0.854 | 0.045 | 1.088 |
| 8.40 | 0.761 | 0.764 | 0.113 | 0.274 |
| 9.59 | 0.742 | 0.708 | 0.170 | 0.011 |

Hop 43 takes the ion from the site of atom 13 in cell [0 0 0] to that of atom 5. At the highest image its neighbours are Sn at 2.08, F at 2.48, K at 2.61, F at 2.62, F at 2.71, Sn at 2.86 Å. The tries that converged had saddles at 1.508 and 0.952 eV.

| Path (Å) | x | y | z | Energy (eV) |
| --- | --- | --- | --- | --- |
| 0.00 | 0.523 | 0.848 | 0.440 | 0.003 |
| 1.75 | 0.506 | 0.797 | 0.473 | 0.175 |
| 3.51 | 0.479 | 0.714 | 0.553 | 0.758 |
| 5.26 | 0.391 | 0.744 | 0.608 | 0.829 |
| 7.01 | 0.306 | 0.687 | 0.616 | 0.952 |
| 8.70 | 0.200 | 0.701 | 0.615 | 0.772 |
| 10.38 | 0.264 | 0.633 | 0.572 | 0.899 |
| 12.04 | 0.273 | 0.606 | 0.499 | 0.470 |
| 13.68 | 0.257 | 0.579 | 0.430 | 0.004 |

Hop 45 takes the ion from the site of atom 18 in cell [0 0 0] to that of atom 5. At the highest image its neighbours are K at 2.37, K at 2.39, Rb at 2.50, F at 2.65, F at 2.86, F at 2.87 Å. The tries that converged had saddles at 2.126, 2.120 and 2.126 eV.

| Path (Å) | x | y | z | Energy (eV) |
| --- | --- | --- | --- | --- |
| 0.00 | 0.015 | 0.964 | 0.184 | 0.002 |
| 1.08 | 0.019 | 0.959 | 0.193 | 0.179 |
| 2.15 | -0.007 | 0.896 | 0.248 | 1.821 |
| 3.21 | -0.034 | 0.817 | 0.305 | 2.120 |
| 4.30 | -0.003 | 0.728 | 0.364 | 1.863 |
| 5.39 | 0.038 | 0.689 | 0.396 | 1.106 |
| 6.46 | 0.110 | 0.665 | 0.405 | 0.705 |
| 7.51 | 0.197 | 0.624 | 0.413 | 0.220 |
| 8.56 | 0.258 | 0.584 | 0.423 | 0.011 |

Hop 46 takes the ion from the site of atom 13 in cell [0 0 0] to that of atom 12. At the highest image its neighbours are Sn at 2.08, F at 2.59, Rb at 2.69, F at 2.72, F at 2.76, F at 2.81 Å. The tries that converged had saddles at 0.903, 0.904 and 0.903 eV.

| Path (Å) | x | y | z | Energy (eV) |
| --- | --- | --- | --- | --- |
| 0.00 | 0.523 | 0.850 | 0.441 | 0.059 |
| 0.94 | 0.525 | 0.839 | 0.446 | 0.070 |
| 1.88 | 0.516 | 0.781 | 0.480 | 0.248 |
| 2.81 | 0.511 | 0.716 | 0.527 | 0.659 |
| 3.75 | 0.514 | 0.670 | 0.562 | 0.828 |
| 4.69 | 0.544 | 0.610 | 0.597 | 0.903 |
| 6.46 | 0.624 | 0.476 | 0.662 | 0.188 |
| 8.24 | 0.705 | 0.402 | 0.675 | 0.130 |
| 10.01 | 0.695 | 0.406 | 0.676 | 0.648 |

Hop 47 takes the ion from the site of atom 8 in cell [1 0 −1] to that of atom 6. At the highest image its neighbours are Sn at 2.08, F at 2.59, Rb at 2.68, F at 2.72, F at 2.74, F at 2.80 Å. The tries that converged had saddles at 0.928, 1.333 and 1.349 eV.

| Path (Å) | x | y | z | Energy (eV) |
| --- | --- | --- | --- | --- |
| 0.00 | 1.070 | 0.652 | -0.067 | 0.635 |
| 1.75 | 1.073 | 0.645 | -0.066 | 0.163 |
| 3.51 | 1.007 | 0.715 | -0.052 | 0.181 |
| 5.27 | 0.902 | 0.767 | 0.012 | 0.928 |
| 6.21 | 0.857 | 0.779 | 0.048 | 0.845 |
| 7.16 | 0.828 | 0.763 | 0.085 | 0.652 |
| 8.10 | 0.785 | 0.733 | 0.133 | 0.242 |
| 9.04 | 0.747 | 0.711 | 0.164 | 0.068 |
| 9.97 | 0.739 | 0.710 | 0.168 | 0.056 |

Hop 48 takes the ion from the site of atom 15 in cell [0 0 0] to that of atom 4. At the highest image its neighbours are K at 2.37, Rb at 2.48, Rb at 2.53, F at 2.57, F at 2.90, F at 2.91 Å. The tries that converged had saddles at 2.135, 2.135 and 2.135 eV.

| Path (Å) | x | y | z | Energy (eV) |
| --- | --- | --- | --- | --- |
| 0.00 | 0.283 | 0.158 | 0.187 | 0.009 |
| 1.54 | 0.206 | 0.207 | 0.214 | 0.434 |
| 3.09 | 0.070 | 0.255 | 0.226 | 0.984 |
| 4.65 | -0.028 | 0.259 | 0.231 | 1.194 |
| 6.22 | -0.036 | 0.303 | 0.304 | 2.135 |
| 7.06 | -0.012 | 0.324 | 0.348 | 1.969 |
| 7.90 | 0.016 | 0.336 | 0.395 | 0.808 |
| 8.73 | 0.039 | 0.323 | 0.422 | 0.081 |
| 9.55 | 0.059 | 0.313 | 0.429 | 0.014 |

A hop's forward barrier is its saddle less its start, and its backward one the saddle less its end. The last column is the furthest that any other atom ends from where it began, which is large when the hop rearranges its surroundings.

| Hop | Length (Å) | Start (eV) | Saddle (eV) | End (eV) | Forward (eV) | Back (eV) | Steps | Others move (Å) |
| --- | --- | --- | --- | --- | --- | --- | --- | --- |
| 1 | 2.64 | 0.449 | 0.647 | 0.647 | 0.198 | 0.000 | 141 | 0.69 |
| 2 | 2.64 | 0.003 | ends merged | 0.009 |  |  |  | 0.12 |
| 3 | 2.65 | 0.016 | ends merged | 0.012 |  |  |  | 0.07 |
| 4 | 2.65 | 0.449 | 0.538 | 0.009 | 0.089 | 0.528 | 47 | 2.49 |
| 5 | 2.65 | 0.633 | 0.634 | 0.454 | 0.001 | 0.180 | 70 | 0.74 |
| 6 | 2.65 | 0.449 | 0.553 | 0.009 | 0.104 | 0.544 | 64 | 2.30 |
| 7 | 2.65 | 0.456 | 0.547 | 0.012 | 0.091 | 0.535 | 52 | 2.26 |
| 8 | 2.65 | 0.456 | 0.575 | 0.013 | 0.119 | 0.562 | 62 | 2.54 |
| 9 | 2.66 | 0.448 | 0.511 | 0.002 | 0.063 | 0.509 | 63 | 2.24 |
| 10 | 2.67 | 0.013 | ends merged | 0.013 |  |  |  | 0.08 |
| 11 | 2.67 | 0.007 | ends merged | 0.008 |  |  |  | 0.06 |
| 12 | 2.67 | 0.454 | 0.533 | 0.012 | 0.080 | 0.522 | 52 | 2.28 |
| 13 | 2.68 | 0.067 | ends merged | 0.056 |  |  |  | 0.46 |
| 14 | 2.68 | 0.071 | 0.071 | 0.059 | 0.000 | 0.012 | 45 | 0.53 |
| 15 | 2.68 | 0.067 | 0.090 | 0.060 | 0.023 | 0.030 | 51 | 0.99 |
| 16 | 2.68 | 0.056 | 0.087 | 0.072 | 0.030 | 0.015 | 31 | 0.99 |
| 17 | 2.73 | 0.009 | ends merged | 0.007 |  |  |  | 0.05 |
| 18 | 2.74 | 0.015 | ends merged | 0.016 |  |  |  | 0.06 |
| 19 | 2.75 | 0.066 | ends merged | 0.062 |  |  |  | 0.08 |
| 20 | 2.75 | 0.005 | ends merged | 0.002 |  |  |  | 0.11 |
| 21 | 2.75 | 0.067 | ends merged | 0.071 |  |  |  | 0.11 |
| 22 | 2.77 | 0.635 | 0.635 | 0.017 | 0.000 | 0.618 | 55 | 0.64 |
| 23 | 2.78 | 0.072 | 0.391 | 0.063 | 0.319 | 0.328 | 61 | 2.70 |
| 24 | 2.79 | 0.066 | 0.408 | 0.066 | 0.341 | 0.341 | 72 | 2.74 |
| 25 | 2.82 | 0.015 | 0.892 | 0.011 | 0.877 | 0.880 | 195 | 2.66 |
| 26 | 2.83 | 0.648 | 1.203 | 0.006 | 0.555 | 1.197 | 105 | 2.50 |
| 27 | 2.85 | 0.010 | 0.931 | 0.003 | 0.922 | 0.929 | 209 | 2.65 |
| 28 | 2.85 | 0.637 | 1.219 | 0.012 | 0.582 | 1.208 | 107 | 2.43 |
| 29 | 2.90 | 0.455 | 0.944 | 0.056 | 0.489 | 0.888 | 107 | 1.38 |
| 30 | 2.90 | 0.449 | 0.938 | 0.059 | 0.489 | 0.879 | 91 | 1.37 |
| 31 | 2.93 | 0.451 | 1.072 | 0.068 | 0.621 | 1.004 | 95 | 2.55 |
| 32 | 2.93 | 0.458 | 1.025 | 0.063 | 0.567 | 0.962 | 167 | 2.56 |
| 33 | 3.04 | 0.067 | 0.660 | 0.056 | 0.593 | 0.604 | 367 | 2.82 |
| 34 | 3.07 | did not converge |  |  |  |  |  |  |
| 35 | 3.12 | 0.067 | 0.768 | 0.002 | 0.701 | 0.766 | 83 | 2.51 |
| 36 | 3.12 | 0.062 | 0.785 | 0.011 | 0.722 | 0.774 | 83 | 2.51 |
| 37 | 3.21 | 0.012 | 0.890 | 0.063 | 0.878 | 0.827 | 168 | 2.61 |
| 38 | 3.23 | 0.067 | 0.907 | 0.009 | 0.840 | 0.899 | 171 | 2.59 |
| 39 | 3.26 | 0.009 | 1.979 | 0.011 | 1.970 | 1.968 | 219 | 2.37 |
| 40 | 3.29 | 0.645 | 2.522 | 0.014 | 1.877 | 2.508 | 160 | 2.53 |
| 41 | 3.32 | did not converge |  |  |  |  |  |  |
| 42 | 3.33 | 0.637 | 1.478 | 0.011 | 0.841 | 1.466 | 177 | 2.39 |
| 43 | 3.34 | 0.003 | 0.952 | 0.004 | 0.950 | 0.949 | 269 | 2.53 |
| 44 | 3.34 | did not converge |  |  |  |  |  |  |
| 45 | 3.37 | 0.002 | 2.120 | 0.011 | 2.118 | 2.109 | 149 | 2.35 |
| 46 | 3.42 | 0.059 | 0.903 | 0.648 | 0.844 | 0.254 | 239 | 1.38 |
| 47 | 3.43 | 0.635 | 0.928 | 0.056 | 0.293 | 0.872 | 303 | 1.40 |
| 48 | 3.45 | 0.009 | 2.135 | 0.014 | 2.125 | 2.121 | 165 | 2.50 |

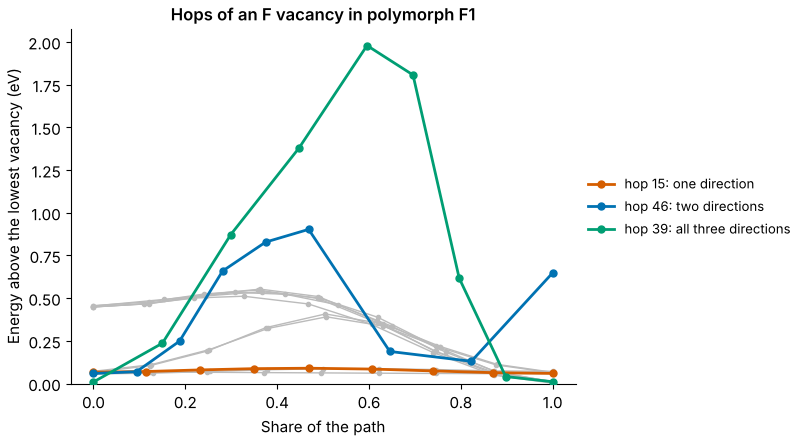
The energy along the ten lowest hops of an F vacancy in polymorph F1, and 2 more that open a way across, with a point for each image of the band. Those whose ends merged are left out. The coloured ones are those that first open a way across the crystal.

The ends also give a vacancy's energy on each kind of site. Where the lowest and highest differ, the vacancy can relax in more than one way.

| Atoms | Lowest end (eV) | Highest end (eV) |
| --- | --- | --- |
| 5 | 0.002 | 0.003 |
| 13 | 0.002 | 0.648 |
| 11 | 0.005 | 0.009 |
| 14 | 0.006 | 0.009 |
| 4 | 0.009 | 0.010 |
| 18 | 0.011 | 0.012 |
| 9 | 0.012 | 0.013 |
| 16 | 0.013 | 0.017 |
| 15 | 0.013 | 0.015 |
| 8 | 0.056 | 0.056 |
| 12 | 0.059 | 0.060 |
| 17 | 0.062 | 0.063 |
| 1 | 0.066 | 0.067 |
| 3 | 0.066 | 0.068 |
| 10 | 0.071 | 0.072 |
| 2 | 0.448 | 0.451 |
| 7 | 0.454 | 0.458 |
| 6 | 0.633 | 0.637 |

An easy hop may only rattle a vacancy between two sites. So the hops and their copies under the symmetry were added in order of their saddles, until they joined a site to its own image in another cell. That saddle, measured from the lowest vacancy, is the barrier to crossing the crystal.

| Crosses | Barrier (eV) | Set by hop |
| --- | --- | --- |
| along [1 −1 0] | 0.090 | 15 |
| within the (0 0 1) planes | 0.903 | 46 |
| in all three directions | 1.979 | 39 |

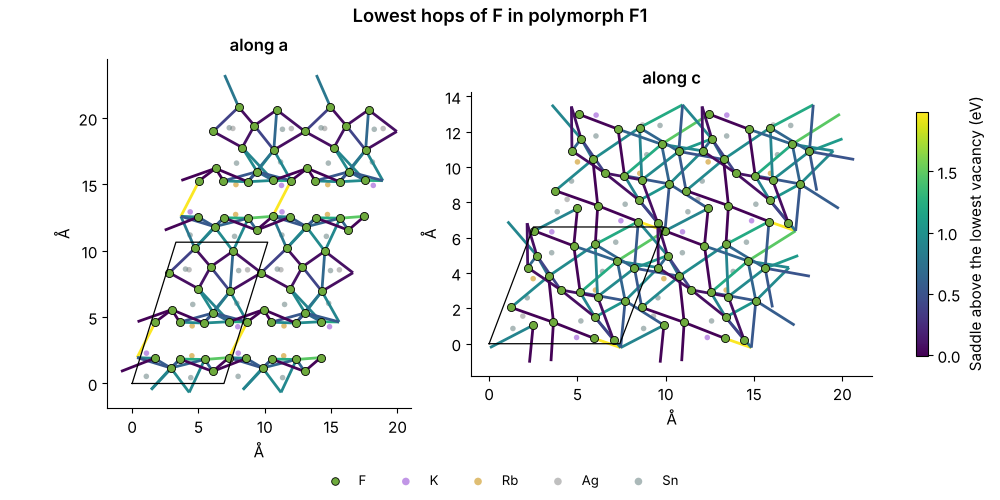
The F sites of polymorph F1 (outlined) and the hops between them whose saddles lie at most 1.98 eV above the lowest vacancy, drawn as straight lines and coloured by that height. They cross the crystal in all three directions. The black outline is the smallest cell (a, b, c = 7.44, 7.44, 11.21 Å; α, β, γ = 72°, 84°, 68°), whose axes needn't be the conventional cell's. Hops that overlap in projection may lie at different depths. Some lines join two sites that share one split vacancy.

A vacancy's strain and charge reach its images, so the limiting hops were found again in 3×3×2 cells (540 sites, 19.8 Å wide). The largest of the changes in a hop's forward barrier, its backward barrier and its saddle's height above the band's lowest point is taken as the error, or 0.01 eV if it's less.

| Hop | The band's energies in the larger box (eV) | Forward and back there (eV) | In the first box (eV) |
| --- | --- | --- | --- |
| 15 | 0.000, 0.005, 0.026, 0.028, 0.022, 0.015, -0.004, -0.009, -0.006 | 0.028, 0.034 | 0.023, 0.030 |
| 39 | 0.000, 0.131, 0.581, 1.310, 2.483, 1.708, 0.400, 0.061, 0.004 | 2.483, 2.480 | 1.970, 1.968 |
| 46 | 0.000, 0.077, 0.386, 0.698, 0.846, 0.920, 0.578, 0.064, -0.023 | 0.920, 0.942 | 0.844, 0.254 |

In hop 46 the difference between the ends, or the band's dip below its start, changes by over 0.1 eV, so the vacancy relaxed differently in the larger box.

An F vacancy crosses the crystal along [1 −1 0] over 0.09 ± 0.01 eV, within the (0 0 1) planes over 0.90 ± 0.69 eV and in all three directions over 1.98 ± 0.51 eV. The error is the change in the limiting hop's own barrier in a larger box,
  though a way in more directions may need an earlier row's hop too, and share its error. It leaves out any change in that hop's height above the lowest vacancy, and the potential's own error. Of the 48 bands, 3 did not converge and are left out, so an easier way may exist.

With no vacancies put in, the molecular dynamics of the perfect crystal resolved a D for F at 300, 400, 500, 625 and 725 K (only as an upper limit at 300 K). At 725 K it was 2.1 × 10⁻⁶ cm²/s, with 41 of 144 atoms beyond 2 Å and 2 beyond 6 Å. Of the other atoms 0% went beyond 2 Å.



### Hops of a K vacancy

Taking out one K ion leaves a cell of charge -1, by the nominal charges, and that was given to the potential. The box was 2×2×1 cells, with 120 sites and a width of 10.6 Å. All energies are differences at one charge. In P1 the cell's 2 K sites are of 2 kinds, with 2 distinct hops of up to 6.5 Å. All were calculated. A longer hop, or a way through another element's sites, can be easier, so the barriers below are upper bounds in that respect.

For each hop both ends were relaxed, and a band of seven images between them was relaxed with its highest image climbing to the saddle, until no nudged force was over 0.03 eV/Å. Each band follows, with the moving ion's fractional coordinates. Energies are measured from the lowest point of all the bands, which is the vacancy's lowest form and can lie between two sites. A band can settle on a ridge or fail to converge, so those that failed, and those within 0.25 eV of the highest crossing, were tried twice more from other starts. The lowest is kept.

Hop 1 takes the ion from the site of atom 20 in cell [1 −1 0] to that of atom 19. At the highest image its neighbours are F at 2.42, F at 2.43, F at 2.81, F at 2.93, F at 3.07, F at 3.10 Å. The tries that converged had saddles at 0.753, 0.762 and 0.767 eV.

| Path (Å) | x | y | z | Energy (eV) |
| --- | --- | --- | --- | --- |
| 0.00 | 1.146 | -0.039 | 0.397 | 0.006 |
| 0.81 | 1.119 | -0.028 | 0.384 | 0.052 |
| 1.61 | 1.065 | -0.012 | 0.359 | 0.267 |
| 2.41 | 0.987 | -0.001 | 0.333 | 0.579 |
| 3.20 | 0.895 | 0.005 | 0.309 | 0.753 |
| 3.98 | 0.803 | 0.012 | 0.285 | 0.550 |
| 4.75 | 0.727 | 0.022 | 0.261 | 0.236 |
| 5.55 | 0.680 | 0.037 | 0.238 | 0.041 |
| 6.35 | 0.660 | 0.051 | 0.220 | 0.002 |

Hop 2 takes the ion from the site of atom 20 in cell [0 −1 0] to that of atom 19. At the highest image its neighbours are F at 2.42, F at 2.43, F at 2.92, F at 2.93, F at 3.05, F at 3.11 Å. The tries that converged had saddles at 0.688, 0.689 and 0.688 eV.

| Path (Å) | x | y | z | Energy (eV) |
| --- | --- | --- | --- | --- |
| 0.00 | 0.160 | -0.042 | 0.402 | 0.004 |
| 0.81 | 0.182 | -0.038 | 0.386 | 0.059 |
| 1.63 | 0.232 | -0.031 | 0.358 | 0.263 |
| 2.45 | 0.310 | -0.022 | 0.328 | 0.520 |
| 3.29 | 0.408 | -0.007 | 0.303 | 0.688 |
| 4.10 | 0.497 | 0.024 | 0.286 | 0.525 |
| 4.93 | 0.576 | 0.042 | 0.260 | 0.250 |
| 5.75 | 0.626 | 0.050 | 0.233 | 0.053 |
| 6.57 | 0.648 | 0.054 | 0.215 | 0.000 |

A hop's forward barrier is its saddle less its start, and its backward one the saddle less its end. The last column is the furthest that any other atom ends from where it began, which is large when the hop rearranges its surroundings.

| Hop | Length (Å) | Start (eV) | Saddle (eV) | End (eV) | Forward (eV) | Back (eV) | Steps | Others move (Å) |
| --- | --- | --- | --- | --- | --- | --- | --- | --- |
| 1 | 4.21 | 0.006 | 0.753 | 0.002 | 0.747 | 0.752 | 67 | 0.49 |
| 2 | 4.24 | 0.004 | 0.688 | 0.000 | 0.683 | 0.688 | 69 | 0.50 |

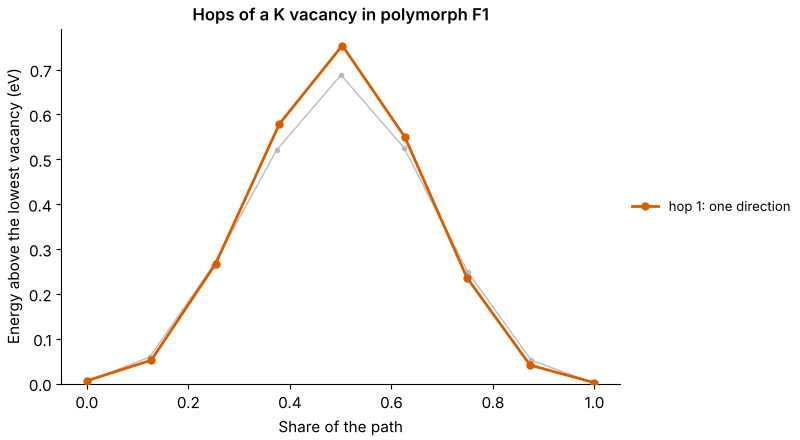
The energy along 2 hops of a K vacancy in polymorph F1, with a point for each image of the band. The coloured ones are those that first open a way across the crystal.

The ends also give a vacancy's energy on each kind of site. Where the lowest and highest differ, the vacancy can relax in more than one way.

| Atoms | Lowest end (eV) | Highest end (eV) |
| --- | --- | --- |
| 20 | 0.000 | 0.002 |
| 19 | 0.004 | 0.006 |

An easy hop may only rattle a vacancy between two sites. So the hops and their copies under the symmetry were added in order of their saddles, until they joined a site to its own image in another cell. That saddle, measured from the lowest vacancy, is the barrier to crossing the crystal.

| Crosses | Barrier (eV) | Set by hop |
| --- | --- | --- |
| along [1 0 0] | 0.753 | 1 |

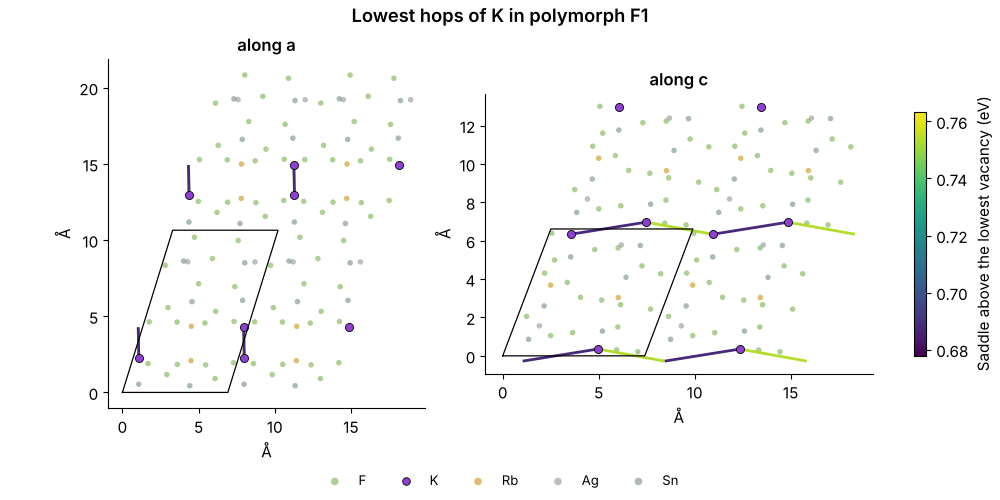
The K sites of polymorph F1 (outlined) and the hops between them whose saddles lie at most 0.75 eV above the lowest vacancy, drawn as straight lines and coloured by that height. They cross the crystal along [1 0 0]. The black outline is the smallest cell (a, b, c = 7.44, 7.44, 11.21 Å; α, β, γ = 72°, 84°, 68°), whose axes needn't be the conventional cell's. Hops that overlap in projection may lie at different depths.

A vacancy's strain and charge reach its images, so the limiting hop was found again in 3×3×2 cells (540 sites, 19.8 Å wide). The largest of the changes in a hop's forward barrier, its backward barrier and its saddle's height above the band's lowest point is taken as the error, or 0.01 eV if it's less.

| Hop | The band's energies in the larger box (eV) | Forward and back there (eV) | In the first box (eV) |
| --- | --- | --- | --- |
| 1 | 0.000, 0.030, 0.235, 0.624, 0.926, 0.627, 0.237, 0.040, 0.009 | 0.926, 0.916 | 0.747, 0.752 |

A K vacancy crosses the crystal along [1 0 0] over 0.75 ± 0.18 eV. The error is the change in the limiting hop's own barrier in a larger box,
  though a way in more directions may need an earlier row's hop too, and share its error. It leaves out any change in that hop's height above the lowest vacancy, and the potential's own error. No chain of the hops tried crosses it in another direction.

With no vacancies put in, no diffusion of K through the framework was resolved in 40 ps at up to 725 K.

### Hops of an Rb vacancy

Taking out one Rb ion leaves a cell of charge -1, by the nominal charges, and that was given to the potential. The box was 2×2×1 cells, with 120 sites and a width of 10.6 Å. All energies are differences at one charge. In P1 the cell's 2 Rb sites are of 2 kinds, with 2 distinct hops of up to 6.5 Å. All were calculated. A longer hop, or a way through another element's sites, can be easier, so the barriers below are upper bounds in that respect.

For each hop both ends were relaxed, and a band of seven images between them was relaxed with its highest image climbing to the saddle, until no nudged force was over 0.03 eV/Å. Each band follows, with the moving ion's fractional coordinates. Energies are measured from the lowest point of all the bands, which is the vacancy's lowest form and can lie between two sites. A band can settle on a ridge or fail to converge, so those that failed, and those within 0.25 eV of the highest crossing, were tried twice more from other starts. The lowest is kept.

Hop 1 takes the ion from the site of atom 22 in cell [−1 0 0] to that of atom 21. At the highest image its neighbours are F at 2.63, F at 2.64, F at 2.72, F at 2.73, F at 3.24, F at 3.25 Å. The tries that converged had saddles at 0.660, 0.659 and 0.658 eV.

| Path (Å) | x | y | z | Energy (eV) |
| --- | --- | --- | --- | --- |
| 0.00 | -0.333 | 0.462 | 0.402 | 0.002 |
| 0.82 | -0.312 | 0.461 | 0.392 | 0.030 |
| 1.65 | -0.265 | 0.468 | 0.367 | 0.191 |
| 2.48 | -0.189 | 0.484 | 0.335 | 0.465 |
| 3.32 | -0.099 | 0.514 | 0.306 | 0.658 |
| 4.14 | -0.010 | 0.539 | 0.274 | 0.502 |
| 4.98 | 0.063 | 0.551 | 0.239 | 0.254 |
| 5.81 | 0.112 | 0.559 | 0.211 | 0.052 |
| 6.65 | 0.136 | 0.559 | 0.199 | 0.006 |

Hop 2 takes the ion from the site of atom 22 in cell [0 0 0] to that of atom 21. At the highest image its neighbours are F at 2.53, F at 2.54, F at 2.91, F at 2.92, F at 3.11, F at 3.30 Å. The tries that converged had saddles at 0.883, 0.874 and 0.898 eV.

| Path (Å) | x | y | z | Energy (eV) |
| --- | --- | --- | --- | --- |
| 0.00 | 0.653 | 0.461 | 0.406 | 0.000 |
| 0.84 | 0.632 | 0.470 | 0.391 | 0.054 |
| 1.69 | 0.584 | 0.483 | 0.361 | 0.313 |
| 2.54 | 0.511 | 0.493 | 0.327 | 0.659 |
| 3.41 | 0.420 | 0.490 | 0.299 | 0.874 |
| 4.24 | 0.321 | 0.505 | 0.271 | 0.697 |
| 5.07 | 0.237 | 0.531 | 0.238 | 0.347 |
| 5.91 | 0.177 | 0.547 | 0.211 | 0.072 |
| 6.76 | 0.153 | 0.556 | 0.198 | 0.005 |

A hop's forward barrier is its saddle less its start, and its backward one the saddle less its end. The last column is the furthest that any other atom ends from where it began, which is large when the hop rearranges its surroundings.

| Hop | Length (Å) | Start (eV) | Saddle (eV) | End (eV) | Forward (eV) | Back (eV) | Steps | Others move (Å) |
| --- | --- | --- | --- | --- | --- | --- | --- | --- |
| 1 | 4.31 | 0.002 | 0.658 | 0.006 | 0.656 | 0.653 | 92 | 0.53 |
| 2 | 4.39 | 0.000 | 0.874 | 0.005 | 0.874 | 0.869 | 105 | 0.50 |

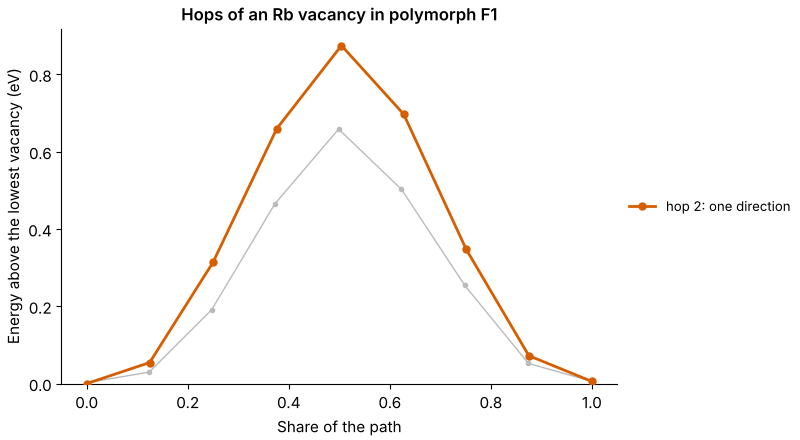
The energy along 2 hops of an Rb vacancy in polymorph F1, with a point for each image of the band. The coloured ones are those that first open a way across the crystal.

The ends also give a vacancy's energy on each kind of site. Where the lowest and highest differ, the vacancy can relax in more than one way.

| Atoms | Lowest end (eV) | Highest end (eV) |
| --- | --- | --- |
| 21 | 0.000 | 0.002 |
| 22 | 0.005 | 0.006 |

An easy hop may only rattle a vacancy between two sites. So the hops and their copies under the symmetry were added in order of their saddles, until they joined a site to its own image in another cell. That saddle, measured from the lowest vacancy, is the barrier to crossing the crystal.

| Crosses | Barrier (eV) | Set by hop |
| --- | --- | --- |
| along [1 0 0] | 0.874 | 2 |

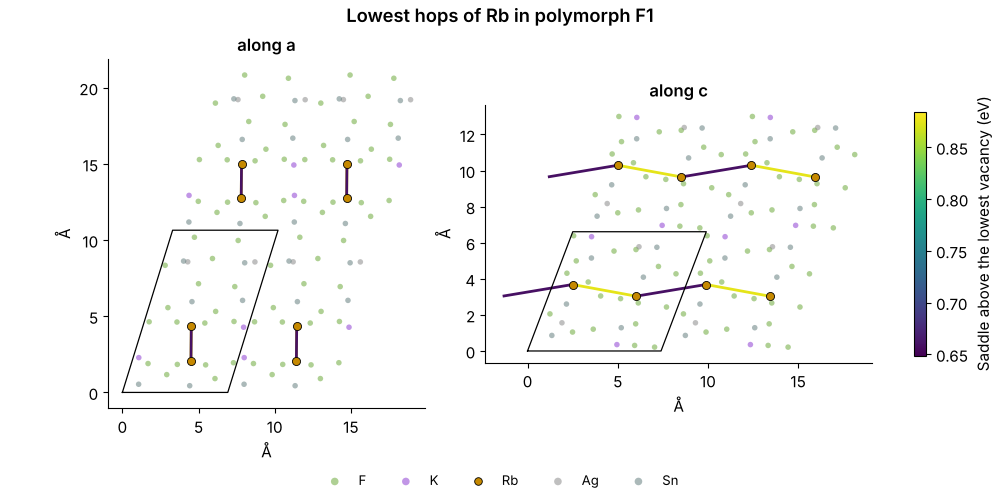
The Rb sites of polymorph F1 (outlined) and the hops between them whose saddles lie at most 0.87 eV above the lowest vacancy, drawn as straight lines and coloured by that height. They cross the crystal along [1 0 0]. The black outline is the smallest cell (a, b, c = 7.44, 7.44, 11.21 Å; α, β, γ = 72°, 84°, 68°), whose axes needn't be the conventional cell's. Hops that overlap in projection may lie at different depths.

A vacancy's strain and charge reach its images, so the limiting hop was found again in 3×3×2 cells (540 sites, 19.8 Å wide). The largest of the changes in a hop's forward barrier, its backward barrier and its saddle's height above the band's lowest point is taken as the error, or 0.01 eV if it's less.

| Hop | The band's energies in the larger box (eV) | Forward and back there (eV) | In the first box (eV) |
| --- | --- | --- | --- |
| 2 | 0.000, 0.058, 0.337, 0.729, 0.993, 0.703, 0.283, 0.023, -0.024 | 0.993, 1.017 | 0.874, 0.869 |

An Rb vacancy crosses the crystal along [1 0 0] over 0.87 ± 0.15 eV. The error is the change in the limiting hop's own barrier in a larger box,
  though a way in more directions may need an earlier row's hop too, and share its error. It leaves out any change in that hop's height above the lowest vacancy, and the potential's own error. No chain of the hops tried crosses it in another direction.

With no vacancies put in, no diffusion of Rb through the framework was resolved in 40 ps at up to 725 K.

### Hops of an Sn vacancy

Taking out one Sn ion leaves a cell of charge -2, by the nominal charges, and that was given to the potential. The box was 2×2×1 cells, with 120 sites and a width of 10.6 Å. All energies are differences at one charge. In P1 the cell's 6 Sn sites are of 6 kinds, with 29 distinct hops of up to 6.5 Å. The shortest, and any others needed to join the sites, were calculated, 20 in all. A longer hop, or a way through another element's sites, can be easier, so the barriers below are upper bounds in that respect.

For each hop both ends were relaxed, and a band of seven images between them was relaxed with its highest image climbing to the saddle, until no nudged force was over 0.03 eV/Å. Each band follows, with the moving ion's fractional coordinates. Energies are measured from the lowest point of all the bands, which is the vacancy's lowest form and can lie between two sites. A band can settle on a ridge or fail to converge, so those that failed, and those within 0.25 eV of the highest crossing, were tried twice more from other starts. The lowest is kept.

Hop 1 takes the ion from the site of atom 30 in cell [−1 0 0] to that of atom 27. At the highest image its neighbours are F at 2.04, F at 2.07, F at 2.16, F at 2.39, F at 2.80, F at 3.25 Å.

| Path (Å) | x | y | z | Energy (eV) |
| --- | --- | --- | --- | --- |
| 0.00 | -0.312 | 0.850 | 0.576 | 0.680 |
| 2.73 | -0.275 | 0.800 | 0.582 | 1.312 |
| 5.46 | -0.175 | 0.704 | 0.548 | 1.087 |
| 8.19 | -0.092 | 0.679 | 0.555 | 1.415 |
| 10.89 | -0.109 | 0.687 | 0.552 | 1.608 |
| 13.48 | -0.217 | 0.794 | 0.560 | 1.143 |
| 16.09 | -0.112 | 0.709 | 0.562 | 1.394 |
| 18.70 | 0.028 | 0.498 | 0.557 | 1.273 |
| 21.32 | 0.125 | 0.423 | 0.565 | 0.506 |

Hop 6 takes the ion from the site of atom 28 in cell [0 1 −1] to that of atom 26. At the highest image its neighbours are F at 2.00, F at 2.05, F at 2.16, F at 2.63, Ag at 3.08, F at 3.43 Å.

| Path (Å) | x | y | z | Energy (eV) |
| --- | --- | --- | --- | --- |
| 0.00 | 0.648 | 1.190 | -0.182 | 0.790 |
| 2.01 | 0.664 | 1.137 | -0.154 | 0.680 |
| 4.01 | 0.652 | 1.136 | -0.154 | 0.922 |
| 6.01 | 0.713 | 0.965 | -0.101 | 1.208 |
| 8.02 | 0.706 | 0.855 | -0.042 | 0.972 |
| 10.02 | 0.716 | 0.811 | -0.021 | 0.886 |
| 12.03 | 0.668 | 0.732 | 0.026 | 0.522 |
| 14.03 | 0.660 | 0.643 | 0.044 | 0.366 |
| 16.03 | 0.658 | 0.609 | 0.044 | 0.010 |

Hop 7 takes the ion from the site of atom 29 in cell [0 1 1] to that of atom 25. At the highest image its neighbours are F at 1.97, F at 1.98, F at 2.14, F at 2.35, Ag at 2.81, Ag at 3.81 Å.

| Path (Å) | x | y | z | Energy (eV) |
| --- | --- | --- | --- | --- |
| 0.00 | 0.137 | 1.122 | 1.046 | 0.035 |
| 2.48 | 0.105 | 1.107 | 1.042 | 0.533 |
| 4.97 | 0.034 | 1.038 | 0.980 | 0.545 |
| 7.46 | 0.114 | 0.983 | 0.956 | 0.721 |
| 9.96 | 0.111 | 0.978 | 0.912 | 0.683 |
| 12.47 | 0.120 | 0.893 | 0.829 | 0.863 |
| 14.97 | 0.162 | 0.850 | 0.804 | 0.424 |
| 17.46 | 0.211 | 0.797 | 0.801 | 0.896 |
| 19.12 | 0.214 | 0.788 | 0.802 | 0.680 |

Hop 9 takes the ion from the site of atom 28 in cell [−1 1 0] to that of atom 25. At the highest image its neighbours are F at 2.00, F at 2.08, F at 2.12, Ag at 2.94, Ag at 3.02, Sn at 3.53 Å. The tries that converged had saddles at 1.412, 1.423 and 1.433 eV.

| Path (Å) | x | y | z | Energy (eV) |
| --- | --- | --- | --- | --- |
| 0.00 | -0.388 | 1.211 | 0.809 | 0.035 |
| 2.00 | -0.266 | 1.109 | 0.812 | 0.207 |
| 4.01 | -0.144 | 1.003 | 0.801 | 0.312 |
| 6.02 | -0.078 | 0.956 | 0.784 | 0.583 |
| 8.03 | -0.079 | 0.946 | 0.777 | 0.866 |
| 10.04 | -0.093 | 0.933 | 0.790 | 1.412 |
| 11.54 | 0.064 | 0.899 | 0.782 | 0.754 |
| 13.04 | 0.164 | 0.820 | 0.782 | 0.299 |
| 14.54 | 0.217 | 0.780 | 0.782 | 0.009 |

Hop 10 takes the ion from the site of atom 28 in cell [0 0 0] to that of atom 25. At the highest image its neighbours are F at 2.01, F at 2.09, F at 2.11, Ag at 3.02, Ag at 3.06, Sn at 3.51 Å. The tries that converged had saddles at 1.407, 1.411 and 1.412 eV.

| Path (Å) | x | y | z | Energy (eV) |
| --- | --- | --- | --- | --- |
| 0.00 | 0.642 | 0.185 | 0.823 | 0.032 |
| 1.57 | 0.606 | 0.223 | 0.829 | 0.264 |
| 3.15 | 0.524 | 0.331 | 0.835 | 0.675 |
| 4.72 | 0.492 | 0.487 | 0.826 | 1.407 |
| 6.72 | 0.478 | 0.469 | 0.838 | 0.839 |
| 8.73 | 0.449 | 0.543 | 0.808 | 0.581 |
| 10.73 | 0.383 | 0.603 | 0.795 | 0.248 |
| 12.75 | 0.263 | 0.728 | 0.796 | 0.172 |
| 14.76 | 0.182 | 0.821 | 0.810 | 0.009 |

Hop 12 takes the ion from the site of atom 29 in cell [0 1 0] to that of atom 26. At the highest image its neighbours are F at 1.98, F at 2.04, F at 2.08, F at 2.31, F at 2.36, Ag at 2.64 Å.

| Path (Å) | x | y | z | Energy (eV) |
| --- | --- | --- | --- | --- |
| 0.00 | 0.114 | 1.149 | 0.062 | 0.918 |
| 3.72 | 0.242 | 1.052 | 0.049 | 0.532 |
| 7.44 | 0.160 | 1.117 | 0.067 | 1.144 |
| 10.20 | 0.199 | 1.079 | 0.051 | 0.941 |
| 12.98 | 0.257 | 1.006 | 0.068 | 0.563 |
| 15.75 | 0.331 | 0.926 | 0.070 | 0.655 |
| 18.50 | 0.425 | 0.836 | 0.090 | 1.087 |
| 21.24 | 0.631 | 0.623 | 0.044 | 0.992 |
| 23.95 | 0.652 | 0.608 | 0.038 | 0.681 |

Hop 14 takes the ion from the site of atom 29 in cell [0 0 1] to that of atom 28. At the highest image its neighbours are F at 2.00, F at 2.02, F at 2.04, Ag at 3.11, F at 3.21, K at 3.66 Å.

| Path (Å) | x | y | z | Energy (eV) |
| --- | --- | --- | --- | --- |
| 0.00 | 0.147 | 0.127 | 1.045 | 0.010 |
| 2.76 | 0.161 | 0.123 | 1.044 | 0.076 |
| 5.52 | 0.225 | 0.100 | 1.048 | 0.000 |
| 8.27 | 0.242 | 0.113 | 1.042 | 0.059 |
| 11.02 | 0.345 | 0.199 | 0.976 | 0.523 |
| 13.77 | 0.442 | 0.208 | 0.915 | 0.802 |
| 16.61 | 0.545 | 0.219 | 0.854 | 0.328 |
| 19.43 | 0.557 | 0.227 | 0.841 | 0.793 |
| 22.27 | 0.624 | 0.198 | 0.811 | 0.684 |

A hop's forward barrier is its saddle less its start, and its backward one the saddle less its end. The last column is the furthest that any other atom ends from where it began, which is large when the hop rearranges its surroundings.

| Hop | Length (Å) | Start (eV) | Saddle (eV) | End (eV) | Forward (eV) | Back (eV) | Steps | Others move (Å) |
| --- | --- | --- | --- | --- | --- | --- | --- | --- |
| 1 | 4.04 | 0.680 | 1.608 | 0.506 | 0.928 | 1.102 | 320 | 2.65 |
| 2 | 4.04 | did not converge |  |  |  |  |  |  |
| 3 | 4.08 | did not converge |  |  |  |  |  |  |
| 4 | 4.09 | did not converge |  |  |  |  |  |  |
| 5 | 4.20 | did not converge |  |  |  |  |  |  |
| 6 | 4.22 | 0.790 | 1.208 | 0.010 | 0.418 | 1.198 | 171 | 2.56 |
| 7 | 4.27 | 0.035 | 0.896 | 0.680 | 0.861 | 0.216 | 333 | 2.51 |
| 8 | 4.28 | did not converge |  |  |  |  |  |  |
| 9 | 4.29 | 0.035 | 1.412 | 0.009 | 1.377 | 1.403 | 214 | 1.58 |
| 10 | 4.30 | 0.032 | 1.407 | 0.009 | 1.375 | 1.398 | 199 | 1.68 |
| 11 | 4.33 | did not converge |  |  |  |  |  |  |
| 12 | 4.34 | 0.918 | 1.144 | 0.681 | 0.227 | 0.463 | 326 | 2.41 |
| 13 | 4.41 | did not converge |  |  |  |  |  |  |
| 14 | 4.44 | 0.010 | 0.802 | 0.684 | 0.792 | 0.118 | 281 | 2.57 |
| 15 | 4.63 | did not converge |  |  |  |  |  |  |
| 16 | 4.64 | did not converge |  |  |  |  |  |  |
| 17 | 4.72 | did not converge |  |  |  |  |  |  |
| 18 | 4.74 | did not converge |  |  |  |  |  |  |
| 19 | 4.95 | did not converge |  |  |  |  |  |  |
| 20 | 4.98 | did not converge |  |  |  |  |  |  |

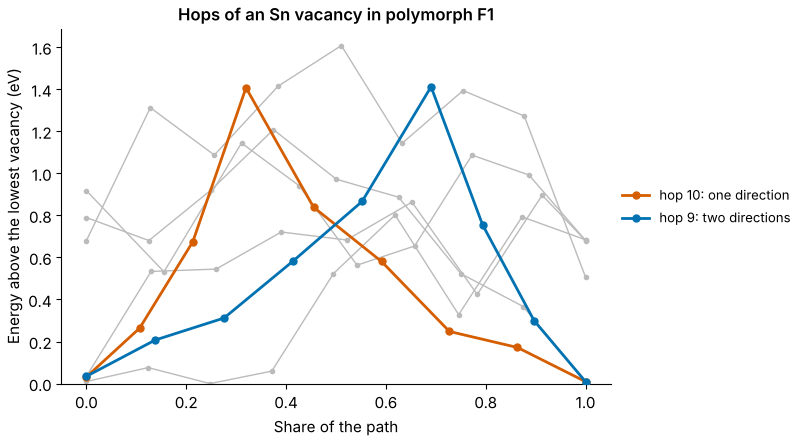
The energy along 7 hops of an Sn vacancy in polymorph F1, with a point for each image of the band. The coloured ones are those that first open a way across the crystal.

The ends also give a vacancy's energy on each kind of site. Where the lowest and highest differ, the vacancy can relax in more than one way.

| Atoms | Lowest end (eV) | Highest end (eV) |
| --- | --- | --- |
| 28 | 0.009 | 0.010 |
| 25 | 0.032 | 0.035 |
| 30 | 0.506 | 0.506 |
| 27 | 0.680 | 0.680 |
| 29 | 0.680 | 0.684 |
| 26 | 0.790 | 0.918 |

An easy hop may only rattle a vacancy between two sites. So the hops and their copies under the symmetry were added in order of their saddles, until they joined a site to its own image in another cell. That saddle, measured from the lowest vacancy, is the barrier to crossing the crystal.

| Crosses | Barrier (eV) | Set by hop |
| --- | --- | --- |
| along [0 1 0] | 1.407 | 10 |
| within the (0 0 1) planes | 1.412 | 9 |

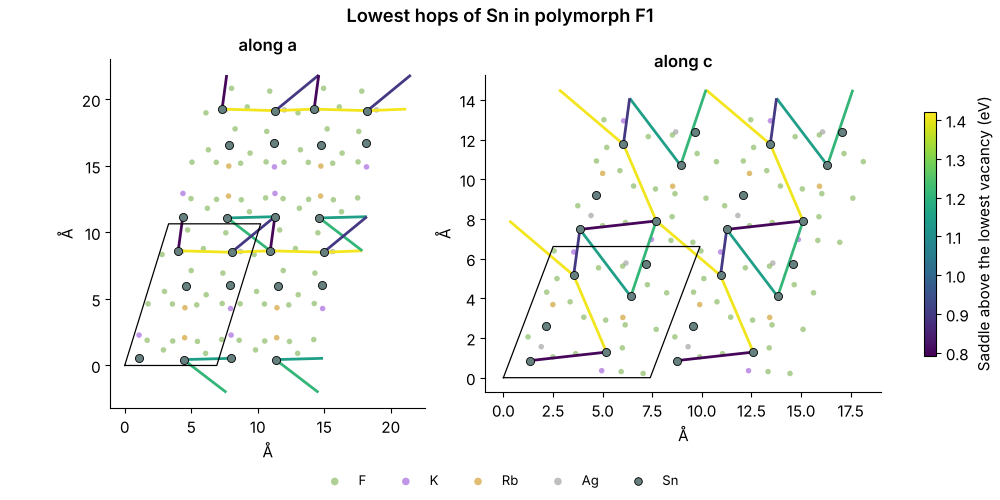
The Sn sites of polymorph F1 (outlined) and the hops between them whose saddles lie at most 1.41 eV above the lowest vacancy, drawn as straight lines and coloured by that height. They cross the crystal within the (0 0 1) planes. The black outline is the smallest cell (a, b, c = 7.44, 7.44, 11.21 Å; α, β, γ = 72°, 84°, 68°), whose axes needn't be the conventional cell's. Hops that overlap in projection may lie at different depths.

A vacancy's strain and charge reach its images, so the limiting hops were found again in 3×3×2 cells (540 sites, 19.8 Å wide). The largest of the changes in a hop's forward barrier, its backward barrier and its saddle's height above the band's lowest point is taken as the error, or 0.01 eV if it's less.

| Hop | The band's energies in the larger box (eV) | Forward and back there (eV) | In the first box (eV) |
| --- | --- | --- | --- |
| 9 | 0.000, 0.165, 0.324, 0.552, 0.787, 1.324, 0.574, 0.300, 0.008 | 1.324, 1.317 | 1.377, 1.403 |
| 10 | 0.000, 0.300, 0.605, 1.342, 0.799, 0.561, 0.347, 0.189, 0.007 | 1.342, 1.336 | 1.375, 1.398 |

An Sn vacancy crosses the crystal along [0 1 0] over 1.41 ± 0.06 eV and within the (0 0 1) planes over 1.41 ± 0.09 eV. The error is the change in the limiting hop's own barrier in a larger box,
  though a way in more directions may need an earlier row's hop too, and share its error. It leaves out any change in that hop's height above the lowest vacancy, and the potential's own error. No chain of the hops tried crosses it in the third direction. Of the 20 bands, 13 did not converge and are left out, so an easier way may exist.

With no vacancies put in, no diffusion of Sn through the framework was resolved in 40 ps at up to 725 K.

### Diffusion of F with vacancies

A perfect crystal this small has no vacancies, so 3 of its 144 F ions were taken out, the first at random and the rest far from it, and the cell was given a charge of +3. That stands for a doped sample whose dopants don't trap the vacancies. Each run had the lattice of the perfect crystal at its temperature, settled for 10 ps and was followed for 120 ps. D is a sixth of the slope of the mean squared displacement, between a tenth and four tenths of the run, with an error from resampling the ions. A hop is a move of over 1.8 Å in 2 ps. A run counts if under a tenth of the other atoms ended over 2 Å from where they began, and either D is over three times its error with ten ions beyond 2 Å, or over twice its error with five beyond 6 Å.

| Time (ps) | 300 K (Å²) | 410 K (Å²) | 510 K (Å²) | 620 K (Å²) | 720 K (Å²) |
| --- | --- | --- | --- | --- | --- |
| 0.1 | 0.131 | 0.182 | 0.232 | 0.296 | 0.351 |
| 0.2 | 0.201 | 0.288 | 0.386 | 0.512 | 0.628 |
| 0.3 | 0.231 | 0.333 | 0.465 | 0.640 | 0.805 |
| 0.6 | 0.273 | 0.399 | 0.589 | 0.840 | 1.102 |
| 1.1 | 0.283 | 0.439 | 0.679 | 0.980 | 1.315 |
| 2.0 | 0.294 | 0.479 | 0.812 | 1.163 | 1.629 |
| 3.6 | 0.350 | 0.594 | 1.026 | 1.446 | 2.093 |
| 6.6 | 0.447 | 0.812 | 1.361 | 1.915 | 2.819 |
| 12.0 | 0.572 | 1.175 | 1.912 | 2.655 | 3.868 |
| 18.0 | 0.662 | 1.510 | 2.350 | 3.281 | 4.874 |
| 24.0 | 0.750 | 1.801 | 2.687 | 3.885 | 5.969 |
| 30.0 | 0.896 | 2.075 | 2.975 | 4.272 | 7.089 |
| 36.0 | 0.988 | 2.544 | 3.339 | 4.747 | 7.811 |
| 42.0 | 1.105 | 2.741 | 3.885 | 5.100 | 8.654 |
| 48.0 | 1.111 | 3.226 | 4.688 | 5.678 | 9.679 |

The Nernst–Einstein conductivity is σ = n q² D / kT, which takes the ions to move independently. The second conductivity uses the displacement of all the ions together over 5 ps, which includes their correlations but is noisier, and counts hops that are later undone. Where under two ions went beyond 6 Å, the motion may be only local, and both are upper limits.

| T (K) | Hops | Ions beyond 2 Å | Beyond 6 Å | Other atoms moved (%) | D (cm²/s) | Principal values of D (cm²/s) | σ, independent (S/cm) | σ, together (S/cm) |
| --- | --- | --- | --- | --- | --- | --- | --- | --- |
| 300 | 46 | 31 | 0 | 0 | at most 2.72e-7 ± 4.35e-8 | 5.16e-7, 2.55e-7, 4.50e-8 | 5.29e-2 | 5.55e-1 ± 2.02e-1 |
| 410 | 86 | 34 | 7 | 0 | 9.28e-7 ± 1.89e-7 | 2.13e-6, 5.20e-7, 1.32e-7 | 1.31e-1 | 9.01e-1 ± 2.72e-1 |
| 510 | 275 | 39 | 21 | 0 | 1.20e-6 ± 2.10e-7 | 2.99e-6, 3.60e-7, 2.34e-7 | 1.33e-1 | 7.31e-1 ± 2.53e-1 |
| 620 | 454 | 57 | 15 | 0 | 1.35e-6 ± 2.13e-7 | 3.14e-6, 4.59e-7, 4.44e-7 | 1.22e-1 | 8.86e-1 ± 1.89e-1 |
| 720 | 779 | 78 | 25 | 0 | 2.66e-6 ± 4.13e-7 | 6.68e-6, 9.40e-7, 3.71e-7 | 2.05e-1 | 9.40e-1 ± 2.57e-1 |

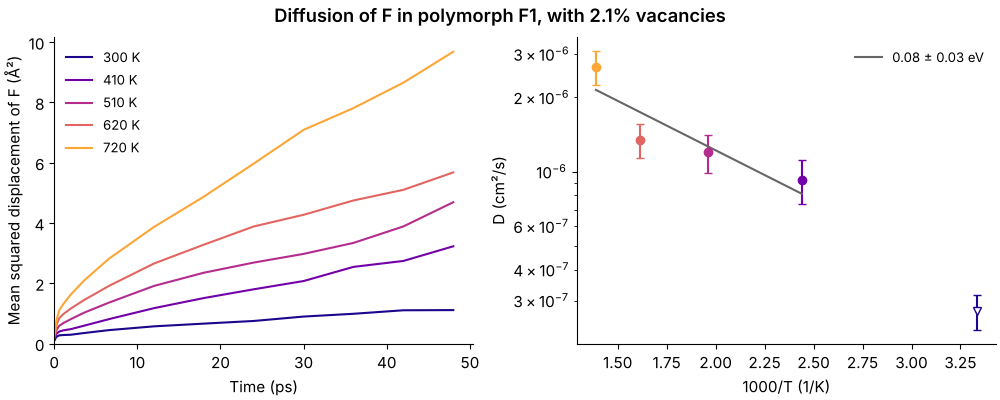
The mean squared displacement of F in polymorph F1 with 2.1% of its sites empty, and its diffusion coefficient against inverse temperature in the runs with a resolved D and an intact framework, with the fitted line. Open triangles are upper limits, from runs in which under two ions went 6 Å, and no line is fitted to them.

At 720 K the slope is 0.1597 Å²/ps, so D = 0.1597/6 Å²/ps = 2.66 × 10⁻⁶ cm²/s. There n = 141/4727 Å³ = 2.98 × 10²² cm⁻³, q = e and kT = 0.0620 eV. So σ = 2.98 × 10²² × 1.602 × 10⁻¹⁹ × 2.66 × 10⁻⁶ / 0.0620 = 2.05 × 10⁻¹ S/cm.

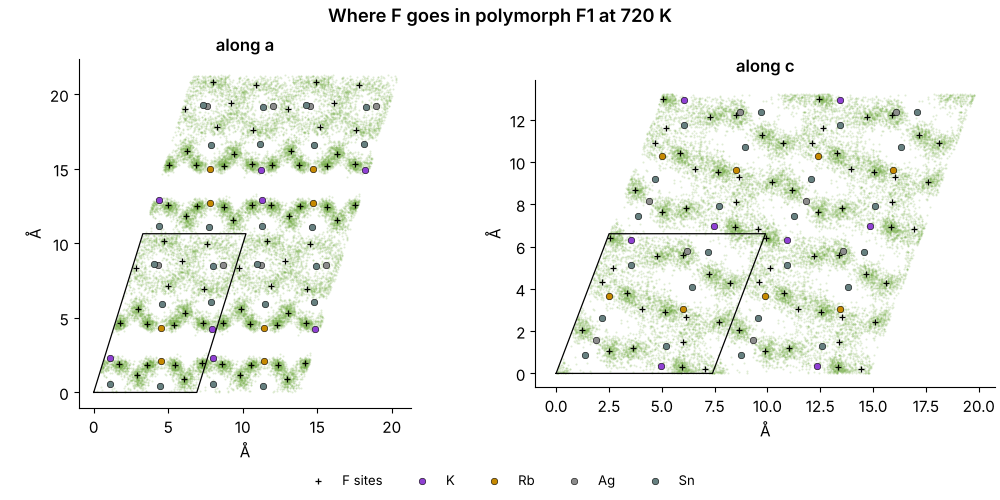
The positions that F took in polymorph F1 at 720 K (small dots), from 40 frames folded into one cell and repeated. Crosses are its sites at rest, and circles the other atoms.

A line through ln D against 1/kT, for the 4 runs that count and have two ions beyond 6 Å, gives D = 7.7 × 10⁻⁶ cm²/s × exp(−0.080 eV / kT), with χ² = 2.6 for each degree of freedom. The line's errors come from those of its points, enlarged if they scatter by more.

With 3 vacancies on 144 F sites (2.1%), F has a D of 2.7 × 10⁻⁶ cm²/s at 720 K, which by Nernst and Einstein is a conductivity of 2.1 × 10⁻¹ S/cm. From the runs at 410, 510, 620 and 720 K the activation energy is 0.08 ± 0.03 eV. That error takes the ions as independent, and so is too small where few vacancies make all the hops. The runs span too little to carry that line further. The number of vacancies was chosen and not calculated. The perfect crystal's D at 725 K is 2.10 × 10⁻⁶/2.66 × 10⁻⁶ = 79% of that with vacancies at 720 K. So there much of the motion needs no vacancy put in, and a colder crystal need not follow the same trend.

## NMR shieldings of KRbAgSn3F9, polymorph F1

A magnetic field drives currents in the electrons, whose own field at a nucleus is −σB. The shielding tensor σ has principal values σ₁₁ ≤ σ₂₂ ≤ σ₃₃. Their mean is the isotropic shielding, which places a line under fast spinning. The span σ₃₃ − σ₁₁ and the skew, 3(mean − σ₂₂)/span, give the shape of a powder's line at rest. A spectrum shows shifts and not shieldings, δ = σ(reference) − σ, so each reference here is calculated too.

VASP finds the currents by linear response with gauge-including projectors (GIPAW), at a cutoff of 600 eV and with scalar relativity. It has that response neither for hybrids nor with the kinetic-energy density, so the functional is r²SCAN-L, the form of r²SCAN that takes the density's Laplacian in its place, on the structures as r²SCAN+rVV10 relaxed them. Its gaps are too narrow, which tends to stretch the differences between sites. The k-meshes are moved off Γ, which makes them converge faster, and each crystal is run on two. Their difference is the error bar, which leaves out the functional's error, vibrations and spin–orbit coupling. That last omission matters at and beside Sn.

VASP lists each atom's tensor without and with the field of the sample's own magnetisation. The first is used here, and that field is added for a sphere from the valence electrons' susceptibility, since spherical cores add nothing to another nucleus's isotropic shielding. VASP has two approximations to that susceptibility, and this is the one called vGv, whereas its own second column takes pGv. The tensors are then averaged over the crystal's symmetry, of which VASP may use only a part.

Ordering of polymorph F1: F1-1, P1, 30 atoms, standing for orderings with 66% of the polymorph's weight at 300 K. Taken as metals: Ag. Rb has a softer PAW file than is usual for shieldings, and ± leaves out any error from that.

For reference, KSn2F5, Rb2SnF6, SnF2 and Ag are relaxed in the same way and put through the same calculation. They made up the lowest mixture of competing phases at 0 K in the learned potential of the structure search. DFT may favour another mixture, so a sample that split could hold other phases, with other spectra.

### KRbAgSn3F9, polymorph F1, ordering F1-1

Within 0.02 Å its space group is P1, and its cell of 30 atoms has these vectors in Å, which fix x, y and z: a₁ = (7.4381, 0.0000, 0.0000); a₂ = (2.6999, 6.9327, 0.0000); a₃ = (1.1405, 3.2862, 10.6424). Each atom's number in VASP's tables for this cell (a supercell has its own), its site and its fractional coordinates are:

```
  1 F1    0.38973 0.45817 0.83149
  2 F2    0.89322 0.64835 0.49721
  3 F3    0.11151 0.75196 0.64971
  4 F4    0.06204 0.30962 0.43351
  5 F5    0.26076 0.58011 0.42534
  6 F6    0.74016 0.71057 0.17060
  7 F7    0.91386 0.36782 0.11250
  8 F8    0.06580 0.65627 0.93577
  9 F9    0.54475 0.43724 0.17281
 10 F10   0.94151 0.03755 0.77792
 11 F11   0.43302 0.18281 0.51992
 12 F12   0.68983 0.41030 0.67095
 13 F13   0.52326 0.84941 0.43658
 14 F14   0.78885 0.04819 0.43373
 15 F15   0.28261 0.15906 0.17977
 16 F16   0.36450 0.83519 0.08765
 17 F17   0.73771 0.22356 0.95971
 18 F18   0.01602 0.96363 0.18544
 19 K1    0.64992 0.05350 0.21550
 20 K2    0.15553 0.95853 0.40128
 21 Rb1   0.14617 0.55706 0.19610
 22 Rb2   0.65909 0.45960 0.40705
 23 Ag1   0.18954 0.22833 0.80551
 24 Ag2   0.53842 0.87459 0.80417
 25 Sn1   0.21414 0.77875 0.79868
 26 Sn2   0.65476 0.62085 0.04121
 27 Sn3   0.15864 0.39536 0.55941
 28 Sn4   0.63782 0.19516 0.81032
 29 Sn5   0.13481 0.13090 0.05089
 30 Sn6   0.67350 0.87201 0.56723
```

| Site | Atoms in the cell | Neighbours (within 1.2 times either atom's nearest, as they are or scaled by covalent radii, with no atom but hydrogen between; a cation among anions lists only those) |
| --- | --- | --- |
| F1 | 1 | 2 Sn at 2.20–2.21 Å; 1 Ag at 2.73 Å |
| F2 | 1 | 2 Sn at 2.15–2.17 Å; 1 Rb at 3.01 Å |
| F3 | 1 | 1 Sn at 2.00 Å; 1 K at 2.78 Å |
| F4 | 1 | 1 Sn at 2.00 Å; 1 K at 2.58 Å; 2 Rb at 2.80–2.88 Å |
| F5 | 1 | 1 Sn at 1.99 Å; 1 K at 2.57 Å; 2 Rb at 2.77–2.86 Å |
| F6 | 1 | 1 Sn at 2.01 Å; 1 K at 2.59 Å; 2 Rb at 2.82–2.88 Å |
| F7 | 1 | 2 Sn at 2.15–2.17 Å; 1 Rb at 2.96 Å |
| F8 | 1 | 1 Sn at 1.98 Å; 1 Rb at 2.85 Å |
| F9 | 1 | 1 Sn at 2.01 Å; 1 K at 2.57 Å; 2 Rb at 2.78–2.91 Å |
| F10 | 1 | 2 Sn at 2.19–2.20 Å; 1 Ag at 2.79 Å |
| F11 | 1 | 2 Sn at 2.18–2.29 Å; 1 Rb at 3.02 Å; 1 Ag at 3.27 Å |
| F12 | 1 | 1 Sn at 1.98 Å; 1 Rb at 2.88 Å |
| F13 | 1 | 1 Sn at 2.01 Å; 2 K at 2.59–2.75 Å; 1 Rb at 2.82 Å |
| F14 | 1 | 1 Sn at 2.01 Å; 2 K at 2.58–2.73 Å; 1 Rb at 2.78 Å |
| F15 | 1 | 1 Sn at 2.00 Å; 2 K at 2.59–2.74 Å; 1 Rb at 2.82 Å |
| F16 | 1 | 2 Sn at 2.19–2.29 Å; 1 Rb at 2.98 Å; 1 Ag at 3.27 Å |
| F17 | 1 | 1 Sn at 2.00 Å; 1 K at 2.86 Å |
| F18 | 1 | 1 Sn at 1.99 Å; 2 K at 2.57–2.71 Å; 1 Rb at 2.79 Å |
| K1 | 1 | 7 F at 2.57–2.86 Å |
| K2 | 1 | 7 F at 2.57–2.78 Å |
| Rb1 | 1 | 9 F at 2.78–2.98 Å |
| Rb2 | 1 | 9 F at 2.77–3.02 Å |
| Ag1 | 1 | 2 F at 2.73–2.79 Å |
| Ag2 | 1 | 2 F at 3.27 Å |
| Sn1 | 1 | 4 F at 1.98–2.20 Å |
| Sn2 | 1 | 4 F at 2.01–2.29 Å |
| Sn3 | 1 | 4 F at 1.99–2.18 Å |
| Sn4 | 1 | 4 F at 1.98–2.21 Å |
| Sn5 | 1 | 4 F at 1.99–2.19 Å |
| Sn6 | 1 | 4 F at 2.01–2.29 Å |

The main mesh makes the crystal repeat after at least 22.3 Å, with 18 k-points. On it r²SCAN-L's least direct gap is 2.90 eV. The ground state ran out of cycles before it met its tolerance, and is used because its last five changed the energy by at most 0.82 μeV per atom. VASP's susceptibility, in 10⁻⁶ cm³ per mole of cells, and its tensors, in ppm, are:

```
Approximate magnetic susceptibility, vGv (10^-6 cm^3/mole)
     1       -285.401981          8.282656         -0.552708
     2          8.443045       -292.282253         -0.212190
     3         -0.638315         -0.266388       -276.433278

CSA tensor (J. Mason, Solid State Nucl. Magn. Reson. 2, 285 (1993))
  for chemical shielding  (including the isotropic core contribution)
  BDIR labels direction of applied magnetic field (i.e. B0)
  For BDIR==1, B0 along x-axis, etc.
  Induced field listed along cartesian directions for each BDIR
 ------------------------------------------------------------------------------------------
                 EXCLUDING G=0 CONTRIBUTION              INCLUDING G=0 CONTRIBUTION
 ------------------------------------------------------------------------------------------
  ion  BDIR            X           Y           Z                X           Y           Z
          (   iso_shield        span        skew ) (   iso_shield        span        skew )
 ------------------------------------------------------------------------------------------
    1     1     121.0957    -19.6293    -10.8615         129.6130    -19.7775    -10.8478
          2     -37.0214    305.9022     -4.3155         -37.1753    314.5106     -4.2984
          3     -10.4825     -4.8102    120.3855         -10.4592     -4.7992    128.7180
          (     182.4611    202.9593      0.7760 ) (     190.9472    203.1766      0.7768 )
    2     1     210.4683    -66.0555      2.3480         218.9856    -66.2036      2.3617
          2     -65.8525    257.7768      6.5738         -66.0064    266.3851      6.5908
          3       4.4830     13.2205    176.8747           4.5062     13.2316    185.2072
          (     215.0399    144.7099      0.7086 ) (     223.5260    145.0579      0.7094 )
    3     1     229.2086     23.7392     69.3476         237.7259     23.5910     69.3613
          2      26.1141    233.6643     41.8193          25.9602    242.2727     41.8363
          3      54.5726     39.6172    261.8730          54.5959     39.6283    270.2054
          (     241.5819    151.7351      0.5937 ) (     250.0680    151.7367      0.5899 )
    4     1     244.7669      6.6879     48.2386         253.2842      6.5397     48.2523
          2       2.8250    250.6058     44.1537           2.6710    259.2142     44.1707
          3      50.1794     52.7718    268.7689          50.2027     52.7828    277.1013
          (     254.7139    139.2410      0.2518 ) (     263.1999    139.2811      0.2468 )
    5     1     239.7074     -4.5842    -50.1900         248.2246     -4.7324    -50.1763
          2      -2.0336    237.2124    -39.7279          -2.1875    245.8208    -39.7108
          3     -61.0543    -37.2473    269.9010         -61.0311    -37.2362    278.2334
          (     248.9403    139.5940      0.1674 ) (     257.4263    139.5317      0.1625 )
    6     1     227.9739     15.5357     48.0482         236.4912     15.3875     48.0619
          2      12.9961    241.3061     46.3040          12.8422    249.9145     46.3210
          3      56.2912     52.1252    270.5611          56.3144     52.1363    278.8936
          (     246.6137    146.2741      0.5149 ) (     255.0998    146.3103      0.5102 )
    7     1     206.4117    -63.2373      7.2052         214.9290    -63.3855      7.2189
          2     -63.7504    260.0370      0.9638         -63.9043    268.6454      0.9808
          3      13.9950      0.8890    176.3967          14.0183      0.9000    184.7292
          (     214.2818    143.1783      0.6907 ) (     222.7678    143.5274      0.6915 )
    8     1     257.0839      4.7256    -84.4789         265.6012      4.5774    -84.4652
          2       4.7739    208.4371    -41.3860           4.6199    217.0454    -41.3690
          3     -69.7843    -41.2008    255.0601         -69.7610    -41.1897    263.3925
          (     240.1937    179.2914      0.3855 ) (     248.6797    179.2497      0.3820 )
    9     1     233.8287      2.4069    -54.9631         242.3460      2.2587    -54.9494
          2       5.2938    228.4670    -41.5866           5.1398    237.0754    -41.5695
          3     -65.9667    -44.4491    262.7840         -65.9435    -44.4381    271.1164
          (     241.6932    150.8944      0.2992 ) (     250.1793    150.8358      0.2947 )
   10     1     259.0084    -89.7982     -8.2130         267.5257    -89.9464     -8.1993
          2     -70.5831    159.3129     -6.5524         -70.7370    167.9213     -6.5354
          3      -8.3338     -6.1083    123.0594          -8.3105     -6.0973    131.3919
          (     180.4603    195.2238      0.7870 ) (     188.9463    195.4524      0.7881 )
   11     1     161.9645    -57.8848    -13.2229         170.4818    -58.0330    -13.2092
          2     -56.1176    210.7337    -18.6640         -56.2715    219.3421    -18.6470
          3     -19.5756    -10.2667    125.0071         -19.5523    -10.2557    133.3395
          (     165.9018    145.4339      0.4045 ) (     174.3878    145.7605      0.4065 )
   12     1     216.9836     18.7074    -70.6559         225.5009     18.5592    -70.6422
          2      18.6839    248.3946    -65.2084          18.5299    257.0029    -65.1913
          3     -65.4047    -51.0542    257.4606         -65.3815    -51.0431    265.7930
          (     240.9462    183.6698      0.3650 ) (     249.4323    183.6154      0.3616 )
   13     1     251.1447      5.4966     61.8009         259.6619      5.3484     61.8146
          2       7.9015    224.4181     29.7621           7.7476    233.0265     29.7792
          3      70.9796     35.6255    271.4285          71.0029     35.6366    279.7609
          (     248.9971    150.1719      0.4836 ) (     257.4831    150.2144      0.4789 )
   14     1     231.5277      6.2143    -57.6226         240.0449      6.0661    -57.6089
          2       4.2532    231.5320    -37.8691           4.0993    240.1404    -37.8521
          3     -65.2252    -46.8822    267.1142         -65.2019    -46.8712    275.4466
          (     243.3913    152.4236      0.3292 ) (     251.8773    152.3627      0.3247 )
   15     1     256.6255      0.3752     60.8784         265.1428      0.2270     60.8921
          2       4.2143    241.7479     27.7577           4.0604    250.3563     27.7748
          3      69.4996     26.6517    274.3145          69.5229     26.6627    282.6470
          (     257.5626    142.6709      0.3185 ) (     266.0487    142.7120      0.3138 )
   16     1     165.9733    -56.1020    -23.3005         174.4905    -56.2502    -23.2868
          2     -58.3578    204.8212     -8.3484         -58.5118    213.4296     -8.3314
          3     -18.8212    -17.5212    121.3665         -18.7980    -17.5101    129.6990
          (     164.0537    147.4257      0.3294 ) (     172.5397    147.7569      0.3314 )
   17     1     251.3910     16.0805     65.9330         259.9083     15.9323     65.9467
          2      13.4876    211.6296     49.9402          13.3337    220.2380     49.9572
          3      58.0742     36.5385    259.8597          58.0974     36.5496    268.1921
          (     240.9601    155.0345      0.5413 ) (     249.4461    155.0529      0.5373 )
   18     1     239.2021      1.0214    -57.3038         247.7194      0.8732    -57.2901
          2      -1.3708    241.3451    -32.7481          -1.5247    249.9535    -32.7310
          3     -59.8922    -44.1842    273.3012         -59.8690    -44.1731    281.6336
          (     251.2828    144.1772      0.2168 ) (     259.7688    144.1144      0.2120 )
   19     1    1208.8775      1.1374     -0.1179        1217.3948      0.9892     -0.1042
          2       1.2109   1206.5633     -0.2816           1.0570   1215.1717     -0.2646
          3      -3.0454     -3.3366   1196.1608          -3.0222     -3.3255   1204.4933
          (    1203.8672     14.0082     -0.4931 ) (    1212.3533     14.0732     -0.5376 )
   20     1    1205.3027      1.4257      0.2851        1213.8200      1.2775      0.2988
          2       1.3260   1203.8465     -0.8401           1.1721   1212.4549     -0.8230
          3      -3.7519     -3.1189   1193.7648          -3.7286     -3.1078   1202.0972
          (    1200.9713     13.4133     -0.4704 ) (    1209.4574     13.4624     -0.5204 )
   21     1    3180.7955     14.9509      3.2989        3189.3127     14.8027      3.3125
          2      14.5324   3167.5228     -2.2055          14.3785   3176.1312     -2.1884
          3      12.0362      2.7116   3171.4185          12.0595      2.7227   3179.7509
          (    3173.2456     35.6096      0.2324 ) (    3181.7316     35.3355      0.2453 )
   22     1    3182.9225     12.9594     -0.8463        3191.4398     12.8112     -0.8326
          2      13.4557   3179.0439     -0.8251          13.3018   3187.6523     -0.8081
          3       5.5165      6.9216   3176.3045           5.5398      6.9326   3184.6369
          (    3179.4236     27.5259      0.4140 ) (    3187.9097     27.2230      0.4359 )
   23     1    2886.5677    -17.3404    -77.2600        2895.0850    -17.4886    -77.2464
          2     -15.5131   2873.4892    -49.3364         -15.6670   2882.0976    -49.3193
          3     -77.2177    -51.3349   3619.3980         -77.1944    -51.3238   3627.7304
          (    3126.4850    777.9786      0.8874 ) (    3134.9710    777.8791      0.8867 )
   24     1    2847.4104    214.4508      8.8860        2855.9276    214.3026      8.8997
          2     211.2478   2696.7024      9.8912         211.0939   2705.3108      9.9083
          3      -8.6569     -1.4817   2890.3667          -8.6336     -1.4707   2898.6992
          (    2811.4932    451.6806     -0.5237 ) (    2819.9792    451.3665     -0.5230 )
   25     1    3630.7340    316.7217    -28.7281        3639.2512    316.5735    -28.7144
          2     332.9565   3054.1160     20.7010         332.8026   3062.7243     20.7181
          3     -45.2824     38.5186   3260.9321         -45.2592     38.5297   3269.2645
          (    3315.2607    874.5469      0.1724 ) (    3323.7467    874.2646      0.1730 )
   26     1    3125.8889    135.7525     53.3052        3134.4062    135.6043     53.3189
          2     124.6527   3099.8052    -87.6618         124.4988   3108.4136    -87.6447
          3      45.6431    -90.7281   3911.9727          45.6664    -90.7170   3920.3051
          (    3379.2223    951.7654      0.4296 ) (    3387.7083    951.3877      0.4300 )
   27     1    3105.1962    120.8816     -0.0813        3113.7135    120.7334     -0.0676
          2     116.3242   3033.1266    -25.4586         116.1703   3041.7350    -25.4415
          3     -33.8124      5.4795   3853.5085         -33.7892      5.4906   3861.8409
          (    3330.6104    908.8917      0.4557 ) (    3339.0964    908.5022      0.4562 )
   28     1    3346.2915    439.0015      7.9342        3354.8088    438.8533      7.9479
          2     426.3263   3317.5483    -34.8317         426.1724   3326.1567    -34.8147
          3      18.4196    -57.4993   3258.1513          18.4429    -57.4882   3266.4837
          (    3307.3304    871.7503      0.1558 ) (    3315.8164    871.4488      0.1563 )
   29     1    3127.1789    107.7146    -33.9420        3135.6962    107.5664    -33.9283
          2     110.8268   3015.4070      0.1442         110.6729   3024.0154      0.1613
          3     -21.3397    -43.4228   3855.1148         -21.3165    -43.4117   3863.4472
          (    3332.5669    908.4248      0.4636 ) (    3341.0529    908.0369      0.4640 )
   30     1    3184.1674     99.7003    -58.5840        3192.6846     99.5521    -58.5703
          2     110.0154   3033.9217     88.9326         109.8614   3042.5301     88.9497
          3     -65.1578     84.6670   3914.8120         -65.1346     84.6781   3923.1444
          (    3377.6337    958.6170      0.4379 ) (    3386.1197    958.2470      0.4383 )
```

The susceptibility's mean is -284.7. For a cell of 548.8 Å³ that is -0.861×10⁻⁶ by volume, so the sample's own field adds −(8π/3) × (-0.861) = 7.22 ppm. Atom 1's tensor without that term has the diagonal 121.10, 305.90, 120.39, whose mean is 182.46. With the term, and averaged over like atoms, F1 has 189.68 ppm. Like atoms differ by at most 0.00 ppm before they are averaged.

| Site | σ₁₁ | σ₂₂ | σ₃₃ | Isotropic |
| --- | --- | --- | --- | --- |
| F1 | 114.3 | 137.0 | 317.7 | 189.7 |
| F2 | 166.8 | 187.9 | 312.0 | 222.3 |
| F3 | 187.8 | 219.1 | 339.5 | 248.8 |
| F4 | 198.0 | 250.6 | 337.2 | 261.9 |
| F5 | 190.1 | 248.7 | 329.7 | 256.2 |
| F6 | 193.1 | 229.0 | 339.4 | 253.8 |
| F7 | 166.2 | 188.4 | 309.9 | 221.5 |
| F8 | 169.1 | 224.7 | 348.4 | 247.4 |
| F9 | 180.8 | 234.2 | 331.7 | 248.9 |
| F10 | 115.6 | 136.3 | 311.1 | 187.7 |
| F11 | 110.1 | 153.3 | 256.0 | 173.1 |
| F12 | 167.4 | 226.1 | 351.0 | 248.2 |
| F13 | 193.1 | 232.3 | 343.3 | 256.2 |
| F14 | 182.6 | 234.2 | 335.0 | 250.6 |
| F15 | 200.8 | 250.0 | 343.5 | 264.8 |
| F16 | 105.5 | 154.9 | 253.4 | 171.3 |
| F17 | 184.5 | 220.5 | 339.5 | 248.2 |
| F18 | 191.5 | 248.4 | 335.6 | 258.5 |
| K1 | 1202.7 | 1213.7 | 1216.8 | 1211.1 |
| K2 | 1200.2 | 1210.6 | 1213.7 | 1208.2 |
| Rb1 | 3164.3 | 3177.5 | 3199.5 | 3180.5 |
| Rb2 | 3175.1 | 3182.6 | 3202.2 | 3186.6 |
| Ag1 | 2859.7 | 2903.9 | 3637.5 | 3133.7 |
| Ag2 | 2553.8 | 2897.3 | 3005.0 | 2818.7 |
| Sn1 | 2910.6 | 3272.0 | 3784.8 | 3322.5 |
| Sn2 | 2979.0 | 3250.0 | 3930.3 | 3386.4 |
| Sn3 | 2952.8 | 3199.6 | 3861.1 | 3337.8 |
| Sn4 | 2901.6 | 3269.1 | 3772.9 | 3314.5 |
| Sn5 | 2956.1 | 3199.3 | 3864.0 | 3339.8 |
| Sn6 | 2975.8 | 3244.8 | 3933.9 | 3384.9 |

The coarser mesh makes the crystal repeat after at least 14.9 Å, with 8 k-points. On it r²SCAN-L's least direct gap is 3.11 eV. VASP's susceptibility, in 10⁻⁶ cm³ per mole of cells, and its tensors, in ppm, are:

```
Approximate magnetic susceptibility, vGv (10^-6 cm^3/mole)
     1       -278.326065          7.566433         -0.765662
     2          7.939236       -282.917407         -0.382545
     3         -0.614970         -0.345542       -242.528469

CSA tensor (J. Mason, Solid State Nucl. Magn. Reson. 2, 285 (1993))
  for chemical shielding  (including the isotropic core contribution)
  BDIR labels direction of applied magnetic field (i.e. B0)
  For BDIR==1, B0 along x-axis, etc.
  Induced field listed along cartesian directions for each BDIR
 ------------------------------------------------------------------------------------------
                 EXCLUDING G=0 CONTRIBUTION              INCLUDING G=0 CONTRIBUTION
 ------------------------------------------------------------------------------------------
  ion  BDIR            X           Y           Z                X           Y           Z
          (   iso_shield        span        skew ) (   iso_shield        span        skew )
 ------------------------------------------------------------------------------------------
    1     1     135.1382    -23.2570     -7.6465         143.4972    -23.3815     -7.6134
          2     -38.8230    307.6388     -5.2786         -38.9502    316.0108     -5.2588
          3      -9.6729     -4.0612    159.4478          -9.6595     -4.0511    166.9190
          (     200.7416    186.0862      0.6233 ) (     208.8090    186.2363      0.6316 )
    2     1     222.2623    -70.7657      9.5137         230.6213    -70.8901      9.5469
          2     -71.0828    270.0482     -1.2747         -71.2100    278.4203     -1.2548
          3       6.8213      7.2757    188.9586           6.8347      7.2858    196.4298
          (     227.0897    153.0758      0.6824 ) (     235.1571    153.4470      0.6899 )
    3     1     239.8441     14.1188     55.5343         248.2031     13.9943     55.5674
          2      30.9038    265.0508     23.2952          30.7766    273.4228     23.3150
          3      40.5028     24.5553    309.5986          40.5162     24.5654    317.0698
          (     271.4978    132.9702      0.3796 ) (     279.5652    132.4720      0.3780 )
    4     1     244.9839      7.9507     48.6597         253.3430      7.8262     48.6928
          2       0.6461    250.7330     44.3786           0.5189    259.1050     44.3985
          3      51.6584     53.0040    269.1100          51.6718     53.0141    276.5812
          (     254.9423    140.9851      0.2393 ) (     263.0097    140.9476      0.2304 )
    5     1     240.3297     -7.4425    -50.0801         248.6887     -7.5670    -50.0470
          2      -0.7157    238.4325    -40.2290          -0.8429    246.8045    -40.2091
          3     -60.5530    -38.1728    270.9737         -60.5396    -38.1627    278.4449
          (     249.9120    140.1494      0.1491 ) (     257.9794    139.9060      0.1404 )
    6     1     228.3876     16.8501     47.4409         236.7466     16.7257     47.4740
          2      13.3352    248.4519     43.3648          13.2080    256.8240     43.3846
          3      55.5332     51.8523    272.1297          55.5466     51.8624    279.6008
          (     249.6564    144.1620      0.4977 ) (     257.7238    144.0747      0.4902 )
    7     1     214.5890    -67.4539      2.2717         222.9480    -67.5784      2.3048
          2     -67.2927    275.5186     10.4278         -67.4198    283.8907     10.4477
          3       9.4624      5.3072    188.2812           9.4758      5.3172    195.7524
          (     226.1296    151.9800      0.6698 ) (     234.1970    152.3626      0.6769 )
    8     1     262.9284      0.2691    -71.7539         271.2874      0.1447    -71.7207
          2       8.1452    243.0197    -26.1336           8.0180    251.3917    -26.1138
          3     -58.1974    -20.5391    303.5055         -58.1840    -20.5290    310.9767
          (     269.8178    144.0299      0.5631 ) (     277.8853    143.7641      0.5561 )
    9     1     239.8186     -0.7736    -52.8922         248.1776     -0.8981    -52.8590
          2       3.9414    231.2255    -41.9142           3.8143    239.5976    -41.8943
          3     -65.2564    -44.2151    264.0688         -65.2430    -44.2050    271.5400
          (     245.0376    148.6502      0.2474 ) (     253.1050    148.4663      0.2393 )
   10     1     260.5526    -86.8701     -7.8449         268.9116    -86.9946     -7.8118
          2     -69.2614    173.6039     -3.0381         -69.3886    181.9760     -3.0183
          3      -7.1585     -5.2938    162.5936          -7.1451     -5.2838    170.0647
          (     198.9167    180.3485      0.5813 ) (     206.9841    180.5831      0.5901 )
   11     1     166.6095    -61.0863    -12.4342         174.9685    -61.2108    -12.4010
          2     -58.7844    215.5636    -19.3249         -58.9116    223.9357    -19.3050
          3     -19.2699    -10.7047    128.0951         -19.2565    -10.6946    135.5663
          (     170.0894    150.3037      0.4268 ) (     178.1568    150.8898      0.4300 )
   12     1     248.1174     12.4616    -52.0368         256.4764     12.3372    -52.0036
          2       4.1351    259.0145    -58.3356           4.0079    267.3866    -58.3157
          3     -41.8288    -47.4841    305.5589         -41.8154    -47.4740    313.0301
          (     270.8970    148.2955      0.5244 ) (     278.9644    148.0197      0.5169 )
   13     1     258.0393      3.2824     58.8481         266.3983      3.1579     58.8812
          2       6.6115    225.0442     30.2128           6.4843    233.4162     30.2327
          3      70.4192     35.1609    273.0586          70.4326     35.1710    280.5298
          (     252.0474    147.9619      0.4685 ) (     260.1148    147.9239      0.4609 )
   14     1     233.2793      6.4052    -57.2957         241.6383      6.2807    -57.2626
          2       2.7099    238.0574    -36.1444           2.5827    246.4295    -36.1245
          3     -64.8432    -46.4131    268.3003         -64.8298    -46.4031    275.7715
          (     246.5457    150.5394      0.2812 ) (     254.6131    150.3296      0.2734 )
   15     1     256.1066     -1.6068     61.1635         264.4657     -1.7313     61.1966
          2       5.6144    242.2126     27.9281           5.4872    250.5847     27.9480
          3      70.2908     28.0292    274.6250          70.3042     28.0393    282.0962
          (     257.6481    144.3621      0.3047 ) (     265.7155    144.3200      0.2965 )
   16     1     168.9144    -57.8835    -23.6440         177.2734    -58.0080    -23.6109
          2     -61.2151    211.5941     -7.3655         -61.3423    219.9662     -7.3457
          3     -19.2834    -17.1653    124.4386         -19.2700    -17.1553    131.9098
          (     168.3157    152.5009      0.3537 ) (     176.3831    153.1240      0.3564 )
   17     1     278.8834     14.5286     43.3125         287.2424     14.4041     43.3456
          2      -2.8487    227.0963     43.6925          -2.9759    235.4684     43.7124
          3      38.5955     28.8028    308.0194          38.6090     28.8129    315.4906
          (     271.3330    134.6292      0.3393 ) (     279.4005    134.2311      0.3358 )
   18     1     239.7514      2.3786    -57.7370         248.1104      2.2541    -57.7038
          2      -4.2251    242.8972    -32.4862          -4.3523    251.2692    -32.4664
          3     -60.4696    -43.3685    274.3562         -60.4562    -43.3584    281.8274
          (     252.3349    144.6498      0.1972 ) (     260.4023    144.4109      0.1889 )
   19     1    1209.5498      1.2432     -0.7542        1217.9088      1.1187     -0.7210
          2       0.6680   1206.4597     -0.8021           0.5408   1214.8318     -0.7822
          3      -2.9609     -3.2727   1196.3318          -2.9475     -3.2626   1203.8030
          (    1204.1138     14.4921     -0.4669 ) (    1212.1812     15.2310     -0.5167 )
   20     1    1205.1778      1.2184     -0.3785        1213.5368      1.0940     -0.3453
          2       1.7652   1204.5837     -1.1547           1.6380   1212.9557     -1.1349
          3      -3.6836     -2.9990   1193.9555          -3.6702     -2.9889   1201.4267
          (    1201.2390     13.7317     -0.4651 ) (    1209.3064     14.4106     -0.5313 )
   21     1    3182.2071     14.7438      4.0760        3190.5661     14.6194      4.1092
          2      14.8377   3171.2176     -2.2614          14.7105   3179.5897     -2.2415
          3      11.4259      2.2092   3174.1658          11.4393      2.2193   3181.6370
          (    3175.8635     35.0620      0.1942 ) (    3183.9309     34.8744      0.2332 )
   22     1    3185.8175     12.5512     -0.4707        3194.1765     12.4268     -0.4376
          2      12.5300   3180.2425     -0.1560          12.4028   3188.6146     -0.1361
          3       4.8482      6.5552   3178.5861           4.8616      6.5652   3186.0572
          (    3181.5487     26.6155      0.4023 ) (    3189.6161     26.3698      0.4690 )
   23     1    2888.1993    -15.1647    -78.2440        2896.5583    -15.2892    -78.2109
          2     -13.0101   2873.9222    -50.3023         -13.1372   2882.2943    -50.2824
          3     -87.1501    -58.5723   3731.1352         -87.1367    -58.5622   3738.6064
          (    3164.4189    886.7729      0.9106 ) (    3172.4863    886.0058      0.9100 )
   24     1    2879.8613    184.5946     11.5993        2888.2203    184.4702     11.6324
          2     181.4358   2752.4362     11.2485         181.3087   2760.8083     11.2683
          3     -12.0828     -3.8284   3045.1389         -12.0694     -3.8183   3052.6101
          (    2892.4788    422.9336     -0.8324 ) (    2900.5462    421.9239     -0.8356 )
   25     1    3630.9854    314.0285    -31.2056        3639.3444    313.9040    -31.1724
          2     329.9705   3070.6426     16.6134         329.8433   3079.0147     16.6333
          3     -47.7939     48.7297   3340.8541         -47.7805     48.7398   3348.3253
          (    3347.4940    859.8482      0.0096 ) (    3355.5615    859.6575      0.0116 )
   26     1    3133.4784    135.3908     51.4653        3141.8374    135.2663     51.4984
          2     126.1822   3108.5304    -83.3164         126.0550   3116.9025    -83.2966
          3      47.0893    -93.7956   3921.6982          47.1027    -93.7855   3929.1693
          (    3387.9023    953.5342      0.4287 ) (    3395.9697    952.5371      0.4286 )
   27     1    3106.6529    118.9404      0.3269        3115.0119    118.8159      0.3601
          2     115.4535   3033.7881    -25.9196         115.3263   3042.1601    -25.8997
          3     -35.7167      5.9389   3856.4458         -35.7033      5.9490   3863.9170
          (    3332.2956    909.5803      0.4616 ) (    3340.3630    908.5629      0.4615 )
   28     1    3358.7931    431.4497      2.9918        3367.1521    431.3253      3.0249
          2     418.3670   3321.9609    -35.3673         418.2398   3330.3329    -35.3475
          3      27.4690    -63.4084   3338.8209          27.4825    -63.3984   3346.2920
          (    3339.8583    856.8612     -0.0094 ) (    3347.9257    856.6169     -0.0074 )
   29     1    3126.5069    107.6233    -34.2777        3134.8659    107.4988    -34.2445
          2     109.5148   3017.8609      0.8059         109.3876   3026.2329      0.8257
          3     -21.4986    -45.3852   3858.1287         -21.4852    -45.3751   3865.5999
          (    3334.1655    909.2716      0.4700 ) (    3342.2329    908.2611      0.4700 )
   30     1    3193.1726    100.6513    -55.0797        3201.5316    100.5268    -55.0465
          2     109.2590   3040.7311     85.5583         109.1318   3049.1031     85.5782
          3     -67.4870     87.1547   3924.5804         -67.4736     87.1647   3932.0516
          (    3386.1614    960.8248      0.4366 ) (    3394.2288    959.8488      0.4364 )
```

The susceptibility's mean is -267.9. For a cell of 548.8 Å³ that is -0.811×10⁻⁶ by volume, so the sample's own field adds −(8π/3) × (-0.811) = 6.79 ppm. Atom 1's tensor without that term has the diagonal 135.14, 307.64, 159.45, whose mean is 200.74. With the term, and averaged over like atoms, F1 has 207.53 ppm. Like atoms differ by at most 0.00 ppm before they are averaged.

| Site | σ₁₁ | σ₂₂ | σ₃₃ | Isotropic |
| --- | --- | --- | --- | --- |
| F1 | 134.0 | 168.3 | 320.4 | 207.5 |
| F2 | 174.7 | 198.5 | 328.4 | 233.9 |
| F3 | 220.4 | 261.7 | 352.8 | 278.3 |
| F4 | 196.6 | 251.0 | 337.6 | 261.7 |
| F5 | 190.0 | 250.3 | 329.9 | 256.7 |
| F6 | 196.1 | 233.0 | 340.2 | 256.4 |
| F7 | 173.9 | 198.5 | 326.4 | 232.9 |
| F8 | 218.0 | 250.1 | 361.8 | 276.6 |
| F9 | 183.5 | 240.1 | 331.9 | 251.8 |
| F10 | 133.2 | 170.1 | 313.8 | 205.7 |
| F11 | 112.2 | 155.2 | 263.2 | 176.9 |
| F12 | 216.4 | 252.3 | 364.4 | 277.7 |
| F13 | 196.2 | 236.2 | 344.1 | 258.8 |
| F14 | 185.0 | 239.7 | 335.3 | 253.3 |
| F15 | 199.4 | 250.3 | 343.7 | 264.4 |
| F16 | 107.6 | 156.9 | 260.9 | 175.1 |
| F17 | 218.6 | 263.1 | 352.7 | 278.1 |
| F18 | 191.4 | 250.1 | 335.8 | 259.1 |
| K1 | 1201.9 | 1213.6 | 1217.2 | 1210.9 |
| K2 | 1199.5 | 1210.7 | 1213.9 | 1208.0 |
| Rb1 | 3166.7 | 3179.9 | 3201.4 | 3182.7 |
| Rb2 | 3177.3 | 3184.2 | 3203.5 | 3188.3 |
| Ag1 | 2862.5 | 2902.5 | 3748.5 | 3171.2 |
| Ag2 | 2629.7 | 3016.7 | 3051.4 | 2899.3 |
| Sn1 | 2926.2 | 3350.9 | 3785.7 | 3354.3 |
| Sn2 | 2986.6 | 3258.5 | 3939.0 | 3394.7 |
| Sn3 | 2954.8 | 3199.2 | 3863.2 | 3339.1 |
| Sn4 | 2917.4 | 3348.7 | 3773.9 | 3346.6 |
| Sn5 | 2958.1 | 3198.6 | 3866.2 | 3341.0 |
| Sn6 | 2983.0 | 3253.3 | 3942.6 | 3393.0 |

| Site | Atoms | Isotropic shielding (ppm) | Span (ppm) | Skew |
| --- | --- | --- | --- | --- |
| F1 | 1 | 189.7 ± 17.9 | 203.3 ± 16.9 | +0.78 |
| F2 | 1 | 222.3 ± 11.6 | 145.2 ± 8.4 | +0.71 |
| F3 | 1 | 248.8 ± 29.5 | 151.7 ± 19.3 | +0.59 |
| F4 | 1 | 261.9 ± 0.2 | 139.3 ± 1.7 | +0.24 |
| F5 | 1 | 256.2 ± 0.5 | 139.5 ± 0.4 | +0.16 |
| F6 | 1 | 253.8 ± 2.6 | 146.3 ± 2.2 | +0.51 |
| F7 | 1 | 221.5 ± 11.4 | 143.7 ± 8.9 | +0.69 |
| F8 | 1 | 247.4 ± 29.2 | 179.3 ± 35.5 | +0.38 |
| F9 | 1 | 248.9 ± 2.9 | 150.8 ± 2.4 | +0.29 |
| F10 | 1 | 187.7 ± 18.0 | 195.5 ± 14.9 | +0.79 |
| F11 | 1 | 173.1 ± 3.8 | 145.9 ± 5.1 | +0.41 |
| F12 | 1 | 248.2 ± 29.5 | 183.6 ± 35.6 | +0.36 |
| F13 | 1 | 256.2 ± 2.6 | 150.2 ± 2.3 | +0.48 |
| F14 | 1 | 250.6 ± 2.7 | 152.4 ± 2.0 | +0.32 |
| F15 | 1 | 264.8 ± 0.3 | 142.7 ± 1.6 | +0.31 |
| F16 | 1 | 171.3 ± 3.8 | 147.9 ± 5.4 | +0.33 |
| F17 | 1 | 248.2 ± 29.9 | 155.0 ± 20.9 | +0.54 |
| F18 | 1 | 258.5 ± 0.6 | 144.1 ± 0.3 | +0.21 |
| K1 | 1 | 1211.1 ± 0.2 | 14.1 ± 1.1 | -0.56 |
| K2 | 1 | 1208.2 ± 0.2 | 13.5 ± 0.9 | -0.54 |
| Rb1 | 1 | 3180.5 ± 2.2 | 35.2 ± 0.5 | +0.25 |
| Rb2 | 1 | 3186.6 ± 1.7 | 27.1 ± 0.9 | +0.44 |
| Ag1 | 1 | 3133.7 ± 37.5 | 777.9 ± 108.1 | +0.89 |
| Ag2 | 1 | 2818.7 ± 80.6 | 451.2 ± 29.5 | -0.52 |
| Sn1 | 1 | 3322.5 ± 31.8 | 874.1 ± 14.6 | +0.17 |
| Sn2 | 1 | 3386.4 ± 8.3 | 951.2 ± 1.2 | +0.43 |
| Sn3 | 1 | 3337.8 ± 1.3 | 908.3 ± 0.1 | +0.46 |
| Sn4 | 1 | 3314.5 ± 32.1 | 871.3 ± 14.9 | +0.16 |
| Sn5 | 1 | 3339.8 ± 1.2 | 907.9 ± 0.2 | +0.46 |
| Sn6 | 1 | 3384.9 ± 8.1 | 958.1 ± 1.6 | +0.44 |

### KSn2F5, a competing phase

Within 0.02 Å its space group is P1, and its cell of 48 atoms has these vectors in Å, which fix x, y and z: a₁ = (7.1776, 0.0000, 0.0000); a₂ = (-0.0733, 9.6961, 0.0000); a₃ = (-0.1565, -0.0496, 12.4282). Each atom's number in VASP's tables for this cell (a supercell has its own), its site and its fractional coordinates are:

```
  1 F1    0.91124 0.29633 0.98731
  2 F2    0.67733 0.87725 0.01833
  3 F3    0.64187 0.88294 0.32089
  4 F4    0.56371 0.29535 0.11100
  5 F5    0.66740 0.27238 0.33064
  6 F6    0.41490 0.28567 0.49731
  7 F7    0.33142 0.12062 0.32485
  8 F8    0.17628 0.27477 0.15347
  9 F9    0.22410 0.71942 0.32874
 10 F10   0.20171 0.88056 0.14708
 11 F11   0.17796 0.87432 0.50462
 12 F12   0.14370 0.87771 0.82872
 13 F13   0.06504 0.28133 0.60416
 14 F14   0.15331 0.26875 0.81498
 15 F15   0.00070 0.71573 0.65902
 16 F16   0.03817 0.29240 0.36981
 17 F17   0.89491 0.72700 0.21271
 18 F18   0.87863 0.70782 0.43947
 19 F19   0.85591 0.12349 0.16755
 20 F20   0.82267 0.11540 0.49482
 21 F21   0.82772 0.11670 0.81423
 22 F22   0.73780 0.71636 0.83348
 23 F23   0.68416 0.87870 0.65076
 24 F24   0.55658 0.29030 0.87459
 25 F25   0.50774 0.71396 0.48413
 26 F26   0.38471 0.72251 0.70792
 27 F27   0.39702 0.72279 0.93520
 28 F28   0.36937 0.12002 0.67357
 29 F29   0.33030 0.12328 0.98868
 30 F30   0.99141 0.71474 0.00206
 31 K1    0.49547 0.00131 0.49456
 32 K2    0.50782 0.02758 0.15993
 33 K3    0.01467 0.00274 0.65944
 34 K4    0.00318 0.00692 0.99286
 35 K5    0.00753 0.98042 0.32667
 36 K6    0.50305 0.97737 0.83400
 37 Sn1   0.65425 0.67580 0.33168
 38 Sn2   0.67876 0.67102 0.99462
 39 Sn3   0.35075 0.32879 0.32925
 40 Sn4   0.15730 0.67471 0.15407
 41 Sn5   0.16858 0.67043 0.81983
 42 Sn6   0.17627 0.66633 0.49614
 43 Sn7   0.82417 0.32264 0.48064
 44 Sn8   0.86860 0.33141 0.16457
 45 Sn9   0.84636 0.32471 0.82247
 46 Sn10  0.68007 0.67081 0.65695
 47 Sn11  0.34067 0.33228 0.99753
 48 Sn12  0.32623 0.32612 0.67354
```

| Site | Atoms in the cell | Neighbours (within 1.2 times either atom's nearest, as they are or scaled by covalent radii, with no atom but hydrogen between; a cation among anions lists only those) |
| --- | --- | --- |
| F1 | 1 | 2 Sn at 2.11–2.25 Å; 1 K at 2.89 Å |
| F2 | 1 | 1 Sn at 2.02 Å; 3 K at 2.60–2.78 Å |
| F3 | 1 | 1 Sn at 2.02 Å; 3 K at 2.62–2.78 Å |
| F4 | 1 | 2 Sn at 2.15–2.30 Å; 1 K at 2.70 Å |
| F5 | 1 | 3 Sn at 2.22–2.60 Å; 1 K at 3.36 Å |
| F6 | 1 | 2 Sn at 2.18–2.32 Å; 1 K at 2.82 Å |
| F7 | 1 | 1 Sn at 2.02 Å; 3 K at 2.59–2.68 Å |
| F8 | 1 | 3 Sn at 2.29–2.56 Å; 1 F at 2.73 Å; 2 K at 3.39–3.48 Å |
| F9 | 1 | 2 Sn at 2.18–2.26 Å; 1 K at 2.98 Å |
| F10 | 1 | 1 Sn at 2.02 Å; 3 K at 2.61–2.82 Å |
| F11 | 1 | 1 Sn at 2.02 Å; 3 K at 2.59–2.72 Å; 1 F at 2.78 Å |
| F12 | 1 | 1 Sn at 2.02 Å; 3 K at 2.60–2.75 Å; 1 F at 2.80 Å |
| F13 | 1 | 2 Sn at 2.10–2.34 Å; 1 K at 2.81 Å |
| F14 | 1 | 2 Sn at 2.23–2.28 Å; 2 K at 3.35–3.54 Å |
| F15 | 1 | 3 Sn at 2.34–2.45 Å; 3 F at 2.78–2.80 Å; 1 K at 2.78 Å |
| F16 | 1 | 2 Sn at 2.10–2.33 Å; 1 K at 3.08 Å |
| F17 | 1 | 2 Sn at 2.09–2.34 Å; 1 K at 2.93 Å |
| F18 | 1 | 2 Sn at 2.10–2.28 Å; 1 K at 3.14 Å |
| F19 | 1 | 1 Sn at 2.02 Å; 3 K at 2.65–2.68 Å; 1 F at 2.73 Å |
| F20 | 1 | 1 Sn at 2.02 Å; 3 K at 2.59–2.81 Å |
| F21 | 1 | 1 Sn at 2.02 Å; 3 K at 2.61–2.76 Å |
| F22 | 1 | 2 Sn at 2.10–2.27 Å; 1 K at 3.05 Å |
| F23 | 1 | 1 Sn at 2.02 Å; 3 K at 2.64–2.81 Å; 1 F at 2.78 Å |
| F24 | 1 | 2 Sn at 2.21–2.23 Å; 1 K at 3.09 Å |
| F25 | 1 | 3 Sn at 2.21–2.50 Å; 1 K at 2.79 Å |
| F26 | 1 | 2 Sn at 2.16–2.28 Å; 1 K at 3.03 Å |
| F27 | 1 | 2 Sn at 2.21–2.22 Å; 1 K at 2.88 Å |
| F28 | 1 | 1 Sn at 2.02 Å; 3 K at 2.61–2.78 Å |
| F29 | 1 | 1 Sn at 2.03 Å; 3 K at 2.60–2.70 Å |
| F30 | 1 | 2 Sn at 2.26–2.28 Å; 1 Sn at 2.65 Å; 1 K at 2.84 Å |
| K1 | 1 | 8 F at 2.59–2.82 Å |
| K2 | 1 | 7 F at 2.59–2.70 Å; 2 F at 3.36–3.39 Å |
| K3 | 1 | 8 F at 2.59–2.81 Å; 1 F at 3.35 Å |
| K4 | 1 | 8 F at 2.60–2.89 Å; 2 F at 3.48–3.54 Å |
| K5 | 1 | 10 F at 2.65–3.14 Å |
| K6 | 1 | 10 F at 2.61–3.09 Å |
| Sn1 | 1 | 4 F at 2.02–2.34 Å |
| Sn2 | 1 | 4 F at 2.02–2.28 Å |
| Sn3 | 1 | 5 F at 2.02–2.56 Å |
| Sn4 | 1 | 4 F at 2.02–2.26 Å |
| Sn5 | 1 | 5 F at 2.02–2.65 Å |
| Sn6 | 1 | 5 F at 2.02–2.45 Å |
| Sn7 | 1 | 4 F at 2.02–2.34 Å |
| Sn8 | 1 | 5 F at 2.02–2.60 Å |
| Sn9 | 1 | 4 F at 2.02–2.28 Å |
| Sn10 | 1 | 5 F at 2.02–2.50 Å |
| Sn11 | 1 | 4 F at 2.03–2.35 Å |
| Sn12 | 1 | 4 F at 2.02–2.32 Å |

The main mesh makes the crystal repeat after at least 14.4 Å, with 8 k-points. On it r²SCAN-L's least direct gap is 3.25 eV. VASP's susceptibility, in 10⁻⁶ cm³ per mole of cells, and its tensors, in ppm, are:

```
Approximate magnetic susceptibility, vGv (10^-6 cm^3/mole)
     1       -390.233540          0.771050         -0.028438
     2          0.812193       -387.541910         -0.151554
     3         -0.261789         -0.000899       -394.256341

CSA tensor (J. Mason, Solid State Nucl. Magn. Reson. 2, 285 (1993))
  for chemical shielding  (including the isotropic core contribution)
  BDIR labels direction of applied magnetic field (i.e. B0)
  For BDIR==1, B0 along x-axis, etc.
  Induced field listed along cartesian directions for each BDIR
 ------------------------------------------------------------------------------------------
                 EXCLUDING G=0 CONTRIBUTION              INCLUDING G=0 CONTRIBUTION
 ------------------------------------------------------------------------------------------
  ion  BDIR            X           Y           Z                X           Y           Z
          (   iso_shield        span        skew ) (   iso_shield        span        skew )
 ------------------------------------------------------------------------------------------
    1     1     160.3205      2.2950      7.1636         167.6789      2.2699      7.1643
          2       1.3560    156.2125     -8.1731           1.3491    163.5005     -8.1683
          3       7.8080     -2.4599    315.5441           7.8120     -2.4538    322.9808
          (     210.6924    160.9296      0.9290 ) (     218.0534    161.0549      0.9288 )
    2     1     180.8443     -0.6862    -14.3411         188.2026     -0.7113    -14.3404
          2      -0.0647    326.3321     12.5197          -0.0717    333.6201     12.5245
          3     -17.5352      5.6420    175.2165         -17.5313      5.6482    182.6533
          (     227.4643    165.3179      0.6085 ) (     234.8253    165.1999      0.6084 )
    3     1     171.1659      4.1397      7.7137         178.5243      4.1146      7.7144
          2      -3.2306    330.1000     -1.9960          -3.2375    337.3880     -1.9912
          3       4.1981      3.6340    183.3315           4.2020      3.6401    190.7682
          (     228.1991    161.3705      0.7891 ) (     235.5602    161.2906      0.7882 )
    4     1     260.6886     -3.4632     60.6952         268.0470     -3.4883     60.6959
          2      -3.1667    137.0595     -6.3378          -3.1737    144.3475     -6.3331
          3      65.1407    -13.3579    184.5041          65.1447    -13.3518    191.9408
          (     194.0841    162.9518      0.7718 ) (     201.4451    163.0129      0.7711 )
    5     1     164.2494      2.7305     18.2926         171.6077      2.7054     18.2933
          2      10.9905    104.4693     -8.2312          10.9835    111.7573     -8.2265
          3      15.2595      7.8735    171.9556          15.2634      7.8796    179.3924
          (     146.8914     81.9032     -0.1696 ) (     154.2525     82.0170     -0.1701 )
    6     1     135.6585    -12.9344      9.0611         143.0169    -12.9595      9.0618
          2     -19.1814    100.3750     -0.8126         -19.1884    107.6631     -0.8078
          3       4.7766    -14.9862    272.8768           4.7806    -14.9801    280.3136
          (     169.6368    179.6384      0.4746 ) (     176.9978    179.7876      0.4742 )
    7     1     176.2470     11.3952    -18.0956         183.6053     11.3701    -18.0949
          2      11.6249    310.5089     -5.3890          11.6180    317.7969     -5.3842
          3     -14.8613     -6.8108    178.0080         -14.8573     -6.8047    185.4447
          (     221.5879    151.4049      0.5794 ) (     228.9490    151.2932      0.5791 )
    8     1     182.5428     -3.8802    -11.0326         189.9012     -3.9053    -11.0319
          2      -8.8734     86.8958     -4.5765          -8.8804     94.1838     -4.5718
          3      -9.8493    -10.8411    151.7287          -9.8453    -10.8350    159.1655
          (     140.3891    100.5027     -0.2830 ) (     147.7501    100.5776     -0.2849 )
    9     1     120.4933     38.2647     -9.4241         127.8516     38.2396     -9.4234
          2      26.1696    119.0886      5.5167          26.1626    126.3766      5.5214
          3      -5.5839     -6.7519    293.0170          -5.5799     -6.7458    300.4538
          (     177.5329    205.9135      0.3752 ) (     184.8940    206.0111      0.3758 )
   10     1     191.4399      6.1416      7.4598         198.7982      6.1164      7.4605
          2      11.4695    332.5293     -5.4503          11.4625    339.8173     -5.4455
          3       9.4067     -0.0433    164.5446           9.4107     -0.0371    171.9813
          (     229.5046    171.1396      0.6322 ) (     236.8656    170.9961      0.6326 )
   11     1     188.4642     -2.0237     -3.4035         195.8226     -2.0488     -3.4028
          2      -1.7368    312.0908      6.0201          -1.7438    319.3788      6.0249
          3      -2.7166     -1.1648    178.8014          -2.7127     -1.1586    186.2382
          (     226.4521    134.2759      0.8300 ) (     233.8132    134.1327      0.8309 )
   12     1     183.1559     -3.7195     -0.4420         190.5142     -3.7446     -0.4413
          2     -12.8066    316.5236      3.8669         -12.8135    323.8116      3.8717
          3      -0.2202      1.5300    188.9597          -0.2162      1.5361    196.3964
          (     229.5464    134.4495      0.9068 ) (     236.9074    134.3837      0.9056 )
   13     1     266.0676      7.5692     61.1929         273.4260      7.5441     61.1936
          2       4.8522    112.2690     -0.1311           4.8452    119.5570     -0.1263
          3      60.9317      6.2871    171.2994          60.9356      6.2932    178.7362
          (     183.2120    184.2277      0.6810 ) (     190.5730    184.3130      0.6797 )
   14     1     204.0299    -16.7928    -16.5429         211.3883    -16.8179    -16.5422
          2     -22.7483    111.4045     -6.8421         -22.7553    118.6925     -6.8373
          3     -18.9767    -13.0484    143.6819         -18.9728    -13.0423    151.1187
          (     153.0388    108.8726      0.2304 ) (     160.3998    108.9333      0.2288 )
   15     1     173.3508      2.5079     -0.6066         180.7091      2.4827     -0.6059
          2      -2.1626     56.4987      2.6741          -2.1696     63.7867      2.6789
          3       3.9319    -10.1728    153.3569           3.9359    -10.1666    160.7936
          (     127.7355    117.1349     -0.6564 ) (     135.0965    117.2055     -0.6579 )
   16     1     241.1267    -10.2761    -63.0818         248.4851    -10.3012    -63.0811
          2     -16.8650    140.5993      0.1849         -16.8720    147.8873      0.1897
          3     -59.9395      1.3207    179.0363         -59.9356      1.3268    186.4730
          (     186.9207    146.1306      0.8221 ) (     194.2818    146.1737      0.8218 )
   17     1     263.8858    -21.5485    -61.3211         271.2442    -21.5736    -61.3204
          2     -12.4444    123.2946    -12.7206         -12.4514    130.5826    -12.7158
          3     -58.9541    -13.7569    160.5226         -58.9501    -13.7508    167.9593
          (     182.5677    184.0408      0.5706 ) (     189.9287    184.0778      0.5702 )
   18     1     258.3364      1.3417     77.3685         265.6948      1.3166     77.3692
          2       6.5643    145.7815      4.3109           6.5573    153.0695      4.3157
          3      79.7979     11.4712    184.3225          79.8019     11.4773    191.7592
          (     196.1468    175.7107      0.8380 ) (     203.5079    175.7022      0.8389 )
   19     1     178.3198      4.2466      3.1354         185.6782      4.2215      3.1361
          2       5.9616    317.9462      1.7132           5.9546    325.2342      1.7180
          3       1.5855      2.5845    187.7600           1.5894      2.5907    195.1968
          (     228.0087    140.5519      0.8489 ) (     235.3697    140.4769      0.8478 )
   20     1     185.5957    -11.7405     -1.1927         192.9540    -11.7656     -1.1920
          2     -10.2271    325.2840     -1.3537         -10.2340    332.5720     -1.3489
          3      -2.6762      5.5090    168.3590          -2.6722      5.5151    175.7958
          (     226.4129    158.0339      0.7876 ) (     233.7739    157.8887      0.7884 )
   21     1     165.8574      4.9017     -1.0587         173.2158      4.8766     -1.0580
          2       6.2248    323.4660     -6.0172           6.2178    330.7540     -6.0124
          3       0.6340    -14.3420    177.4725           0.6379    -14.3359    184.9092
          (     222.2653    158.7083      0.8600 ) (     229.6263    158.6359      0.8590 )
   22     1     149.4083     17.7067     -9.9082         156.7667     17.6816     -9.9075
          2       8.3053    159.3228    -15.2090           8.2983    166.6108    -15.2042
          3     -11.9480     -9.3153    297.8396         -11.9440     -9.3091    305.2764
          (     202.1902    159.4654      0.6758 ) (     209.5513    159.5476      0.6766 )
   23     1     182.8049     -1.9858      2.2538         190.1632     -2.0109      2.2545
          2       1.7692    321.3778     -5.3254           1.7623    328.6659     -5.3206
          3       2.9369     -0.4815    180.6644           2.9408     -0.4754    188.1011
          (     228.2824    142.5496      0.9210 ) (     235.6434    142.4266      0.9213 )
   24     1     227.7171     11.3703    -80.2953         235.0755     11.3452    -80.2946
          2      21.9700     80.6938     21.4681          21.9630     87.9818     21.4729
          3     -86.1206     18.2772    156.4040         -86.1167     18.2833    163.8408
          (     154.9383    219.3395      0.4930 ) (     162.2994    219.3873      0.4928 )
   25     1     171.6985     -8.3154    -14.6878         179.0569     -8.3405    -14.6871
          2     -12.0457     84.7533    -12.3715         -12.0527     92.0414    -12.3667
          3     -15.1198      1.4793    192.6780         -15.1158      1.4854    200.1148
          (     149.7100    117.3088     -0.4067 ) (     157.0710    117.4405     -0.4066 )
   26     1     250.9872     -6.5787    -61.9480         258.3456     -6.6038    -61.9472
          2      -7.7375    144.4599    -12.0381          -7.7444    151.7479    -12.0333
          3     -68.1894    -27.7033    164.9505         -68.1855    -27.6972    172.3872
          (     186.7992    170.9604      0.4830 ) (     194.1602    170.9595      0.4834 )
   27     1     242.2900    -31.9055     76.2245         249.6484    -31.9307     76.2252
          2     -38.3073    116.5842     19.3068         -38.3143    123.8722     19.3116
          3      83.8413     34.2653    171.3892          83.8453     34.2714    178.8260
          (     176.7545    219.8664      0.2451 ) (     184.1155    219.9194      0.2449 )
   28     1     178.2503     -6.5521      1.2785         185.6086     -6.5772      1.2792
          2     -12.9605    325.9710      2.0374         -12.9675    333.2590      2.0422
          3       0.3917      1.3717    185.4464           0.3956      1.3778    192.8832
          (     229.8892    149.1357      0.8921 ) (     237.2503    149.0698      0.8910 )
   29     1     197.0762     -7.4477     -3.1604         204.4346     -7.4728     -3.1597
          2      -6.2200    314.7628      4.9796          -6.2270    322.0508      4.9844
          3      -0.4641      0.3934    174.1063          -0.4602      0.3995    181.5430
          (     228.6484    141.2823      0.6763 ) (     236.0095    141.1361      0.6771 )
   30     1     206.8345      5.8007     15.3673         214.1928      5.7756     15.3680
          2      18.7578     89.2742     -2.7361          18.7508     96.5622     -2.7313
          3      14.7559     -8.6727    158.4898          14.7598     -8.6666    165.9265
          (     151.5328    124.7513     -0.0915 ) (     158.8938    124.8182     -0.0930 )
   31     1    1186.7711      0.7719     -0.3093        1194.1295      0.7467     -0.3086
          2       2.7982   1201.6295     -0.7613           2.7912   1208.9175     -0.7565
          3       1.1776     -0.8562   1185.2480           1.1816     -0.8501   1192.6847
          (    1191.2162     16.8421      0.7972 ) (    1198.5772     16.6994      0.8023 )
   32     1    1191.9011      1.6968     -0.1004        1199.2595      1.6717     -0.0997
          2      -0.4116   1196.3809     -1.5520          -0.4186   1203.6689     -1.5472
          3      -0.6509     -3.0690   1193.7889          -0.6470     -3.0629   1201.2256
          (    1194.0236      6.0199      0.7913 ) (    1201.3847      5.9773      0.7760 )
   33     1    1187.6384     -0.8240     -0.7183        1194.9968     -0.8491     -0.7176
          2      -3.4039   1203.7790      0.1659          -3.4108   1211.0670      0.1707
          3      -1.7495     -1.6150   1188.9044          -1.7455     -1.6089   1196.3412
          (    1193.4406     17.4659      0.6522 ) (    1200.8016     17.3833      0.6461 )
   34     1    1195.2012     -0.1026     -2.0451        1202.5595     -0.1278     -2.0444
          2       1.5213   1207.2571      1.8459           1.5143   1214.5451      1.8507
          3       0.0560      1.2596   1194.3114           0.0600      1.2657   1201.7481
          (    1198.9232     14.0094      0.6600 ) (    1206.2843     13.8841      0.6623 )
   35     1    1214.7058      0.3790      2.3126        1222.0642      0.3539      2.3133
          2      -0.0649   1220.3893     -3.4564          -0.0719   1227.6773     -3.4516
          3       1.3251     -1.4762   1213.1477           1.3290     -1.4700   1220.5845
          (    1216.0810      9.7584      0.1314 ) (    1223.4420      9.6458      0.1308 )
   36     1    1209.5933      1.3947     -0.9252        1216.9517      1.3695     -0.9245
          2       0.5632   1216.4878     -4.3281           0.5562   1223.7758     -4.3233
          3      -1.2170     -3.2143   1211.2598          -1.2131     -3.2082   1218.6966
          (    1212.4470      9.8235      0.7996 ) (    1219.8080      9.7468      0.8002 )
   37     1    3353.5741    137.9381    144.5235        3360.9325    137.9130    144.5242
          2     134.0064   3905.1809    201.1838         133.9994   3912.4689    201.1886
          3     134.5416    201.8552   3437.1908         134.5455    201.8613   3444.6275
          (    3565.3153    777.3149      0.5618 ) (    3572.6763    777.2394      0.5618 )
   38     1    3256.1194     11.3958    -53.0151        3263.4777     11.3707    -53.0144
          2      20.0702   3889.9214   -215.7196          20.0632   3897.2094   -215.7148
          3     -63.0084   -213.6304   3471.4673         -63.0045   -213.6242   3478.9040
          (    3539.1693    743.8293      0.5750 ) (    3546.5304    743.7702      0.5748 )
   39     1    3414.3297     12.1623     -5.5864        3421.6881     12.1371     -5.5857
          2      -7.7405   4078.4495   -153.2085          -7.7475   4085.7375   -153.2037
          3      -3.3707   -165.3986   3499.2487          -3.3668   -165.3925   3506.6855
          (    3664.0093    705.3969      0.8734 ) (    3671.3704    705.3326      0.8732 )
   40     1    3487.5551   -199.9132    -63.4749        3494.9135   -199.9383    -63.4742
          2    -214.4899   3898.2568     78.2541        -214.4969   3905.5448     78.2589
          3     -70.8215     83.2815   3274.6688         -70.8176     83.2876   3282.1056
          (    3553.4936    744.2143      0.5884 ) (    3560.8546    744.0952      0.5886 )
   41     1    3475.2930    160.8577    -48.5542        3482.6514    160.8326    -48.5535
          2     154.8896   4032.9386    -57.3590         154.8827   4040.2266    -57.3543
          3     -36.2782    -61.9677   3378.8271         -36.2742    -61.9616   3386.2639
          (    3629.0196    718.3923      0.7768 ) (    3636.3806    718.2487      0.7769 )
   42     1    3424.6043    -45.7781     25.8472        3431.9627    -45.8032     25.8479
          2     -46.1655   4098.7175   -151.8644         -46.1724   4106.0055   -151.8596
          3      31.6135   -152.6986   3482.1981          31.6174   -152.6925   3489.6348
          (    3668.5066    725.8960      0.8804 ) (    3675.8677    725.8182      0.8803 )
   43     1    3345.3415   -156.1897   -152.2738        3352.6999   -156.2148   -152.2731
          2    -140.1814   3908.3415    195.6146        -140.1883   3915.6295    195.6194
          3    -137.6223    190.4349   3429.6934        -137.6184    190.4410   3437.1302
          (    3561.1255    792.5043      0.5426 ) (    3568.4865    792.4384      0.5426 )
   44     1    3444.4359     -6.5132      6.3602        3451.7943     -6.5384      6.3609
          2     -26.6456   4131.2705    124.8811         -26.6526   4138.5585    124.8858
          3      -3.9058    144.7217   3488.3452          -3.9018    144.7279   3495.7819
          (    3688.0172    715.7683      0.9460 ) (    3695.3783    715.7061      0.9458 )
   45     1    3278.3407     13.7259     39.0626        3285.6991     13.7008     39.0633
          2      -6.4977   3870.4496   -222.6754          -6.5047   3877.7376   -222.6706
          3      45.4777   -232.3843   3509.1489          45.4816   -232.3781   3516.5856
          (    3552.6464    714.4370      0.5945 ) (    3560.0075    714.3842      0.5943 )
   46     1    3452.9328    -14.5565    -10.8337        3460.2911    -14.5816    -10.8330
          2     -11.7680   4138.7130     99.7971         -11.7749   4146.0010     99.8019
          3     -17.5731     99.7749   3472.7650         -17.5692     99.7810   3480.2017
          (    3688.1369    710.7485      0.9299 ) (    3695.4980    710.6503      0.9299 )
   47     1    3501.5752   -189.1508     52.7581        3508.9336   -189.1759     52.7588
          2    -167.3540   4023.0187    -72.6880        -167.3609   4030.3067    -72.6832
          3      52.3945    -74.1616   3406.0900          52.3985    -74.1555   3413.5268
          (    3643.5613    706.1520      0.7839 ) (    3650.9224    706.0358      0.7841 )
   48     1    3507.5999    205.8659     57.2840        3514.9582    205.8408     57.2847
          2     206.1041   3937.3396     67.8695         206.0972   3944.6276     67.8743
          3      72.3981     91.3768   3282.4486          72.4020     91.3829   3289.8853
          (    3575.7960    769.0038      0.5670 ) (    3583.1570    768.8639      0.5671 )
```

The susceptibility's mean is -390.7. For a cell of 864.9 Å³ that is -0.750×10⁻⁶ by volume, so the sample's own field adds −(8π/3) × (-0.750) = 6.28 ppm. Atom 1's tensor without that term has the diagonal 160.32, 156.21, 315.54, whose mean is 210.69. With the term, and averaged over like atoms, F1 has 216.98 ppm. Like atoms differ by at most 0.00 ppm before they are averaged.

| Site | σ₁₁ | σ₂₂ | σ₃₃ | Isotropic |
| --- | --- | --- | --- | --- |
| F1 | 161.4 | 167.1 | 322.4 | 217.0 |
| F2 | 167.9 | 200.2 | 333.1 | 233.7 |
| F3 | 175.0 | 192.1 | 336.3 | 234.5 |
| F4 | 139.8 | 158.5 | 302.8 | 200.4 |
| F5 | 109.9 | 157.8 | 191.8 | 153.2 |
| F6 | 100.3 | 147.5 | 280.0 | 175.9 |
| F7 | 166.8 | 198.7 | 318.1 | 227.9 |
| F8 | 91.6 | 156.2 | 192.2 | 146.7 |
| F9 | 93.7 | 158.0 | 299.7 | 183.8 |
| F10 | 168.3 | 199.7 | 339.3 | 235.8 |
| F11 | 184.2 | 195.6 | 318.4 | 232.7 |
| F12 | 188.9 | 195.2 | 323.3 | 235.8 |
| F13 | 118.2 | 147.7 | 302.5 | 189.5 |
| F14 | 109.0 | 151.0 | 217.9 | 159.3 |
| F15 | 62.6 | 159.7 | 179.8 | 134.0 |
| F16 | 140.1 | 153.2 | 286.3 | 193.2 |
| F17 | 114.3 | 153.9 | 298.4 | 188.9 |
| F18 | 139.1 | 153.3 | 314.8 | 202.4 |
| F19 | 183.9 | 194.6 | 324.4 | 234.3 |
| F20 | 174.5 | 191.2 | 332.4 | 232.7 |
| F21 | 171.9 | 183.1 | 330.6 | 228.5 |
| F22 | 146.7 | 172.5 | 306.2 | 208.5 |
| F23 | 185.2 | 190.8 | 327.7 | 234.6 |
| F24 | 69.6 | 125.2 | 288.9 | 161.2 |
| F25 | 89.3 | 171.9 | 206.7 | 156.0 |
| F26 | 121.4 | 165.5 | 292.3 | 193.1 |
| F27 | 82.1 | 165.1 | 302.0 | 183.0 |
| F28 | 183.8 | 191.9 | 332.9 | 236.2 |
| F29 | 180.3 | 203.1 | 321.4 | 234.9 |
| F30 | 93.5 | 161.7 | 218.3 | 157.8 |
| K1 | 1191.4 | 1193.0 | 1208.1 | 1197.5 |
| K2 | 1198.1 | 1198.7 | 1204.1 | 1200.3 |
| K3 | 1192.9 | 1196.0 | 1210.3 | 1199.7 |
| K4 | 1199.8 | 1202.1 | 1213.7 | 1205.2 |
| K5 | 1217.7 | 1221.9 | 1227.4 | 1222.4 |
| K6 | 1215.1 | 1216.1 | 1224.9 | 1218.7 |
| Sn1 | 3255.7 | 3426.1 | 4033.0 | 3571.6 |
| Sn2 | 3244.8 | 3402.9 | 3988.6 | 3545.5 |
| Sn3 | 3420.3 | 3465.0 | 4125.6 | 3670.3 |
| Sn4 | 3260.7 | 3413.8 | 4004.8 | 3559.8 |
| Sn5 | 3369.2 | 3449.3 | 4087.5 | 3635.3 |
| Sn6 | 3418.4 | 3461.8 | 4144.2 | 3674.8 |
| Sn7 | 3242.8 | 3424.1 | 4035.3 | 3567.4 |
| Sn8 | 3449.3 | 3468.7 | 4165.0 | 3694.3 |
| Sn9 | 3272.5 | 3417.4 | 3986.9 | 3558.9 |
| Sn10 | 3449.2 | 3474.1 | 4159.9 | 3694.4 |
| Sn11 | 3389.1 | 3465.3 | 4095.1 | 3649.8 |
| Sn12 | 3270.3 | 3436.7 | 4039.2 | 3582.1 |

The coarser mesh makes the crystal repeat after at least 9.7 Å, with 2 k-points. On it r²SCAN-L's least direct gap is 3.35 eV. VASP's susceptibility, in 10⁻⁶ cm³ per mole of cells, and its tensors, in ppm, are:

```
Approximate magnetic susceptibility, vGv (10^-6 cm^3/mole)
     1       -393.707223        -11.007444         -0.235701
     2        -11.437252       -400.245145         -0.047209
     3         -0.315420         -0.299027       -394.088220

CSA tensor (J. Mason, Solid State Nucl. Magn. Reson. 2, 285 (1993))
  for chemical shielding  (including the isotropic core contribution)
  BDIR labels direction of applied magnetic field (i.e. B0)
  For BDIR==1, B0 along x-axis, etc.
  Induced field listed along cartesian directions for each BDIR
 ------------------------------------------------------------------------------------------
                 EXCLUDING G=0 CONTRIBUTION              INCLUDING G=0 CONTRIBUTION
 ------------------------------------------------------------------------------------------
  ion  BDIR            X           Y           Z                X           Y           Z
          (   iso_shield        span        skew ) (   iso_shield        span        skew )
 ------------------------------------------------------------------------------------------
    1     1     179.0690      4.1962      4.6134         186.3886      4.3715      4.6171
          2      -3.0990    158.6411    -10.5466          -2.9147    166.1576    -10.5417
          3       7.1153     -3.0021    315.8960           7.1181     -2.9944    323.2509
          (     217.8687    158.1165      0.7403 ) (     225.2657    157.9700      0.7421 )
    2     1     221.4364     -1.7757    -19.8835         228.7560     -1.6004    -19.8799
          2       1.9949    324.2986     13.1250           2.1793    331.8151     13.1299
          3     -26.0043      8.7813    203.3177         -26.0014      8.7890    210.6727
          (     249.6842    138.2200      0.2833 ) (     257.0813    138.3958      0.2840 )
    3     1     211.2844     -2.5825      8.5699         218.6040     -2.4072      8.5735
          2       0.9830    330.4047     -2.8000           1.1674    337.9212     -2.7951
          3       1.4371     -2.3601    229.7097           1.4399     -2.3525    237.0646
          (     257.1329    120.4648      0.6531 ) (     264.5300    120.6580      0.6530 )
    4     1     269.5590      5.0491     51.0034         276.8786      5.2245     51.0070
          2       7.3681    144.3566     -3.3406           7.5524    151.8731     -3.3357
          3      53.8849    -10.2223    197.7718          53.8878    -10.2147    205.1267
          (     203.8958    155.7002      0.5975 ) (     211.2928    155.5836      0.5978 )
    5     1     173.9672     -3.6218     16.0900         181.2868     -3.4465     16.0936
          2      36.8718     75.0732     -7.1702          37.0561     82.5898     -7.1653
          3      14.6417      5.3345    180.9684          14.6445      5.3421    188.3234
          (     143.3363    121.8039     -0.5019 ) (     150.7333    121.7170     -0.5017 )
    6     1     169.3768     -4.2092      6.8329         176.6965     -4.0339      6.8366
          2     -14.2091    108.9970     -1.8628         -14.0247    116.5136     -1.8579
          3       5.3503    -14.5642    274.6345           5.3531    -14.5565    281.9894
          (     184.3361    168.1356      0.2513 ) (     191.7332    167.9263      0.2538 )
    7     1     223.8320     11.6000    -18.1538         231.1516     11.7753    -18.1501
          2      14.2265    309.7331     -6.2485          14.4108    317.2496     -6.2436
          3     -11.8364     -4.7540    219.8062         -11.8335     -4.7463    227.1612
          (     251.1238    105.7819      0.4686 ) (     258.5208    106.0163      0.4705 )
    8     1     197.6926     -5.2901    -10.9811         205.0123     -5.1148    -10.9774
          2       2.5857     72.6246     -2.4825           2.7700     80.1411     -2.4776
          3      -8.3851     -8.5894    165.7034          -8.3823     -8.5818    173.0584
          (     145.3402    128.1289     -0.4219 ) (     152.7373    127.9282     -0.4214 )
    9     1     151.6307     28.4319     -8.3168         158.9503     28.6072     -8.3131
          2      31.9706    115.4190      7.9496          32.1549    122.9355      7.9545
          3      -7.0247     -8.3958    291.7107          -7.0218     -8.3882    299.0656
          (     186.2534    193.9046      0.2768 ) (     193.6505    193.9459      0.2748 )
   10     1     242.2693      7.6038      5.5545         249.5889      7.7791      5.5581
          2      11.7021    333.6354     -2.4520          11.8864    341.1520     -2.4471
          3      17.7806     -0.2824    204.4153          17.7835     -0.2748    211.7703
          (     260.1067    133.6554      0.3461 ) (     267.5037    133.8592      0.3480 )
   11     1     229.6720     -2.7563     -1.6977         236.9916     -2.5810     -1.6940
          2      -0.0469    310.6646      4.9973           0.1374    318.1812      5.0022
          3      -5.5436      2.2492    201.7134          -5.5408      2.2569    209.0684
          (     247.3500    109.6682      0.4721 ) (     254.7470    109.8249      0.4734 )
   12     1     225.1908     -6.9821      2.3352         232.5104     -6.8068      2.3389
          2      -9.8125    317.7621      4.9919          -9.6281    325.2786      4.9968
          3       0.6695      0.0154    236.1971           0.6724      0.0230    243.5521
          (     259.7167     94.3977      0.7417 ) (     267.1137     94.5282      0.7421 )
   13     1     272.3553     13.9541     56.3060         279.6749     14.1294     56.3097
          2      12.0614    117.1805     -1.5166          12.2457    124.6970     -1.5117
          3      52.3126      9.1196    182.9664          52.3155      9.1273    190.3213
          (     190.8341    182.8952      0.5479 ) (     198.2311    182.7659      0.5490 )
   14     1     213.7648    -35.6832    -14.5641         221.0845    -35.5079    -14.5605
          2     -16.9127     96.8335     -8.5232         -16.7283    104.3500     -8.5183
          3     -16.8204    -13.1461    150.4999         -16.8176    -13.1385    157.8549
          (     153.6994    133.8129      0.0559 ) (     161.0964    133.4966      0.0570 )
   15     1     196.7097     12.1941     -0.6026         204.0293     12.3694     -0.5990
          2      15.0883     61.6627      9.9975          15.2727     69.1792     10.0024
          3       2.0892     -7.9035    171.6781           2.0921     -7.8958    179.0331
          (     143.3502    137.8107     -0.6163 ) (     150.7472    137.6898     -0.6159 )
   16     1     248.1300     -6.3767    -54.7154         255.4497     -6.2014    -54.7117
          2     -25.2497    125.3384      0.6865         -25.0653    132.8550      0.6914
          3     -52.4520      0.9025    193.3653         -52.4492      0.9101    200.7203
          (     188.9446    159.5531      0.5053 ) (     196.3416    159.2833      0.5076 )
   17     1     269.7212    -24.7948    -52.7266         277.0408    -24.6195    -52.7230
          2      -9.4970    125.4089    -15.5674          -9.3127    132.9255    -15.5625
          3     -54.5538    -17.6516    168.1341         -54.5509    -17.6439    175.4891
          (     187.7548    182.5329      0.4698 ) (     195.1518    182.2892      0.4714 )
   18     1     253.9434      4.5892     71.5112         261.2630      4.7646     71.5148
          2      23.0460    127.3160      6.2158          23.2303    134.8326      6.2207
          3      74.6470     15.0302    187.3467          74.6499     15.0379    194.7017
          (     189.5354    177.2189      0.8304 ) (     196.9324    177.0836      0.8323 )
   19     1     215.0825      5.2237      9.4841         222.4021      5.3990      9.4878
          2      10.0275    318.8776      3.0507          10.2119    326.3941      3.0556
          3       2.7846     -3.3299    230.9232           2.7874     -3.3222    238.2782
          (     254.9611    106.9479      0.6172 ) (     262.3581    107.1910      0.6171 )
   20     1     241.6877     -5.2354      3.0599         249.0073     -5.0601      3.0636
          2      -8.5035    325.8198     -1.8822          -8.3192    333.3363     -1.8773
          3      -0.1545      5.4340    197.9321          -0.1516      5.4416    205.2871
          (     255.1465    128.5459      0.3257 ) (     262.5436    128.6781      0.3265 )
   21     1     218.3113      2.4511    -10.8818         225.6310      2.6265    -10.8781
          2       8.2973    322.6981     -6.0168           8.4816    330.2146     -6.0119
          3      -6.1628     -9.2872    215.9058          -6.1600     -9.2796    223.2608
          (     252.3051    115.1282      0.7147 ) (     259.7021    115.3146      0.7159 )
   22     1     164.1867     18.9478    -11.9120         171.5064     19.1231    -11.9083
          2      34.5527    155.9025    -14.2532          34.7370    163.4190    -14.2483
          3     -13.1818     -9.5971    296.8217         -13.1790     -9.5894    304.1767
          (     205.6370    166.5152      0.3816 ) (     213.0340    166.6180      0.3782 )
   23     1     247.7547     -4.9283     -1.7598         255.0743     -4.7529     -1.7562
          2       3.3720    321.6989     -4.2477           3.5564    329.2154     -4.2428
          3       8.4399     -4.8994    216.4326           8.4428     -4.8917    223.7876
          (     261.9620    106.0170      0.3927 ) (     269.3591    106.1754      0.3941 )
   24     1     251.2954     30.8541    -65.6254         258.6150     31.0294    -65.6217
          2      30.6001     94.8559     21.2878          30.7844    102.3724     21.2927
          3     -73.6788     16.6085    171.1642         -73.6759     16.6161    178.5192
          (     172.4385    217.7915      0.3244 ) (     179.8356    217.7723      0.3235 )
   25     1     189.0149     -3.7434    -16.5644         196.3346     -3.5681    -16.5608
          2     -25.1163     69.8183    -21.5270         -24.9320     77.3349    -21.5221
          3     -16.5546      0.0510    204.0114         -16.5518      0.0587    211.3664
          (     154.2816    147.7840     -0.5469 ) (     161.6786    147.5687     -0.5455 )
   26     1     260.8473    -10.9277    -51.4803         268.1670    -10.7524    -51.4766
          2      -5.5325    150.3048    -11.7933          -5.3482    157.8214    -11.7884
          3     -59.2504    -31.0110    181.4624         -59.2475    -31.0033    188.8174
          (     197.5382    160.5137      0.4309 ) (     204.9352    160.3206      0.4325 )
   27     1     247.2744    -34.2845     62.9741         254.5940    -34.1091     62.9777
          2     -30.8496    108.0651     26.0849         -30.6653    115.5816     26.0898
          3      77.0926     34.9103    179.7795          77.0955     34.9179    187.1345
          (     178.3730    215.8032      0.1596 ) (     185.7700    215.5636      0.1608 )
   28     1     222.1390     -7.9387     10.8992         229.4586     -7.7634     10.9028
          2      -9.9612    327.3948      3.6138          -9.7768    334.9113      3.6187
          3       6.1558     -2.4262    229.8841           6.1586     -2.4185    237.2391
          (     259.8059    112.0626      0.6593 ) (     267.2030    112.1994      0.6595 )
   29     1     243.0465     -0.5723     -2.0056         250.3661     -0.3970     -2.0020
          2      -2.2665    315.5863      6.3946          -2.0822    323.1028      6.3995
          3       0.1862     -0.0725    205.6908           0.1890     -0.0648    213.0458
          (     254.7745    110.1261      0.3197 ) (     262.1716    110.2814      0.3212 )
   30     1     224.1064     18.9373     13.6917         231.4260     19.1126     13.6954
          2      22.1705     79.0234    -10.6862          22.3548     86.5400    -10.6813
          3      15.9596     -9.1848    167.7036          15.9625     -9.1771    175.0586
          (     156.9445    155.2264     -0.1816 ) (     164.3415    155.1348     -0.1811 )
   31     1    1197.0436     -0.5552     -2.4164        1204.3632     -0.3799     -2.4128
          2       2.9096   1197.1805     -0.4605           3.0939   1204.6971     -0.4556
          3       0.0295     -1.4481   1186.4901           0.0324     -1.4405   1193.8451
          (    1193.5714     12.1879     -0.5823 ) (    1200.9685     12.4270     -0.5314 )
   32     1    1196.4215      4.1469     -3.9612        1203.7412      4.3222     -3.9576
          2      -0.3412   1191.6710     -1.8332          -0.1569   1199.1875     -1.8283
          3      -4.6182     -2.9899   1200.4162          -4.6153     -2.9822   1207.7712
          (    1196.1696     13.0381      0.5640 ) (    1203.5666     13.0159      0.5699 )
   33     1    1188.8532     -1.6733     -3.4921        1196.1728     -1.4980     -3.4885
          2      -3.3022   1199.1582     -0.1957          -3.1179   1206.6748     -0.1908
          3      -4.5113     -0.9991   1197.1863          -4.5084     -0.9914   1204.5412
          (    1195.0659     13.0800     -0.8252 ) (    1202.4629     13.0823     -0.8242 )
   34     1    1202.8905      2.0768     -2.2084        1210.2102      2.2521     -2.2047
          2       0.9267   1202.8780      2.0005           1.1110   1210.3945      2.0054
          3      -0.6079      0.2279   1195.7342          -0.6051      0.2355   1203.0892
          (    1200.5009      9.1780     -0.4563 ) (    1207.8980      9.4316     -0.3972 )
   35     1    1210.5404      1.2550      4.5878        1217.8600      1.4303      4.5915
          2      -0.2374   1216.2758     -3.5963          -0.0531   1223.7924     -3.5914
          3       2.7785     -0.2181   1209.1690           2.7814     -0.2105   1216.5239
          (    1211.9951     10.9921     -0.3821 ) (    1219.3921     11.1634     -0.3788 )
   36     1    1205.6769     -0.4126     -0.5171        1212.9965     -0.2372     -0.5134
          2       0.4616   1211.7913     -4.4856           0.6460   1219.3079     -4.4807
          3      -0.2446     -2.2997   1209.2170          -0.2417     -2.2920   1216.5720
          (    1208.8951      8.5394      0.6848 ) (    1216.2921      8.6587      0.6843 )
   37     1    3365.4793    134.5009    152.8130        3372.7989    134.6762    152.8166
          2     139.1082   3900.4022    201.9727         139.2925   3907.9188    201.9776
          3     131.8120    203.3694   3440.5262         131.8149    203.3771   3447.8811
          (    3568.8026    770.6028      0.5590 ) (    3576.1996    770.8325      0.5593 )
   38     1    3277.4510     13.7729    -47.2271        3284.7706     13.9482    -47.2234
          2      32.5584   3896.5274   -207.8449          32.7427   3904.0440   -207.8400
          3     -63.6587   -217.8896   3473.4310         -63.6558   -217.8819   3480.7860
          (    3549.1365    727.1142      0.6186 ) (    3556.5335    727.2702      0.6188 )
   39     1    3436.2886      7.2482    -10.6863        3443.6083      7.4235    -10.6827
          2      -7.8123   4084.4390   -154.6241          -7.6280   4091.9556   -154.6192
          3      -2.3129   -168.1074   3498.9669          -2.3100   -168.0998   3506.3219
          (    3673.2315    691.4525      0.9286 ) (    3680.6286    691.6097      0.9286 )
   40     1    3505.3351   -196.9775    -68.6911        3512.6547   -196.8022    -68.6875
          2    -206.0927   3908.4718     75.8998        -205.9084   3915.9883     75.9047
          3     -74.4187     86.4096   3275.6460         -74.4158     86.4172   3283.0010
          (    3563.1509    752.2014      0.5350 ) (    3570.5480    752.2097      0.5346 )
   41     1    3494.4864    158.4324    -45.4049        3501.8060    158.6078    -45.4012
          2     160.3616   4036.8221    -62.6139         160.5459   4044.3386    -62.6091
          3     -34.6518    -62.3877   3381.5375         -34.6489    -62.3801   3388.8925
          (    3637.6153    718.7974      0.7538 ) (    3645.0124    719.0316      0.7542 )
   42     1    3440.5126    -43.6585     33.0431        3447.8322    -43.4832     33.0467
          2     -37.7096   4105.0935   -150.5198         -37.5253   4112.6100   -150.5149
          3      33.2115   -153.6306   3483.4815          33.2143   -153.6230   3490.8365
          (    3676.3625    724.3343      0.8692 ) (    3683.7596    724.5088      0.8690 )
   43     1    3365.2743   -153.1946   -149.7483        3372.5939   -153.0192   -149.7447
          2    -126.6928   3910.6637    199.5917        -126.5085   3918.1803    199.5966
          3    -135.2023    192.5112   3436.4450        -135.1994    192.5188   3443.8000
          (    3570.7944    776.9324      0.5517 ) (    3578.1914    777.0020      0.5515 )
   44     1    3456.4893     -8.1483     11.8581        3463.8090     -7.9729     11.8617
          2     -28.6255   4136.7175    124.8922         -28.4411   4144.2340    124.8971
          3      -0.9716    148.7216   3492.9640          -0.9687    148.7293   3500.3189
          (    3695.3903    714.4645      0.9436 ) (    3702.7873    714.6022      0.9438 )
   45     1    3303.9026     13.0846     39.5665        3311.2223     13.2599     39.5701
          2      -2.9858   3874.4273   -220.6163          -2.8015   3881.9439   -220.6114
          3      52.9861   -237.7645   3511.0946          52.9889   -237.7569   3518.4495
          (    3563.1415    698.9456      0.6263 ) (    3570.5386    699.1394      0.6260 )
   46     1    3482.3073    -14.8621    -20.2507        3489.6269    -14.6868    -20.2471
          2       6.3346   4147.2505     95.0160           6.5190   4154.7670     95.0209
          3     -19.3498    102.8787   3484.8894         -19.3470    102.8864   3492.2443
          (    3704.8157    705.3329      0.8873 ) (    3712.2128    705.5212      0.8872 )
   47     1    3518.7629   -185.4409     56.2452        3526.0825   -185.2656     56.2489
          2    -162.3971   4030.3282    -71.9906        -162.2128   4037.8447    -71.9857
          3      51.2910    -75.5687   3415.1607          51.2938    -75.5611   3422.5157
          (    3654.7506    702.5436      0.7586 ) (    3662.1476    702.5904      0.7583 )
   48     1    3521.9738    198.3676     63.4194        3529.2934    198.5429     63.4230
          2     207.4016   3943.8659     65.9524         207.5859   3951.3824     65.9573
          3      74.8087     94.1425   3284.5843          74.8115     94.1502   3291.9393
          (    3583.4747    774.1515      0.5298 ) (    3590.8717    774.4080      0.5303 )
```

The susceptibility's mean is -396.0. For a cell of 864.9 Å³ that is -0.760×10⁻⁶ by volume, so the sample's own field adds −(8π/3) × (-0.760) = 6.37 ppm. Atom 1's tensor without that term has the diagonal 179.07, 158.64, 315.90, whose mean is 217.87. With the term, and averaged over like atoms, F1 has 224.24 ppm. Like atoms differ by at most 0.00 ppm before they are averaged.

| Site | σ₁₁ | σ₂₂ | σ₃₃ | Isotropic |
| --- | --- | --- | --- | --- |
| F1 | 164.7 | 185.2 | 322.8 | 224.2 |
| F2 | 193.4 | 243.0 | 331.8 | 256.1 |
| F3 | 216.3 | 237.3 | 336.9 | 263.5 |
| F4 | 147.9 | 179.3 | 303.6 | 210.3 |
| F5 | 78.6 | 170.1 | 200.4 | 149.7 |
| F6 | 113.8 | 176.5 | 281.8 | 190.7 |
| F7 | 212.8 | 240.9 | 318.8 | 257.5 |
| F8 | 78.7 | 169.7 | 206.7 | 151.7 |
| F9 | 104.5 | 174.9 | 298.5 | 192.6 |
| F10 | 207.3 | 251.0 | 341.1 | 266.5 |
| F11 | 207.5 | 236.4 | 317.2 | 253.7 |
| F12 | 230.6 | 242.7 | 325.0 | 266.1 |
| F13 | 122.5 | 163.8 | 305.3 | 197.2 |
| F14 | 94.5 | 157.5 | 228.1 | 160.1 |
| F15 | 66.7 | 178.0 | 204.5 | 149.7 |
| F16 | 129.1 | 168.4 | 288.5 | 195.3 |
| F17 | 117.3 | 165.5 | 299.6 | 194.1 |
| F18 | 131.9 | 146.8 | 309.0 | 195.9 |
| F19 | 218.8 | 239.3 | 325.9 | 261.3 |
| F20 | 204.2 | 247.6 | 332.8 | 261.5 |
| F21 | 214.8 | 231.2 | 330.0 | 258.7 |
| F22 | 139.2 | 191.0 | 305.8 | 212.0 |
| F23 | 222.2 | 254.4 | 328.3 | 268.3 |
| F24 | 81.6 | 155.3 | 299.5 | 178.8 |
| F25 | 73.4 | 187.5 | 221.0 | 160.7 |
| F26 | 135.3 | 180.8 | 295.7 | 203.9 |
| F27 | 82.7 | 173.2 | 298.3 | 184.7 |
| F28 | 222.4 | 241.5 | 334.6 | 266.2 |
| F29 | 211.9 | 249.4 | 322.1 | 261.1 |
| F30 | 81.0 | 172.7 | 236.2 | 163.3 |
| K1 | 1192.6 | 1202.1 | 1205.0 | 1199.9 |
| K2 | 1197.2 | 1200.1 | 1210.3 | 1202.5 |
| K3 | 1193.1 | 1205.0 | 1206.1 | 1201.4 |
| K4 | 1201.5 | 1208.1 | 1211.0 | 1206.9 |
| K5 | 1212.1 | 1219.8 | 1223.2 | 1218.4 |
| K6 | 1212.0 | 1213.3 | 1220.6 | 1215.3 |
| Sn1 | 3261.6 | 3431.5 | 4032.4 | 3575.2 |
| Sn2 | 3266.9 | 3405.5 | 3994.1 | 3555.5 |
| Sn3 | 3440.9 | 3465.5 | 4132.4 | 3679.6 |
| Sn4 | 3260.5 | 3435.5 | 4012.6 | 3569.5 |
| Sn5 | 3374.9 | 3463.3 | 4093.8 | 3644.0 |
| Sn6 | 3425.4 | 3472.9 | 4149.9 | 3682.7 |
| Sn7 | 3260.1 | 3434.3 | 4037.0 | 3577.2 |
| Sn8 | 3456.9 | 3477.0 | 4171.4 | 3701.8 |
| Sn9 | 3292.9 | 3423.6 | 3992.0 | 3569.5 |
| Sn10 | 3462.8 | 3502.6 | 4168.2 | 3711.2 |
| Sn11 | 3398.6 | 3483.6 | 4101.2 | 3661.1 |
| Sn12 | 3271.1 | 3453.0 | 4045.5 | 3589.8 |

| Site | Atoms | Isotropic shielding (ppm) | Span (ppm) | Skew |
| --- | --- | --- | --- | --- |
| F1 | 1 | 217.0 ± 7.3 | 161.0 ± 3.0 | +0.93 |
| F2 | 1 | 233.7 ± 22.3 | 165.2 ± 26.9 | +0.61 |
| F3 | 1 | 234.5 ± 29.0 | 161.3 ± 40.8 | +0.79 |
| F4 | 1 | 200.4 ± 9.9 | 163.0 ± 7.3 | +0.77 |
| F5 | 1 | 153.2 ± 3.5 | 82.0 ± 39.8 | -0.17 |
| F6 | 1 | 175.9 ± 14.8 | 179.7 ± 11.8 | +0.47 |
| F7 | 1 | 227.9 ± 29.6 | 151.3 ± 45.4 | +0.58 |
| F8 | 1 | 146.7 ± 5.0 | 100.6 ± 27.5 | -0.28 |
| F9 | 1 | 183.8 ± 8.8 | 206.0 ± 12.0 | +0.38 |
| F10 | 1 | 235.8 ± 30.7 | 171.0 ± 37.2 | +0.63 |
| F11 | 1 | 232.7 ± 21.0 | 134.2 ± 24.4 | +0.83 |
| F12 | 1 | 235.8 ± 30.3 | 134.4 ± 40.0 | +0.91 |
| F13 | 1 | 189.5 ± 7.7 | 184.3 ± 1.4 | +0.68 |
| F14 | 1 | 159.3 ± 0.7 | 108.9 ± 24.7 | +0.23 |
| F15 | 1 | 134.0 ± 15.7 | 117.2 ± 20.6 | -0.66 |
| F16 | 1 | 193.2 ± 2.1 | 146.2 ± 13.2 | +0.82 |
| F17 | 1 | 188.9 ± 5.3 | 184.1 ± 1.7 | +0.57 |
| F18 | 1 | 202.4 ± 6.5 | 175.7 ± 1.5 | +0.84 |
| F19 | 1 | 234.3 ± 27.0 | 140.5 ± 33.4 | +0.85 |
| F20 | 1 | 232.7 ± 28.8 | 157.9 ± 29.3 | +0.79 |
| F21 | 1 | 228.5 ± 30.1 | 158.7 ± 43.4 | +0.86 |
| F22 | 1 | 208.5 ± 3.5 | 159.5 ± 7.1 | +0.68 |
| F23 | 1 | 234.6 ± 33.8 | 142.5 ± 36.3 | +0.92 |
| F24 | 1 | 161.2 ± 17.6 | 219.4 ± 1.5 | +0.49 |
| F25 | 1 | 156.0 ± 4.7 | 117.4 ± 30.2 | -0.41 |
| F26 | 1 | 193.1 ± 10.8 | 171.0 ± 10.6 | +0.48 |
| F27 | 1 | 183.0 ± 1.7 | 219.9 ± 4.3 | +0.24 |
| F28 | 1 | 236.2 ± 30.0 | 149.1 ± 37.0 | +0.89 |
| F29 | 1 | 234.9 ± 26.2 | 141.2 ± 31.0 | +0.68 |
| F30 | 1 | 157.8 ± 5.5 | 124.8 ± 30.4 | -0.09 |
| K1 | 1 | 1197.5 ± 2.4 | 16.7 ± 4.3 | +0.80 |
| K2 | 1 | 1200.3 ± 2.2 | 6.0 ± 7.1 | +0.78 |
| K3 | 1 | 1199.7 ± 1.7 | 17.4 ± 4.4 | +0.65 |
| K4 | 1 | 1205.2 ± 1.7 | 13.9 ± 4.5 | +0.66 |
| K5 | 1 | 1222.4 ± 4.0 | 9.7 ± 1.4 | +0.13 |
| K6 | 1 | 1218.7 ± 3.5 | 9.8 ± 1.2 | +0.80 |
| Sn1 | 1 | 3571.6 ± 3.6 | 777.3 ± 6.5 | +0.56 |
| Sn2 | 1 | 3545.5 ± 10.1 | 743.8 ± 16.6 | +0.57 |
| Sn3 | 1 | 3670.3 ± 9.3 | 705.4 ± 13.8 | +0.87 |
| Sn4 | 1 | 3559.8 ± 9.7 | 744.1 ± 8.0 | +0.59 |
| Sn5 | 1 | 3635.3 ± 8.7 | 718.3 ± 0.7 | +0.78 |
| Sn6 | 1 | 3674.8 ± 7.9 | 725.8 ± 1.4 | +0.88 |
| Sn7 | 1 | 3567.4 ± 9.8 | 792.5 ± 15.5 | +0.54 |
| Sn8 | 1 | 3694.3 ± 7.5 | 715.7 ± 1.2 | +0.95 |
| Sn9 | 1 | 3558.9 ± 10.6 | 714.4 ± 15.3 | +0.59 |
| Sn10 | 1 | 3694.4 ± 16.8 | 710.7 ± 5.2 | +0.93 |
| Sn11 | 1 | 3649.8 ± 11.3 | 706.1 ± 3.5 | +0.78 |
| Sn12 | 1 | 3582.1 ± 7.8 | 768.9 ± 5.5 | +0.57 |

### Rb2SnF6, a competing phase

Within 0.02 Å its space group is P-3m1, and its cell of 9 atoms has these vectors in Å, which fix x, y and z: a₁ = (0.0000, 0.0000, 4.7212); a₂ = (5.9945, 0.0000, 0.0000); a₃ = (-2.9973, 5.1914, 0.0000). Each atom's number in VASP's tables for this cell (a supercell has its own), its site and its fractional coordinates are:

```
  1 F1    0.22936 0.68162 0.84081
  2 F1    0.77064 0.31838 0.15919
  3 F1    0.22936 0.15919 0.84081
  4 F1    0.77064 0.84081 0.15919
  5 F1    0.22936 0.15919 0.31838
  6 F1    0.77064 0.84081 0.68162
  7 Rb1   0.29654 0.66667 0.33333
  8 Rb1   0.70346 0.33333 0.66667
  9 Sn1   0.00000 0.00000 0.00000
```

| Site | Atoms in the cell | Neighbours (within 1.2 times either atom's nearest, as they are or scaled by covalent radii, with no atom but hydrogen between; a cation among anions lists only those) |
| --- | --- | --- |
| F1 | 6 | 1 Sn at 1.98 Å; 4 Rb at 2.88–3.07 Å |
| Rb1 | 2 | 12 F at 2.88–3.07 Å |
| Sn1 | 1 | 6 F at 1.98 Å |

The main mesh makes the crystal repeat after at least 28.3 Å, with 150 k-points. On it r²SCAN-L's least direct gap is 6.14 eV. VASP's susceptibility, in 10⁻⁶ cm³ per mole of cells, and its tensors, in ppm, are:

```
Approximate magnetic susceptibility, vGv (10^-6 cm^3/mole)
     1        -93.644884         -0.000000          0.000000
     2         -0.000000        -93.861582         -1.962224
     3          0.000000         -2.112537        -92.862263

CSA tensor (J. Mason, Solid State Nucl. Magn. Reson. 2, 285 (1993))
  for chemical shielding  (including the isotropic core contribution)
  BDIR labels direction of applied magnetic field (i.e. B0)
  For BDIR==1, B0 along x-axis, etc.
  Induced field listed along cartesian directions for each BDIR
 ------------------------------------------------------------------------------------------
                 EXCLUDING G=0 CONTRIBUTION              INCLUDING G=0 CONTRIBUTION
 ------------------------------------------------------------------------------------------
  ion  BDIR            X           Y           Z                X           Y           Z
          (   iso_shield        span        skew ) (   iso_shield        span        skew )
 ------------------------------------------------------------------------------------------
    1     1     302.8292     27.7197    -51.0022         313.2430     27.7197    -51.0022
          2      27.7251    270.8135    -29.4377          27.7251    281.2451    -29.3274
          3     -50.3543    -29.0682    281.9524         -50.3543    -28.9169    292.3281
          (     285.1984    122.7042      0.7430 ) (     295.6054    122.5929      0.7432 )
    2     1     302.8292     27.7197    -51.0022         313.2430     27.7197    -51.0022
          2      27.7251    270.8135    -29.4377          27.7251    281.2451    -29.3274
          3     -50.3543    -29.0682    281.9524         -50.3543    -28.9169    292.3281
          (     285.1984    122.7042      0.7430 ) (     295.6054    122.5929      0.7432 )
    3     1     302.8292    -27.7197     51.0022         313.2430    -27.7197     51.0022
          2     -27.7251    270.8135    -29.4377         -27.7251    281.2451    -29.3274
          3      50.3543    -29.0682    281.9524          50.3543    -28.9169    292.3281
          (     285.1984    122.7042      0.7430 ) (     295.6054    122.5929      0.7432 )
    4     1     302.8292    -27.7197     51.0022         313.2430    -27.7197     51.0022
          2     -27.7251    270.8135    -29.4377         -27.7251    281.2451    -29.3274
          3      50.3543    -29.0682    281.9524          50.3543    -28.9169    292.3281
          (     285.1984    122.7042      0.7430 ) (     295.6054    122.5929      0.7432 )
    5     1     254.8006      0.0000      0.0000         265.2144      0.0000      0.0000
          2       0.0000    318.8425     58.8902           0.0000    329.2740     59.0005
          3       0.0000     58.1468    281.9685           0.0000     58.2981    292.3443
          (     285.2039    122.7083      0.7433 ) (     295.6109    122.9747      0.7415 )
    6     1     254.8006      0.0000      0.0000         265.2144      0.0000      0.0000
          2       0.0000    318.8425     58.8902           0.0000    329.2740     59.0005
          3       0.0000     58.1468    281.9685           0.0000     58.2981    292.3443
          (     285.2039    122.7083      0.7433 ) (     295.6109    122.9747      0.7415 )
    7     1    3229.8368     -0.0000     -0.0000        3240.2506     -0.0000     -0.0000
          2      -0.0000   3229.8573     -0.0045          -0.0000   3240.2889      0.1058
          3       0.0000     -0.0227   3214.0801           0.0000      0.1287   3224.4559
          (    3224.5914     15.7772     -0.9974 ) (    3234.9984     15.8348     -0.9950 )
    8     1    3229.8368     -0.0000     -0.0000        3240.2506     -0.0000     -0.0000
          2      -0.0000   3229.8573     -0.0045          -0.0000   3240.2889      0.1058
          3       0.0000     -0.0227   3214.0801           0.0000      0.1287   3224.4559
          (    3224.5914     15.7772     -0.9974 ) (    3234.9984     15.8348     -0.9950 )
    9     1    3410.1540     -0.0000      0.0000        3420.5678     -0.0000      0.0000
          2      -0.0000   3410.1490     -0.0179          -0.0000   3420.5806      0.0923
          3       0.0000     -0.0361   3355.2490           0.0000      0.1153   3365.6247
          (    3391.8507     54.9050     -0.9998 ) (    3402.2577     54.9562     -0.9995 )
```

The susceptibility's mean is -93.5. For a cell of 146.9 Å³ that is -1.056×10⁻⁶ by volume, so the sample's own field adds −(8π/3) × (-1.056) = 8.85 ppm. Atom 1's tensor without that term has the diagonal 302.83, 270.81, 281.95, whose mean is 285.20. With the term, and averaged over like atoms, F1 has 294.05 ppm. Like atoms differ by at most 0.01 ppm before they are averaged.

| Site | σ₁₁ | σ₂₂ | σ₃₃ | Isotropic |
| --- | --- | --- | --- | --- |
| F1 | 247.9 | 263.7 | 370.6 | 294.0 |
| Rb1 | 3222.9 | 3238.7 | 3238.7 | 3233.4 |
| Sn1 | 3364.0 | 3419.0 | 3419.0 | 3400.7 |

The coarser mesh makes the crystal repeat after at least 18 Å, with 36 k-points. On it r²SCAN-L's least direct gap is 6.34 eV. VASP's susceptibility, in 10⁻⁶ cm³ per mole of cells, and its tensors, in ppm, are:

```
Approximate magnetic susceptibility, vGv (10^-6 cm^3/mole)
     1        -93.587665         -0.000000          0.000000
     2         -0.000000        -93.793711         -1.982947
     3          0.000000         -2.000733        -92.388129

CSA tensor (J. Mason, Solid State Nucl. Magn. Reson. 2, 285 (1993))
  for chemical shielding  (including the isotropic core contribution)
  BDIR labels direction of applied magnetic field (i.e. B0)
  For BDIR==1, B0 along x-axis, etc.
  Induced field listed along cartesian directions for each BDIR
 ------------------------------------------------------------------------------------------
                 EXCLUDING G=0 CONTRIBUTION              INCLUDING G=0 CONTRIBUTION
 ------------------------------------------------------------------------------------------
  ion  BDIR            X           Y           Z                X           Y           Z
          (   iso_shield        span        skew ) (   iso_shield        span        skew )
 ------------------------------------------------------------------------------------------
    1     1     303.0242     27.7199    -50.9707         313.4134     27.7199    -50.9707
          2      27.7358    270.8116    -29.4188          27.7358    281.2485    -29.3210
          3     -50.3442    -29.0457    282.0820         -50.3442    -28.9434    292.4357
          (     285.3059    122.6564      0.7449 ) (     295.6992    122.5754      0.7446 )
    2     1     303.0242     27.7199    -50.9707         313.4134     27.7199    -50.9707
          2      27.7358    270.8116    -29.4188          27.7358    281.2485    -29.3210
          3     -50.3442    -29.0457    282.0820         -50.3442    -28.9434    292.4357
          (     285.3059    122.6564      0.7449 ) (     295.6992    122.5754      0.7446 )
    3     1     303.0242    -27.7199     50.9707         313.4134    -27.7199     50.9707
          2     -27.7358    270.8116    -29.4188         -27.7358    281.2485    -29.3210
          3      50.3442    -29.0457    282.0820          50.3442    -28.9434    292.4357
          (     285.3059    122.6564      0.7449 ) (     295.6992    122.5754      0.7446 )
    4     1     303.0242    -27.7199     50.9707         313.4134    -27.7199     50.9707
          2     -27.7358    270.8116    -29.4188         -27.7358    281.2485    -29.3210
          3      50.3442    -29.0457    282.0820          50.3442    -28.9434    292.4357
          (     285.3059    122.6564      0.7449 ) (     295.6992    122.5754      0.7446 )
    5     1     255.0195      0.0000      0.0000         265.4088      0.0000      0.0000
          2       0.0000    318.8449     58.9168           0.0000    329.2818     59.0146
          3       0.0000     58.1538    282.0332           0.0000     58.2560    292.3869
          (     285.2992    122.7217      0.7402 ) (     295.6925    122.9375      0.7390 )
    6     1     255.0195      0.0000      0.0000         265.4088      0.0000      0.0000
          2       0.0000    318.8449     58.9168           0.0000    329.2818     59.0146
          3       0.0000     58.1538    282.0332           0.0000     58.2560    292.3869
          (     285.2992    122.7217      0.7402 ) (     295.6925    122.9375      0.7390 )
    7     1    3230.2463     -0.0000     -0.0000        3240.6355     -0.0000     -0.0000
          2      -0.0000   3229.7843      0.0119          -0.0000   3240.2212      0.1097
          3       0.0000      0.0154   3214.1857           0.0000      0.1176   3224.5394
          (    3224.7388     16.0606     -0.9425 ) (    3235.1321     16.0970     -0.9486 )
    8     1    3230.2463     -0.0000     -0.0000        3240.6355     -0.0000     -0.0000
          2      -0.0000   3229.7843      0.0119          -0.0000   3240.2212      0.1097
          3       0.0000      0.0154   3214.1857           0.0000      0.1176   3224.5394
          (    3224.7388     16.0606     -0.9425 ) (    3235.1321     16.0970     -0.9486 )
    9     1    3410.2973     -0.0000      0.0000        3420.6865     -0.0000      0.0000
          2      -0.0000   3410.1395     -0.1019          -0.0000   3420.5764     -0.0042
          3       0.0000     -0.1335   3355.3129           0.0000     -0.0312   3365.6666
          (    3391.9166     54.9846     -0.9943 ) (    3402.3098     55.0199     -0.9960 )
```

The susceptibility's mean is -93.3. For a cell of 146.9 Å³ that is -1.054×10⁻⁶ by volume, so the sample's own field adds −(8π/3) × (-1.054) = 8.83 ppm. Atom 1's tensor without that term has the diagonal 303.02, 270.81, 282.08, whose mean is 285.31. With the term, and averaged over like atoms, F1 has 294.13 ppm. Like atoms differ by at most 0.01 ppm before they are averaged.

| Site | σ₁₁ | σ₂₂ | σ₃₃ | Isotropic |
| --- | --- | --- | --- | --- |
| F1 | 248.0 | 263.8 | 370.7 | 294.1 |
| Rb1 | 3222.9 | 3238.9 | 3238.9 | 3233.6 |
| Sn1 | 3364.1 | 3419.1 | 3419.1 | 3400.7 |

| Site | Atoms | Isotropic shielding (ppm) | Span (ppm) | Skew |
| --- | --- | --- | --- | --- |
| F1 | 6 | 294.0 ± 0.1 | 122.7 ± <0.1 | +0.74 |
| Rb1 | 2 | 3233.4 ± 0.1 | 15.9 ± 0.1 | -1.00 |
| Sn1 | 1 | 3400.7 ± <0.1 | 55.0 ± <0.1 | -1.00 |

### SnF2, a competing phase

Within 0.02 Å its space group is C2/c, and its cell of 24 atoms has these vectors in Å, which fix x, y and z: a₁ = (0.0000, -4.7285, 0.0000); a₂ = (-6.5406, 2.3642, 0.0000); a₃ = (-2.1368, 2.3642, -12.9106). Each atom's number in VASP's tables for this cell (a supercell has its own), its site and its fractional coordinates are:

```
  1 F1    0.84656 0.47890 0.57858
  2 F1    0.78908 0.02110 0.92142
  3 F1    0.15344 0.52110 0.42142
  4 F1    0.21092 0.97890 0.07858
  5 F2    0.15859 0.68724 0.95540
  6 F2    0.51594 0.81276 0.54460
  7 F2    0.84141 0.31276 0.04460
  8 F2    0.48406 0.18724 0.45540
  9 F3    0.48697 0.28234 0.19117
 10 F3    0.01346 0.21766 0.30883
 11 F3    0.51303 0.71766 0.80883
 12 F3    0.98654 0.78234 0.69117
 13 F4    0.39153 0.90682 0.31958
 14 F4    0.16513 0.59318 0.18042
 15 F4    0.60847 0.09318 0.68042
 16 F4    0.83487 0.40682 0.81958
 17 Sn1   0.34473 0.95470 0.81350
 18 Sn1   0.57653 0.54530 0.68650
 19 Sn1   0.65526 0.04530 0.18649
 20 Sn1   0.42347 0.45470 0.31351
 21 Sn2   0.13574 0.31318 0.94312
 22 Sn2   0.87944 0.18682 0.55688
 23 Sn2   0.86426 0.68682 0.05688
 24 Sn2   0.12056 0.81318 0.44312
```

| Site | Atoms in the cell | Neighbours (within 1.2 times either atom's nearest, as they are or scaled by covalent radii, with no atom but hydrogen between; a cation among anions lists only those) |
| --- | --- | --- |
| F1 | 4 | 2 Sn at 2.17–2.29 Å |
| F2 | 4 | 2 Sn at 2.10–2.41 Å |
| F3 | 4 | 2 Sn at 2.08–2.33 Å |
| F4 | 4 | 2 Sn at 2.12–2.20 Å |
| Sn1 | 4 | 5 F at 2.08–2.41 Å |
| Sn2 | 4 | 3 F at 2.10–2.17 Å |

The main mesh makes the crystal repeat after at least 26.2 Å, with 48 k-points. On it r²SCAN-L's least direct gap is 3.46 eV. VASP's susceptibility, in 10⁻⁶ cm³ per mole of cells, and its tensors, in ppm, are:

```
Approximate magnetic susceptibility, vGv (10^-6 cm^3/mole)
     1       -182.187280         -0.000000          5.115517
     2         -0.000000       -172.112686          0.000000
     3          4.752596          0.000000       -170.309496

CSA tensor (J. Mason, Solid State Nucl. Magn. Reson. 2, 285 (1993))
  for chemical shielding  (including the isotropic core contribution)
  BDIR labels direction of applied magnetic field (i.e. B0)
  For BDIR==1, B0 along x-axis, etc.
  Induced field listed along cartesian directions for each BDIR
 ------------------------------------------------------------------------------------------
                 EXCLUDING G=0 CONTRIBUTION              INCLUDING G=0 CONTRIBUTION
 ------------------------------------------------------------------------------------------
  ion  BDIR            X           Y           Z                X           Y           Z
          (   iso_shield        span        skew ) (   iso_shield        span        skew )
 ------------------------------------------------------------------------------------------
    1     1     197.6590    -53.3371     15.8109         205.4483    -53.3371     15.6336
          2     -51.6653    184.5532    -50.1544         -51.6653    192.1032    -50.1544
          3       9.4905    -51.2589    174.6515           9.3280    -51.2589    182.0609
          (     185.6212    148.4378      0.2473 ) (     193.2042    148.4854      0.2436 )
    2     1     197.6590     53.3371     15.8109         205.4483     53.3371     15.6336
          2      51.6653    184.5532     50.1544          51.6653    192.1032     50.1544
          3       9.4905     51.2589    174.6515           9.3280     51.2589    182.0609
          (     185.6212    148.4378      0.2473 ) (     193.2042    148.4854      0.2436 )
    3     1     197.6590    -53.3371     15.8109         205.4483    -53.3371     15.6336
          2     -51.6653    184.5532    -50.1544         -51.6653    192.1032    -50.1544
          3       9.4905    -51.2589    174.6515           9.3280    -51.2589    182.0609
          (     185.6212    148.4378      0.2473 ) (     193.2042    148.4854      0.2436 )
    4     1     197.6590     53.3371     15.8109         205.4483     53.3371     15.6336
          2      51.6653    184.5532     50.1544          51.6653    192.1032     50.1544
          3       9.4905     51.2589    174.6515           9.3280     51.2589    182.0609
          (     185.6212    148.4378      0.2473 ) (     193.2042    148.4854      0.2436 )
    5     1     174.9790    -11.6319    -21.9719         182.7683    -11.6319    -22.1492
          2      -1.2350    201.0525    -49.6393          -1.2350    208.6026    -49.6393
          3     -16.5310    -54.6916    186.2234         -16.6935    -54.6916    193.6329
          (     187.4183    114.6496      0.1287 ) (     195.0013    114.7445      0.1226 )
    6     1     174.9790     11.6319    -21.9719         182.7683     11.6319    -22.1492
          2       1.2350    201.0525     49.6393           1.2350    208.6026     49.6393
          3     -16.5310     54.6916    186.2234         -16.6935     54.6916    193.6329
          (     187.4183    114.6496      0.1287 ) (     195.0013    114.7445      0.1226 )
    7     1     174.9790    -11.6319    -21.9719         182.7683    -11.6319    -22.1492
          2      -1.2350    201.0525    -49.6393          -1.2350    208.6026    -49.6393
          3     -16.5310    -54.6916    186.2234         -16.6935    -54.6916    193.6329
          (     187.4183    114.6496      0.1287 ) (     195.0013    114.7445      0.1226 )
    8     1     174.9790     11.6319    -21.9719         182.7683     11.6319    -22.1492
          2       1.2350    201.0525     49.6393           1.2350    208.6026     49.6393
          3     -16.5310     54.6916    186.2234         -16.6935     54.6916    193.6329
          (     187.4183    114.6496      0.1287 ) (     195.0013    114.7445      0.1226 )
    9     1     228.1323    -75.4289     32.4253         235.9216    -75.4289     32.2480
          2     -65.5223    169.9233    -30.4594         -65.5223    177.4734    -30.4594
          3      38.4863    -26.4779    166.7533          38.3238    -26.4779    174.1627
          (     188.2696    169.4332      0.6631 ) (     195.8526    169.4320      0.6633 )
   10     1     228.1323     75.4289     32.4253         235.9216     75.4289     32.2480
          2      65.5223    169.9233     30.4594          65.5223    177.4734     30.4594
          3      38.4863     26.4779    166.7533          38.3238     26.4779    174.1627
          (     188.2696    169.4332      0.6631 ) (     195.8526    169.4320      0.6633 )
   11     1     228.1323    -75.4289     32.4253         235.9216    -75.4289     32.2480
          2     -65.5223    169.9233    -30.4594         -65.5223    177.4734    -30.4594
          3      38.4863    -26.4779    166.7533          38.3238    -26.4779    174.1627
          (     188.2696    169.4332      0.6631 ) (     195.8526    169.4320      0.6633 )
   12     1     228.1323     75.4289     32.4253         235.9216     75.4289     32.2480
          2      65.5223    169.9233     30.4594          65.5223    177.4734     30.4594
          3      38.4863     26.4779    166.7533          38.3238     26.4779    174.1627
          (     188.2696    169.4332      0.6631 ) (     195.8526    169.4320      0.6633 )
   13     1     148.4195     24.4422    -15.3718         156.2088     24.4422    -15.5491
          2      24.7969    225.8737    -94.1354          24.7969    233.4237    -94.1354
          3     -12.7926    -99.7426    240.0649         -12.9551    -99.7426    247.4744
          (     204.7860    203.4287      0.8147 ) (     212.3690    203.2816      0.8155 )
   14     1     148.4195    -24.4422    -15.3718         156.2088    -24.4422    -15.5491
          2     -24.7969    225.8737     94.1354         -24.7969    233.4237     94.1354
          3     -12.7926     99.7426    240.0649         -12.9551     99.7426    247.4744
          (     204.7860    203.4287      0.8147 ) (     212.3690    203.2816      0.8155 )
   15     1     148.4195     24.4422    -15.3718         156.2088     24.4422    -15.5491
          2      24.7969    225.8737    -94.1354          24.7969    233.4237    -94.1354
          3     -12.7926    -99.7426    240.0649         -12.9551    -99.7426    247.4744
          (     204.7860    203.4287      0.8147 ) (     212.3690    203.2816      0.8155 )
   16     1     148.4195    -24.4422    -15.3718         156.2088    -24.4422    -15.5491
          2     -24.7969    225.8737     94.1354         -24.7969    233.4237     94.1354
          3     -12.7926     99.7426    240.0649         -12.9551     99.7426    247.4744
          (     204.7860    203.4287      0.8147 ) (     212.3690    203.2816      0.8155 )
   17     1    3821.4341   -239.8605     19.7666        3829.2234   -239.8605     19.5893
          2    -239.1726   3893.5848    -30.7055        -239.1726   3901.1348    -30.7055
          3      33.1068    -62.4481   3647.5851          32.9443    -62.4481   3654.9946
          (    3787.5347    494.0122      0.8650 ) (    3795.1176    494.0624      0.8651 )
   18     1    3821.4341    239.8605     19.7666        3829.2234    239.8605     19.5893
          2     239.1726   3893.5848     30.7055         239.1726   3901.1348     30.7055
          3      33.1068     62.4481   3647.5851          32.9443     62.4481   3654.9946
          (    3787.5347    494.0122      0.8650 ) (    3795.1176    494.0624      0.8651 )
   19     1    3821.4341   -239.8605     19.7666        3829.2234   -239.8605     19.5893
          2    -239.1726   3893.5848    -30.7055        -239.1726   3901.1348    -30.7055
          3      33.1068    -62.4481   3647.5851          32.9443    -62.4481   3654.9946
          (    3787.5347    494.0122      0.8650 ) (    3795.1176    494.0624      0.8651 )
   20     1    3821.4341    239.8605     19.7666        3829.2234    239.8605     19.5893
          2     239.1726   3893.5848     30.7055         239.1726   3901.1348     30.7055
          3      33.1068     62.4481   3647.5851          32.9443     62.4481   3654.9946
          (    3787.5347    494.0122      0.8650 ) (    3795.1176    494.0624      0.8651 )
   21     1    3550.2447     85.8026     21.0617        3558.0341     85.8026     20.8844
          2     112.0172   4071.6804    -10.6903         112.0172   4079.2304    -10.6903
          3      19.5045    -19.2578   3604.0689          19.3420    -19.2578   3611.4784
          (    3741.9980    564.5044      0.6995 ) (    3749.5810    564.2220      0.7011 )
   22     1    3550.2447    -85.8026     21.0617        3558.0341    -85.8026     20.8844
          2    -112.0172   4071.6804     10.6903        -112.0172   4079.2304     10.6903
          3      19.5045     19.2578   3604.0689          19.3420     19.2578   3611.4784
          (    3741.9980    564.5044      0.6995 ) (    3749.5810    564.2220      0.7011 )
   23     1    3550.2447     85.8026     21.0617        3558.0341     85.8026     20.8844
          2     112.0172   4071.6804    -10.6903         112.0172   4079.2304    -10.6903
          3      19.5045    -19.2578   3604.0689          19.3420    -19.2578   3611.4784
          (    3741.9980    564.5044      0.6995 ) (    3749.5810    564.2220      0.7011 )
   24     1    3550.2447    -85.8026     21.0617        3558.0341    -85.8026     20.8844
          2    -112.0172   4071.6804     10.6903        -112.0172   4079.2304     10.6903
          3      19.5045     19.2578   3604.0689          19.3420     19.2578   3611.4784
          (    3741.9980    564.5044      0.6995 ) (    3749.5810    564.2220      0.7011 )
```

The susceptibility's mean is -174.9. For a cell of 399.3 Å³ that is -0.727×10⁻⁶ by volume, so the sample's own field adds −(8π/3) × (-0.727) = 6.09 ppm. Atom 1's tensor without that term has the diagonal 197.66, 184.55, 174.65, whose mean is 185.62. With the term, and averaged over like atoms, F1 has 191.71 ppm. Like atoms differ by at most 0.00 ppm before they are averaged.

| Site | σ₁₁ | σ₂₂ | σ₃₃ | Isotropic |
| --- | --- | --- | --- | --- |
| F1 | 123.5 | 179.7 | 272.0 | 191.7 |
| F2 | 138.5 | 188.9 | 253.2 | 193.5 |
| F3 | 128.3 | 156.9 | 297.8 | 194.4 |
| F4 | 136.9 | 155.6 | 340.1 | 210.9 |
| Sn1 | 3617.8 | 3651.2 | 4111.9 | 3793.6 |
| Sn2 | 3532.0 | 3616.2 | 4096.1 | 3748.1 |

The coarser mesh makes the crystal repeat after at least 23.6 Å, with 40 k-points. On it r²SCAN-L's least direct gap is 3.48 eV. VASP's susceptibility, in 10⁻⁶ cm³ per mole of cells, and its tensors, in ppm, are:

```
Approximate magnetic susceptibility, vGv (10^-6 cm^3/mole)
     1       -182.065458         -0.000000          4.509099
     2         -0.000000       -172.300874          0.000000
     3          5.200215          0.000000       -170.066621

CSA tensor (J. Mason, Solid State Nucl. Magn. Reson. 2, 285 (1993))
  for chemical shielding  (including the isotropic core contribution)
  BDIR labels direction of applied magnetic field (i.e. B0)
  For BDIR==1, B0 along x-axis, etc.
  Induced field listed along cartesian directions for each BDIR
 ------------------------------------------------------------------------------------------
                 EXCLUDING G=0 CONTRIBUTION              INCLUDING G=0 CONTRIBUTION
 ------------------------------------------------------------------------------------------
  ion  BDIR            X           Y           Z                X           Y           Z
          (   iso_shield        span        skew ) (   iso_shield        span        skew )
 ------------------------------------------------------------------------------------------
    1     1     197.5978    -53.3078     15.8332         205.3499    -53.3078     15.6788
          2     -51.6627    184.5569    -50.1597         -51.6627    192.0855    -50.1597
          3       9.5195    -51.2691    174.6123           9.3449    -51.2691    181.9759
          (     185.5890    148.4214      0.2481 ) (     193.1371    148.4690      0.2445 )
    2     1     197.5978     53.3078     15.8332         205.3499     53.3078     15.6788
          2      51.6627    184.5569     50.1597          51.6627    192.0855     50.1597
          3       9.5195     51.2691    174.6123           9.3449     51.2691    181.9759
          (     185.5890    148.4214      0.2481 ) (     193.1371    148.4690      0.2445 )
    3     1     197.5978    -53.3078     15.8332         205.3499    -53.3078     15.6788
          2     -51.6627    184.5569    -50.1597         -51.6627    192.0855    -50.1597
          3       9.5195    -51.2691    174.6123           9.3449    -51.2691    181.9759
          (     185.5890    148.4214      0.2481 ) (     193.1371    148.4690      0.2445 )
    4     1     197.5978     53.3078     15.8332         205.3499     53.3078     15.6788
          2      51.6627    184.5569     50.1597          51.6627    192.0855     50.1597
          3       9.5195     51.2691    174.6123           9.3449     51.2691    181.9759
          (     185.5890    148.4214      0.2481 ) (     193.1371    148.4690      0.2445 )
    5     1     174.8638    -11.6743    -21.9809         182.6160    -11.6743    -22.1352
          2      -1.2488    201.0040    -49.6895          -1.2488    208.5326    -49.6895
          3     -16.5270    -54.7163    186.1514         -16.7016    -54.7163    193.5150
          (     187.3398    114.7391      0.1289 ) (     194.8879    114.8338      0.1229 )
    6     1     174.8638     11.6743    -21.9809         182.6160     11.6743    -22.1352
          2       1.2488    201.0040     49.6895           1.2488    208.5326     49.6895
          3     -16.5270     54.7163    186.1514         -16.7016     54.7163    193.5150
          (     187.3398    114.7391      0.1289 ) (     194.8879    114.8338      0.1229 )
    7     1     174.8638    -11.6743    -21.9809         182.6160    -11.6743    -22.1352
          2      -1.2488    201.0040    -49.6895          -1.2488    208.5326    -49.6895
          3     -16.5270    -54.7163    186.1514         -16.7016    -54.7163    193.5150
          (     187.3398    114.7391      0.1289 ) (     194.8879    114.8338      0.1229 )
    8     1     174.8638     11.6743    -21.9809         182.6160     11.6743    -22.1352
          2       1.2488    201.0040     49.6895           1.2488    208.5326     49.6895
          3     -16.5270     54.7163    186.1514         -16.7016     54.7163    193.5150
          (     187.3398    114.7391      0.1289 ) (     194.8879    114.8338      0.1229 )
    9     1     228.1247    -75.4159     32.4225         235.8768    -75.4159     32.2681
          2     -65.5181    169.8970    -30.4799         -65.5181    177.4257    -30.4799
          3      38.5052    -26.4912    166.7236          38.3306    -26.4912    174.0872
          (     188.2484    169.4374      0.6633 ) (     195.7966    169.4307      0.6638 )
   10     1     228.1247     75.4159     32.4225         235.8768     75.4159     32.2681
          2      65.5181    169.8970     30.4799          65.5181    177.4257     30.4799
          3      38.5052     26.4912    166.7236          38.3306     26.4912    174.0872
          (     188.2484    169.4374      0.6633 ) (     195.7966    169.4307      0.6638 )
   11     1     228.1247    -75.4159     32.4225         235.8768    -75.4159     32.2681
          2     -65.5181    169.8970    -30.4799         -65.5181    177.4257    -30.4799
          3      38.5052    -26.4912    166.7236          38.3306    -26.4912    174.0872
          (     188.2484    169.4374      0.6633 ) (     195.7966    169.4307      0.6638 )
   12     1     228.1247     75.4159     32.4225         235.8768     75.4159     32.2681
          2      65.5181    169.8970     30.4799          65.5181    177.4257     30.4799
          3      38.5052     26.4912    166.7236          38.3306     26.4912    174.0872
          (     188.2484    169.4374      0.6633 ) (     195.7966    169.4307      0.6638 )
   13     1     148.4153     24.4226    -15.3944         156.1674     24.4226    -15.5488
          2      24.8029    225.8082    -94.1764          24.8029    233.3368    -94.1764
          3     -12.8098    -99.7878    240.0382         -12.9844    -99.7878    247.4017
          (     204.7539    203.4834      0.8147 ) (     212.3020    203.3369      0.8155 )
   14     1     148.4153    -24.4226    -15.3944         156.1674    -24.4226    -15.5488
          2     -24.8029    225.8082     94.1764         -24.8029    233.3368     94.1764
          3     -12.8098     99.7878    240.0382         -12.9844     99.7878    247.4017
          (     204.7539    203.4834      0.8147 ) (     212.3020    203.3369      0.8155 )
   15     1     148.4153     24.4226    -15.3944         156.1674     24.4226    -15.5488
          2      24.8029    225.8082    -94.1764          24.8029    233.3368    -94.1764
          3     -12.8098    -99.7878    240.0382         -12.9844    -99.7878    247.4017
          (     204.7539    203.4834      0.8147 ) (     212.3020    203.3369      0.8155 )
   16     1     148.4153    -24.4226    -15.3944         156.1674    -24.4226    -15.5488
          2     -24.8029    225.8082     94.1764         -24.8029    233.3368     94.1764
          3     -12.8098     99.7878    240.0382         -12.9844     99.7878    247.4017
          (     204.7539    203.4834      0.8147 ) (     212.3020    203.3369      0.8155 )
   17     1    3821.3878   -239.8206     19.7218        3829.1399   -239.8206     19.5674
          2    -239.0808   3893.6678    -30.7018        -239.0808   3901.1964    -30.7018
          3      33.0541    -62.4314   3647.4911          32.8795    -62.4314   3654.8547
          (    3787.5156    493.9227      0.8653 ) (    3795.0637    493.9752      0.8655 )
   18     1    3821.3878    239.8206     19.7218        3829.1399    239.8206     19.5674
          2     239.0808   3893.6678     30.7018         239.0808   3901.1964     30.7018
          3      33.0541     62.4314   3647.4911          32.8795     62.4314   3654.8547
          (    3787.5156    493.9227      0.8653 ) (    3795.0637    493.9752      0.8655 )
   19     1    3821.3878   -239.8206     19.7218        3829.1399   -239.8206     19.5674
          2    -239.0808   3893.6678    -30.7018        -239.0808   3901.1964    -30.7018
          3      33.0541    -62.4314   3647.4911          32.8795    -62.4314   3654.8547
          (    3787.5156    493.9227      0.8653 ) (    3795.0637    493.9752      0.8655 )
   20     1    3821.3878    239.8206     19.7218        3829.1399    239.8206     19.5674
          2     239.0808   3893.6678     30.7018         239.0808   3901.1964     30.7018
          3      33.0541     62.4314   3647.4911          32.8795     62.4314   3654.8547
          (    3787.5156    493.9227      0.8653 ) (    3795.0637    493.9752      0.8655 )
   21     1    3550.2748     85.7650     21.0488        3558.0269     85.7650     20.8944
          2     112.0313   4071.6775    -10.7196         112.0313   4079.2062    -10.7196
          3      19.5428    -19.3085   3604.0968          19.3682    -19.3085   3611.4603
          (    3742.0164    564.4780      0.6995 ) (    3749.5645    564.2138      0.7011 )
   22     1    3550.2748    -85.7650     21.0488        3558.0269    -85.7650     20.8944
          2    -112.0313   4071.6775     10.7196        -112.0313   4079.2062     10.7196
          3      19.5428     19.3085   3604.0968          19.3682     19.3085   3611.4603
          (    3742.0164    564.4780      0.6995 ) (    3749.5645    564.2138      0.7011 )
   23     1    3550.2748     85.7650     21.0488        3558.0269     85.7650     20.8944
          2     112.0313   4071.6775    -10.7196         112.0313   4079.2062    -10.7196
          3      19.5428    -19.3085   3604.0968          19.3682    -19.3085   3611.4603
          (    3742.0164    564.4780      0.6995 ) (    3749.5645    564.2138      0.7011 )
   24     1    3550.2748    -85.7650     21.0488        3558.0269    -85.7650     20.8944
          2    -112.0313   4071.6775     10.7196        -112.0313   4079.2062     10.7196
          3      19.5428     19.3085   3604.0968          19.3682     19.3085   3611.4603
          (    3742.0164    564.4780      0.6995 ) (    3749.5645    564.2138      0.7011 )
```

The susceptibility's mean is -174.8. For a cell of 399.3 Å³ that is -0.727×10⁻⁶ by volume, so the sample's own field adds −(8π/3) × (-0.727) = 6.09 ppm. Atom 1's tensor without that term has the diagonal 197.60, 184.56, 174.61, whose mean is 185.59. With the term, and averaged over like atoms, F1 has 191.68 ppm. Like atoms differ by at most 0.00 ppm before they are averaged.

| Site | σ₁₁ | σ₂₂ | σ₃₃ | Isotropic |
| --- | --- | --- | --- | --- |
| F1 | 123.5 | 179.6 | 272.0 | 191.7 |
| F2 | 138.4 | 188.8 | 253.2 | 193.4 |
| F3 | 128.3 | 156.9 | 297.8 | 194.3 |
| F4 | 136.8 | 155.6 | 340.1 | 210.8 |
| Sn1 | 3617.9 | 3651.1 | 4111.8 | 3793.6 |
| Sn2 | 3532.0 | 3616.3 | 4096.1 | 3748.1 |

| Site | Atoms | Isotropic shielding (ppm) | Span (ppm) | Skew |
| --- | --- | --- | --- | --- |
| F1 | 4 | 191.7 ± <0.1 | 148.5 ± <0.1 | +0.24 |
| F2 | 4 | 193.5 ± 0.1 | 114.7 ± 0.1 | +0.12 |
| F3 | 4 | 194.4 ± <0.1 | 169.5 ± <0.1 | +0.66 |
| F4 | 4 | 210.9 ± <0.1 | 203.3 ± 0.1 | +0.82 |
| Sn1 | 4 | 3793.6 ± <0.1 | 494.0 ± 0.1 | +0.86 |
| Sn2 | 4 | 3748.1 ± <0.1 | 564.1 ± <0.1 | +0.70 |

### Ag, a competing phase

It has no shieldings, since it has next to no gap in r²SCAN.

### Shifts

F's mean shielding in KSn2F5 is 200.2 ppm, so F1 has a shift of 200.2 − (189.7) = +10.5 ppm. The others follow in the same way.

| Element | Reference | Its mean shielding (ppm) |
| --- | --- | --- |
| F | KSn2F5 | 200.2 |
| K | KSn2F5 | 1207.3 |
| Rb | Rb2SnF6 | 3233.4 |
| Sn | KSn2F5 | 3617.0 |

| Phase | Site | Reference | Shift (ppm) |
| --- | --- | --- | --- |
| F1-1 | F1 | KSn2F5 | +10.5 ± 2.9 |
| F1-1 | F2 | KSn2F5 | -22.1 ± 3.4 |
| F1-1 | F3 | KSn2F5 | -48.6 ± 14.5 |
| F1-1 | F4 | KSn2F5 | -61.7 ± 15.2 |
| F1-1 | F5 | KSn2F5 | -56.0 ± 14.5 |
| F1-1 | F6 | KSn2F5 | -53.6 ± 12.4 |
| F1-1 | F7 | KSn2F5 | -21.3 ± 3.6 |
| F1-1 | F8 | KSn2F5 | -47.2 ± 14.2 |
| F1-1 | F9 | KSn2F5 | -48.7 ± 12.1 |
| F1-1 | F10 | KSn2F5 | +12.5 ± 3.0 |
| F1-1 | F11 | KSn2F5 | +27.1 ± 11.2 |
| F1-1 | F12 | KSn2F5 | -48.0 ± 14.5 |
| F1-1 | F13 | KSn2F5 | -56.0 ± 12.4 |
| F1-1 | F14 | KSn2F5 | -50.4 ± 12.3 |
| F1-1 | F15 | KSn2F5 | -64.6 ± 15.3 |
| F1-1 | F16 | KSn2F5 | +28.9 ± 11.2 |
| F1-1 | F17 | KSn2F5 | -48.0 ± 14.9 |
| F1-1 | F18 | KSn2F5 | -58.3 ± 14.4 |
| KSn2F5 | F1 | KSn2F5 | -16.8 ± 7.7 |
| KSn2F5 | F2 | KSn2F5 | -33.6 ± 7.3 |
| KSn2F5 | F3 | KSn2F5 | -34.3 ± 14.0 |
| KSn2F5 | F4 | KSn2F5 | -0.2 ± 5.1 |
| KSn2F5 | F5 | KSn2F5 | +47.0 ± 18.5 |
| KSn2F5 | F6 | KSn2F5 | +24.3 ± 0.2 |
| KSn2F5 | F7 | KSn2F5 | -27.7 ± 14.6 |
| KSn2F5 | F8 | KSn2F5 | +53.5 ± 10.0 |
| KSn2F5 | F9 | KSn2F5 | +16.4 ± 6.2 |
| KSn2F5 | F10 | KSn2F5 | -35.6 ± 15.7 |
| KSn2F5 | F11 | KSn2F5 | -32.6 ± 6.0 |
| KSn2F5 | F12 | KSn2F5 | -35.6 ± 15.3 |
| KSn2F5 | F13 | KSn2F5 | +10.7 ± 7.3 |
| KSn2F5 | F14 | KSn2F5 | +40.9 ± 14.3 |
| KSn2F5 | F15 | KSn2F5 | +66.2 ± 0.7 |
| KSn2F5 | F16 | KSn2F5 | +7.0 ± 12.9 |
| KSn2F5 | F17 | KSn2F5 | +11.3 ± 9.7 |
| KSn2F5 | F18 | KSn2F5 | -2.2 ± 21.5 |
| KSn2F5 | F19 | KSn2F5 | -34.1 ± 12.0 |
| KSn2F5 | F20 | KSn2F5 | -32.5 ± 13.8 |
| KSn2F5 | F21 | KSn2F5 | -28.4 ± 15.1 |
| KSn2F5 | F22 | KSn2F5 | -8.3 ± 11.5 |
| KSn2F5 | F23 | KSn2F5 | -34.4 ± 18.8 |
| KSn2F5 | F24 | KSn2F5 | +39.0 ± 2.6 |
| KSn2F5 | F25 | KSn2F5 | +44.2 ± 10.3 |
| KSn2F5 | F26 | KSn2F5 | +7.1 ± 4.2 |
| KSn2F5 | F27 | KSn2F5 | +17.1 ± 13.3 |
| KSn2F5 | F28 | KSn2F5 | -36.0 ± 15.0 |
| KSn2F5 | F29 | KSn2F5 | -34.7 ± 11.2 |
| KSn2F5 | F30 | KSn2F5 | +42.4 ± 9.5 |
| Rb2SnF6 | F1 | KSn2F5 | -93.9 ± 14.9 |
| SnF2 | F1 | KSn2F5 | +8.5 ± 15.0 |
| SnF2 | F2 | KSn2F5 | +6.7 ± 15.1 |
| SnF2 | F3 | KSn2F5 | +5.8 ± 15.0 |
| SnF2 | F4 | KSn2F5 | -10.7 ± 15.0 |
| F1-1 | K1 | KSn2F5 | -3.8 ± 0.3 |
| F1-1 | K2 | KSn2F5 | -0.9 ± 0.3 |
| KSn2F5 | K1 | KSn2F5 | +9.8 ± 2.3 |
| KSn2F5 | K2 | KSn2F5 | +7.0 ± 2.1 |
| KSn2F5 | K3 | KSn2F5 | +7.6 ± 1.6 |
| KSn2F5 | K4 | KSn2F5 | +2.1 ± 1.6 |
| KSn2F5 | K5 | KSn2F5 | -15.1 ± 4.1 |
| KSn2F5 | K6 | KSn2F5 | -11.4 ± 3.6 |
| F1-1 | Rb1 | Rb2SnF6 | +53.0 ± 2.1 |
| F1-1 | Rb2 | Rb2SnF6 | +46.8 ± 1.6 |
| F1-1 | Sn1 | KSn2F5 | +294.5 ± 22.4 |
| F1-1 | Sn2 | KSn2F5 | +230.6 ± 1.2 |
| F1-1 | Sn3 | KSn2F5 | +279.2 ± 8.1 |
| F1-1 | Sn4 | KSn2F5 | +302.5 ± 22.7 |
| F1-1 | Sn5 | KSn2F5 | +277.2 ± 8.2 |
| F1-1 | Sn6 | KSn2F5 | +232.2 ± 1.3 |
| KSn2F5 | Sn1 | KSn2F5 | +45.4 ± 5.8 |
| KSn2F5 | Sn2 | KSn2F5 | +71.6 ± 0.6 |
| KSn2F5 | Sn3 | KSn2F5 | -53.3 ± 0.1 |
| KSn2F5 | Sn4 | KSn2F5 | +57.2 ± 0.3 |
| KSn2F5 | Sn5 | KSn2F5 | -18.3 ± 0.7 |
| KSn2F5 | Sn6 | KSn2F5 | -57.8 ± 1.5 |
| KSn2F5 | Sn7 | KSn2F5 | +49.6 ± 0.3 |
| KSn2F5 | Sn8 | KSn2F5 | -77.3 ± 1.9 |
| KSn2F5 | Sn9 | KSn2F5 | +58.1 ± 1.2 |
| KSn2F5 | Sn10 | KSn2F5 | -77.4 ± 7.4 |
| KSn2F5 | Sn11 | KSn2F5 | -32.8 ± 1.9 |
| KSn2F5 | Sn12 | KSn2F5 | +34.9 ± 1.6 |
| Rb2SnF6 | Sn1 | KSn2F5 | +216.3 ± 9.4 |
| SnF2 | Sn1 | KSn2F5 | -176.6 ± 9.4 |
| SnF2 | Sn2 | KSn2F5 | -131.1 ± 9.4 |

### Pictures

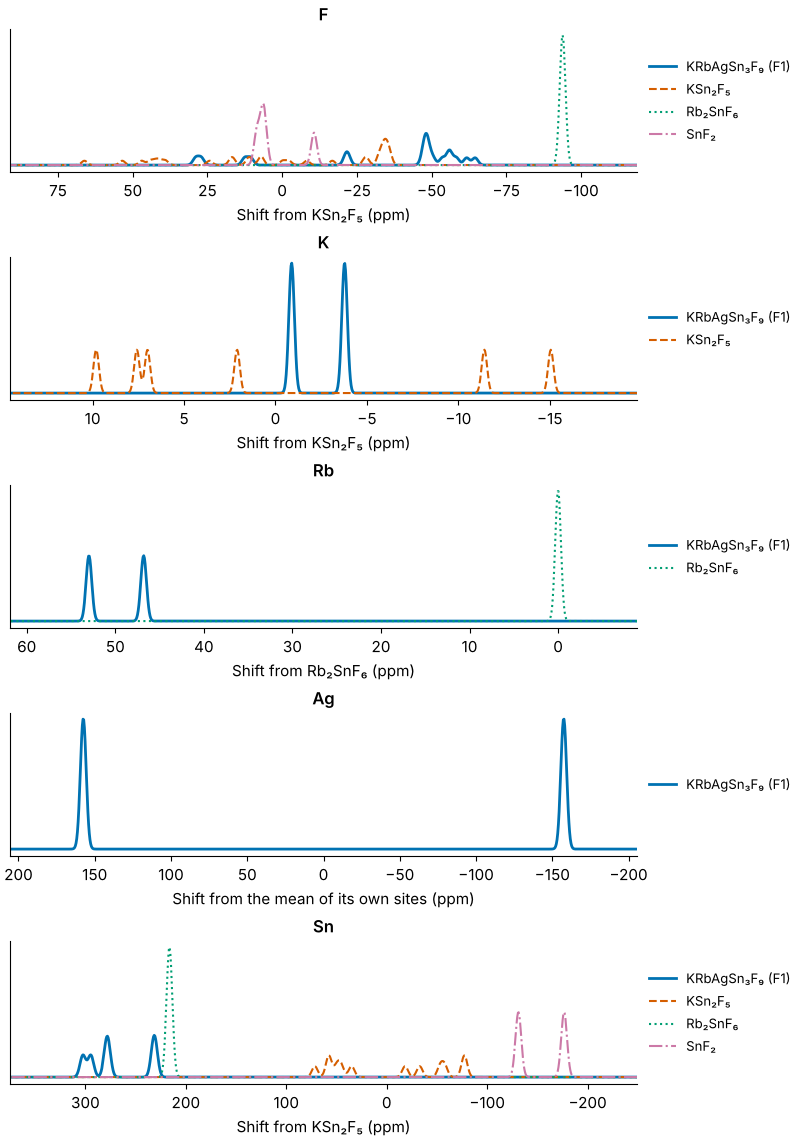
The isotropic NMR lines of KRbAgSn3F9 (F1) and of its competing phases, as fast spinning would leave them, in r²SCAN-L. Areas follow the numbers of atoms. The widths are only for drawing, and quadrupolar shifts and broadening are left out.

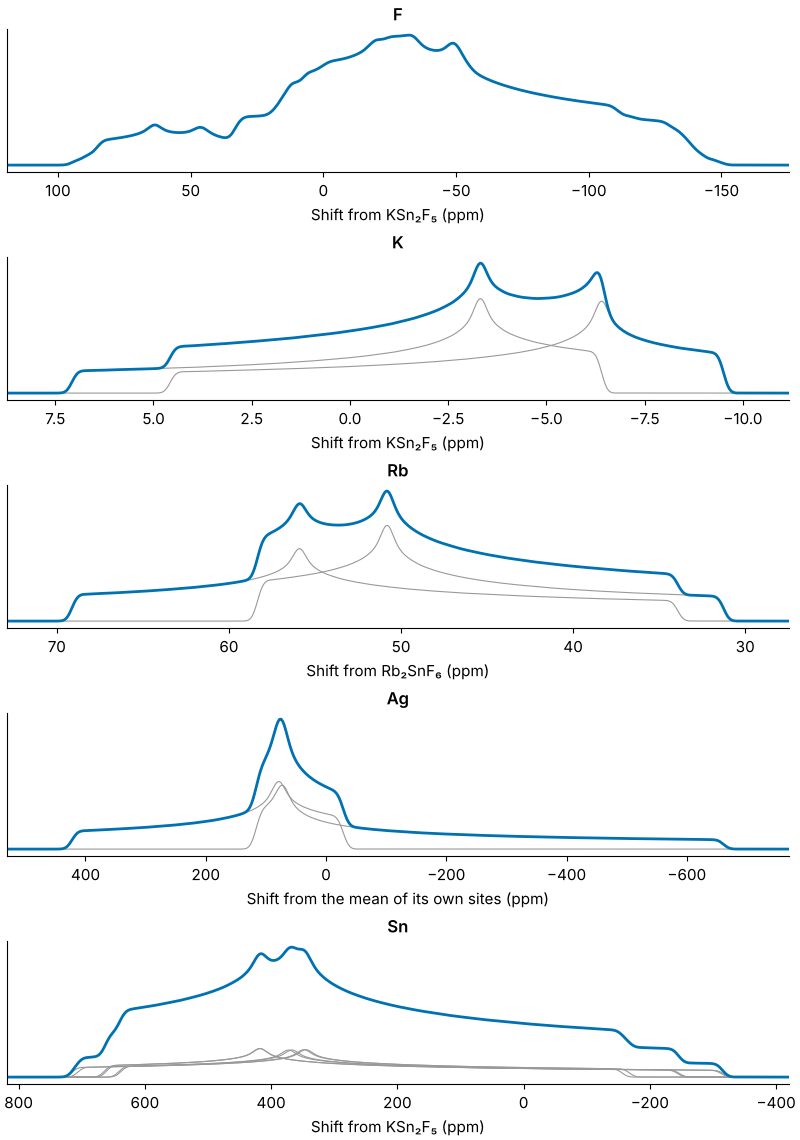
The lines of a powder of KRbAgSn3F9 (F1-1) at rest, from the shieldings' anisotropy alone. Thick lines are the sums, and thin ones single sites. Quadrupolar and dipolar broadening are left out.


Each is the whole time from the start to the converged result. Like runs can differ several times over from one machine to another.

```
```

## Field gradients at the nuclei of KRbAgSn3F9, polymorph F1

A nucleus with a spin above 1/2 isn't spherical, so its energy depends on its direction in the gradient of the electric field at its site. That gradient is a traceless tensor, zero at a cubic site, and comes mostly from the atom's own p and d electrons close to the nucleus. It is therefore a sensitive mark of how a site is bonded. Its principal values are ordered so that |Vxx| ≤ |Vyy| ≤ |Vzz|, and it is described by Vzz and the asymmetry η = |Vxx − Vyy|/|Vzz|. The sign of Vzz means little where η is near 1.

VASP finds the tensor from the all-electron density that the PAW method rebuilds inside each atom. The structures are held as they were relaxed in r²SCAN+rVV10, and the dispersion term, which hardly touches the density, is left out here. Each run is made in r²SCAN and again in LAK, a meta-GGA of another design, and the difference is the error bar. Each functional has its own zero of total energy, so the two energies can't be compared. The bar shows how far a value hangs on the functional, and leaves out the error of the structure, vibrations and spin–orbit coupling. Like atoms' values are averaged. A gradient under 0.005×10²¹ V/m² is within the numerical noise, and gets no η or coupling.

The coupling C_Q = eQVzz/h sets the levels of H = h C_Q [3Iz² − I(I + 1) + η(Ix² − Iy²)]/(4I(2I − 1)), whose transitions in no magnetic field are the lines of quadrupole resonance. Nuclear constants, which are inputs: ³⁹K, spin 3/2, Q = 60.3 mb; ⁸⁷Rb, spin 3/2, Q = 133.5 mb; ¹¹⁹Sn's excited level, Q = -132 mb, Eγ = 23.87 keV. The usual NMR nuclei of F, Ag have no quadrupole moment, so their gradients split no NMR line.

Ordering of polymorph F1: F1-1, P1, 30 atoms, standing for orderings with 66% of the polymorph's weight at 300 K. Taken as metals: Ag.

For reference, KSn2F5, Rb2SnF6, SnF2 and Ag are relaxed in the same way and put through the same calculation. They made up the lowest mixture of competing phases at 0 K in the learned potential of the structure search. DFT may favour another mixture, so a sample that split could hold other phases, with other spectra.

### KRbAgSn3F9, polymorph F1, ordering F1-1

Within 0.02 Å its space group is P1, and its cell of 30 atoms has these vectors in Å, which fix x, y and z: a₁ = (7.4381, -0.0176, -0.0025); a₂ = (2.7163, 6.9263, -0.0068); a₃ = (1.1518, 3.2925, 10.6392). Each atom's number in VASP's tables for this cell (a supercell has its own), its site and its fractional coordinates are:

```
  1 F1    0.38973 0.45817 0.83149
  2 F2    0.89322 0.64835 0.49721
  3 F3    0.11151 0.75196 0.64971
  4 F4    0.06204 0.30962 0.43352
  5 F5    0.26076 0.58011 0.42534
  6 F6    0.74016 0.71057 0.17060
  7 F7    0.91386 0.36782 0.11250
  8 F8    0.06580 0.65627 0.93577
  9 F9    0.54475 0.43724 0.17281
 10 F10   0.94151 0.03755 0.77792
 11 F11   0.43302 0.18281 0.51992
 12 F12   0.68983 0.41030 0.67095
 13 F13   0.52326 0.84941 0.43658
 14 F14   0.78885 0.04819 0.43373
 15 F15   0.28261 0.15906 0.17977
 16 F16   0.36450 0.83519 0.08765
 17 F17   0.73771 0.22356 0.95971
 18 F18   0.01602 0.96363 0.18544
 19 K1    0.64992 0.05349 0.21550
 20 K2    0.15554 0.95853 0.40128
 21 Rb1   0.14617 0.55706 0.19610
 22 Rb2   0.65909 0.45960 0.40705
 23 Ag1   0.18954 0.22833 0.80551
 24 Ag2   0.53842 0.87459 0.80417
 25 Sn1   0.21415 0.77875 0.79868
 26 Sn2   0.65476 0.62085 0.04121
 27 Sn3   0.15864 0.39536 0.55941
 28 Sn4   0.63782 0.19516 0.81032
 29 Sn5   0.13481 0.13090 0.05088
 30 Sn6   0.67349 0.87201 0.56723
```

(This table is printed above, under “NMR shieldings of KRbAgSn3F9, polymorph F1”.)

The main run is in r²SCAN, on a 4×4×2 mesh of k-points. Its settings, its last cycles and its gradients are:

```
ENCUT = 600
LASPH = True
EDIFF = 6e-06
ISMEAR = 0
SIGMA = 0.03
METAGGA = R2SCAN
LEFG = True

       N       E                     dE             d eps       ncg     rms          rms(c)
DAV:  15    -0.367000838336E+03   -0.11709E-04   -0.11660E-04  8240   0.716E-02    0.665E-02
DAV:  16    -0.367000850028E+03   -0.11693E-04   -0.75771E-05  7480   0.562E-02    0.102E-02
DAV:  17    -0.367000855168E+03   -0.51400E-05   -0.46204E-05  6720   0.507E-02
   1 F= -.36700086E+03 E0= -.36700086E+03  d E =-.979668E-17

Electric field gradients (V/A^2)
---------------------------------------------------------------------
 ion       V_xx      V_yy      V_zz      V_xy      V_xz      V_yz
---------------------------------------------------------------------
   1     -28.059    86.553   -58.494   -47.666     4.276    -7.590
   2     -10.390    46.759   -36.369   -74.758     4.529    12.284
   3     -10.542   -36.756    47.298    30.268    59.167    40.738
   4     -10.388   -17.079    27.467    43.954    50.619    46.149
   5      -6.908   -33.101    40.009    39.938   -58.385   -42.855
   6     -14.930   -13.848    28.778    41.480    46.970    48.035
   7     -12.460    48.621   -36.161   -73.251    13.529    -0.698
   8      19.069   -55.918    36.849    28.132   -74.586   -17.920
   9      -3.960   -31.828    35.788    40.668   -56.723   -39.310
  10      38.480    19.297   -57.777   -76.395    -5.967     6.690
  11       3.819    46.934   -50.753   -58.011    -2.234    -0.467
  12     -29.404   -11.701    41.104    44.544   -43.266   -63.020
  13      11.637   -43.546    31.910    30.445    60.644    26.645
  14      -3.062   -35.565    38.627    38.196   -55.116   -39.294
  15      12.089   -42.638    30.550    32.180    61.285    27.968
  16       2.537    49.038   -51.574   -56.859    -1.210    -0.691
  17     -13.197   -35.820    49.017    30.811    60.517    39.605
  18      -3.325   -38.607    41.932    37.415   -60.970   -38.041
  19      -8.636    -7.285    15.921     1.700     2.883     1.503
  20      -7.514    -7.932    15.446     1.730     2.717     2.247
  21     -12.219    -9.083    21.302    -7.639   -12.156    -2.619
  22     -10.373   -12.553    22.926    -3.404    -7.291    -4.037
  23      81.128    83.068  -164.196     1.858    14.445     9.431
  24       4.178    18.362   -22.540   -20.166     1.737     1.385
  25    -182.413   112.825    69.588  -167.260    19.411    -7.283
  26     140.776   148.920  -289.696   -35.736   -18.329    42.681
  27     148.731   160.191  -308.922   -19.150     9.711    12.436
  28     -43.192   -22.972    66.164  -219.281     0.349    21.627
  29     147.572   163.868  -311.439   -16.180    23.541    10.629
  30     128.214   165.136  -293.349   -26.337    30.028   -36.904
```

For an error bar it is repeated in LAK, on a 4×4×2 mesh of k-points. Its settings, its last cycles and its gradients are:

```
ENCUT = 600
LASPH = True
EDIFF = 6e-06
ISMEAR = 0
SIGMA = 0.03
METAGGA = LAK
LEFG = True

       N       E                     dE             d eps       ncg     rms          rms(c)
DAV:  30     0.158562145124E+03    0.22961E-04   -0.96531E-07  4232   0.178E-02    0.391E-03
DAV:  31     0.158562153655E+03    0.85309E-05   -0.11741E-06  4064   0.187E-02    0.597E-03
DAV:  32     0.158562152282E+03   -0.13732E-05   -0.93422E-07  3992   0.177E-02
   1 F= 0.15856215E+03 E0= 0.15856215E+03  d E =-.713026E-44

Electric field gradients (V/A^2)
---------------------------------------------------------------------
 ion       V_xx      V_yy      V_zz      V_xy      V_xz      V_yz
---------------------------------------------------------------------
   1     -25.513    77.018   -51.504   -44.561     4.123    -7.204
   2      -9.945    42.695   -32.750   -68.667     3.934    11.486
   3      -9.496   -34.875    44.371    27.309    52.705    36.667
   4      -9.949   -16.853    26.802    40.746    46.204    41.783
   5      -6.587   -31.919    38.506    37.398   -53.469   -39.245
   6     -14.012   -13.744    27.756    38.457    42.898    43.536
   7     -11.776    44.335   -32.559   -67.343    12.470    -0.936
   8      16.987   -51.427    34.440    25.926   -67.107   -15.561
   9      -4.047   -30.739    34.787    38.135   -51.756   -35.697
  10      32.811    18.118   -50.929   -69.814    -5.633     6.470
  11       4.448    42.133   -46.581   -50.974    -1.488     0.081
  12     -27.178   -11.310    38.488    40.866   -38.304   -56.856
  13       9.972   -40.823    30.851    28.503    55.011    24.446
  14      -3.635   -33.712    37.347    36.011   -50.079   -35.958
  15      10.295   -39.911    29.616    30.045    55.535    25.634
  16       3.213    44.085   -47.298   -49.935    -0.301    -0.238
  17     -13.548   -32.718    46.267    28.419    54.192    35.028
  18      -3.987   -36.319    40.306    35.307   -55.723   -34.830
  19      -8.819    -7.667    16.486     1.872     2.837     1.529
  20      -7.718    -8.314    16.032     1.877     2.718     2.185
  21     -13.442   -10.303    23.744    -7.840   -13.084    -3.071
  22     -11.746   -14.165    25.911    -3.177    -7.765    -4.470
  23      86.398    90.736  -177.134    -0.633    15.491    10.148
  24       2.415    21.161   -23.576   -26.248     1.923     1.512
  25    -184.576   110.683    73.893  -168.600    17.284    -7.542
  26     139.676   147.190  -286.865   -34.529   -19.181    43.910
  27     147.626   158.605  -306.230   -19.149     8.113    13.474
  28     -46.461   -24.265    70.726  -220.578    -0.529    19.853
  29     145.969   162.754  -308.723   -16.096    23.645     8.691
  30     127.114   163.178  -290.292   -25.453    30.989   -38.012
```

At Rb1, atom 21 of the table, the tensor's principal values are -3.81, -21.44 and 25.25 V/Å². As 1 V/Å² is 10²⁰ V/m², Vzz = 2.525×10²¹ V/m², and η = |-0.381 − (-2.144)|/2.525 = 0.70. Its coupling is C_Q = eQVzz/h = 0.02418 × (133.5) × (2.525) = 8.150 MHz. At Sn1 the Mössbauer line splits by (e|QVzz|/2)√(1 + η²/3) c/Eγ = (132×10⁻³¹ × 25.854×10²¹/2) × 1.036 × c/(23.87×10³) = 2.22 mm/s.

| Site | Atoms | Vzz (10²¹ V/m²) | η |
| --- | --- | --- | --- |
| F1 | 1 | +10.424 ± 1.010 | 0.13 ± 0.03 |
| F2 | 1 | +9.864 ± 0.830 | 0.33 ± 0.01 |
| F3 | 1 | +10.261 ± 0.974 | 0.11 ± 0.03 |
| F4 | 1 | +9.742 ± 0.798 | 0.19 ± 0.03 |
| F5 | 1 | +10.400 ± 0.768 | 0.19 ± 0.03 |
| F6 | 1 | +9.512 ± 0.782 | 0.17 ± 0.02 |
| F7 | 1 | +9.793 ± 0.821 | 0.34 ± 0.01 |
| F8 | 1 | +10.932 ± 1.040 | 0.21 ± 0.02 |
| F9 | 1 | +9.966 ± 0.761 | 0.22 ± 0.03 |
| F10 | 1 | +10.637 ± 1.021 | 0.10 ± 0.02 |
| F11 | 1 | +8.727 ± 0.963 | 0.17 ± 0.03 |
| F12 | 1 | +10.971 ± 1.041 | 0.22 ± 0.03 |
| F13 | 1 | +9.485 ± 0.771 | 0.20 ± 0.03 |
| F14 | 1 | +9.858 ± 0.751 | 0.24 ± 0.03 |
| F15 | 1 | +9.615 ± 0.794 | 0.20 ± 0.03 |
| F16 | 1 | +8.722 ± 0.961 | 0.19 ± 0.03 |
| F17 | 1 | +10.379 ± 0.978 | 0.11 ± 0.03 |
| F18 | 1 | +10.383 ± 0.774 | 0.20 ± 0.03 |
| K1 | 1 | +1.638 ± 0.055 | 0.21 ± 0.01 |
| K2 | 1 | +1.601 ± 0.056 | 0.18 ± 0.01 |
| Rb1 | 1 | +2.525 ± 0.265 | 0.70 ± 0.04 |
| Rb2 | 1 | +2.474 ± 0.305 | 0.34 ± 0.05 |
| Ag1 | 1 | -16.539 ± 1.303 | 0.03 ± 0.01 |
| Ag2 | 1 | +3.265 ± 0.701 | 0.40 ± 0.18 |
| Sn1 | 1 | -25.854 ± 0.298 | 0.47 ± 0.03 |
| Sn2 | 1 | -29.432 ± 0.249 | 0.26 ± 0.01 |
| Sn3 | 1 | -30.948 ± 0.269 | 0.13 ± <0.01 |
| Sn4 | 1 | -25.332 ± 0.344 | 0.49 ± 0.03 |
| Sn5 | 1 | -31.292 ± 0.278 | 0.11 ± <0.01 |
| Sn6 | 1 | -29.812 ± 0.270 | 0.23 ± <0.01 |

| Site | Nucleus | C_Q (MHz) | Lines with no applied or hyperfine field (MHz) |
| --- | --- | --- | --- |
| K1 | ³⁹K | +2.39 ± 0.08 | 1.20 |
| K2 | ³⁹K | +2.33 ± 0.08 | 1.17 |
| Rb1 | ⁸⁷Rb | +8.15 ± 0.85 | 4.39 |
| Rb2 | ⁸⁷Rb | +7.99 ± 0.98 | 4.07 |

| Site | Nucleus | Quadrupole splitting (mm/s) |
| --- | --- | --- |
| Sn1 | ¹¹⁹Sn | 2.22 ± 0.02 |
| Sn2 | ¹¹⁹Sn | 2.47 ± 0.02 |
| Sn3 | ¹¹⁹Sn | 2.57 ± 0.02 |
| Sn4 | ¹¹⁹Sn | 2.18 ± 0.02 |
| Sn5 | ¹¹⁹Sn | 2.60 ± 0.02 |
| Sn6 | ¹¹⁹Sn | 2.49 ± 0.02 |

### KSn2F5, a competing phase

Within 0.02 Å its space group is P1, and its cell of 48 atoms has these vectors in Å, which fix x, y and z: a₁ = (7.1775, -0.0212, -0.0073); a₂ = (-0.0446, 9.6963, -0.0005); a₃ = (-0.1440, -0.0485, 12.4284). Each atom's number in VASP's tables for this cell (a supercell has its own), its site and its fractional coordinates are:

```
  1 F1    0.91124 0.29633 0.98731
  2 F2    0.67733 0.87725 0.01833
  3 F3    0.64187 0.88294 0.32089
  4 F4    0.56371 0.29535 0.11100
  5 F5    0.66740 0.27238 0.33064
  6 F6    0.41490 0.28567 0.49731
  7 F7    0.33142 0.12062 0.32485
  8 F8    0.17628 0.27477 0.15347
  9 F9    0.22410 0.71942 0.32874
 10 F10   0.20171 0.88056 0.14708
 11 F11   0.17796 0.87432 0.50462
 12 F12   0.14370 0.87771 0.82872
 13 F13   0.06504 0.28133 0.60416
 14 F14   0.15331 0.26875 0.81498
 15 F15   0.00070 0.71573 0.65902
 16 F16   0.03817 0.29240 0.36981
 17 F17   0.89491 0.72700 0.21271
 18 F18   0.87863 0.70782 0.43947
 19 F19   0.85591 0.12348 0.16755
 20 F20   0.82267 0.11540 0.49482
 21 F21   0.82772 0.11670 0.81423
 22 F22   0.73780 0.71636 0.83348
 23 F23   0.68416 0.87870 0.65076
 24 F24   0.55658 0.29030 0.87459
 25 F25   0.50774 0.71396 0.48413
 26 F26   0.38471 0.72251 0.70792
 27 F27   0.39702 0.72279 0.93520
 28 F28   0.36937 0.12002 0.67357
 29 F29   0.33030 0.12328 0.98868
 30 F30   0.99141 0.71474 0.00206
 31 K1    0.49547 0.00131 0.49456
 32 K2    0.50782 0.02758 0.15993
 33 K3    0.01467 0.00274 0.65944
 34 K4    0.00318 0.00692 0.99286
 35 K5    0.00753 0.98042 0.32667
 36 K6    0.50305 0.97737 0.83400
 37 Sn1   0.65425 0.67580 0.33168
 38 Sn2   0.67876 0.67102 0.99462
 39 Sn3   0.35075 0.32879 0.32925
 40 Sn4   0.15730 0.67471 0.15407
 41 Sn5   0.16858 0.67043 0.81983
 42 Sn6   0.17627 0.66633 0.49614
 43 Sn7   0.82417 0.32264 0.48064
 44 Sn8   0.86860 0.33141 0.16457
 45 Sn9   0.84636 0.32471 0.82247
 46 Sn10  0.68007 0.67081 0.65695
 47 Sn11  0.34067 0.33228 0.99753
 48 Sn12  0.32623 0.32612 0.67354
```

(This table is printed above, under “NMR shieldings of KRbAgSn3F9, polymorph F1”.)

The main run is in r²SCAN, on a 3×3×2 mesh of k-points. Its settings, its last cycles and its gradients are:

```
ENCUT = 600
LASPH = True
EDIFF = 9.6e-06
ISMEAR = 0
SIGMA = 0.03
METAGGA = R2SCAN
LEFG = True

       N       E                     dE             d eps       ncg     rms          rms(c)
DAV:  10    -0.566322455336E+03   -0.60129E-04   -0.15950E-03  8752   0.476E-01    0.551E-02
DAV:  11    -0.566322439757E+03    0.15578E-04   -0.14801E-04  7896   0.113E-01    0.321E-02
DAV:  12    -0.566322446338E+03   -0.65803E-05   -0.67643E-05  5352   0.123E-01
   1 F= -.56632245E+03 E0= -.56632245E+03  d E =-.226339E-12

Electric field gradients (V/A^2)
---------------------------------------------------------------------
 ion       V_xx      V_yy      V_zz      V_xy      V_xz      V_yz
---------------------------------------------------------------------
   1     -54.171   -48.467   102.638    -7.826     9.513    -6.528
   2     -52.917    89.076   -36.160    -0.577    -6.594     9.552
   3     -43.374    87.222   -43.848     0.455     7.702    -4.545
   4      53.810   -48.756    -5.054    -2.025    55.056   -10.735
   5      28.388   -48.314    19.926     2.258    22.095    10.002
   6     -26.484   -48.008    74.492   -12.243     5.500    -9.804
   7     -46.293    92.088   -45.795    13.620    -6.250    -3.636
   8      37.755   -51.197    13.442    -6.948   -12.967    -4.181
   9     -38.206   -44.242    82.448     8.355    -4.574   -11.047
  10     -35.347    83.780   -48.433    12.009    -2.646    -1.031
  11     -46.542    96.056   -49.513    -3.442     6.785     0.080
  12     -42.653    92.025   -49.373    -5.232    -3.158     6.414
  13      59.229   -43.750   -15.478    17.064    59.938     0.051
  14      40.337   -47.461     7.124    -1.708   -30.455   -10.221
  15      31.464   -51.802    20.338     0.222     3.380    -0.677
  16      48.710   -50.419     1.709    -4.818   -54.604    11.266
  17      62.796   -40.401   -22.395   -19.329   -57.186     4.347
  18      56.232   -47.555    -8.677     2.716    69.028     7.174
  19     -54.429    95.072   -40.643     4.635     3.463    -0.418
  20     -44.714    88.421   -43.707    -9.845    -8.515    -4.665
  21     -53.497    86.834   -33.336    11.017     4.654    -3.804
  22     -53.377   -44.379    97.756     6.610    -9.990   -11.755
  23     -51.425    91.582   -40.158    -0.556    -2.581    -0.685
  24      49.444   -49.468     0.024     3.187   -44.306    13.359
  25      18.046   -50.486    32.440    -2.757   -23.918     7.664
  26      49.883   -45.523    -4.360     2.684   -53.254    -9.491
  27      51.609   -45.715    -5.894    -3.734    53.943     8.213
  28     -35.667    85.828   -50.161   -12.996     4.179     3.610
  29     -41.068    91.318   -50.250    -3.445     3.487     8.994
  30      37.028   -48.893    11.865     6.192    24.872    -7.563
  31      -3.774     4.113    -0.339    -2.276    -1.789     0.793
  32      -5.430    10.283    -4.853    -1.010     1.456     2.016
  33       2.396     2.843    -5.239     3.164     2.365     0.344
  34      -4.287     5.704    -1.417    -1.700     4.604    -3.571
  35      -4.454     6.069    -1.615     0.035    -3.538     4.581
  36      -0.999     4.442    -3.443    -1.519     2.809     4.907
  37     113.785  -181.695    67.911   -91.808   -50.797  -123.418
  38     125.969  -197.335    71.366   -20.168     4.068   142.274
  39     145.086  -246.937   101.850   -11.460   -26.859    93.374
  40      56.435  -189.783   133.348   135.568    26.756   -51.241
  41     107.200  -239.648   132.448  -100.143     8.457    35.529
  42     159.209  -255.712    96.503    32.458    15.396    85.113
  43     115.340  -187.124    71.783   100.973    49.646  -117.320
  44     103.598  -257.831   154.233    -3.012     3.729   -83.067
  45     109.995  -177.261    67.267     5.604    -0.299   153.436
  46     112.031  -265.680   153.649     8.452    -1.029   -60.093
  47     101.832  -221.059   119.227   111.342    -8.761    44.562
  48      54.251  -196.005   141.754  -129.766   -21.415   -49.802
```

For an error bar it is repeated in LAK, on a 3×3×2 mesh of k-points. Its settings, its last cycles and its gradients are:

```
ENCUT = 600
LASPH = True
EDIFF = 9.6e-06
ISMEAR = 0
SIGMA = 0.03
METAGGA = LAK
LEFG = True

       N       E                     dE             d eps       ncg     rms          rms(c)
DAV:  11     0.162508638689E+03    0.16192E-03   -0.73290E-04  9216   0.217E-01    0.372E-02
DAV:  12     0.162508577252E+03   -0.61437E-04   -0.12002E-04  6336   0.144E-01    0.144E-02
DAV:  13     0.162508581122E+03    0.38698E-05   -0.17037E-05  4136   0.596E-02
   1 F= 0.16250858E+03 E0= 0.16250858E+03  d E =-.119870E-16

Electric field gradients (V/A^2)
---------------------------------------------------------------------
 ion       V_xx      V_yy      V_zz      V_xy      V_xz      V_yz
---------------------------------------------------------------------
   1     -50.454   -43.185    93.640    -7.070     8.715    -6.330
   2     -49.645    82.434   -32.789    -0.515    -6.481     7.616
   3     -39.612    79.975   -40.364     1.228     7.889    -3.753
   4      48.626   -44.164    -4.462    -2.340    49.847    -9.602
   5      25.021   -42.637    17.616     2.262    21.102     9.581
   6     -23.729   -42.992    66.721   -11.380     5.812    -9.377
   7     -42.907    85.425   -42.518    12.989    -6.172    -3.946
   8      34.480   -45.525    11.045    -6.504   -12.191    -4.003
   9     -34.729   -39.462    74.191     8.467    -4.545   -10.527
  10     -31.998    76.727   -44.729    10.107    -2.786    -0.317
  11     -43.438    89.613   -46.175    -3.671     7.160    -0.797
  12     -38.968    85.417   -46.449    -3.923    -3.137     5.872
  13      53.787   -38.909   -14.878    16.084    54.017     0.361
  14      36.505   -41.945     5.440    -1.730   -28.743    -9.687
  15      28.080   -45.892    17.812     0.210     3.244    -0.664
  16      43.524   -44.679     1.156    -4.807   -50.108    10.708
  17      57.107   -35.974   -21.133   -18.586   -51.873     3.821
  18      50.887   -42.532    -8.355     2.575    63.512     7.143
  19     -51.070    88.199   -37.129     4.260     3.590    -0.122
  20     -41.596    81.374   -39.778   -10.081    -8.903    -3.710
  21     -50.112    79.763   -29.651    10.429     4.963    -4.505
  22     -49.766   -39.457    89.223     6.480    -9.292   -11.150
  23     -48.169    84.683   -36.514    -0.807    -2.913     0.004
  24      43.968   -44.000     0.032     3.039   -39.564    12.608
  25      15.520   -44.508    28.988    -2.739   -22.761     7.512
  26      45.022   -40.996    -4.026     2.502   -48.510    -9.270
  27      46.413   -41.444    -4.969    -3.800    48.463     8.331
  28     -32.031    78.978   -46.947   -11.126     4.126     3.785
  29     -37.751    84.625   -46.874    -3.965     3.229     8.421
  30      33.513   -42.988     9.475     5.897    23.412    -7.091
  31      -4.152     4.639    -0.487    -2.364    -1.766     0.881
  32      -5.531    10.542    -5.011    -0.921     1.457     1.839
  33       2.251     3.313    -5.564     3.204     2.382     0.219
  34      -4.484     6.101    -1.617    -1.794     4.605    -3.630
  35      -4.526     6.273    -1.746     0.014    -3.534     4.588
  36      -1.132     4.699    -3.567    -1.438     2.673     4.713
  37     111.299  -177.622    66.322   -90.470   -50.642  -122.197
  38     124.766  -193.418    68.652   -19.828     4.293   140.985
  39     143.393  -242.403    99.009   -11.256   -25.265    93.237
  40      55.088  -186.290   131.202   133.817    26.906   -50.466
  41     104.333  -235.540   131.207  -100.286     9.433    35.660
  42     156.876  -251.553    94.677    32.648    13.707    85.236
  43     112.504  -182.867    70.362    99.742    49.724  -116.123
  44     103.808  -253.800   149.993    -2.896     3.464   -83.480
  45     109.399  -173.569    64.170     5.279    -0.349   151.706
  46     111.203  -260.530   149.327     8.470    -0.573   -60.381
  47      98.660  -216.869   118.209   111.327   -10.023    44.480
  48      52.896  -192.361   139.464  -128.509   -21.913   -49.162
```

At K2, atom 32 of the table, the tensor's principal values are -3.71, -6.88 and 10.59 V/Å². As 1 V/Å² is 10²⁰ V/m², Vzz = 1.059×10²¹ V/m², and η = |-0.371 − (-0.688)|/1.059 = 0.30. Its coupling is C_Q = eQVzz/h = 0.02418 × (60.3) × (1.059) = 1.544 MHz. At Sn1 the Mössbauer line splits by (e|QVzz|/2)√(1 + η²/3) c/Eγ = (132×10⁻³¹ × 26.140×10²¹/2) × 1.003 × c/(23.87×10³) = 2.17 mm/s.

| Site | Atoms | Vzz (10²¹ V/m²) | η |
| --- | --- | --- | --- |
| F1 | 1 | +10.354 ± 0.904 | 0.15 ± 0.01 |
| F2 | 1 | +8.981 ± 0.687 | 0.23 ± 0.02 |
| F3 | 1 | +8.738 ± 0.728 | 0.18 ± 0.02 |
| F4 | 1 | +8.720 ± 0.825 | 0.23 ± 0.01 |
| F5 | 1 | -4.976 ± 0.562 | 0.90 ± 0.07 |
| F6 | 1 | +7.568 ± 0.766 | 0.42 ± <0.01 |
| F7 | 1 | +9.354 ± 0.666 | 0.13 ± 0.01 |
| F8 | 1 | -5.216 ± 0.566 | 0.67 ± 0.04 |
| F9 | 1 | +8.363 ± 0.822 | 0.21 ± 0.02 |
| F10 | 1 | +8.499 ± 0.733 | 0.15 ± 0.02 |
| F11 | 1 | +9.614 ± 0.642 | 0.14 ± 0.02 |
| F12 | 1 | +9.253 ± 0.672 | 0.10 ± 0.02 |
| F13 | 1 | +9.413 ± 0.902 | 0.18 ± <0.01 |
| F14 | 1 | +5.855 ± 0.478 | 0.71 ± 0.05 |
| F15 | 1 | -5.181 ± 0.591 | 0.25 ± 0.01 |
| F16 | 1 | +8.543 ± 0.788 | 0.25 ± 0.02 |
| F17 | 1 | +9.425 ± 0.853 | 0.13 ± 0.02 |
| F18 | 1 | +10.031 ± 0.869 | 0.10 ± 0.02 |
| F19 | 1 | +9.522 ± 0.689 | 0.16 ± 0.02 |
| F20 | 1 | +8.927 ± 0.700 | 0.20 ± 0.03 |
| F21 | 1 | +8.779 ± 0.704 | 0.26 ± 0.03 |
| F22 | 1 | +9.944 ± 0.858 | 0.15 ± 0.02 |
| F23 | 1 | +9.159 ± 0.690 | 0.14 ± 0.02 |
| F24 | 1 | +7.560 ± 0.821 | 0.47 ± 0.01 |
| F25 | 1 | -5.119 ± 0.456 | 0.99 ± 0.04 |
| F26 | 1 | +8.293 ± 0.766 | 0.19 ± 0.01 |
| F27 | 1 | +8.399 ± 0.841 | 0.23 ± 0.03 |
| F28 | 1 | +8.727 ± 0.710 | 0.18 ± 0.02 |
| F29 | 1 | +9.197 ± 0.669 | 0.13 ± 0.01 |
| F30 | 1 | +5.234 ± 0.451 | 0.94 ± 0.06 |
| K1 | 1 | +0.502 ± 0.050 | 0.96 ± 0.06 |
| K2 | 1 | +1.059 ± 0.020 | 0.30 ± 0.01 |
| K3 | 1 | +0.611 ± 0.018 | 0.95 ± 0.05 |
| K4 | 1 | +0.817 ± 0.032 | 0.89 ± 0.03 |
| K5 | 1 | +0.838 ± 0.014 | 0.77 ± 0.01 |
| K6 | 1 | -0.739 ± 0.018 | 0.84 ± 0.06 |
| Sn1 | 1 | -26.140 ± 0.428 | 0.13 ± <0.01 |
| Sn2 | 1 | -25.972 ± 0.382 | 0.04 ± <0.01 |
| Sn3 | 1 | -27.041 ± 0.415 | 0.23 ± 0.01 |
| Sn4 | 1 | -25.830 ± 0.405 | 0.10 ± <0.01 |
| Sn5 | 1 | -26.980 ± 0.345 | 0.01 ± <0.01 |
| Sn6 | 1 | -27.703 ± 0.371 | 0.23 ± 0.01 |
| Sn7 | 1 | -26.539 ± 0.434 | 0.14 ± <0.01 |
| Sn8 | 1 | -27.396 ± 0.357 | 0.25 ± 0.01 |
| Sn9 | 1 | -25.126 ± 0.377 | 0.13 ± 0.01 |
| Sn10 | 1 | -27.430 ± 0.488 | 0.18 ± 0.01 |
| Sn11 | 1 | -26.109 ± 0.341 | 0.06 ± 0.01 |
| Sn12 | 1 | -25.849 ± 0.378 | 0.15 ± <0.01 |

| Site | Nucleus | C_Q (MHz) | Lines with no applied or hyperfine field (MHz) |
| --- | --- | --- | --- |
| K1 | ³⁹K | +0.732 ± 0.073 | 0.418 |
| K2 | ³⁹K | +1.54 ± 0.03 | 0.78 |
| K3 | ³⁹K | +0.890 ± 0.026 | 0.508 |
| K4 | ³⁹K | +1.19 ± 0.05 | 0.67 |
| K5 | ³⁹K | +1.22 ± 0.02 | 0.67 |
| K6 | ³⁹K | -1.08 ± 0.03 | 0.60 |

| Site | Nucleus | Quadrupole splitting (mm/s) |
| --- | --- | --- |
| Sn1 | ¹¹⁹Sn | 2.17 ± 0.04 |
| Sn2 | ¹¹⁹Sn | 2.15 ± 0.03 |
| Sn3 | ¹¹⁹Sn | 2.26 ± 0.04 |
| Sn4 | ¹¹⁹Sn | 2.14 ± 0.03 |
| Sn5 | ¹¹⁹Sn | 2.24 ± 0.03 |
| Sn6 | ¹¹⁹Sn | 2.32 ± 0.03 |
| Sn7 | ¹¹⁹Sn | 2.21 ± 0.04 |
| Sn8 | ¹¹⁹Sn | 2.29 ± 0.03 |
| Sn9 | ¹¹⁹Sn | 2.09 ± 0.03 |
| Sn10 | ¹¹⁹Sn | 2.29 ± 0.04 |
| Sn11 | ¹¹⁹Sn | 2.17 ± 0.03 |
| Sn12 | ¹¹⁹Sn | 2.15 ± 0.03 |

### Rb2SnF6, a competing phase

Within 0.02 Å its space group is P-3m1, and its cell of 9 atoms has these vectors in Å, which fix x, y and z: a₁ = (0.0000, 0.0000, 4.7212); a₂ = (5.9945, 0.0000, 0.0000); a₃ = (-2.9973, 5.1914, 0.0000). Each atom's number in VASP's tables for this cell (a supercell has its own), its site and its fractional coordinates are:

(This output is printed above, under “NMR shieldings of KRbAgSn3F9, polymorph F1”.)

(This table is printed above, under “NMR shieldings of KRbAgSn3F9, polymorph F1”.)

The main run is in r²SCAN, on a 5×5×5 mesh of k-points. Its settings, its last cycles and its gradients are:

```
ENCUT = 600
LASPH = True
EDIFF = 1.8e-06
ISMEAR = 0
SIGMA = 0.03
METAGGA = R2SCAN
LEFG = True

       N       E                     dE             d eps       ncg     rms          rms(c)
DAV:   8    -0.102682385327E+03    0.23764E-05   -0.59990E-05  2742   0.552E-02    0.288E-01
DAV:   9    -0.102682385660E+03   -0.33310E-06   -0.21672E-05  2242   0.479E-02    0.146E-02
DAV:  10    -0.102682384166E+03    0.14940E-05   -0.74389E-06  1756   0.357E-02
   1 F= -.10268238E+03 E0= -.10268238E+03  d E =-.828702E-32

Electric field gradients (V/A^2)
---------------------------------------------------------------------
 ion       V_xx      V_yy      V_zz      V_xy      V_xz      V_yz
---------------------------------------------------------------------
   1      35.209   -21.947   -13.262    49.494   -65.870   -38.030
   2      35.209   -21.947   -13.262    49.494   -65.870   -38.030
   3      35.204   -21.941   -13.264   -49.486    65.870   -38.030
   4      35.204   -21.941   -13.264   -49.486    65.870   -38.030
   5     -50.496    63.770   -13.273    -0.001     0.000    76.061
   6     -50.496    63.770   -13.273    -0.001     0.000    76.061
   7       4.762     4.757    -9.519     0.009     0.000    -0.001
   8       4.762     4.757    -9.519     0.009     0.000    -0.001
   9     -16.000   -16.004    32.004    -0.003    -0.000     0.000
```

For an error bar it is repeated in LAK, on a 5×5×5 mesh of k-points. Its settings, its last cycles and its gradients are:

```
ENCUT = 600
LASPH = True
EDIFF = 2.7e-06
ISMEAR = 0
SIGMA = 0.03
METAGGA = LAK
LEFG = True

       N       E                     dE             d eps       ncg     rms          rms(c)
DAV:  24     0.271511774331E+02   -0.52474E-05   -0.11316E-05  2054   0.458E-02    0.832E-02
DAV:  25     0.271511581846E+02   -0.19248E-04   -0.37144E-05  2796   0.105E-01    0.193E-02
DAV:  26     0.271511556652E+02   -0.25194E-05   -0.56992E-06  1822   0.172E-02
   1 F= 0.27151156E+02 E0= 0.27151156E+02  d E =-.223720E-23

Electric field gradients (V/A^2)
---------------------------------------------------------------------
 ion       V_xx      V_yy      V_zz      V_xy      V_xz      V_yz
---------------------------------------------------------------------
   1      33.546   -20.418   -13.128    46.731   -61.364   -35.429
   2      33.546   -20.418   -13.128    46.731   -61.364   -35.429
   3      33.542   -20.414   -13.129   -46.725    61.364   -35.429
   4      33.542   -20.414   -13.129   -46.725    61.364   -35.429
   5     -47.375    60.514   -13.138    -0.001     0.000    70.858
   6     -47.375    60.514   -13.138    -0.001     0.000    70.858
   7       4.754     4.748    -9.502     0.008     0.000    -0.000
   8       4.754     4.748    -9.502     0.008     0.000    -0.000
   9     -14.898   -14.902    29.800    -0.003     0.000    -0.000
```

At Rb1, atom 7 of the table, the tensor's principal values are 4.75, 4.77 and -9.52 V/Å². As 1 V/Å² is 10²⁰ V/m², Vzz = -0.952×10²¹ V/m², and η = |0.475 − (0.477)|/0.952 = 0.00. Its coupling is C_Q = eQVzz/h = 0.02418 × (133.5) × (-0.952) = -3.073 MHz. At Sn1 the Mössbauer line splits by (e|QVzz|/2)√(1 + η²/3) c/Eγ = (132×10⁻³¹ × 3.200×10²¹/2) × 1.000 × c/(23.87×10³) = 0.27 mm/s.

| Site | Atoms | Vzz (10²¹ V/m²) | η |
| --- | --- | --- | --- |
| F1 | 6 | +11.051 ± 0.696 | 0.09 ± <0.01 |
| Rb1 | 2 | -0.952 ± 0.002 | 0.00 ± <0.01 |
| Sn1 | 1 | +3.200 ± 0.220 | 0.00 ± <0.01 |

| Site | Nucleus | C_Q (MHz) | Lines with no applied or hyperfine field (MHz) |
| --- | --- | --- | --- |
| Rb1 | ⁸⁷Rb | -3.07 ± 0.01 | 1.54 |

| Site | Nucleus | Quadrupole splitting (mm/s) |
| --- | --- | --- |
| Sn1 | ¹¹⁹Sn | 0.27 ± 0.02 |

### SnF2, a competing phase

Within 0.02 Å its space group is C2/c, and its cell of 24 atoms has these vectors in Å, which fix x, y and z: a₁ = (0.0000, -4.7285, 0.0000); a₂ = (-6.5405, 2.3642, -0.0264); a₃ = (-2.0847, 2.3642, -12.9191). Each atom's number in VASP's tables for this cell (a supercell has its own), its site and its fractional coordinates are:

```
  1 F1    0.84656 0.47890 0.57858
  2 F1    0.78908 0.02110 0.92142
  3 F1    0.15344 0.52110 0.42142
  4 F1    0.21092 0.97890 0.07858
  5 F2    0.15859 0.68724 0.95540
  6 F2    0.51594 0.81276 0.54460
  7 F2    0.84141 0.31276 0.04460
  8 F2    0.48406 0.18724 0.45540
  9 F3    0.48697 0.28234 0.19117
 10 F3    0.01346 0.21766 0.30883
 11 F3    0.51303 0.71766 0.80883
 12 F3    0.98654 0.78234 0.69117
 13 F4    0.39153 0.90682 0.31958
 14 F4    0.16513 0.59318 0.18042
 15 F4    0.60847 0.09318 0.68042
 16 F4    0.83487 0.40682 0.81958
 17 Sn1   0.34474 0.95470 0.81350
 18 Sn1   0.57653 0.54530 0.68650
 19 Sn1   0.65526 0.04530 0.18649
 20 Sn1   0.42347 0.45470 0.31351
 21 Sn2   0.13574 0.31318 0.94312
 22 Sn2   0.87944 0.18682 0.55688
 23 Sn2   0.86426 0.68682 0.05688
 24 Sn2   0.12056 0.81318 0.44312
```

(This table is printed above, under “NMR shieldings of KRbAgSn3F9, polymorph F1”.)

The main run is in r²SCAN, on a 5×4×2 mesh of k-points. Its settings, its last cycles and its gradients are:

```
ENCUT = 600
LASPH = True
EDIFF = 4.8e-06
ISMEAR = 0
SIGMA = 0.03
METAGGA = R2SCAN
LEFG = True

       N       E                     dE             d eps       ncg     rms          rms(c)
DAV:  11    -0.305398107634E+03   -0.11394E-04   -0.34923E-06  4400   0.506E-02    0.460E-03
DAV:  12    -0.305398123317E+03   -0.15682E-04   -0.29421E-06  4400   0.426E-02    0.200E-03
DAV:  13    -0.305398119635E+03    0.36814E-05   -0.28018E-06  4400   0.308E-02
   1 F= -.30539812E+03 E0= -.30539812E+03  d E =-.145728E-19

Electric field gradients (V/A^2)
---------------------------------------------------------------------
 ion       V_xx      V_yy      V_zz      V_xy      V_xz      V_yz
---------------------------------------------------------------------
   1      28.756    -4.559   -24.197   -45.903    11.422   -36.078
   2      28.755    -4.562   -24.193    45.881    11.422    36.077
   3      28.756    -4.559   -24.197   -45.903    11.422   -36.078
   4      28.755    -4.562   -24.193    45.881    11.422    36.077
   5     -20.416    13.769     6.648   -13.778   -16.233   -61.125
   6     -20.414    13.764     6.650    13.769   -16.234    61.132
   7     -20.416    13.769     6.648   -13.778   -16.233   -61.125
   8     -20.414    13.764     6.650    13.769   -16.234    61.132
   9      25.075     3.750   -28.825   -79.352    22.618   -20.578
  10      25.073     3.751   -28.824    79.337    22.619    20.576
  11      25.075     3.750   -28.825   -79.352    22.618   -20.578
  12      25.073     3.751   -28.824    79.337    22.619    20.576
  13     -55.466    10.079    45.388    23.477   -28.292   -75.438
  14     -55.464    10.081    45.383   -23.507   -28.290    75.444
  15     -55.466    10.079    45.388    23.477   -28.292   -75.438
  16     -55.464    10.081    45.383   -23.507   -28.290    75.444
  17     -24.113   -68.387    92.500   159.103   -30.415    31.669
  18     -24.111   -68.387    92.498  -159.103   -30.415   -31.667
  19     -24.113   -68.387    92.500   159.103   -30.415    31.669
  20     -24.111   -68.387    92.498  -159.103   -30.415   -31.667
  21     102.990  -189.305    86.315   -65.258   -10.568     0.018
  22     102.993  -189.302    86.309    65.264   -10.563    -0.016
  23     102.990  -189.305    86.315   -65.258   -10.568     0.018
  24     102.993  -189.302    86.309    65.264   -10.563    -0.016
```

For an error bar it is repeated in LAK, on a 5×4×2 mesh of k-points. Its settings, its last cycles and its gradients are:

```
ENCUT = 600
LASPH = True
EDIFF = 4.8e-06
ISMEAR = 0
SIGMA = 0.03
METAGGA = LAK
LEFG = True

       N       E                     dE             d eps       ncg     rms          rms(c)
DAV:  15     0.140639808950E+03   -0.25439E-04   -0.40206E-06  4376   0.427E-02    0.239E-01
DAV:  16     0.140639819150E+03    0.10201E-04   -0.24338E-06  4352   0.339E-02    0.239E-01
DAV:  17     0.140639816982E+03   -0.21679E-05   -0.20053E-06  4280   0.261E-02
   1 F= 0.14063982E+03 E0= 0.14063982E+03  d E =-.386716E-22

Electric field gradients (V/A^2)
---------------------------------------------------------------------
 ion       V_xx      V_yy      V_zz      V_xy      V_xz      V_yz
---------------------------------------------------------------------
   1      25.774    -4.158   -21.616   -41.983    11.237   -31.392
   2      25.771    -4.159   -21.612    41.957    11.235    31.389
   3      25.774    -4.158   -21.616   -41.983    11.237   -31.392
   4      25.771    -4.159   -21.612    41.957    11.235    31.389
   5     -20.208    13.486     6.722   -12.102   -13.788   -55.097
   6     -20.205    13.482     6.723    12.086   -13.789    55.097
   7     -20.208    13.486     6.722   -12.102   -13.788   -55.097
   8     -20.205    13.482     6.723    12.086   -13.789    55.097
   9      22.446     4.244   -26.690   -72.867    19.897   -18.363
  10      22.441     4.245   -26.686    72.849    19.898    18.359
  11      22.446     4.244   -26.690   -72.867    19.897   -18.363
  12      22.441     4.245   -26.686    72.849    19.898    18.359
  13     -51.294     9.198    42.095    22.049   -25.638   -67.582
  14     -51.290     9.201    42.089   -22.077   -25.638    67.584
  15     -51.294     9.198    42.095    22.049   -25.638   -67.582
  16     -51.290     9.201    42.089   -22.077   -25.638    67.584
  17     -23.359   -68.325    91.684   157.318   -30.075    31.857
  18     -23.361   -68.324    91.685  -157.324   -30.075   -31.857
  19     -23.359   -68.325    91.684   157.318   -30.075    31.857
  20     -23.361   -68.324    91.685  -157.324   -30.075   -31.857
  21     100.974  -185.638    84.663   -64.058   -10.330    -0.538
  22     100.981  -185.637    84.656    64.056   -10.325     0.534
  23     100.974  -185.638    84.663   -64.058   -10.330    -0.538
  24     100.981  -185.637    84.656    64.056   -10.325     0.534
```

At Sn1, atom 17 of the table, the tensor's principal values are 98.51, 114.67 and -213.18 V/Å². As 1 V/Å² is 10²⁰ V/m², Vzz = -21.318×10²¹ V/m², and η = |9.851 − (11.467)|/21.318 = 0.08. At Sn1 the Mössbauer line splits by (e|QVzz|/2)√(1 + η²/3) c/Eγ = (132×10⁻³¹ × 21.318×10²¹/2) × 1.001 × c/(23.87×10³) = 1.77 mm/s.

| Site | Atoms | Vzz (10²¹ V/m²) | η |
| --- | --- | --- | --- |
| F1 | 4 | +7.093 ± 0.653 | 0.62 ± 0.05 |
| F2 | 4 | +7.145 ± 0.615 | 0.73 ± 0.05 |
| F3 | 4 | +10.163 ± 0.874 | 0.29 ± <0.01 |
| F4 | 4 | +11.322 ± 1.060 | 0.12 ± 0.02 |
| Sn1 | 4 | -21.318 ± 0.209 | 0.08 ± <0.01 |
| Sn2 | 4 | -20.323 ± 0.390 | 0.18 ± <0.01 |

| Site | Nucleus | Quadrupole splitting (mm/s) |
| --- | --- | --- |
| Sn1 | ¹¹⁹Sn | 1.77 ± 0.02 |
| Sn2 | ¹¹⁹Sn | 1.69 ± 0.03 |

### Ag, a competing phase

Within 0.02 Å its space group is Fm-3m, and its cell of 1 atom has these vectors in Å, which fix x, y and z: a₁ = (0.0000, 2.0382, 2.0382); a₂ = (2.0382, 0.0000, 2.0382); a₃ = (2.0382, 2.0382, 0.0000). Each atom's number in VASP's tables for this cell (a supercell has its own), its site and its fractional coordinates are:

```
  1 Ag1   0.50000 0.50000 0.50000
```

| Site | Atoms in the cell | Neighbours (within 1.2 times either atom's nearest, as they are or scaled by covalent radii, with no atom but hydrogen between; a cation among anions lists only those) |
| --- | --- | --- |
| Ag1 | 1 | 12 Ag at 2.88 Å |

The main run is in r²SCAN, on a 17×17×17 mesh of k-points. Its settings, its last cycles and its gradients are:

```
ENCUT = 600
LASPH = True
EDIFF = 2e-07
ISMEAR = 0
SIGMA = 0.1
METAGGA = R2SCAN
LEFG = True

       N       E                     dE             d eps       ncg     rms          rms(c)
DAV:   5    -0.192612803906E+02   -0.12245E-04   -0.15319E-05  8750   0.390E-02    0.832E-03
DAV:   6    -0.192612813220E+02   -0.93142E-06   -0.50005E-07  7500   0.836E-03    0.381E-03
DAV:   7    -0.192612813943E+02   -0.72313E-07   -0.46054E-07  6606   0.744E-03
   1 F= -.19261281E+02 E0= -.19260293E+02  d E =-.197680E-02

Electric field gradients (V/A^2)
---------------------------------------------------------------------
 ion       V_xx      V_yy      V_zz      V_xy      V_xz      V_yz
---------------------------------------------------------------------
   1      -0.000    -0.000     0.000    -0.001    -0.001    -0.001
```

For an error bar it is repeated in LAK, on a 17×17×17 mesh of k-points. Its settings, its last cycles and its gradients are:

```
ENCUT = 600
LASPH = True
EDIFF = 2e-07
ISMEAR = 0
SIGMA = 0.1
METAGGA = LAK
LEFG = True

       N       E                     dE             d eps       ncg     rms          rms(c)
DAV:   7     0.293113576236E+02    0.25464E-05   -0.77728E-07  7286   0.833E-03    0.754E-04
DAV:   8     0.293113584345E+02    0.81090E-06   -0.16815E-07  5742   0.377E-03    0.185E-04
DAV:   9     0.293113582708E+02   -0.16372E-06   -0.97865E-09  3630   0.227E-03
   1 F= 0.29311358E+02 E0= 0.29312359E+02  d E =-.200080E-02

Electric field gradients (V/A^2)
---------------------------------------------------------------------
 ion       V_xx      V_yy      V_zz      V_xy      V_xz      V_yz
---------------------------------------------------------------------
   1      -0.000    -0.000     0.000     0.000     0.000     0.000
```

Every gradient is under 0.005×10²¹ V/m², which is the numerical noise.

| Site | Atoms | Vzz (10²¹ V/m²) | η |
| --- | --- | --- | --- |
| Ag1 | 1 | +0.000 ± <0.001 | none |

### Mössbauer parameters from our DFT code

A Mössbauer spectrum senses three things at a nucleus. The electrons' density there moves the centre of the lines, which is the isomer shift. An electric field gradient splits them through the nucleus's quadrupole moment, and a magnetic field splits them through its magnetic moment.

The VASP runs don't give the electrons' total density at a nucleus, so a second plane-wave program, our DFT code, was given the same cell and atomic positions for F1-1, KSn2F5, Rb2SnF6 and SnF2. It was set to use r²SCAN and HSE06, a cutoff of 500 eV, Gaussian smearing and no spin–orbit coupling, with the atoms held still. Its PAW datasets are its own defaults, not VASP's. It was given no Hubbard U.

Our DFT code returns values at every nucleus. Those at Sn, which this study treats as a Mössbauer element, are listed below, rounded and with the atoms numbered as in VASP's tables. The column 'density' is the electrons' density at the nucleus in e/Å³. The last six columns are the Cartesian components of the electric field gradient in 10²¹ V/m².

```
F1-1, r²SCAN, 3×3×2 k-points, smearing of 0.03 eV
warnings on these values: gradients_without_spin_orbit
atom site       density       xx       yy       zz       xy       xz       yz
  25 Sn1    1235585.783  -18.447   11.414    7.033  -16.830    2.093   -0.679
  26 Sn2    1235609.087   14.376   15.169  -29.545   -3.487   -1.778    4.272
  27 Sn3    1235591.107   15.104   16.083  -31.188   -1.544    1.047    1.155
  28 Sn4    1235583.404   -4.276   -2.340    6.616  -22.087    0.131    2.296
  29 Sn5    1235591.888   15.135   16.361  -31.496   -1.254    2.298    1.169
  30 Sn6    1235608.840   13.225   16.731  -29.956   -2.533    3.008   -3.653

F1-1, HSE06, 3×3×2 k-points, smearing of 0.03 eV
warnings on these values: gradients_without_spin_orbit
atom site       density       xx       yy       zz       xy       xz       yz
  25 Sn1    1234478.344  -19.944   12.203    7.741  -18.335    2.191   -0.666
  26 Sn2    1234502.356   15.461   16.449  -31.911   -3.742   -1.956    4.732
  27 Sn3    1234484.401   16.352   17.453  -33.805   -1.742    1.129    1.243
  28 Sn4    1234475.903   -4.847   -2.443    7.290  -23.960    0.177    2.389
  29 Sn5    1234485.199   16.380   17.764  -34.144   -1.431    2.471    1.261
  30 Sn6    1234502.110   14.345   18.018  -32.363   -2.768    3.346   -4.021
```

```
KSn2F5, r²SCAN, 3×2×2 k-points, smearing of 0.03 eV
warnings on these values: gradients_without_spin_orbit
atom site       density       xx       yy       zz       xy       xz       yz
  37 Sn1    1235664.822   11.802  -18.820    7.019   -9.571   -4.908  -12.848
  38 Sn2    1235658.241   12.589  -20.394    7.805   -2.117    0.156   14.800
  39 Sn3    1235684.356   15.028  -25.638   10.610   -1.262   -3.067    9.843
  40 Sn4    1235662.344    6.162  -19.651   13.489   14.133    2.571   -5.339
  41 Sn5    1235673.267   11.247  -24.827   13.580  -10.456    0.714    3.705
  42 Sn6    1235676.339   16.566  -26.473    9.906    3.420    1.891    8.939
  43 Sn7    1235665.763   11.973  -19.408    7.435   10.567    4.802  -12.289
  44 Sn8    1235681.501   10.298  -26.708   16.410   -0.249    0.442   -8.654
  45 Sn9    1235663.242   10.873  -18.363    7.490    0.574    0.196   16.030
  46 Sn10   1235689.721   11.336  -27.664   16.328    0.903   -0.195   -6.303
  47 Sn11   1235677.480   10.724  -22.922   12.198   11.635   -0.711    4.582
  48 Sn12   1235665.311    5.887  -20.300   14.413  -13.511   -2.006   -5.137

KSn2F5, HSE06, 3×2×2 k-points, smearing of 0.03 eV
warnings on these values: gradients_without_spin_orbit
atom site       density       xx       yy       zz       xy       xz       yz
  37 Sn1    1234558.770   12.624  -20.106    7.482  -10.162   -5.204  -13.687
  38 Sn2    1234552.697   13.517  -21.800    8.282   -2.249    0.252   15.740
  39 Sn3    1234578.352   15.827  -27.198   11.372   -1.317   -3.222   10.342
  40 Sn4    1234556.297    6.680  -21.054   14.374   15.006    2.677   -5.646
  41 Sn5    1234566.973   12.028  -26.422   14.395  -11.036    0.799    3.897
  42 Sn6    1234570.848   17.451  -28.104   10.654    3.595    1.960    9.424
  43 Sn7    1234559.867   12.784  -20.726    7.942   11.222    5.100  -13.073
  44 Sn8    1234575.405   11.041  -28.301   17.259   -0.270    0.475   -9.089
  45 Sn9    1234557.482   11.726  -19.632    7.906    0.606    0.115   17.029
  46 Sn10   1234583.296   12.059  -29.274   17.216    0.946   -0.275   -6.612
  47 Sn11   1234571.257   11.433  -24.345   12.912   12.251   -0.841    4.827
  48 Sn12   1234559.251    6.357  -21.691   15.334  -14.332   -2.145   -5.407
```

```
Rb2SnF6, r²SCAN, 4×4×4 k-points, smearing of 0.03 eV
warnings on these values: gradients_without_spin_orbit
atom site       density       xx       yy       zz       xy       xz       yz
   9 Sn1    1235416.251   -1.732   -1.732    3.464    0.000    0.000    0.000

Rb2SnF6, HSE06, 4×4×4 k-points, smearing of 0.03 eV
warnings on these values: gradients_without_spin_orbit
atom site       density       xx       yy       zz       xy       xz       yz
   9 Sn1    1234304.312   -1.879   -1.879    3.758    0.000    0.000    0.000
```

```
SnF2, r²SCAN, 4×3×2 k-points, smearing of 0.03 eV
warnings on these values: symmetry_narrowed_by_mesh, gradients_without_spin_orbit
atom site       density       xx       yy       zz       xy       xz       yz
  17 Sn1    1235692.488   -2.342   -7.159    9.502   16.449   -3.227    3.238
  18 Sn1    1235692.488   -2.343   -7.158    9.501  -16.449   -3.227   -3.238
  19 Sn1    1235692.488   -2.342   -7.159    9.502   16.449   -3.227    3.238
  20 Sn1    1235692.488   -2.343   -7.158    9.501  -16.449   -3.227   -3.238
  21 Sn2    1235695.292   10.588  -19.632    9.044   -6.834   -0.986   -0.140
  22 Sn2    1235695.292   10.588  -19.631    9.043    6.833   -0.987    0.139
  23 Sn2    1235695.292   10.588  -19.632    9.044   -6.834   -0.986   -0.140
  24 Sn2    1235695.292   10.588  -19.631    9.043    6.833   -0.987    0.139

SnF2, HSE06, 4×3×2 k-points, smearing of 0.03 eV
warnings on these values: symmetry_narrowed_by_mesh, gradients_without_spin_orbit
atom site       density       xx       yy       zz       xy       xz       yz
  17 Sn1    1234587.507   -2.434   -7.412    9.846   17.277   -3.272    3.429
  18 Sn1    1234587.507   -2.434   -7.412    9.846  -17.277   -3.272   -3.429
  19 Sn1    1234587.507   -2.434   -7.412    9.846   17.277   -3.272    3.429
  20 Sn1    1234587.507   -2.434   -7.412    9.846  -17.277   -3.272   -3.429
  21 Sn2    1234590.019   11.117  -20.626    9.509   -7.073   -0.916   -0.198
  22 Sn2    1234590.019   11.117  -20.626    9.508    7.072   -0.916    0.197
  23 Sn2    1234590.019   11.117  -20.626    9.509   -7.073   -0.916   -0.198
  24 Sn2    1234590.019   11.117  -20.626    9.508    7.072   -0.916    0.197
```

The warning gradients_without_spin_orbit means that spin–orbit coupling, which was left out, can change the field gradients at and near heavy atoms. The warning symmetry_narrowed_by_mesh means that the k-mesh has less symmetry than the crystal and the electrons take the mesh's, so like atoms can differ and a gradient can gain parts that the crystal's symmetry forbids.

Where a site has several atoms, its value is their mean. Where r²SCAN gives a and HSE06 gives b, the result is (a + b)/2 ± |a − b|/2. That ± shows how much the choice of functional matters. It leaves out any error that both runs share, such as from the structure or from the atoms' vibrations.

The isomer shift between two sites of one isotope is δ = α Δρ, where Δρ is the difference between the electrons' densities at their nuclei. The factor α depends on how the nucleus's size changes when it is excited, and can have either sign. These runs don't give α, so no shift is stated in mm/s, and whether a spectrometer would resolve two sites is left open. The ratios between one element's differences in density are still those between its differences in isomer shift. A measured line also moves with the atoms' vibrations (the second-order Doppler shift), which isn't included.

Nearly all of the density at a nucleus comes from the innermost shells, which bonding hardly changes, and its total depends on the functional. So a difference is only taken within one functional, from a calculated site that serves as the element's zero. The zero for Sn is Sn1 of KSn2F5. There r²SCAN's total minus HSE06's is 1235664.822 − 1234558.770 = +1106.052 e/Å³.

| Phase | Site | Atoms | r²SCAN | HSE06 | Density difference Δρ (e/Å³) |
| --- | --- | --- | --- | --- | --- |
| F1-1 | Sn1 | 1 | 1235585.783 − 1235664.822 = -79.039 | 1234478.344 − 1234558.770 = -80.426 | -79.73 ± 0.69 |
| F1-1 | Sn2 | 1 | 1235609.087 − 1235664.822 = -55.735 | 1234502.356 − 1234558.770 = -56.414 | -56.07 ± 0.34 |
| F1-1 | Sn3 | 1 | 1235591.107 − 1235664.822 = -73.715 | 1234484.401 − 1234558.770 = -74.369 | -74.04 ± 0.33 |
| F1-1 | Sn4 | 1 | 1235583.404 − 1235664.822 = -81.418 | 1234475.903 − 1234558.770 = -82.867 | -82.14 ± 0.72 |
| F1-1 | Sn5 | 1 | 1235591.888 − 1235664.822 = -72.934 | 1234485.199 − 1234558.770 = -73.571 | -73.25 ± 0.32 |
| F1-1 | Sn6 | 1 | 1235608.840 − 1235664.822 = -55.982 | 1234502.110 − 1234558.770 = -56.660 | -56.32 ± 0.34 |
| KSn2F5 | Sn1 | 1 | 1235664.822 − 1235664.822 = +0.000 | 1234558.770 − 1234558.770 = +0.000 | 0 (by definition) |
| KSn2F5 | Sn2 | 1 | 1235658.241 − 1235664.822 = -6.581 | 1234552.697 − 1234558.770 = -6.073 | -6.33 ± 0.25 |
| KSn2F5 | Sn3 | 1 | 1235684.356 − 1235664.822 = +19.534 | 1234578.352 − 1234558.770 = +19.582 | +19.56 ± 0.02 |
| KSn2F5 | Sn4 | 1 | 1235662.344 − 1235664.822 = -2.478 | 1234556.297 − 1234558.770 = -2.473 | -2.48 ± <0.01 |
| KSn2F5 | Sn5 | 1 | 1235673.267 − 1235664.822 = +8.445 | 1234566.973 − 1234558.770 = +8.203 | +8.32 ± 0.12 |
| KSn2F5 | Sn6 | 1 | 1235676.339 − 1235664.822 = +11.517 | 1234570.848 − 1234558.770 = +12.078 | +11.80 ± 0.28 |
| KSn2F5 | Sn7 | 1 | 1235665.763 − 1235664.822 = +0.941 | 1234559.867 − 1234558.770 = +1.097 | +1.02 ± 0.08 |
| KSn2F5 | Sn8 | 1 | 1235681.501 − 1235664.822 = +16.679 | 1234575.405 − 1234558.770 = +16.635 | +16.66 ± 0.02 |
| KSn2F5 | Sn9 | 1 | 1235663.242 − 1235664.822 = -1.580 | 1234557.482 − 1234558.770 = -1.288 | -1.43 ± 0.15 |
| KSn2F5 | Sn10 | 1 | 1235689.721 − 1235664.822 = +24.899 | 1234583.296 − 1234558.770 = +24.526 | +24.71 ± 0.19 |
| KSn2F5 | Sn11 | 1 | 1235677.480 − 1235664.822 = +12.658 | 1234571.257 − 1234558.770 = +12.487 | +12.57 ± 0.09 |
| KSn2F5 | Sn12 | 1 | 1235665.311 − 1235664.822 = +0.489 | 1234559.251 − 1234558.770 = +0.481 | +0.48 ± <0.01 |
| Rb2SnF6 | Sn1 | 1 | 1235416.251 − 1235664.822 = -248.571 | 1234304.312 − 1234558.770 = -254.458 | -251.51 ± 2.94 |
| SnF2 | Sn1 | 4 | 1235692.488 − 1235664.822 = +27.666 | 1234587.507 − 1234558.770 = +28.737 | +28.20 ± 0.54 |
| SnF2 | Sn2 | 4 | 1235695.292 − 1235664.822 = +30.470 | 1234590.019 − 1234558.770 = +31.249 | +30.86 ± 0.39 |

Among the sites of Sn in F1-1, Sn2 and Sn4 lie farthest apart in density, and so in isomer shift. Their difference is 1235609.087 − 1235583.404 = +25.683 e/Å³ in r²SCAN and 1234502.356 − 1234475.903 = +26.453 e/Å³ in HSE06, or +26.07 ± 0.38 e/Å³. Between F1-1 and a competing phase, the two sites of Sn in the table that an isomer shift would separate least are Sn2 of F1-1 and Sn2 of KSn2F5. Their difference is 1235609.087 − 1235658.241 = -49.154 e/Å³ in r²SCAN and 1234502.356 − 1234552.697 = -50.341 e/Å³ in HSE06, or -49.75 ± 0.59 e/Å³.

The field gradient sets the quadrupole splitting, and our DFT code's is a second program's value to set beside VASP's. Each atom's tensor above is diagonalised by itself, and the site's eigenvalues are named so that |Vzz| ≥ |Vyy| ≥ |Vxx|. The asymmetry is η = (Vxx − Vyy)/Vzz. The eigenvalues are in 10²¹ V/m².

| Phase | Site | Functional | Vxx | Vyy | Vzz | η |
| --- | --- | --- | --- | --- | --- | --- |
| F1-1 | Sn1 | r²SCAN | +6.932 | +19.163 | -26.095 | (6.932 − 19.163)/(-26.095) = 0.469 |
| F1-1 | Sn1 | HSE06 | +7.646 | +20.690 | -28.336 | (7.646 − 20.690)/(-28.336) = 0.460 |
| F1-1 | Sn2 | r²SCAN | +11.316 | +18.681 | -29.997 | (11.316 − 18.681)/(-29.997) = 0.246 |
| F1-1 | Sn2 | HSE06 | +12.238 | +20.184 | -32.423 | (12.238 − 20.184)/(-32.423) = 0.245 |
| F1-1 | Sn3 | r²SCAN | +14.025 | +17.215 | -31.242 | (14.025 − 17.215)/(-31.242) = 0.102 |
| F1-1 | Sn3 | HSE06 | +15.131 | +18.732 | -33.862 | (15.131 − 18.732)/(-33.862) = 0.106 |
| F1-1 | Sn4 | r²SCAN | +6.505 | +19.000 | -25.504 | (6.505 − 19.000)/(-25.504) = 0.490 |
| F1-1 | Sn4 | HSE06 | +7.184 | +20.541 | -27.725 | (7.184 − 20.541)/(-27.725) = 0.482 |
| F1-1 | Sn5 | r²SCAN | +14.496 | +17.145 | -31.640 | (14.496 − 17.145)/(-31.640) = 0.084 |
| F1-1 | Sn5 | HSE06 | +15.636 | +18.663 | -34.299 | (15.636 − 18.663)/(-34.299) = 0.088 |
| F1-1 | Sn6 | r²SCAN | +11.918 | +18.502 | -30.421 | (11.918 − 18.502)/(-30.421) = 0.216 |
| F1-1 | Sn6 | HSE06 | +12.882 | +20.006 | -32.888 | (12.882 − 20.006)/(-32.888) = 0.217 |
| KSn2F5 | Sn1 | r²SCAN | +12.051 | +15.027 | -27.078 | (12.051 − 15.027)/(-27.078) = 0.110 |
| KSn2F5 | Sn1 | HSE06 | +12.838 | +16.028 | -28.866 | (12.838 − 16.028)/(-28.866) = 0.111 |
| KSn2F5 | Sn2 | r²SCAN | +12.416 | +14.421 | -26.838 | (12.416 − 14.421)/(-26.838) = 0.075 |
| KSn2F5 | Sn2 | HSE06 | +13.370 | +15.271 | -28.641 | (13.370 − 15.271)/(-28.641) = 0.066 |
| KSn2F5 | Sn3 | r²SCAN | +10.651 | +17.493 | -28.143 | (10.651 − 17.493)/(-28.143) = 0.243 |
| KSn2F5 | Sn3 | HSE06 | +11.332 | +18.470 | -29.801 | (11.332 − 18.470)/(-29.801) = 0.240 |
| KSn2F5 | Sn4 | r²SCAN | +12.376 | +14.380 | -26.756 | (12.376 − 14.380)/(-26.756) = 0.075 |
| KSn2F5 | Sn4 | HSE06 | +13.228 | +15.300 | -28.528 | (13.228 − 15.300)/(-28.528) = 0.073 |
| KSn2F5 | Sn5 | r²SCAN | +13.710 | +14.270 | -27.979 | (13.710 − 14.270)/(-27.979) = 0.020 |
| KSn2F5 | Sn5 | HSE06 | +14.606 | +15.117 | -29.722 | (14.606 − 15.117)/(-29.722) = 0.017 |
| KSn2F5 | Sn6 | r²SCAN | +10.833 | +17.904 | -28.738 | (10.833 − 17.904)/(-28.738) = 0.246 |
| KSn2F5 | Sn6 | HSE06 | +11.608 | +18.864 | -30.470 | (11.608 − 18.864)/(-30.470) = 0.238 |
| KSn2F5 | Sn7 | r²SCAN | +12.094 | +15.487 | -27.581 | (12.094 − 15.487)/(-27.581) = 0.123 |
| KSn2F5 | Sn7 | HSE06 | +12.880 | +16.505 | -29.385 | (12.880 − 16.505)/(-29.385) = 0.123 |
| KSn2F5 | Sn8 | r²SCAN | +10.269 | +18.112 | -28.381 | (10.269 − 18.112)/(-28.381) = 0.276 |
| KSn2F5 | Sn8 | HSE06 | +11.008 | +19.039 | -30.048 | (11.008 − 19.039)/(-30.048) = 0.267 |
| KSn2F5 | Sn9 | r²SCAN | +10.836 | +15.198 | -26.034 | (10.836 − 15.198)/(-26.034) = 0.168 |
| KSn2F5 | Sn9 | HSE06 | +11.702 | +16.067 | -27.768 | (11.702 − 16.067)/(-27.768) = 0.157 |
| KSn2F5 | Sn10 | r²SCAN | +11.338 | +17.231 | -28.568 | (11.338 − 17.231)/(-28.568) = 0.206 |
| KSn2F5 | Sn10 | HSE06 | +12.051 | +18.165 | -30.215 | (12.051 − 18.165)/(-30.215) = 0.202 |
| KSn2F5 | Sn11 | r²SCAN | +12.485 | +14.604 | -27.089 | (12.485 − 14.604)/(-27.089) = 0.078 |
| KSn2F5 | Sn11 | HSE06 | +13.282 | +15.424 | -28.705 | (13.282 − 15.424)/(-28.705) = 0.075 |
| KSn2F5 | Sn12 | r²SCAN | +11.601 | +15.158 | -26.759 | (11.601 − 15.158)/(-26.759) = 0.133 |
| KSn2F5 | Sn12 | HSE06 | +12.381 | +16.110 | -28.491 | (12.381 − 16.110)/(-28.491) = 0.131 |
| Rb2SnF6 | Sn1 | r²SCAN | -1.732 | -1.732 | +3.464 | (-1.732 − (-1.732))/3.464 = 0.000 |
| Rb2SnF6 | Sn1 | HSE06 | -1.879 | -1.879 | +3.758 | (-1.879 − (-1.879))/3.758 = 0.000 |
| SnF2 | Sn1 | r²SCAN | +10.103 | +11.932 | -22.034 | (10.103 − 11.932)/(-22.034) = 0.083 |
| SnF2 | Sn1 | HSE06 | +10.502 | +12.557 | -23.060 | (10.502 − 12.557)/(-23.060) = 0.089 |
| SnF2 | Sn2 | r²SCAN | +8.781 | +12.328 | -21.109 | (8.781 − 12.328)/(-21.109) = 0.168 |
| SnF2 | Sn2 | HSE06 | +9.294 | +12.841 | -22.135 | (9.294 − 12.841)/(-22.135) = 0.160 |

Taken together, the runs give these gradients.

| Phase | Site | Atoms | Vzz (10²¹ V/m²) | η |
| --- | --- | --- | --- | --- |
| F1-1 | Sn1 | 1 | -27.22 ± 1.12 | 0.46 ± <0.01 |
| F1-1 | Sn2 | 1 | -31.21 ± 1.21 | 0.25 ± <0.01 |
| F1-1 | Sn3 | 1 | -32.55 ± 1.31 | 0.10 ± <0.01 |
| F1-1 | Sn4 | 1 | -26.61 ± 1.11 | 0.49 ± <0.01 |
| F1-1 | Sn5 | 1 | -32.97 ± 1.33 | 0.09 ± <0.01 |
| F1-1 | Sn6 | 1 | -31.65 ± 1.23 | 0.22 ± <0.01 |
| KSn2F5 | Sn1 | 1 | -27.97 ± 0.89 | 0.11 ± <0.01 |
| KSn2F5 | Sn2 | 1 | -27.74 ± 0.90 | 0.07 ± <0.01 |
| KSn2F5 | Sn3 | 1 | -28.97 ± 0.83 | 0.24 ± <0.01 |
| KSn2F5 | Sn4 | 1 | -27.64 ± 0.89 | 0.07 ± <0.01 |
| KSn2F5 | Sn5 | 1 | -28.85 ± 0.87 | 0.02 ± <0.01 |
| KSn2F5 | Sn6 | 1 | -29.60 ± 0.87 | 0.24 ± <0.01 |
| KSn2F5 | Sn7 | 1 | -28.48 ± 0.90 | 0.12 ± <0.01 |
| KSn2F5 | Sn8 | 1 | -29.21 ± 0.83 | 0.27 ± <0.01 |
| KSn2F5 | Sn9 | 1 | -26.90 ± 0.87 | 0.16 ± 0.01 |
| KSn2F5 | Sn10 | 1 | -29.39 ± 0.82 | 0.20 ± <0.01 |
| KSn2F5 | Sn11 | 1 | -27.90 ± 0.81 | 0.08 ± <0.01 |
| KSn2F5 | Sn12 | 1 | -27.62 ± 0.87 | 0.13 ± <0.01 |
| Rb2SnF6 | Sn1 | 1 | +3.61 ± 0.15 | 0.00 ± <0.01 |
| SnF2 | Sn1 | 4 | -22.55 ± 0.51 | 0.09 ± <0.01 |
| SnF2 | Sn2 | 4 | -21.62 ± 0.51 | 0.16 ± <0.01 |

The DFT code runs printed above had no spin, so they give no magnetic field at a nucleus.

### Pictures

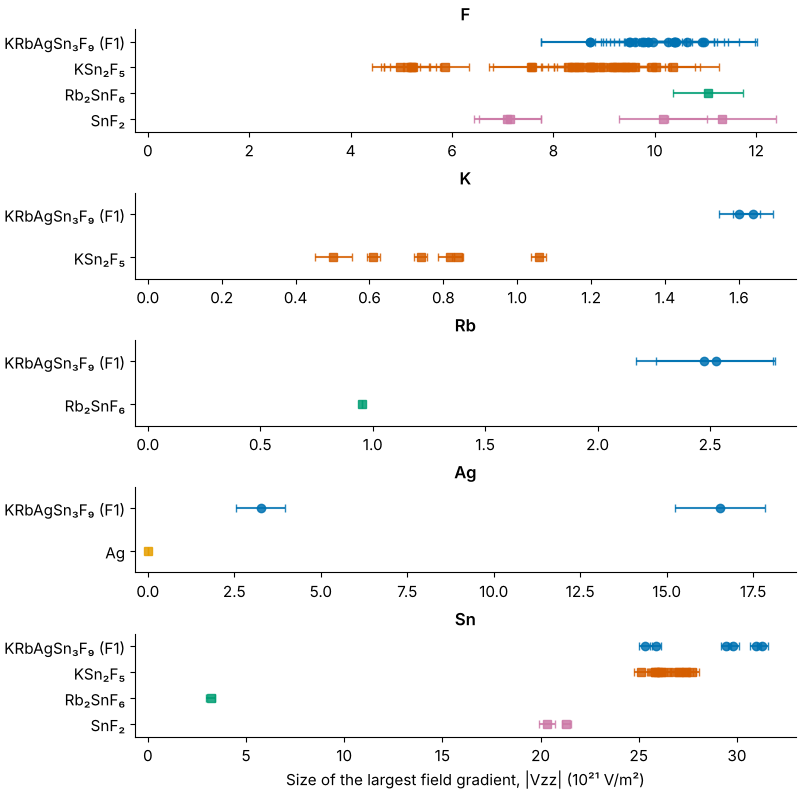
The size of the largest principal field gradient, |Vzz|, at each site of KRbAgSn3F9 (F1), as circles, and of its competing phases, as squares, in VASP's r²SCAN. A bar is the change to LAK. Each element has its own scale.

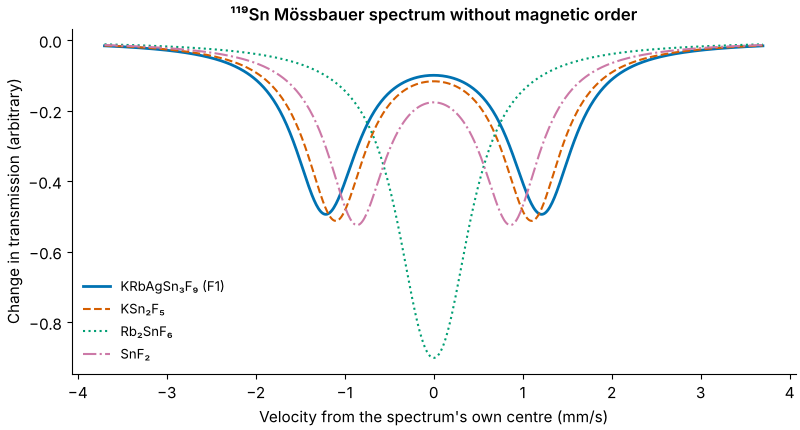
The ¹¹⁹Sn Mössbauer spectrum of a powder with no static magnetic field, from VASP's gradients in r²SCAN. Lines are drawn 0.8 mm/s wide. Isomer shifts aren't drawn, so every site is centred on zero.


Each is the whole time from the start to the converged result. Like runs can differ several times over from one machine to another.

```
Our DFT code, r²SCAN, densities at the nuclei, KRbAgSn3F9 (F1-1), 30 atoms, 500 eV, 3×3×2 k-points: 0.27 min on 16 virtual CPU cores (Intel(R) Xeon(R) Processor)
Our DFT code, HSE06, densities at the nuclei, KRbAgSn3F9 (F1-1), 30 atoms, 500 eV, 3×3×2 k-points: 8.2 min on 16 virtual CPU cores (Intel(R) Xeon(R) Processor @ 2.50GHz)
Our DFT code, r²SCAN, densities at the nuclei, KSn2F5, 48 atoms, 500 eV, 3×2×2 k-points: 0.62 min on 16 virtual CPU cores (Intel(R) Xeon(R) Processor @ 2.30GHz)
Our DFT code, HSE06, densities at the nuclei, KSn2F5, 48 atoms, 500 eV, 3×2×2 k-points: 8.1 min on 16 virtual CPU cores (Intel(R) Xeon(R) Processor)
Our DFT code, r²SCAN, densities at the nuclei, Rb2SnF6, 9 atoms, 500 eV, 4×4×4 k-points: 0.03 min on 16 virtual CPU cores (Intel(R) Xeon(R) Processor @ 2.30GHz)
Our DFT code, HSE06, densities at the nuclei, Rb2SnF6, 9 atoms, 500 eV, 4×4×4 k-points: 0.47 min on 16 virtual CPU cores (Intel(R) Xeon(R) Processor @ 2.50GHz)
Our DFT code, r²SCAN, densities at the nuclei, SnF2, 24 atoms, 500 eV, 4×3×2 k-points: 0.20 min on 16 virtual CPU cores (Intel(R) Xeon(R) Processor @ 2.50GHz)
Our DFT code, HSE06, densities at the nuclei, SnF2, 24 atoms, 500 eV, 4×3×2 k-points: 3.5 min on 16 virtual CPU cores (Intel(R) Xeon(R) Processor @ 2.50GHz)
```

Further known sources of error: the PAW files or their frozen cores.

## Core-level photoemission of KRbAgSn3F9, polymorph F1

A core electron's binding energy is the cost of taking it out, and has two parts. The first is the depth of its level in the ground state, which follows the electrostatic potential at the atom. The second is the energy that the other electrons gain as they screen the hole. The second's change between crystals can outweigh the first's, so both are calculated. What the hole adds to the depth is E(hole) − E(ground) + the level in that supercell + the images' correction, or in a metal less the Fermi level in place of that correction. Softer PAW files move the zero of all levels, so a supercell's level differs from that in the crystal's own cell.

The depths come from the crystal's own cell, in r²SCAN at a cutoff of 500 eV, on the structure that r²SCAN+rVV10 relaxed. They are repeated in LAK, a meta-GGA of another design, for an error bar. A level includes exchange and correlation, and feels the potential over its own shell, so its shifts differ from shell to shell, and from those of the electrostatic potential at the core. The holes are made one at a time in supercells, in the same functional at 450 eV with the atoms held, and with softer PAW files for the atoms that only screen. They are made on sites that are picked to differ in depth and in neighbours, and each other site takes the screening of the one that is most like it in both.

Every energy with a hole holds a constant of that atom's PAW file, so the sums below aren't binding energies, and only their differences between crystals or sites have meaning. Each crystal's energies are counted from its own valence top, or from its Fermi level if it has no gap. A spectrometer counts from the Fermi level, whose place in a gap depends on the sample, so a measurement would shift all of one insulator's lines together, and their spacings are the safer test. Spin–orbit partners, multiplets and satellites aren't calculated.

Ordering of polymorph F1: F1-1, P1, 30 atoms, standing for orderings with 66% of the polymorph's weight at 300 K. Taken as metals: Ag.

For reference, KSn2F5, Rb2SnF6, SnF2 and Ag are relaxed in the same way and put through the same calculation. They made up the lowest mixture of competing phases at 0 K in the learned potential of the structure search. DFT may favour another mixture, so a sample that split could hold other phases, with other spectra.

### KRbAgSn3F9, polymorph F1, ordering F1-1

Within 0.02 Å its space group is P1, and its cell of 30 atoms has these vectors in Å, which fix x, y and z: a₁ = (7.4381, -0.0176, -0.0025); a₂ = (2.7163, 6.9263, -0.0068); a₃ = (1.1518, 3.2925, 10.6392). Each atom's number in VASP's tables for this cell (a supercell has its own), its site and its fractional coordinates are:

(This output is printed above, under “Field gradients at the nuclei of KRbAgSn3F9, polymorph F1”.)

(This table is printed above, under “NMR shieldings of KRbAgSn3F9, polymorph F1”.)

The ground state in r²SCAN, on a 4×4×2 mesh, where the highest filled level is at 1.3667 and the lowest empty one at 4.0067 eV. Its core levels, by atom, are:

```
       N       E                     dE             d eps       ncg     rms          rms(c)
DAV:  19    -0.366988807701E+03   -0.37889E-05   -0.25981E-05  5680   0.492E-02
   1 F= -.36698881E+03 E0= -.36698881E+03  d E =-.412796E-14

the core state eigenenergies are
   1-  1s   -667.8874
   2-  1s   -667.9487
   3-  1s   -667.7903
   4-  1s   -667.6942
   5-  1s   -667.7169
   6-  1s   -667.5968
   7-  1s   -667.9466
   8-  1s   -667.6024
   9-  1s   -667.5804
  10-  1s   -667.8892
  11-  1s   -667.4452
  12-  1s   -667.5889
  13-  1s   -667.5997
  14-  1s   -667.5985
  15-  1s   -667.6829
  16-  1s   -667.4396
  17-  1s   -667.7809
  18-  1s   -667.7387
  19-  1s  -3551.4775  2s   -356.0027  2p   -282.9546
  20-  1s  -3551.4360  2s   -355.9637  2p   -282.9153
  21-  1s -15105.7075  2s  -2027.7894  2p  -1801.4767  3s   -301.6777  3p   -227.8131
       3d   -105.2345
  22-  1s -15105.7416  2s  -2027.8222  2p  -1801.5097  3s   -301.7082  3p   -227.8436
       3d   -105.2650
  23-  1s -25429.6350  2s  -3763.0936  2p  -3380.7628  3s   -695.8106  3p   -568.9789
       3d   -368.9209
  24-  1s -25430.1390  2s  -3763.6318  2p  -3381.2993  3s   -696.3449  3p   -569.5134
       3d   -369.4576
  25-  1s -29118.9343  2s  -4415.5874  2p  -3969.3985  3s   -857.8101  3p   -710.7856
       3d   -484.5126  4s   -135.0995  4p    -90.1892
  26-  1s -29118.7317  2s  -4415.3917  2p  -3969.2030  3s   -857.6099  3p   -710.5855
       3d   -484.3131  4s   -134.8934  4p    -89.9838
  27-  1s -29118.7754  2s  -4415.4325  2p  -3969.2433  3s   -857.6583  3p   -710.6338
       3d   -484.3606  4s   -134.9540  4p    -90.0451
  28-  1s -29118.9430  2s  -4415.5950  2p  -3969.4061  3s   -857.8177  3p   -710.7932
       3d   -484.5202  4s   -135.1070  4p    -90.1965
  29-  1s -29118.7832  2s  -4415.4406  2p  -3969.2513  3s   -857.6660  3p   -710.6416
       3d   -484.3684  4s   -134.9614  4p    -90.0525
  30-  1s -29118.7441  2s  -4415.4042  2p  -3969.2155  3s   -857.6226  3p   -710.5982
       3d   -484.3258  4s   -134.9063  4p    -89.9967
```

The ground state in LAK, on a 4×4×2 mesh, where the highest filled level is at 1.4876 and the lowest empty one at 4.2335 eV. Its core levels, by atom, are:

```
       N       E                     dE             d eps       ncg     rms          rms(c)
DAV:  20     0.158368261959E+03   -0.16216E-05   -0.11037E-05  5168   0.415E-02
   1 F= 0.15836826E+03 E0= 0.15836826E+03  d E =-.745398E-50

the core state eigenenergies are
   1-  1s   -668.7860
   2-  1s   -668.7965
   3-  1s   -668.7148
   4-  1s   -668.5703
   5-  1s   -668.5806
   6-  1s   -668.4758
   7-  1s   -668.7946
   8-  1s   -668.5287
   9-  1s   -668.4510
  10-  1s   -668.7907
  11-  1s   -668.3256
  12-  1s   -668.5165
  13-  1s   -668.4752
  14-  1s   -668.4660
  15-  1s   -668.5583
  16-  1s   -668.3192
  17-  1s   -668.7061
  18-  1s   -668.6002
  19-  1s  -3557.4219  2s   -358.8966  2p   -285.8916
  20-  1s  -3557.3843  2s   -358.8612  2p   -285.8559
  21-  1s -15121.5164  2s  -2035.9748  2p  -1810.5472  3s   -305.4463  3p   -231.3424
       3d   -108.2043
  22-  1s -15121.5510  2s  -2036.0079  2p  -1810.5804  3s   -305.4766  3p   -231.3726
       3d   -108.2344
  23-  1s -25450.9184  2s  -3774.7531  2p  -3393.4774  3s   -700.4761  3p   -573.6581
       3d   -373.8532
  24-  1s -25451.3753  2s  -3775.2418  2p  -3393.9648  3s   -700.9698  3p   -574.1520
       3d   -374.3479
  25-  1s -29140.9291  2s  -4427.7296  2p  -3982.5733  3s   -862.4629  3p   -715.5244
       3d   -489.7392  4s   -137.1176  4p    -92.0992
  26-  1s -29140.7047  2s  -4427.5104  2p  -3982.3544  3s   -862.2385  3p   -715.3000
       3d   -489.5153  4s   -136.8816  4p    -91.8642
  27-  1s -29140.7388  2s  -4427.5426  2p  -3982.3860  3s   -862.2791  3p   -715.3406
       3d   -489.5552  4s   -136.9399  4p    -91.9228
  28-  1s -29140.9385  2s  -4427.7378  2p  -3982.5815  3s   -862.4708  3p   -715.5324
       3d   -489.7472  4s   -137.1254  4p    -92.1067
  29-  1s -29140.7459  2s  -4427.5497  2p  -3982.3931  3s   -862.2858  3p   -715.3473
       3d   -489.5619  4s   -136.9458  4p    -91.9288
  30-  1s -29140.7173  2s  -4427.5229  2p  -3982.3669  3s   -862.2508  3p   -715.3124
       3d   -489.5276  4s   -136.8936  4p    -91.8761
```

A level's depth is the highest filled level less its own energy:

| Site | Shell | Depth in r²SCAN (eV) | Depth in LAK (eV) |
| --- | --- | --- | --- |
| F1 | 1s | 669.254 | 670.274 |
| F2 | 1s | 669.315 | 670.284 |
| F3 | 1s | 669.157 | 670.202 |
| F4 | 1s | 669.061 | 670.058 |
| F5 | 1s | 669.084 | 670.068 |
| F6 | 1s | 668.964 | 669.963 |
| F7 | 1s | 669.313 | 670.282 |
| F8 | 1s | 668.969 | 670.016 |
| F9 | 1s | 668.947 | 669.939 |
| F10 | 1s | 669.256 | 670.278 |
| F11 | 1s | 668.812 | 669.813 |
| F12 | 1s | 668.956 | 670.004 |
| F13 | 1s | 668.966 | 669.963 |
| F14 | 1s | 668.965 | 669.954 |
| F15 | 1s | 669.050 | 670.046 |
| F16 | 1s | 668.806 | 669.807 |
| F17 | 1s | 669.148 | 670.194 |
| F18 | 1s | 669.105 | 670.088 |
| K1 | 2p | 284.321 | 287.379 |
| K2 | 2p | 284.282 | 287.344 |
| Rb1 | 3d | 106.601 | 109.692 |
| Rb2 | 3d | 106.632 | 109.722 |
| Ag1 | 3d | 370.288 | 375.341 |
| Ag2 | 3d | 370.824 | 375.835 |
| Sn1 | 3d | 485.879 | 491.227 |
| Sn2 | 3d | 485.680 | 491.003 |
| Sn3 | 3d | 485.727 | 491.043 |
| Sn4 | 3d | 485.887 | 491.235 |
| Sn5 | 3d | 485.735 | 491.049 |
| Sn6 | 3d | 485.692 | 491.015 |

Its holes are made in a supercell of 60 atoms, in which a hole's images lie at least 8.4 Å away. The electron leaves the cell, whose charge a uniform background cancels.

The charge's images are screened by the electrons' permittivity, which r²SCAN gives, for independent particles and at zero frequency, as:

```
  frequency dependent      REAL DIELECTRIC FUNCTION (independent particle, no local field effects) density-density
     E(ev)        X           Y           Z
  ------------------------------------------------
    0.000000    3.247711    3.255484    3.222991
```

Only the diagonal is shown and used.

With it, Ewald's sum for a point charge in this supercell gives 0.593 eV, which the images have taken off the hole's energy and is added back.

A hole in F1's 1s shell, on a 2×2×2 mesh. The settings with the hole are below, and then the last cycles without it and with it.

```
ENCUT = 450
LREAL = Auto
NBANDS = 209
ISMEAR = 0
SIGMA = 0.03
METAGGA = R2SCAN
ICORELEVEL = 2
CLNT = 1
CLN = 1
CLL = 0
CLZ = 1
NELECT = 400.0

       N       E                     dE             d eps       ncg     rms          rms(c)
DAV:   8    -0.723427607519E+03    0.10808E-03   -0.47992E-04  3616   0.118E-01    0.296E-02
DAV:   9    -0.723427602427E+03    0.50913E-05   -0.14309E-04  2016   0.474E-02
   1 F= -.72342760E+03 E0= -.72342760E+03  d E =-.331080E-23
the core state eigenenergies are
   1-  1s   -669.6350

       N       E                     dE             d eps       ncg     rms          rms(c)
DAV:  13    -0.900170283675E+03    0.10211E-04   -0.78963E-04  3952   0.130E-01    0.364E-02
DAV:  14    -0.900170309351E+03   -0.25676E-04   -0.31356E-04  3240   0.538E-02
   1 F= -.90017031E+03 E0= -.90017031E+03  d E =-.560723E-21
```

VASP's list of core levels for the supercell without the hole has it at -669.6350 eV. So the hole adds (-900.170) − (-723.428) + (-669.635) + 0.593 = -845.785 eV to the level's depth.

A hole in F2's 1s shell, on a 2×2×2 mesh. The settings with the hole are below, and then the last cycles without it and with it.

```
ENCUT = 450
LREAL = Auto
NBANDS = 209
ISMEAR = 0
SIGMA = 0.03
METAGGA = R2SCAN
ICORELEVEL = 2
CLNT = 1
CLN = 1
CLL = 0
CLZ = 1
NELECT = 400.0

       N       E                     dE             d eps       ncg     rms          rms(c)
DAV:   8    -0.723431228072E+03    0.12646E-03   -0.37740E-04  3176   0.997E-02    0.259E-02
DAV:   9    -0.723431204346E+03    0.23727E-04   -0.11749E-04  1968   0.506E-02
   1 F= -.72343120E+03 E0= -.72343120E+03  d E =-.379007E-23
the core state eigenenergies are
   1-  1s   -669.6795

       N       E                     dE             d eps       ncg     rms          rms(c)
DAV:  17    -0.899881760464E+03    0.63571E-04   -0.11909E-04  2248   0.516E-02    0.424E-02
DAV:  18    -0.899881746446E+03    0.14017E-04   -0.28861E-04  3152   0.602E-02
   1 F= -.89988175E+03 E0= -.89988175E+03  d E =-.216416E-19
```

VASP's list of core levels for the supercell without the hole has it at -669.6795 eV. So the hole adds (-899.882) − (-723.431) + (-669.679) + 0.593 = -845.537 eV to the level's depth.

A hole in F3's 1s shell, on a 2×2×2 mesh. The settings with the hole are below, and then the last cycles without it and with it.

```
ENCUT = 450
LREAL = Auto
NBANDS = 209
ISMEAR = 0
SIGMA = 0.03
METAGGA = R2SCAN
ICORELEVEL = 2
CLNT = 1
CLN = 1
CLL = 0
CLZ = 1
NELECT = 400.0

       N       E                     dE             d eps       ncg     rms          rms(c)
DAV:   8    -0.723430653810E+03    0.12134E-03   -0.46881E-04  3568   0.115E-01    0.296E-02
DAV:   9    -0.723430637924E+03    0.15885E-04   -0.14326E-04  2000   0.479E-02
   1 F= -.72343064E+03 E0= -.72343064E+03  d E =-.228414E-24
the core state eigenenergies are
   1-  1s   -669.5329

       N       E                     dE             d eps       ncg     rms          rms(c)
DAV:  12    -0.900071444736E+03    0.34568E-03   -0.39519E-03  3688   0.232E-01    0.607E-02
DAV:  13    -0.900071406286E+03    0.38450E-04   -0.43875E-04  3528   0.119E-01
   1 F= -.90007141E+03 E0= -.90007141E+03  d E =-.196233E-32
```

VASP's list of core levels for the supercell without the hole has it at -669.5329 eV. So the hole adds (-900.071) − (-723.431) + (-669.533) + 0.593 = -845.581 eV to the level's depth.

A hole in F4's 1s shell, on a 2×2×2 mesh. The settings with the hole are below, and then the last cycles without it and with it.

```
ENCUT = 450
LREAL = Auto
NBANDS = 209
ISMEAR = 0
SIGMA = 0.03
METAGGA = R2SCAN
ICORELEVEL = 2
CLNT = 1
CLN = 1
CLL = 0
CLZ = 1
NELECT = 400.0

       N       E                     dE             d eps       ncg     rms          rms(c)
DAV:   8    -0.723434752426E+03    0.11806E-03   -0.44987E-04  3800   0.115E-01    0.280E-02
DAV:   9    -0.723434735563E+03    0.16863E-04   -0.12554E-04  1952   0.479E-02
   1 F= -.72343474E+03 E0= -.72343474E+03  d E =-.222651E-23
the core state eigenenergies are
   1-  1s   -669.4048

       N       E                     dE             d eps       ncg     rms          rms(c)
DAV:  13    -0.899843879449E+03   -0.93328E-04   -0.86458E-04  3488   0.880E-02    0.438E-02
DAV:  14    -0.899843880285E+03   -0.83599E-06   -0.21226E-04  2568   0.729E-02
   1 F= -.89984388E+03 E0= -.89984388E+03  d E =-.527066E-12
```

VASP's list of core levels for the supercell without the hole has it at -669.4048 eV. So the hole adds (-899.844) − (-723.435) + (-669.405) + 0.593 = -845.221 eV to the level's depth.

A hole in F8's 1s shell, on a 2×2×2 mesh. The settings with the hole are below, and then the last cycles without it and with it.

```
ENCUT = 450
LREAL = Auto
NBANDS = 209
ISMEAR = 0
SIGMA = 0.03
METAGGA = R2SCAN
ICORELEVEL = 2
CLNT = 1
CLN = 1
CLL = 0
CLZ = 1
NELECT = 400.0

       N       E                     dE             d eps       ncg     rms          rms(c)
DAV:   8    -0.723433213923E+03    0.12475E-03   -0.50358E-04  3544   0.120E-01    0.301E-02
DAV:   9    -0.723433193760E+03    0.20163E-04   -0.15446E-04  2048   0.503E-02
   1 F= -.72343319E+03 E0= -.72343319E+03  d E =-.276115E-23
the core state eigenenergies are
   1-  1s   -669.3427

       N       E                     dE             d eps       ncg     rms          rms(c)
DAV:  14    -0.900209784003E+03    0.73610E-04   -0.16087E-04  2368   0.468E-02    0.421E-02
DAV:  15    -0.900209838752E+03   -0.54748E-04   -0.59287E-04  3424   0.828E-02
   1 F= -.90020984E+03 E0= -.90020984E+03  d E =-.481543E-27
```

VASP's list of core levels for the supercell without the hole has it at -669.3427 eV. So the hole adds (-900.210) − (-723.433) + (-669.343) + 0.593 = -845.527 eV to the level's depth.

A hole in F14's 1s shell, on a 2×2×2 mesh. The settings with the hole are below, and then the last cycles without it and with it.

```
ENCUT = 450
LREAL = Auto
NBANDS = 209
ISMEAR = 0
SIGMA = 0.03
METAGGA = R2SCAN
ICORELEVEL = 2
CLNT = 1
CLN = 1
CLL = 0
CLZ = 1
NELECT = 400.0

       N       E                     dE             d eps       ncg     rms          rms(c)
DAV:   8    -0.723437800529E+03    0.12015E-03   -0.42969E-04  3616   0.107E-01    0.265E-02
DAV:   9    -0.723437777534E+03    0.22994E-04   -0.10017E-04  1888   0.410E-02
   1 F= -.72343778E+03 E0= -.72343778E+03  d E =-.162144E-23
the core state eigenenergies are
   1-  1s   -669.3045

       N       E                     dE             d eps       ncg     rms          rms(c)
DAV:  14    -0.899966375199E+03    0.11933E-03   -0.72409E-04  3664   0.136E-01    0.424E-02
DAV:  15    -0.899966358738E+03    0.16462E-04   -0.52050E-04  3456   0.858E-02
   1 F= -.89996636E+03 E0= -.89996636E+03  d E =-.507704E-14
```

VASP's list of core levels for the supercell without the hole has it at -669.3045 eV. So the hole adds (-899.966) − (-723.438) + (-669.304) + 0.593 = -845.240 eV to the level's depth.

A hole in F16's 1s shell, on a 2×2×2 mesh. The settings with the hole are below, and then the last cycles without it and with it.

```
ENCUT = 450
LREAL = Auto
NBANDS = 209
ISMEAR = 0
SIGMA = 0.03
METAGGA = R2SCAN
ICORELEVEL = 2
CLNT = 1
CLN = 1
CLL = 0
CLZ = 1
NELECT = 400.0

       N       E                     dE             d eps       ncg     rms          rms(c)
DAV:   8    -0.723429784185E+03    0.12070E-03   -0.35313E-04  3112   0.984E-02    0.252E-02
DAV:   9    -0.723429762159E+03    0.22026E-04   -0.12200E-04  1992   0.539E-02
   1 F= -.72342976E+03 E0= -.72342976E+03  d E =-.588123E-23
the core state eigenenergies are
   1-  1s   -669.1664

       N       E                     dE             d eps       ncg     rms          rms(c)
DAV:  15    -0.900395151329E+03    0.16736E-03   -0.11560E-03  3496   0.124E-01    0.380E-02
DAV:  16    -0.900395122537E+03    0.28793E-04   -0.34844E-04  3176   0.709E-02
   1 F= -.90039512E+03 E0= -.90039512E+03  d E =-.414294E-27
```

VASP's list of core levels for the supercell without the hole has it at -669.1664 eV. So the hole adds (-900.395) − (-723.430) + (-669.166) + 0.593 = -845.539 eV to the level's depth.

A hole in K2's 2p shell, on a 2×2×2 mesh. The settings with the hole are below, and then the last cycles without it and with it.

```
ENCUT = 450
LREAL = Auto
NBANDS = 210
ISMEAR = 0
SIGMA = 0.03
NELECT = 402.0
METAGGA = R2SCAN
ICORELEVEL = 2
CLNT = 2
CLN = 2
CLL = 1
CLZ = 1

       N       E                     dE             d eps       ncg     rms          rms(c)
DAV:   8    -0.726015739538E+03    0.16915E-03   -0.50732E-04  3664   0.132E-01    0.291E-02
DAV:   9    -0.726015717631E+03    0.21907E-04   -0.31071E-04  3060   0.656E-02
   1 F= -.72601572E+03 E0= -.72601572E+03  d E =-.805008E-21
the core state eigenenergies are
  37-  1s  -3552.6988  2s   -357.2344  2p   -284.1852

       N       E                     dE             d eps       ncg     rms          rms(c)
DAV:  15    -0.864612139965E+03    0.57641E-04   -0.10731E-03  4416   0.142E-01    0.767E-02
DAV:  16    -0.864612092567E+03    0.47398E-04   -0.19649E-04  2400   0.503E-02
   1 F= -.86461209E+03 E0= -.86461209E+03  d E =-.203201E-31
```

VASP's list of core levels for the supercell without the hole has it at -284.1852 eV. So the hole adds (-864.612) − (-726.016) + (-284.185) + 0.593 = -422.189 eV to the level's depth.

A hole in Rb1's 3d shell, on a 2×2×2 mesh. The settings with the hole are below, and then the last cycles without it and with it.

```
ENCUT = 450
LREAL = Auto
NBANDS = 210
ISMEAR = 0
SIGMA = 0.03
NELECT = 402.0
METAGGA = R2SCAN
ICORELEVEL = 2
CLNT = 3
CLN = 3
CLL = 2
CLZ = 1

       N       E                     dE             d eps       ncg     rms          rms(c)
DAV:  12    -0.725773139791E+03    0.19269E-04   -0.33741E-03  3784   0.231E-01    0.275E-01
DAV:  13    -0.725773080296E+03    0.59495E-04   -0.44754E-04  3392   0.881E-02
   1 F= -.72577308E+03 E0= -.72577308E+03  d E =-.169366E-17
the core state eigenenergies are
  41-  1s -15107.0149  2s  -2029.0957  2p  -1802.7832  3s   -302.9822  3p   -229.1175
       3d   -106.5389

       N       E                     dE             d eps       ncg     rms          rms(c)
DAV:  15    -0.829370090070E+03   -0.10148E-03   -0.11599E-03  4208   0.140E-01    0.743E-01
DAV:  16    -0.829370062653E+03    0.27417E-04   -0.25978E-04  2832   0.629E-02
   1 F= -.82937006E+03 E0= -.82937006E+03  d E =-.799657E-13
```

VASP's list of core levels for the supercell without the hole has it at -106.5389 eV. So the hole adds (-829.370) − (-725.773) + (-106.539) + 0.593 = -209.543 eV to the level's depth.

A hole in Ag1's 3d shell, on a 2×2×2 mesh. The settings with the hole are below, and then the last cycles without it and with it.

```
ENCUT = 450
LREAL = Auto
NBANDS = 213
ISMEAR = 0
SIGMA = 0.03
NELECT = 408.0
METAGGA = R2SCAN
ICORELEVEL = 2
CLNT = 4
CLN = 3
CLL = 2
CLZ = 1

       N       E                     dE             d eps       ncg     rms          rms(c)
DAV:   8    -0.721328661891E+03    0.83073E-04   -0.37799E-04  3392   0.884E-02    0.272E-02
DAV:   9    -0.721328644438E+03    0.17454E-04   -0.80246E-05  2024   0.506E-02
   1 F= -.72132864E+03 E0= -.72132864E+03  d E =-.272878E-71
the core state eigenenergies are
  45-  1s -25430.9684  2s  -3764.4598  2p  -3382.1241  3s   -697.2347  3p   -570.4029
       3d   -370.3405

       N       E                     dE             d eps       ncg     rms          rms(c)
DAV:  14    -0.114501612887E+04   -0.73248E-04   -0.13431E-03  3600   0.144E-01    0.624E-02
DAV:  15    -0.114501607008E+04    0.58785E-04   -0.27483E-04  3136   0.814E-02
   1 F= -.11450161E+04 E0= -.11450161E+04  d E =-.179197E-20
```

VASP's list of core levels for the supercell without the hole has it at -370.3405 eV. So the hole adds (-1145.016) − (-721.329) + (-370.341) + 0.593 = -793.435 eV to the level's depth.

A hole in Ag2's 3d shell, on a 2×2×2 mesh. The settings with the hole are below, and then the last cycles without it and with it.

```
ENCUT = 450
LREAL = Auto
NBANDS = 213
ISMEAR = 0
SIGMA = 0.03
NELECT = 408.0
METAGGA = R2SCAN
ICORELEVEL = 2
CLNT = 4
CLN = 3
CLL = 2
CLZ = 1

       N       E                     dE             d eps       ncg     rms          rms(c)
DAV:   8    -0.721322315324E+03    0.14290E-03   -0.38426E-04  3704   0.959E-02    0.271E-02
DAV:   9    -0.721322282942E+03    0.32382E-04   -0.18438E-04  2344   0.895E-02
   1 F= -.72132228E+03 E0= -.72132228E+03  d E =-.364721E-61
the core state eigenenergies are
  45-  1s -25431.4767  2s  -3765.0026  2p  -3382.6652  3s   -697.7740  3p   -570.9425
       3d   -370.8822

       N       E                     dE             d eps       ncg     rms          rms(c)
DAV:  14    -0.114470877918E+04    0.17519E-04   -0.10100E-03  4120   0.147E-01    0.440E-02
DAV:  15    -0.114470881421E+04   -0.35023E-04   -0.27826E-04  3224   0.570E-02
   1 F= -.11447088E+04 E0= -.11447088E+04  d E =-.469586E-15
```

VASP's list of core levels for the supercell without the hole has it at -370.8822 eV. So the hole adds (-1144.709) − (-721.322) + (-370.882) + 0.593 = -793.676 eV to the level's depth.

A hole in Sn2's 3d shell, on a 2×2×2 mesh. The settings with the hole are below, and then the last cycles without it and with it.

```
ENCUT = 450
LREAL = Auto
NBANDS = 214
ISMEAR = 0
SIGMA = 0.03
NELECT = 410.0
METAGGA = R2SCAN
ICORELEVEL = 2
CLNT = 5
CLN = 3
CLL = 2
CLZ = 1

       N       E                     dE             d eps       ncg     rms          rms(c)
DAV:   8    -0.723389916135E+03    0.16801E-03   -0.53967E-04  4008   0.139E-01    0.277E-02
DAV:   9    -0.723389880986E+03    0.35149E-04   -0.18776E-04  2458   0.787E-02
   1 F= -.72338988E+03 E0= -.72338988E+03  d E =-.880326E-26
the core state eigenenergies are
  49-  1s -29120.1926  2s  -4416.8531  2p  -3970.6643  3s   -859.0722  3p   -712.0477
       3d   -485.7753  4s   -136.3570  4p    -91.4476

       N       E                     dE             d eps       ncg     rms          rms(c)
DAV:  15    -0.971061548362E+03    0.69441E-04   -0.10652E-04  2116   0.762E-02    0.272E-02
DAV:  16    -0.971061578435E+03   -0.30073E-04   -0.24453E-04  3092   0.821E-02
   1 F= -.97106158E+03 E0= -.97106158E+03  d E =-.295803E-28
```

VASP's list of core levels for the supercell without the hole has it at -485.7753 eV. So the hole adds (-971.062) − (-723.390) + (-485.775) + 0.593 = -732.854 eV to the level's depth.

A hole in Sn4's 3d shell, on a 2×2×2 mesh. The settings with the hole are below, and then the last cycles without it and with it.

```
ENCUT = 450
LREAL = Auto
NBANDS = 214
ISMEAR = 0
SIGMA = 0.03
NELECT = 410.0
METAGGA = R2SCAN
ICORELEVEL = 2
CLNT = 5
CLN = 3
CLL = 2
CLZ = 1

       N       E                     dE             d eps       ncg     rms          rms(c)
DAV:   8    -0.723387820750E+03    0.13500E-03   -0.41927E-04  3776   0.139E-01    0.252E-02
DAV:   9    -0.723387798659E+03    0.22091E-04   -0.18308E-04  2440   0.838E-02
   1 F= -.72338780E+03 E0= -.72338780E+03  d E =-.782250E-23
the core state eigenenergies are
  49-  1s -29120.4211  2s  -4417.0737  2p  -3970.8848  3s   -859.2971  3p   -712.2726
       3d   -485.9996  4s   -136.5876  4p    -91.6774

       N       E                     dE             d eps       ncg     rms          rms(c)
DAV:  14    -0.971034332800E+03    0.19182E-03   -0.20388E-03  4140   0.183E-01    0.464E-02
DAV:  15    -0.971034380661E+03   -0.47861E-04   -0.35062E-04  3378   0.706E-02
   1 F= -.97103438E+03 E0= -.97103438E+03  d E =-.321891E-19
```

VASP's list of core levels for the supercell without the hole has it at -485.9996 eV. So the hole adds (-971.034) − (-723.388) + (-486.000) + 0.593 = -733.054 eV to the level's depth.

| Site | Depth (eV) | Hole taken from | What it adds (eV) | Sum (eV) |
| --- | --- | --- | --- | --- |
| F1 | 669.254 | F1 | -845.785 | -176.531 |
| F2 | 669.315 | F2 | -845.537 | -176.222 |
| F3 | 669.157 | F3 | -845.581 | -176.424 |
| F4 | 669.061 | F4 | -845.221 | -176.160 |
| F5 | 669.084 | F4 | -845.221 | -176.138 |
| F6 | 668.964 | F4 | -845.221 | -176.258 |
| F7 | 669.313 | F2 | -845.537 | -176.224 |
| F8 | 668.969 | F8 | -845.527 | -176.558 |
| F9 | 668.947 | F4 | -845.221 | -176.274 |
| F10 | 669.256 | F1 | -845.785 | -176.529 |
| F11 | 668.812 | F16 | -845.539 | -176.727 |
| F12 | 668.956 | F8 | -845.527 | -176.571 |
| F13 | 668.966 | F14 | -845.240 | -176.274 |
| F14 | 668.965 | F14 | -845.240 | -176.275 |
| F15 | 669.050 | F14 | -845.240 | -176.191 |
| F16 | 668.806 | F16 | -845.539 | -176.733 |
| F17 | 669.148 | F3 | -845.581 | -176.433 |
| F18 | 669.105 | F14 | -845.240 | -176.135 |
| K1 | 284.321 | K2 | -422.189 | -137.868 |
| K2 | 284.282 | K2 | -422.189 | -137.907 |
| Rb1 | 106.601 | Rb1 | -209.543 | -102.942 |
| Rb2 | 106.632 | Rb1 | -209.543 | -102.912 |
| Ag1 | 370.288 | Ag1 | -793.435 | -423.148 |
| Ag2 | 370.824 | Ag2 | -793.676 | -422.852 |
| Sn1 | 485.879 | Sn4 | -733.054 | -247.174 |
| Sn2 | 485.680 | Sn2 | -732.854 | -247.175 |
| Sn3 | 485.727 | Sn2 | -732.854 | -247.127 |
| Sn4 | 485.887 | Sn4 | -733.054 | -247.167 |
| Sn5 | 485.735 | Sn2 | -732.854 | -247.119 |
| Sn6 | 485.692 | Sn2 | -732.854 | -247.162 |

### KSn2F5, a competing phase

Within 0.02 Å its space group is P1, and its cell of 48 atoms has these vectors in Å, which fix x, y and z: a₁ = (7.1775, -0.0212, -0.0073); a₂ = (-0.0446, 9.6963, -0.0005); a₃ = (-0.1440, -0.0485, 12.4284). Each atom's number in VASP's tables for this cell (a supercell has its own), its site and its fractional coordinates are:

(This output is printed above, under “Field gradients at the nuclei of KRbAgSn3F9, polymorph F1”.)

(This table is printed above, under “NMR shieldings of KRbAgSn3F9, polymorph F1”.)

The ground state in r²SCAN, on a 3×3×2 mesh, where the highest filled level is at 1.1485 and the lowest empty one at 4.4991 eV. Its core levels, by atom, are:

```
       N       E                     dE             d eps       ncg     rms          rms(c)
DAV:  11    -0.566392948741E+03    0.10711E-05   -0.51532E-06  3608   0.397E-02
   1 F= -.56639295E+03 E0= -.56639295E+03  d E =-.293025E-21

the core state eigenenergies are
   1-  1s   -668.1743
   2-  1s   -667.4680
   3-  1s   -667.4917
   4-  1s   -667.6596
   5-  1s   -667.7092
   6-  1s   -667.6422
   7-  1s   -667.2971
   8-  1s   -667.3389
   9-  1s   -667.6010
  10-  1s   -667.3492
  11-  1s   -667.3777
  12-  1s   -667.1809
  13-  1s   -667.8784
  14-  1s   -667.5893
  15-  1s   -667.4598
  16-  1s   -668.0909
  17-  1s   -667.8400
  18-  1s   -668.0694
  19-  1s   -667.3616
  20-  1s   -667.4734
  21-  1s   -667.3925
  22-  1s   -668.0670
  23-  1s   -667.1865
  24-  1s   -667.5405
  25-  1s   -667.8111
  26-  1s   -667.6436
  27-  1s   -667.5443
  28-  1s   -667.3677
  29-  1s   -667.1212
  30-  1s   -667.7109
  31-  1s  -3551.1460  2s   -355.6747  2p   -282.6262
  32-  1s  -3551.1531  2s   -355.6837  2p   -282.6350
  33-  1s  -3551.1414  2s   -355.6685  2p   -282.6201
  34-  1s  -3551.2592  2s   -355.7815  2p   -282.7336
  35-  1s  -3551.6087  2s   -356.1188  2p   -283.0722
  36-  1s  -3551.4133  2s   -355.9268  2p   -282.8799
  37-  1s -29118.6478  2s  -4415.3238  2p  -3969.1354  3s   -857.5321  3p   -710.5078
       3d   -484.2367  4s   -134.8033  4p    -89.8955
  38-  1s -29118.5900  2s  -4415.2637  2p  -3969.0753  3s   -857.4729  3p   -710.4486
       3d   -484.1774  4s   -134.7452  4p    -89.8372
  39-  1s -29118.4440  2s  -4415.1219  2p  -3968.9338  3s   -857.3264  3p   -710.3022
       3d   -484.0314  4s   -134.5938  4p    -89.6866
  40-  1s -29118.4677  2s  -4415.1434  2p  -3968.9549  3s   -857.3526  3p   -710.3283
       3d   -484.0571  4s   -134.6252  4p    -89.7175
  41-  1s -29118.2816  2s  -4414.9577  2p  -3968.7694  3s   -857.1645  3p   -710.1402
       3d   -483.8692  4s   -134.4346  4p    -89.5271
  42-  1s -29118.5096  2s  -4415.1833  2p  -3968.9954  3s   -857.3874  3p   -710.3631
       3d   -484.0922  4s   -134.6533  4p    -89.7454
  43-  1s -29118.6051  2s  -4415.2820  2p  -3969.0935  3s   -857.4909  3p   -710.4666
       3d   -484.1955  4s   -134.7634  4p    -89.8558
  44-  1s -29118.5181  2s  -4415.1927  2p  -3969.0049  3s   -857.3957  3p   -710.3714
       3d   -484.1006  4s   -134.6601  4p    -89.7524
  45-  1s -29118.5452  2s  -4415.2204  2p  -3969.0319  3s   -857.4297  3p   -710.4054
       3d   -484.1341  4s   -134.7029  4p    -89.7953
  46-  1s -29118.3798  2s  -4415.0589  2p  -3968.8708  3s   -857.2630  3p   -710.2387
       3d   -483.9680  4s   -134.5305  4p    -89.6237
  47-  1s -29118.2258  2s  -4414.9034  2p  -3968.7151  3s   -857.1099  3p   -710.0856
       3d   -483.8147  4s   -134.3800  4p    -89.4728
  48-  1s -29118.4725  2s  -4415.1481  2p  -3968.9597  3s   -857.3559  3p   -710.3316
       3d   -484.0606  4s   -134.6264  4p    -89.7186
```

The ground state in LAK, on a 3×3×2 mesh, where the highest filled level is at 1.3021 and the lowest empty one at 4.6316 eV. Its core levels, by atom, are:

```
       N       E                     dE             d eps       ncg     rms          rms(c)
DAV:  13     0.162066772294E+03    0.77665E-05   -0.78510E-06  3632   0.504E-02
   1 F= 0.16206677E+03 E0= 0.16206677E+03  d E =-.600083E-24

the core state eigenenergies are
   1-  1s   -669.0582
   2-  1s   -668.3495
   3-  1s   -668.3646
   4-  1s   -668.5393
   5-  1s   -668.5488
   6-  1s   -668.5289
   7-  1s   -668.1637
   8-  1s   -668.1740
   9-  1s   -668.4749
  10-  1s   -668.2244
  11-  1s   -668.2498
  12-  1s   -668.0471
  13-  1s   -668.7635
  14-  1s   -668.4367
  15-  1s   -668.3004
  16-  1s   -668.9584
  17-  1s   -668.7137
  18-  1s   -668.9435
  19-  1s   -668.2299
  20-  1s   -668.3468
  21-  1s   -668.2706
  22-  1s   -668.9468
  23-  1s   -668.0539
  24-  1s   -668.4200
  25-  1s   -668.6569
  26-  1s   -668.5146
  27-  1s   -668.4232
  28-  1s   -668.2456
  29-  1s   -667.9935
  30-  1s   -668.5693
  31-  1s  -3557.0935  2s   -358.5716  2p   -285.5663
  32-  1s  -3557.0980  2s   -358.5782  2p   -285.5726
  33-  1s  -3557.0905  2s   -358.5669  2p   -285.5617
  34-  1s  -3557.2111  2s   -358.6826  2p   -285.6778
  35-  1s  -3557.5679  2s   -359.0272  2p   -286.0236
  36-  1s  -3557.3729  2s   -358.8355  2p   -285.8316
  37-  1s -29140.6365  2s  -4427.4554  2p  -3982.2999  3s   -862.1747  3p   -715.2362
       3d   -489.4521  4s   -136.7977  4p    -91.7839
  38-  1s -29140.5861  2s  -4427.4025  2p  -3982.2469  3s   -862.1231  3p   -715.1846
       3d   -489.4004  4s   -136.7496  4p    -91.7356
  39-  1s -29140.4389  2s  -4427.2599  2p  -3982.1049  3s   -861.9726  3p   -715.0341
       3d   -489.2505  4s   -136.5822  4p    -91.5684
  40-  1s -29140.4573  2s  -4427.2764  2p  -3982.1207  3s   -861.9974  3p   -715.0589
       3d   -489.2747  4s   -136.6239  4p    -91.6103
  41-  1s -29140.2680  2s  -4427.0878  2p  -3981.9325  3s   -861.8050  3p   -714.8664
       3d   -489.0825  4s   -136.4237  4p    -91.4101
  42-  1s -29140.5082  2s  -4427.3243  2p  -3982.1695  3s   -862.0355  3p   -715.0970
       3d   -489.3135  4s   -136.6434  4p    -91.6286
  43-  1s -29140.5949  2s  -4427.4147  2p  -3982.2591  3s   -862.1349  3p   -715.1963
       3d   -489.4122  4s   -136.7593  4p    -91.7457
  44-  1s -29140.5125  2s  -4427.3302  2p  -3982.1754  3s   -862.0404  3p   -715.1018
       3d   -489.3184  4s   -136.6457  4p    -91.6311
  45-  1s -29140.5370  2s  -4427.3552  2p  -3982.1996  3s   -862.0761  3p   -715.1375
       3d   -489.3533  4s   -136.7024  4p    -91.6887
  46-  1s -29140.3745  2s  -4427.1964  2p  -3982.0415  3s   -861.9077  3p   -714.9692
       3d   -489.1856  4s   -136.5142  4p    -91.5005
  47-  1s -29140.2132  2s  -4427.0343  2p  -3981.8789  3s   -861.7512  3p   -714.8126
       3d   -489.0287  4s   -136.3691  4p    -91.3557
  48-  1s -29140.4655  2s  -4427.2843  2p  -3982.1288  3s   -862.0031  3p   -715.0646
       3d   -489.2805  4s   -136.6251  4p    -91.6112
```

A level's depth is the highest filled level less its own energy:

| Site | Shell | Depth in r²SCAN (eV) | Depth in LAK (eV) |
| --- | --- | --- | --- |
| F1 | 1s | 669.323 | 670.360 |
| F2 | 1s | 668.616 | 669.652 |
| F3 | 1s | 668.640 | 669.667 |
| F4 | 1s | 668.808 | 669.841 |
| F5 | 1s | 668.858 | 669.851 |
| F6 | 1s | 668.791 | 669.831 |
| F7 | 1s | 668.446 | 669.466 |
| F8 | 1s | 668.487 | 669.476 |
| F9 | 1s | 668.750 | 669.777 |
| F10 | 1s | 668.498 | 669.526 |
| F11 | 1s | 668.526 | 669.552 |
| F12 | 1s | 668.329 | 669.349 |
| F13 | 1s | 669.027 | 670.066 |
| F14 | 1s | 668.738 | 669.739 |
| F15 | 1s | 668.608 | 669.602 |
| F16 | 1s | 669.239 | 670.260 |
| F17 | 1s | 668.989 | 670.016 |
| F18 | 1s | 669.218 | 670.246 |
| F19 | 1s | 668.510 | 669.532 |
| F20 | 1s | 668.622 | 669.649 |
| F21 | 1s | 668.541 | 669.573 |
| F22 | 1s | 669.216 | 670.249 |
| F23 | 1s | 668.335 | 669.356 |
| F24 | 1s | 668.689 | 669.722 |
| F25 | 1s | 668.960 | 669.959 |
| F26 | 1s | 668.792 | 669.817 |
| F27 | 1s | 668.693 | 669.725 |
| F28 | 1s | 668.516 | 669.548 |
| F29 | 1s | 668.270 | 669.296 |
| F30 | 1s | 668.859 | 669.871 |
| K1 | 2p | 283.775 | 286.868 |
| K2 | 2p | 283.784 | 286.875 |
| K3 | 2p | 283.769 | 286.864 |
| K4 | 2p | 283.882 | 286.980 |
| K5 | 2p | 284.221 | 287.326 |
| K6 | 2p | 284.028 | 287.134 |
| Sn1 | 3d | 485.385 | 490.754 |
| Sn2 | 3d | 485.326 | 490.702 |
| Sn3 | 3d | 485.180 | 490.553 |
| Sn4 | 3d | 485.206 | 490.577 |
| Sn5 | 3d | 485.018 | 490.385 |
| Sn6 | 3d | 485.241 | 490.616 |
| Sn7 | 3d | 485.344 | 490.714 |
| Sn8 | 3d | 485.249 | 490.620 |
| Sn9 | 3d | 485.283 | 490.655 |
| Sn10 | 3d | 485.117 | 490.488 |
| Sn11 | 3d | 484.963 | 490.331 |
| Sn12 | 3d | 485.209 | 490.583 |

Its holes are made in a supercell of 96 atoms, in which a hole's images lie at least 12.0 Å away. The electron leaves the cell, whose charge a uniform background cancels.

The charge's images are screened by the electrons' permittivity, which r²SCAN gives, for independent particles and at zero frequency, as:

```
  frequency dependent      REAL DIELECTRIC FUNCTION (independent particle, no local field effects) density-density
     E(ev)        X           Y           Z
  ------------------------------------------------
    0.000000    3.187880    3.030447    3.171135
```

Only the diagonal is shown and used.

With it, Ewald's sum for a point charge in this supercell gives 0.550 eV, which the images have taken off the hole's energy and is added back.

A hole in F1's 1s shell, on a 2×2×2 mesh. The settings with the hole are below, and then the last cycles without it and with it.

```
ENCUT = 450
LREAL = Auto
NBANDS = 315
ISMEAR = 0
SIGMA = 0.03
METAGGA = R2SCAN
ICORELEVEL = 2
CLNT = 1
CLN = 1
CLL = 0
CLZ = 1
NELECT = 600.0

       N       E                     dE             d eps       ncg     rms          rms(c)
DAV:   7    -0.110307586192E+04    0.15820E-03   -0.15180E-03  5970   0.149E-01    0.454E-02
DAV:   8    -0.110307586158E+04    0.34110E-06   -0.42374E-04  4500   0.512E-02
   1 F= -.11030759E+04 E0= -.11030759E+04  d E =-.355612E-19
the core state eigenenergies are
   1-  1s   -670.0396

       N       E                     dE             d eps       ncg     rms          rms(c)
DAV:  16    -0.127916962526E+04    0.13571E-03   -0.23766E-04  3960   0.708E-02    0.439E-02
DAV:  17    -0.127916962109E+04    0.41708E-05   -0.39497E-04  4575   0.513E-02
   1 F= -.12791696E+04 E0= -.12791696E+04  d E =-.259984E-14
```

VASP's list of core levels for the supercell without the hole has it at -670.0396 eV. So the hole adds (-1279.170) − (-1103.076) + (-670.040) + 0.550 = -845.584 eV to the level's depth.

A hole in F8's 1s shell, on a 2×2×2 mesh. The settings with the hole are below, and then the last cycles without it and with it.

```
ENCUT = 450
LREAL = Auto
NBANDS = 315
ISMEAR = 0
SIGMA = 0.03
METAGGA = R2SCAN
ICORELEVEL = 2
CLNT = 1
CLN = 1
CLL = 0
CLZ = 1
NELECT = 600.0

       N       E                     dE             d eps       ncg     rms          rms(c)
DAV:   7    -0.110307101740E+04    0.18771E-03   -0.19976E-03  6135   0.180E-01    0.534E-02
DAV:   8    -0.110307101586E+04    0.15362E-05   -0.48896E-04  4620   0.523E-02
   1 F= -.11030710E+04 E0= -.11030710E+04  d E =-.175932E-19
the core state eigenenergies are
   1-  1s   -669.1770

       N       E                     dE             d eps       ncg     rms          rms(c)
DAV:  14    -0.128026593112E+04    0.16185E-03   -0.11929E-03  5490   0.104E-01    0.368E-02
DAV:  15    -0.128026587989E+04    0.51233E-04   -0.23739E-04  3855   0.533E-02
   1 F= -.12802659E+04 E0= -.12802659E+04  d E =-.220247E-21
```

VASP's list of core levels for the supercell without the hole has it at -669.1770 eV. So the hole adds (-1280.266) − (-1103.071) + (-669.177) + 0.550 = -845.822 eV to the level's depth.

A hole in F27's 1s shell, on a 2×2×2 mesh. The settings with the hole are below, and then the last cycles without it and with it.

```
ENCUT = 450
LREAL = Auto
NBANDS = 315
ISMEAR = 0
SIGMA = 0.03
METAGGA = R2SCAN
ICORELEVEL = 2
CLNT = 1
CLN = 1
CLL = 0
CLZ = 1
NELECT = 600.0

       N       E                     dE             d eps       ncg     rms          rms(c)
DAV:   7    -0.110307484513E+04    0.15515E-03   -0.16412E-03  5820   0.154E-01    0.483E-02
DAV:   8    -0.110307483958E+04    0.55458E-05   -0.39145E-04  4200   0.470E-02
   1 F= -.11030748E+04 E0= -.11030748E+04  d E =-.566672E-20
the core state eigenenergies are
   1-  1s   -669.3999

       N       E                     dE             d eps       ncg     rms          rms(c)
DAV:  14    -0.127985368328E+04    0.12530E-03   -0.38098E-04  3810   0.749E-02    0.536E-02
DAV:  15    -0.127985360465E+04    0.78633E-04   -0.82315E-04  5115   0.913E-02
   1 F= -.12798536E+04 E0= -.12798536E+04  d E =-.295245E-20
```

VASP's list of core levels for the supercell without the hole has it at -669.3999 eV. So the hole adds (-1279.854) − (-1103.075) + (-669.400) + 0.550 = -845.629 eV to the level's depth.

A hole in F29's 1s shell, on a 2×2×2 mesh. The settings with the hole are below, and then the last cycles without it and with it.

```
ENCUT = 450
LREAL = Auto
NBANDS = 315
ISMEAR = 0
SIGMA = 0.03
METAGGA = R2SCAN
ICORELEVEL = 2
CLNT = 1
CLN = 1
CLL = 0
CLZ = 1
NELECT = 600.0

       N       E                     dE             d eps       ncg     rms          rms(c)
DAV:   6    -0.110307769541E+04    0.28387E-04   -0.17498E-03  5835   0.108E-01    0.456E-02
DAV:   7    -0.110307765650E+04    0.38915E-04   -0.32427E-04  3570   0.558E-02
   1 F= -.11030777E+04 E0= -.11030777E+04  d E =-.481234E-20
the core state eigenenergies are
   1-  1s   -668.9484

       N       E                     dE             d eps       ncg     rms          rms(c)
DAV:  12    -0.127984063160E+04   -0.16148E-03   -0.55295E-03  6000   0.152E-01    0.141E-01
DAV:  13    -0.127984056181E+04    0.69790E-04   -0.81894E-04  5205   0.762E-02
   1 F= -.12798406E+04 E0= -.12798406E+04  d E =-.162168E-16
```

VASP's list of core levels for the supercell without the hole has it at -668.9484 eV. So the hole adds (-1279.841) − (-1103.078) + (-668.948) + 0.550 = -845.161 eV to the level's depth.

A hole in K1's 2p shell, on a 2×2×2 mesh. The settings with the hole are below, and then the last cycles without it and with it.

```
ENCUT = 450
LREAL = Auto
NBANDS = 316
ISMEAR = 0
SIGMA = 0.03
NELECT = 602.0
METAGGA = R2SCAN
ICORELEVEL = 2
CLNT = 2
CLN = 2
CLL = 1
CLZ = 1

       N       E                     dE             d eps       ncg     rms          rms(c)
DAV:   7    -0.110565584774E+04    0.42803E-03   -0.19220E-03  6132   0.186E-01    0.488E-02
DAV:   8    -0.110565578838E+04    0.59352E-04   -0.83320E-04  5232   0.988E-02
   1 F= -.11056558E+04 E0= -.11056558E+04  d E =-.200518E-15
the core state eigenenergies are
  61-  1s  -3552.5802  2s   -357.1162  2p   -284.0670

       N       E                     dE             d eps       ncg     rms          rms(c)
DAV:  14    -0.124429419122E+04    0.43261E-04   -0.25863E-03  5272   0.133E-01    0.799E-02
DAV:  15    -0.124429411559E+04    0.75627E-04   -0.35064E-04  3880   0.643E-02
   1 F= -.12442941E+04 E0= -.12442941E+04  d E =-.408450E-29
```

VASP's list of core levels for the supercell without the hole has it at -284.0670 eV. So the hole adds (-1244.294) − (-1105.656) + (-284.067) + 0.550 = -422.156 eV to the level's depth.

A hole in K3's 2p shell, on a 2×2×2 mesh. The settings with the hole are below, and then the last cycles without it and with it.

```
ENCUT = 450
LREAL = Auto
NBANDS = 316
ISMEAR = 0
SIGMA = 0.03
NELECT = 602.0
METAGGA = R2SCAN
ICORELEVEL = 2
CLNT = 2
CLN = 2
CLL = 1
CLZ = 1

       N       E                     dE             d eps       ncg     rms          rms(c)
DAV:   7    -0.110565388115E+04    0.41699E-03   -0.18306E-03  6128   0.181E-01    0.476E-02
DAV:   8    -0.110565382951E+04    0.51640E-04   -0.87499E-04  5280   0.105E-01
   1 F= -.11056538E+04 E0= -.11056538E+04  d E =-.375100E-17
the core state eigenenergies are
  61-  1s  -3552.5747  2s   -357.1093  2p   -284.0602

       N       E                     dE             d eps       ncg     rms          rms(c)
DAV:  14    -0.124429783816E+04    0.72185E-04   -0.18742E-03  5152   0.101E-01    0.537E-02
DAV:  15    -0.124429787357E+04   -0.35410E-04   -0.11344E-04  2936   0.375E-02
   1 F= -.12442979E+04 E0= -.12442979E+04  d E =-.158892E-12
```

VASP's list of core levels for the supercell without the hole has it at -284.0602 eV. So the hole adds (-1244.298) − (-1105.654) + (-284.060) + 0.550 = -422.154 eV to the level's depth.

A hole in K4's 2p shell, on a 2×2×2 mesh. The settings with the hole are below, and then the last cycles without it and with it.

```
ENCUT = 450
LREAL = Auto
NBANDS = 316
ISMEAR = 0
SIGMA = 0.03
NELECT = 602.0
METAGGA = R2SCAN
ICORELEVEL = 2
CLNT = 2
CLN = 2
CLL = 1
CLZ = 1

       N       E                     dE             d eps       ncg     rms          rms(c)
DAV:   8    -0.110564453339E+04    0.36242E-04   -0.96687E-04  5472   0.111E-01    0.577E-02
DAV:   9    -0.110564444962E+04    0.83773E-04   -0.20820E-04  3080   0.642E-02
   1 F= -.11056444E+04 E0= -.11056444E+04  d E =-.720491E-12
the core state eigenenergies are
  61-  1s  -3552.6932  2s   -357.2236  2p   -284.1749

       N       E                     dE             d eps       ncg     rms          rms(c)
DAV:  13    -0.124415492998E+04    0.54653E-03   -0.30932E-03  6216   0.206E-01    0.103E-01
DAV:  14    -0.124415491568E+04    0.14299E-04   -0.85643E-04  5076   0.708E-02
   1 F= -.12441549E+04 E0= -.12441549E+04  d E =-.146775E-24
```

VASP's list of core levels for the supercell without the hole has it at -284.1749 eV. So the hole adds (-1244.155) − (-1105.644) + (-284.175) + 0.550 = -422.136 eV to the level's depth.

A hole in K5's 2p shell, on a 2×2×2 mesh. The settings with the hole are below, and then the last cycles without it and with it.

```
ENCUT = 450
LREAL = Auto
NBANDS = 316
ISMEAR = 0
SIGMA = 0.03
NELECT = 602.0
METAGGA = R2SCAN
ICORELEVEL = 2
CLNT = 2
CLN = 2
CLL = 1
CLZ = 1

       N       E                     dE             d eps       ncg     rms          rms(c)
DAV:   7    -0.110562045259E+04    0.43245E-03   -0.17461E-03  5976   0.176E-01    0.460E-02
DAV:   8    -0.110562039836E+04    0.54235E-04   -0.92227E-04  5360   0.109E-01
   1 F= -.11056204E+04 E0= -.11056204E+04  d E =-.120927E-24
the core state eigenenergies are
  61-  1s  -3553.0461  2s   -357.5624  2p   -284.5152

       N       E                     dE             d eps       ncg     rms          rms(c)
DAV:  13    -0.124373971347E+04    0.13098E-03   -0.76951E-04  5180   0.861E-02    0.958E-02
DAV:  14    -0.124373965598E+04    0.57493E-04   -0.19754E-04  3264   0.452E-02
   1 F= -.12437397E+04 E0= -.12437397E+04  d E =-.449930E-25
```

VASP's list of core levels for the supercell without the hole has it at -284.5152 eV. So the hole adds (-1243.740) − (-1105.620) + (-284.515) + 0.550 = -422.085 eV to the level's depth.

A hole in Sn1's 3d shell, on a 2×2×2 mesh. The settings with the hole are below, and then the last cycles without it and with it.

```
ENCUT = 450
LREAL = Auto
NBANDS = 320
ISMEAR = 0
SIGMA = 0.03
NELECT = 610.0
METAGGA = R2SCAN
ICORELEVEL = 2
CLNT = 3
CLN = 3
CLL = 2
CLZ = 1

       N       E                     dE             d eps       ncg     rms          rms(c)
DAV:   9    -0.110305082588E+04    0.10840E-03   -0.13884E-03  6184   0.160E-01    0.429E-02
DAV:  10    -0.110305076615E+04    0.59730E-04   -0.27544E-04  3432   0.533E-02
   1 F= -.11030508E+04 E0= -.11030508E+04  d E =-.635789E-23
the core state eigenenergies are
  73-  1s -29120.2228  2s  -4416.8992  2p  -3970.7108  3s   -859.1081  3p   -712.0838
       3d   -485.8127  4s   -136.3803  4p    -91.4727

       N       E                     dE             d eps       ncg     rms          rms(c)
DAV:  10    -0.135043340921E+04   -0.52925E-04   -0.33130E-03  6808   0.162E-01    0.144E-01
DAV:  11    -0.135043337785E+04    0.31361E-04   -0.73655E-05  2888   0.283E-02
   1 F= -.13504334E+04 E0= -.13504334E+04  d E =-.437291E-20
```

VASP's list of core levels for the supercell without the hole has it at -485.8127 eV. So the hole adds (-1350.433) − (-1103.051) + (-485.813) + 0.550 = -732.645 eV to the level's depth.

A hole in Sn6's 3d shell, on a 2×2×2 mesh. The settings with the hole are below, and then the last cycles without it and with it.

```
ENCUT = 450
LREAL = Auto
NBANDS = 320
ISMEAR = 0
SIGMA = 0.03
NELECT = 610.0
METAGGA = R2SCAN
ICORELEVEL = 2
CLNT = 3
CLN = 3
CLL = 2
CLZ = 1

       N       E                     dE             d eps       ncg     rms          rms(c)
DAV:   9    -0.110304588336E+04    0.12873E-03   -0.13132E-03  5808   0.146E-01    0.362E-02
DAV:  10    -0.110304587745E+04    0.59125E-05   -0.23044E-04  3384   0.528E-02
   1 F= -.11030459E+04 E0= -.11030459E+04  d E =-.109098E-10
the core state eigenenergies are
  73-  1s -29120.0777  2s  -4416.7518  2p  -3970.5638  3s   -858.9564  3p   -711.9321
       3d   -485.6612  4s   -136.2233  4p    -91.3156

       N       E                     dE             d eps       ncg     rms          rms(c)
DAV:  12    -0.135055424759E+04    0.91560E-03   -0.49503E-03  7488   0.214E-01    0.102E-01
DAV:  13    -0.135055417717E+04    0.70420E-04   -0.69673E-04  5480   0.799E-02
   1 F= -.13505542E+04 E0= -.13505542E+04  d E =-.367573E-24
```

VASP's list of core levels for the supercell without the hole has it at -485.6612 eV. So the hole adds (-1350.554) − (-1103.046) + (-485.661) + 0.550 = -732.620 eV to the level's depth.

A hole in Sn11's 3d shell, on a 2×2×2 mesh. The settings with the hole are below, and then the last cycles without it and with it.

```
ENCUT = 450
LREAL = Auto
NBANDS = 320
ISMEAR = 0
SIGMA = 0.03
NELECT = 610.0
METAGGA = R2SCAN
ICORELEVEL = 2
CLNT = 3
CLN = 3
CLL = 2
CLZ = 1

       N       E                     dE             d eps       ncg     rms          rms(c)
DAV:   8    -0.110304434328E+04    0.20667E-03   -0.23695E-04  3320   0.800E-02    0.232E-02
DAV:   9    -0.110304427254E+04    0.70734E-04   -0.67684E-04  5376   0.106E-01
   1 F= -.11030443E+04 E0= -.11030443E+04  d E =-.411765E-20
the core state eigenenergies are
  73-  1s -29119.7943  2s  -4416.4724  2p  -3970.2840  3s   -858.6797  3p   -711.6554
       3d   -485.3844  4s   -135.9512  4p    -91.0442

       N       E                     dE             d eps       ncg     rms          rms(c)
DAV:  16    -0.135082582964E+04    0.15948E-03   -0.27944E-03  7256   0.202E-01    0.702E-02
DAV:  17    -0.135082585902E+04   -0.29377E-04   -0.60910E-04  5168   0.644E-02
   1 F= -.13508259E+04 E0= -.13508259E+04  d E =-.666232E-13
```

VASP's list of core levels for the supercell without the hole has it at -485.3844 eV. So the hole adds (-1350.826) − (-1103.044) + (-485.384) + 0.550 = -732.616 eV to the level's depth.

| Site | Depth (eV) | Hole taken from | What it adds (eV) | Sum (eV) |
| --- | --- | --- | --- | --- |
| F1 | 669.323 | F1 | -845.584 | -176.261 |
| F2 | 668.616 | F29 | -845.161 | -176.545 |
| F3 | 668.640 | F29 | -845.161 | -176.521 |
| F4 | 668.808 | F27 | -845.629 | -176.821 |
| F5 | 668.858 | F27 | -845.629 | -176.771 |
| F6 | 668.791 | F27 | -845.629 | -176.838 |
| F7 | 668.446 | F29 | -845.161 | -176.716 |
| F8 | 668.487 | F8 | -845.822 | -177.335 |
| F9 | 668.750 | F27 | -845.629 | -176.879 |
| F10 | 668.498 | F29 | -845.161 | -176.664 |
| F11 | 668.526 | F29 | -845.161 | -176.635 |
| F12 | 668.329 | F29 | -845.161 | -176.832 |
| F13 | 669.027 | F1 | -845.584 | -176.557 |
| F14 | 668.738 | F27 | -845.629 | -176.891 |
| F15 | 668.608 | F27 | -845.629 | -177.021 |
| F16 | 669.239 | F1 | -845.584 | -176.344 |
| F17 | 668.989 | F27 | -845.629 | -176.640 |
| F18 | 669.218 | F1 | -845.584 | -176.366 |
| F19 | 668.510 | F29 | -845.161 | -176.651 |
| F20 | 668.622 | F29 | -845.161 | -176.540 |
| F21 | 668.541 | F29 | -845.161 | -176.620 |
| F22 | 669.216 | F1 | -845.584 | -176.368 |
| F23 | 668.335 | F29 | -845.161 | -176.826 |
| F24 | 668.689 | F27 | -845.629 | -176.940 |
| F25 | 668.960 | F27 | -845.629 | -176.669 |
| F26 | 668.792 | F27 | -845.629 | -176.837 |
| F27 | 668.693 | F27 | -845.629 | -176.936 |
| F28 | 668.516 | F29 | -845.161 | -176.645 |
| F29 | 668.270 | F29 | -845.161 | -176.892 |
| F30 | 668.859 | F27 | -845.629 | -176.769 |
| K1 | 283.775 | K1 | -422.156 | -138.381 |
| K2 | 283.784 | K3 | -422.154 | -138.371 |
| K3 | 283.769 | K3 | -422.154 | -138.386 |
| K4 | 283.882 | K4 | -422.136 | -138.253 |
| K5 | 284.221 | K5 | -422.085 | -137.864 |
| K6 | 284.028 | K4 | -422.136 | -138.107 |
| Sn1 | 485.385 | Sn1 | -732.645 | -247.260 |
| Sn2 | 485.326 | Sn1 | -732.645 | -247.320 |
| Sn3 | 485.180 | Sn6 | -732.620 | -247.440 |
| Sn4 | 485.206 | Sn1 | -732.645 | -247.440 |
| Sn5 | 485.018 | Sn11 | -732.616 | -247.598 |
| Sn6 | 485.241 | Sn6 | -732.620 | -247.379 |
| Sn7 | 485.344 | Sn1 | -732.645 | -247.301 |
| Sn8 | 485.249 | Sn6 | -732.620 | -247.371 |
| Sn9 | 485.283 | Sn1 | -732.645 | -247.363 |
| Sn10 | 485.117 | Sn6 | -732.620 | -247.503 |
| Sn11 | 484.963 | Sn11 | -732.616 | -247.653 |
| Sn12 | 485.209 | Sn1 | -732.645 | -247.436 |

### Rb2SnF6, a competing phase

Within 0.02 Å its space group is P-3m1, and its cell of 9 atoms has these vectors in Å, which fix x, y and z: a₁ = (0.0000, 0.0000, 4.7212); a₂ = (5.9945, 0.0000, 0.0000); a₃ = (-2.9973, 5.1914, 0.0000). Each atom's number in VASP's tables for this cell (a supercell has its own), its site and its fractional coordinates are:

(This output is printed above, under “NMR shieldings of KRbAgSn3F9, polymorph F1”.)

(This table is printed above, under “NMR shieldings of KRbAgSn3F9, polymorph F1”.)

The ground state in r²SCAN, on a 5×5×5 mesh, where the highest filled level is at -1.8710 and the lowest empty one at 4.6658 eV. Its core levels, by atom, are:

```
       N       E                     dE             d eps       ncg     rms          rms(c)
DAV:  11    -0.102694109819E+03    0.65435E-06   -0.34564E-06  2072   0.140E-02
   1 F= -.10269411E+03 E0= -.10269411E+03  d E =-.431123E-12

the core state eigenenergies are
   1-  1s   -667.7919
   2-  1s   -667.7919
   3-  1s   -667.7919
   4-  1s   -667.7919
   5-  1s   -667.7919
   6-  1s   -667.7919
   7-  1s -15106.1459  2s  -2028.2190  2p  -1801.9076  3s   -302.0913  3p   -228.2263
       3d   -105.6473
   8-  1s -15106.1459  2s  -2028.2190  2p  -1801.9076  3s   -302.0913  3p   -228.2263
       3d   -105.6473
   9-  1s -29119.0057  2s  -4415.5861  2p  -3969.3941  3s   -857.9016  3p   -710.8763
       3d   -484.5906  4s   -135.3682  4p    -90.4742
```

The ground state in LAK, on a 5×5×5 mesh, where the highest filled level is at -1.8722 and the lowest empty one at 4.7124 eV. Its core levels, by atom, are:

```
       N       E                     dE             d eps       ncg     rms          rms(c)
DAV:  20     0.270708470799E+02    0.94181E-07   -0.81252E-06  2224   0.169E-02
   1 F= 0.27070847E+02 E0= 0.27070847E+02  d E =-.144176E-23

the core state eigenenergies are
   1-  1s   -668.7473
   2-  1s   -668.7473
   3-  1s   -668.7473
   4-  1s   -668.7473
   5-  1s   -668.7473
   6-  1s   -668.7473
   7-  1s -15122.0500  2s  -2036.4977  2p  -1811.0715  3s   -305.9495  3p   -231.8451
       3d   -108.7064
   8-  1s -15122.0500  2s  -2036.4977  2p  -1811.0715  3s   -305.9495  3p   -231.8451
       3d   -108.7064
   9-  1s -29141.1101  2s  -4427.8249  2p  -3982.6653  3s   -862.6357  3p   -715.6971
       3d   -489.9030  4s   -137.4776  4p    -92.4685
```

A level's depth is the highest filled level less its own energy:

| Site | Shell | Depth in r²SCAN (eV) | Depth in LAK (eV) |
| --- | --- | --- | --- |
| F1 | 1s | 665.921 | 666.875 |
| Rb1 | 3d | 103.776 | 106.834 |
| Sn1 | 3d | 482.720 | 488.031 |

Its holes are made in a supercell of 54 atoms, in which a hole's images lie at least 10.4 Å away. The electron leaves the cell, whose charge a uniform background cancels.

The charge's images are screened by the electrons' permittivity, which r²SCAN gives, for independent particles and at zero frequency, as:

```
  frequency dependent      REAL DIELECTRIC FUNCTION (independent particle, no local field effects) density-density
     E(ev)        X           Y           Z          XY          YZ          ZX
  --------------------------------------------------------------------------------------------------------------
    0.000000    2.237491    2.237491    2.192721   -0.000000    0.000000   -0.000000
```

With it, Ewald's sum for a point charge in this supercell gives 0.974 eV, which the images have taken off the hole's energy and is added back.

A hole in F1's 1s shell, on a 2×2×2 mesh. The settings with the hole are below, and then the last cycles without it and with it.

```
ENCUT = 450
LREAL = Auto
NBANDS = 189
ISMEAR = 0
SIGMA = 0.03
METAGGA = R2SCAN
ICORELEVEL = 2
CLNT = 1
CLN = 1
CLL = 0
CLZ = 1
NELECT = 360.0

       N       E                     dE             d eps       ncg     rms          rms(c)
DAV:   7    -0.588839130343E+03   -0.12038E-03   -0.73793E-05  1792   0.591E-02    0.888E-03
DAV:   8    -0.588839116319E+03    0.14024E-04   -0.28019E-05  1632   0.344E-02
   1 F= -.58883912E+03 E0= -.58883912E+03  d E =-.165088E-14
the core state eigenenergies are
   1-  1s   -670.5173

       N       E                     dE             d eps       ncg     rms          rms(c)
DAV:  12    -0.763964934678E+03    0.13628E-03   -0.15280E-03  2992   0.167E-01    0.490E-02
DAV:  13    -0.763964951793E+03   -0.17115E-04   -0.24277E-04  2512   0.554E-02
   1 F= -.76396495E+03 E0= -.76396495E+03  d E =-.498239E-32
```

VASP's list of core levels for the supercell without the hole has it at -670.5173 eV. So the hole adds (-763.965) − (-588.839) + (-670.517) + 0.974 = -844.669 eV to the level's depth.

A hole in Rb1's 3d shell, on a 2×2×2 mesh. The settings with the hole are below, and then the last cycles without it and with it.

```
ENCUT = 450
LREAL = Auto
NBANDS = 190
ISMEAR = 0
SIGMA = 0.03
NELECT = 362.0
METAGGA = R2SCAN
ICORELEVEL = 2
CLNT = 2
CLN = 3
CLL = 2
CLZ = 1

       N       E                     dE             d eps       ncg     rms          rms(c)
DAV:   9    -0.591139937375E+03    0.58024E-04   -0.27769E-04  1296   0.117E-01    0.767E-02
DAV:  10    -0.591139921763E+03    0.15612E-04   -0.14743E-04  1040   0.339E-02
   1 F= -.59113992E+03 E0= -.59113992E+03  d E =-.228682E-13
the core state eigenenergies are
  37-  1s -15108.4259  2s  -2030.4991  2p  -1804.1877  3s   -304.3714  3p   -230.5064
       3d   -107.9274

       N       E                     dE             d eps       ncg     rms          rms(c)
DAV:  14    -0.693400032808E+03    0.25395E-03   -0.50424E-04  1512   0.749E-02    0.660E-01
DAV:  15    -0.693399980914E+03    0.51895E-04   -0.59682E-05   928   0.235E-02
   1 F= -.69339998E+03 E0= -.69339998E+03  d E =-.722165E-15
```

VASP's list of core levels for the supercell without the hole has it at -107.9274 eV. So the hole adds (-693.400) − (-591.140) + (-107.927) + 0.974 = -209.214 eV to the level's depth.

A hole in Sn1's 3d shell, on a 2×2×2 mesh. The settings with the hole are below, and then the last cycles without it and with it.

```
ENCUT = 450
LREAL = Auto
NBANDS = 194
ISMEAR = 0
SIGMA = 0.03
NELECT = 370.0
METAGGA = R2SCAN
ICORELEVEL = 2
CLNT = 3
CLN = 3
CLL = 2
CLZ = 1

       N       E                     dE             d eps       ncg     rms          rms(c)
DAV:   7    -0.588723851785E+03   -0.94590E-04   -0.51282E-05  1000   0.383E-02    0.783E-03
DAV:   8    -0.588723855181E+03   -0.33962E-05   -0.11990E-05   912   0.389E-02
   1 F= -.58872386E+03 E0= -.58872386E+03  d E =-.874301E-22
the core state eigenenergies are
  49-  1s -29121.4913  2s  -4418.0735  2p  -3971.8813  3s   -860.3905  3p   -713.3652
       3d   -487.0794  4s   -137.8600  4p    -92.9664

       N       E                     dE             d eps       ncg     rms          rms(c)
DAV:  12    -0.834615458803E+03   -0.10697E-03   -0.26936E-03  2216   0.204E-01    0.733E-02
DAV:  13    -0.834615429388E+03    0.29415E-04   -0.30754E-04  1704   0.111E-01
   1 F= -.83461543E+03 E0= -.83461543E+03  d E =-.269940E-16
```

VASP's list of core levels for the supercell without the hole has it at -487.0794 eV. So the hole adds (-834.615) − (-588.724) + (-487.079) + 0.974 = -731.997 eV to the level's depth.

| Site | Depth (eV) | Hole taken from | What it adds (eV) | Sum (eV) |
| --- | --- | --- | --- | --- |
| F1 | 665.921 | F1 | -844.669 | -178.749 |
| Rb1 | 103.776 | Rb1 | -209.214 | -105.437 |
| Sn1 | 482.720 | Sn1 | -731.997 | -249.278 |

### SnF2, a competing phase

Within 0.02 Å its space group is C2/c, and its cell of 24 atoms has these vectors in Å, which fix x, y and z: a₁ = (0.0000, -4.7285, 0.0000); a₂ = (-6.5405, 2.3642, -0.0264); a₃ = (-2.0847, 2.3642, -12.9191). Each atom's number in VASP's tables for this cell (a supercell has its own), its site and its fractional coordinates are:

(This output is printed above, under “Field gradients at the nuclei of KRbAgSn3F9, polymorph F1”.)

(This table is printed above, under “NMR shieldings of KRbAgSn3F9, polymorph F1”.)

The ground state in r²SCAN, on a 5×4×2 mesh, where the highest filled level is at 2.0107 and the lowest empty one at 5.3591 eV. Its core levels, by atom, are:

```
       N       E                     dE             d eps       ncg     rms          rms(c)
DAV:  12    -0.305423385620E+03    0.11931E-05   -0.23132E-06  4376   0.431E-02
   1 F= -.30542339E+03 E0= -.30542339E+03  d E =-.915391E-19

the core state eigenenergies are
   1-  1s   -667.2353
   2-  1s   -667.2354
   3-  1s   -667.2353
   4-  1s   -667.2354
   5-  1s   -667.4187
   6-  1s   -667.4186
   7-  1s   -667.4187
   8-  1s   -667.4186
   9-  1s   -667.1706
  10-  1s   -667.1705
  11-  1s   -667.1706
  12-  1s   -667.1705
  13-  1s   -667.2391
  14-  1s   -667.2391
  15-  1s   -667.2391
  16-  1s   -667.2391
  17-  1s -29117.9514  2s  -4414.6265  2p  -3968.4388  3s   -856.8287  3p   -709.8044
       3d   -483.5336  4s   -134.0943  4p    -89.1872
  18-  1s -29117.9514  2s  -4414.6265  2p  -3968.4387  3s   -856.8287  3p   -709.8044
       3d   -483.5336  4s   -134.0943  4p    -89.1872
  19-  1s -29117.9514  2s  -4414.6265  2p  -3968.4388  3s   -856.8287  3p   -709.8044
       3d   -483.5336  4s   -134.0943  4p    -89.1872
  20-  1s -29117.9514  2s  -4414.6265  2p  -3968.4387  3s   -856.8287  3p   -709.8044
       3d   -483.5336  4s   -134.0943  4p    -89.1872
  21-  1s -29118.0256  2s  -4414.7053  2p  -3968.5174  3s   -856.9068  3p   -709.8825
       3d   -483.6121  4s   -134.1699  4p    -89.2630
  22-  1s -29118.0255  2s  -4414.7052  2p  -3968.5173  3s   -856.9068  3p   -709.8825
       3d   -483.6120  4s   -134.1699  4p    -89.2629
  23-  1s -29118.0256  2s  -4414.7053  2p  -3968.5174  3s   -856.9068  3p   -709.8825
       3d   -483.6121  4s   -134.1699  4p    -89.2630
  24-  1s -29118.0255  2s  -4414.7052  2p  -3968.5173  3s   -856.9068  3p   -709.8825
       3d   -483.6120  4s   -134.1699  4p    -89.2629
```

The ground state in LAK, on a 5×4×2 mesh, where the highest filled level is at 2.2511 and the lowest empty one at 5.6272 eV. Its core levels, by atom, are:

```
       N       E                     dE             d eps       ncg     rms          rms(c)
DAV:  16     0.140463588951E+03    0.38486E-06   -0.16418E-06  4184   0.395E-02
   1 F= 0.14046359E+03 E0= 0.14046359E+03  d E =-.131186E-20

the core state eigenenergies are
   1-  1s   -668.0252
   2-  1s   -668.0252
   3-  1s   -668.0252
   4-  1s   -668.0252
   5-  1s   -668.2016
   6-  1s   -668.2016
   7-  1s   -668.2016
   8-  1s   -668.2016
   9-  1s   -667.9730
  10-  1s   -667.9730
  11-  1s   -667.9730
  12-  1s   -667.9730
  13-  1s   -668.0561
  14-  1s   -668.0562
  15-  1s   -668.0561
  16-  1s   -668.0562
  17-  1s -29139.8777  2s  -4426.6961  2p  -3981.5415  3s   -861.4049  3p   -714.4663
       3d   -488.6829  4s   -136.0075  4p    -90.9933
  18-  1s -29139.8782  2s  -4426.6966  2p  -3981.5420  3s   -861.4054  3p   -714.4669
       3d   -488.6834  4s   -136.0080  4p    -90.9938
  19-  1s -29139.8777  2s  -4426.6961  2p  -3981.5415  3s   -861.4049  3p   -714.4663
       3d   -488.6829  4s   -136.0075  4p    -90.9933
  20-  1s -29139.8782  2s  -4426.6966  2p  -3981.5420  3s   -861.4054  3p   -714.4669
       3d   -488.6834  4s   -136.0080  4p    -90.9938
  21-  1s -29139.9373  2s  -4426.7608  2p  -3981.6058  3s   -861.4737  3p   -714.5352
       3d   -488.7515  4s   -136.0826  4p    -91.0699
  22-  1s -29139.9378  2s  -4426.7614  2p  -3981.6063  3s   -861.4743  3p   -714.5357
       3d   -488.7520  4s   -136.0831  4p    -91.0705
  23-  1s -29139.9373  2s  -4426.7608  2p  -3981.6058  3s   -861.4737  3p   -714.5352
       3d   -488.7515  4s   -136.0826  4p    -91.0699
  24-  1s -29139.9378  2s  -4426.7614  2p  -3981.6063  3s   -861.4743  3p   -714.5357
       3d   -488.7520  4s   -136.0831  4p    -91.0705
```

A level's depth is the highest filled level less its own energy:

| Site | Shell | Depth in r²SCAN (eV) | Depth in LAK (eV) |
| --- | --- | --- | --- |
| F1 | 1s | 669.246 | 670.276 |
| F2 | 1s | 669.429 | 670.453 |
| F3 | 1s | 669.181 | 670.224 |
| F4 | 1s | 669.250 | 670.307 |
| Sn1 | 3d | 485.544 | 490.934 |
| Sn2 | 3d | 485.623 | 491.003 |

Its holes are made in a supercell of 72 atoms, in which a hole's images lie at least 9.6 Å away. The electron leaves the cell, whose charge a uniform background cancels.

The charge's images are screened by the electrons' permittivity, which r²SCAN gives, for independent particles and at zero frequency, as:

```
  frequency dependent      REAL DIELECTRIC FUNCTION (independent particle, no local field effects) density-density
     E(ev)        X           Y           Z          XY          YZ          ZX
  --------------------------------------------------------------------------------------------------------------
    0.000000    3.892909    3.480209    3.818318   -0.000000   -0.000000    0.177677
```

With it, Ewald's sum for a point charge in this supercell gives 0.504 eV, which the images have taken off the hole's energy and is added back.

A hole in F2's 1s shell, on a 2×2×2 mesh. The settings with the hole are below, and then the last cycles without it and with it.

```
ENCUT = 450
LREAL = Auto
NBANDS = 227
ISMEAR = 0
SIGMA = 0.03
METAGGA = R2SCAN
ICORELEVEL = 2
CLNT = 1
CLN = 1
CLL = 0
CLZ = 1
NELECT = 432.0

       N       E                     dE             d eps       ncg     rms          rms(c)
DAV:   7    -0.917294073884E+03    0.29427E-03   -0.11687E-03  4768   0.191E-01    0.376E-02
DAV:   8    -0.917294045571E+03    0.28314E-04   -0.67863E-04  4888   0.912E-02
   1 F= -.91729405E+03 E0= -.91729405E+03  d E =-.257243E-16
the core state eigenenergies are
   1-  1s   -668.2836

       N       E                     dE             d eps       ncg     rms          rms(c)
DAV:  13    -0.109543171637E+04   -0.99889E-04   -0.90978E-04  3896   0.972E-02    0.619E-02
DAV:  14    -0.109543176619E+04   -0.49814E-04   -0.69229E-04  3544   0.947E-02
   1 F= -.10954318E+04 E0= -.10954318E+04  d E =-.143353E-18
```

VASP's list of core levels for the supercell without the hole has it at -668.2836 eV. So the hole adds (-1095.432) − (-917.294) + (-668.284) + 0.504 = -845.918 eV to the level's depth.

A hole in F3's 1s shell, on a 2×2×2 mesh. The settings with the hole are below, and then the last cycles without it and with it.

```
ENCUT = 450
LREAL = Auto
NBANDS = 227
ISMEAR = 0
SIGMA = 0.03
METAGGA = R2SCAN
ICORELEVEL = 2
CLNT = 1
CLN = 1
CLL = 0
CLZ = 1
NELECT = 432.0

       N       E                     dE             d eps       ncg     rms          rms(c)
DAV:   7    -0.917294204288E+03    0.33242E-03   -0.13629E-03  4896   0.208E-01    0.369E-02
DAV:   8    -0.917294189444E+03    0.14843E-04   -0.61796E-04  4520   0.836E-02
   1 F= -.91729419E+03 E0= -.91729419E+03  d E =-.125487E-16
the core state eigenenergies are
   1-  1s   -668.0383

       N       E                     dE             d eps       ncg     rms          rms(c)
DAV:  14    -0.109553276926E+04   -0.72443E-04   -0.45803E-04  3384   0.756E-02    0.613E-02
DAV:  15    -0.109553278505E+04   -0.15790E-04   -0.19588E-04  2472   0.622E-02
   1 F= -.10955328E+04 E0= -.10955328E+04  d E =-.283823E-33
```

VASP's list of core levels for the supercell without the hole has it at -668.0383 eV. So the hole adds (-1095.533) − (-917.294) + (-668.038) + 0.504 = -845.773 eV to the level's depth.

A hole in Sn1's 3d shell, on a 2×2×2 mesh. The settings with the hole are below, and then the last cycles without it and with it.

```
ENCUT = 450
LREAL = Auto
NBANDS = 232
ISMEAR = 0
SIGMA = 0.03
NELECT = 442.0
METAGGA = R2SCAN
ICORELEVEL = 2
CLNT = 2
CLN = 3
CLL = 2
CLZ = 1

       N       E                     dE             d eps       ncg     rms          rms(c)
DAV:   7    -0.917261127543E+03   -0.77871E-04   -0.31146E-04  2960   0.658E-02    0.250E-02
DAV:   8    -0.917261085785E+03    0.41759E-04   -0.40749E-05  2240   0.917E-02
   1 F= -.91726109E+03 E0= -.91726109E+03  d E =-.705424E-16
the core state eigenenergies are
  49-  1s -29118.5088  2s  -4415.1837  2p  -3968.9960  3s   -857.3856  3p   -710.3614
       3d   -484.0906  4s   -134.6507  4p    -89.7437

       N       E                     dE             d eps       ncg     rms          rms(c)
DAV:  14    -0.116643384743E+04    0.10579E-03   -0.16341E-03  5304   0.151E-01    0.402E-02
DAV:  15    -0.116643378687E+04    0.60560E-04   -0.22795E-04  2848   0.122E-01
   1 F= -.11664338E+04 E0= -.11664338E+04  d E =-.899665E-26
```

VASP's list of core levels for the supercell without the hole has it at -484.0906 eV. So the hole adds (-1166.434) − (-917.261) + (-484.091) + 0.504 = -732.760 eV to the level's depth.

A hole in Sn2's 3d shell, on a 2×2×2 mesh. The settings with the hole are below, and then the last cycles without it and with it.

```
ENCUT = 450
LREAL = Auto
NBANDS = 232
ISMEAR = 0
SIGMA = 0.03
NELECT = 442.0
METAGGA = R2SCAN
ICORELEVEL = 2
CLNT = 2
CLN = 3
CLL = 2
CLZ = 1

       N       E                     dE             d eps       ncg     rms          rms(c)
DAV:   7    -0.917274119039E+03   -0.17086E-03   -0.40588E-04  3400   0.723E-02    0.253E-02
DAV:   8    -0.917274108699E+03    0.10340E-04   -0.33825E-05  2232   0.666E-02
   1 F= -.91727411E+03 E0= -.91727411E+03  d E =-.201590E-13
the core state eigenenergies are
  49-  1s -29118.5866  2s  -4415.2659  2p  -3969.0780  3s   -857.4667  3p   -710.4424
       3d   -484.1720  4s   -134.7285  4p    -89.8215

       N       E                     dE             d eps       ncg     rms          rms(c)
DAV:  13    -0.116636551126E+04    0.10120E-03   -0.34331E-04  2880   0.150E-01    0.362E-02
DAV:  14    -0.116636551818E+04   -0.69167E-05   -0.30677E-04  3288   0.895E-02
   1 F= -.11663655E+04 E0= -.11663655E+04  d E =-.218870E-29
```

VASP's list of core levels for the supercell without the hole has it at -484.1720 eV. So the hole adds (-1166.366) − (-917.274) + (-484.172) + 0.504 = -732.760 eV to the level's depth.

| Site | Depth (eV) | Hole taken from | What it adds (eV) | Sum (eV) |
| --- | --- | --- | --- | --- |
| F1 | 669.246 | F3 | -845.773 | -176.527 |
| F2 | 669.429 | F2 | -845.918 | -176.488 |
| F3 | 669.181 | F3 | -845.773 | -176.592 |
| F4 | 669.250 | F3 | -845.773 | -176.523 |
| Sn1 | 485.544 | Sn1 | -732.760 | -247.215 |
| Sn2 | 485.623 | Sn2 | -732.760 | -247.137 |

### Ag, a competing phase

Within 0.02 Å its space group is Fm-3m, and its cell of 1 atom has these vectors in Å, which fix x, y and z: a₁ = (0.0000, 2.0382, 2.0382); a₂ = (2.0382, 0.0000, 2.0382); a₃ = (2.0382, 2.0382, 0.0000). Each atom's number in VASP's tables for this cell (a supercell has its own), its site and its fractional coordinates are:

```
  1 Ag1   0.50000 0.50000 0.50000
```

| Site | Atoms in the cell | Neighbours (within 1.2 times either atom's nearest, as they are or scaled by covalent radii, with no atom but hydrogen between; a cation among anions lists only those) |
| --- | --- | --- |
| Ag1 | 1 | 12 Ag at 2.88 Å |

The ground state in r²SCAN, on a 14×14×14 mesh, where the Fermi level is at 7.2591 eV. Its core levels, by atom, are:

```
       N       E                     dE             d eps       ncg     rms          rms(c)
DAV:   9    -0.192454027454E+02    0.10417E-07   -0.12926E-08  2050   0.247E-03
   1 F= -.19245403E+02 E0= -.19244593E+02  d E =-.161924E-02

the core state eigenenergies are
   1-  1s -25425.2666  2s  -3758.7712  2p  -3376.4386  3s   -691.4762  3p   -564.6449
       3d   -364.5905
```

The ground state in LAK, on a 14×14×14 mesh, where the Fermi level is at 7.8200 eV. Its core levels, by atom, are:

```
       N       E                     dE             d eps       ncg     rms          rms(c)
DAV:   9     0.293468194097E+02    0.10500E-07   -0.53004E-08  2050   0.450E-03
   1 F= 0.29346819E+02 E0= 0.29347677E+02  d E =-.171577E-02

the core state eigenenergies are
   1-  1s -25446.1868  2s  -3770.0643  2p  -3388.7871  3s   -695.7918  3p   -568.9740
       3d   -369.1701
```

A level's depth is the Fermi level less its own energy:

| Site | Shell | Depth in r²SCAN (eV) | Depth in LAK (eV) |
| --- | --- | --- | --- |
| Ag1 | 3d | 371.850 | 376.990 |

Its holes are made in a supercell of 27 atoms, in which a hole's images lie at least 8.6 Å away. It has no gap, so the electron stays in the cell, at the Fermi level.

A hole in Ag1's 3d shell, on a 5×5×5 mesh. The settings with the hole are below, and then the last cycles without it and with it.

```
ENCUT = 450
LREAL = Auto
NBANDS = 165
ISMEAR = 0
SIGMA = 0.1
NELECT = 306.0
METAGGA = R2SCAN
ICORELEVEL = 2
CLNT = 1
CLN = 3
CLL = 2
CLZ = 1

       N       E                     dE             d eps       ncg     rms          rms(c)
DAV:   5    -0.574399924427E+03   -0.13233E-03   -0.10876E-03  7638   0.151E-01    0.162E-02
DAV:   6    -0.574399933184E+03   -0.87566E-05   -0.26106E-05  3689   0.309E-02
   1 F= -.57439993E+03 E0= -.57437677E+03  d E =-.463259E-01
the core state eigenenergies are
   1-  1s -25423.9433  2s  -3757.4801  2p  -3375.1428  3s   -690.2412  3p   -563.4098
       3d   -363.3511

       N       E                     dE             d eps       ncg     rms          rms(c)
DAV:  10    -0.997259953323E+03   -0.60398E-04   -0.10584E-04  4216   0.475E-02    0.255E-02
DAV:  11    -0.997259958418E+03   -0.50955E-05   -0.34777E-05  3906   0.451E-02
   1 F= -.99725996E+03 E0= -.99722874E+03  d E =-.624422E-01
```

VASP's list of core levels for the supercell without the hole has it at -363.3511 eV, and that run has its Fermi level at 8.5966 eV. So the hole adds (-997.229) − (-574.377) + (-363.351) − (8.597) = -794.800 eV to the level's depth.

| Site | Depth (eV) | Hole taken from | What it adds (eV) | Sum (eV) |
| --- | --- | --- | --- | --- |
| Ag1 | 371.850 | Ag1 | -794.800 | -422.950 |

### Shifts

The mean of F's sums in KSn2F5, weighted by atoms, is -176.711 eV. So F1's line lies at -176.531 − (-176.711) = +0.18 eV from it. The column without the hole is the same difference of the depths alone, and the error bar is how much that changes in LAK.

| Element | Reference | Mean of its sums (eV) |
| --- | --- | --- |
| F | KSn2F5 | -176.711 |
| K | KSn2F5 | -138.227 |
| Rb | Rb2SnF6 | -105.437 |
| Ag | Ag | -422.950 |
| Sn | KSn2F5 | -247.422 |

| Line | Phase | Site | Atoms | Reference | Shift (eV) | That shell's level, without the hole (eV) | Own hole |
| --- | --- | --- | --- | --- | --- | --- | --- |
| F 1s | F1-1 | F1 | 1 | KSn2F5 | +0.18 ± <0.01 | +0.52 | yes |
| F 1s | F1-1 | F2 | 1 | KSn2F5 | +0.49 ± 0.05 | +0.59 | yes |
| F 1s | F1-1 | F3 | 1 | KSn2F5 | +0.29 ± 0.02 | +0.43 | yes |
| F 1s | F1-1 | F4 | 1 | KSn2F5 | +0.55 ± 0.03 | +0.33 | yes |
| F 1s | F1-1 | F5 | 1 | KSn2F5 | +0.57 ± 0.04 | +0.35 | no |
| F 1s | F1-1 | F6 | 1 | KSn2F5 | +0.45 ± 0.02 | +0.23 | no |
| F 1s | F1-1 | F7 | 1 | KSn2F5 | +0.49 ± 0.05 | +0.58 | no |
| F 1s | F1-1 | F8 | 1 | KSn2F5 | +0.15 ± 0.02 | +0.24 | yes |
| F 1s | F1-1 | F9 | 1 | KSn2F5 | +0.44 ± 0.03 | +0.22 | no |
| F 1s | F1-1 | F10 | 1 | KSn2F5 | +0.18 ± <0.01 | +0.53 | no |
| F 1s | F1-1 | F11 | 1 | KSn2F5 | -0.02 ± 0.02 | +0.08 | no |
| F 1s | F1-1 | F12 | 1 | KSn2F5 | +0.14 ± 0.03 | +0.23 | no |
| F 1s | F1-1 | F13 | 1 | KSn2F5 | +0.44 ± 0.03 | +0.24 | no |
| F 1s | F1-1 | F14 | 1 | KSn2F5 | +0.44 ± 0.03 | +0.24 | yes |
| F 1s | F1-1 | F15 | 1 | KSn2F5 | +0.52 ± 0.03 | +0.32 | no |
| F 1s | F1-1 | F16 | 1 | KSn2F5 | -0.02 ± 0.02 | +0.08 | yes |
| F 1s | F1-1 | F17 | 1 | KSn2F5 | +0.28 ± 0.02 | +0.42 | no |
| F 1s | F1-1 | F18 | 1 | KSn2F5 | +0.58 ± 0.04 | +0.38 | no |
| F 1s | KSn2F5 | F1 | 1 | KSn2F5 | +0.45 ± 0.01 | +0.59 | yes |
| F 1s | KSn2F5 | F2 | 1 | KSn2F5 | +0.17 ± 0.01 | -0.11 | no |
| F 1s | KSn2F5 | F3 | 1 | KSn2F5 | +0.19 ± <0.01 | -0.09 | no |
| F 1s | KSn2F5 | F4 | 1 | KSn2F5 | -0.11 ± 0.01 | +0.08 | no |
| F 1s | KSn2F5 | F5 | 1 | KSn2F5 | -0.06 ± 0.03 | +0.13 | no |
| F 1s | KSn2F5 | F6 | 1 | KSn2F5 | -0.13 ± 0.02 | +0.06 | no |
| F 1s | KSn2F5 | F7 | 1 | KSn2F5 | +0.00 ± <0.01 | -0.28 | no |
| F 1s | KSn2F5 | F8 | 1 | KSn2F5 | -0.62 ± 0.03 | -0.24 | yes |
| F 1s | KSn2F5 | F9 | 1 | KSn2F5 | -0.17 ± <0.01 | +0.02 | no |
| F 1s | KSn2F5 | F10 | 1 | KSn2F5 | +0.05 ± 0.01 | -0.23 | no |
| F 1s | KSn2F5 | F11 | 1 | KSn2F5 | +0.08 ± <0.01 | -0.20 | no |
| F 1s | KSn2F5 | F12 | 1 | KSn2F5 | -0.12 ± <0.01 | -0.40 | no |
| F 1s | KSn2F5 | F13 | 1 | KSn2F5 | +0.15 ± 0.02 | +0.30 | no |
| F 1s | KSn2F5 | F14 | 1 | KSn2F5 | -0.18 ± 0.02 | +0.01 | no |
| F 1s | KSn2F5 | F15 | 1 | KSn2F5 | -0.31 ± 0.03 | -0.12 | no |
| F 1s | KSn2F5 | F16 | 1 | KSn2F5 | +0.37 ± <0.01 | +0.51 | no |
| F 1s | KSn2F5 | F17 | 1 | KSn2F5 | +0.07 ± <0.01 | +0.26 | no |
| F 1s | KSn2F5 | F18 | 1 | KSn2F5 | +0.35 ± 0.01 | +0.49 | no |
| F 1s | KSn2F5 | F19 | 1 | KSn2F5 | +0.06 ± <0.01 | -0.22 | no |
| F 1s | KSn2F5 | F20 | 1 | KSn2F5 | +0.17 ± <0.01 | -0.11 | no |
| F 1s | KSn2F5 | F21 | 1 | KSn2F5 | +0.09 ± 0.01 | -0.19 | no |
| F 1s | KSn2F5 | F22 | 1 | KSn2F5 | +0.34 ± 0.01 | +0.49 | no |
| F 1s | KSn2F5 | F23 | 1 | KSn2F5 | -0.12 ± <0.01 | -0.39 | no |
| F 1s | KSn2F5 | F24 | 1 | KSn2F5 | -0.23 ± 0.01 | -0.04 | no |
| F 1s | KSn2F5 | F25 | 1 | KSn2F5 | +0.04 ± 0.02 | +0.23 | no |
| F 1s | KSn2F5 | F26 | 1 | KSn2F5 | -0.13 ± <0.01 | +0.06 | no |
| F 1s | KSn2F5 | F27 | 1 | KSn2F5 | -0.23 ± 0.01 | -0.04 | yes |
| F 1s | KSn2F5 | F28 | 1 | KSn2F5 | +0.07 ± 0.01 | -0.21 | no |
| F 1s | KSn2F5 | F29 | 1 | KSn2F5 | -0.18 ± <0.01 | -0.46 | yes |
| F 1s | KSn2F5 | F30 | 1 | KSn2F5 | -0.06 ± 0.01 | +0.13 | no |
| F 1s | Rb2SnF6 | F1 | 6 | KSn2F5 | -2.04 ± 0.07 | -2.81 | yes |
| F 1s | SnF2 | F1 | 4 | KSn2F5 | +0.18 ± 0.01 | +0.52 | no |
| F 1s | SnF2 | F2 | 4 | KSn2F5 | +0.22 ± <0.01 | +0.70 | yes |
| F 1s | SnF2 | F3 | 4 | KSn2F5 | +0.12 ± 0.02 | +0.45 | yes |
| F 1s | SnF2 | F4 | 4 | KSn2F5 | +0.19 ± 0.03 | +0.52 | no |
| K 2p | F1-1 | K1 | 1 | KSn2F5 | +0.36 ± 0.04 | +0.41 | no |
| K 2p | F1-1 | K2 | 1 | KSn2F5 | +0.32 ± 0.04 | +0.37 | yes |
| K 2p | KSn2F5 | K1 | 1 | KSn2F5 | -0.15 ± <0.01 | -0.13 | yes |
| K 2p | KSn2F5 | K2 | 1 | KSn2F5 | -0.14 ± 0.01 | -0.13 | no |
| K 2p | KSn2F5 | K3 | 1 | KSn2F5 | -0.16 ± <0.01 | -0.14 | yes |
| K 2p | KSn2F5 | K4 | 1 | KSn2F5 | -0.03 ± <0.01 | -0.03 | yes |
| K 2p | KSn2F5 | K5 | 1 | KSn2F5 | +0.36 ± 0.01 | +0.31 | yes |
| K 2p | KSn2F5 | K6 | 1 | KSn2F5 | +0.12 ± 0.01 | +0.12 | no |
| Rb 3d | F1-1 | Rb1 | 1 | Rb2SnF6 | +2.50 ± 0.03 | +2.82 | yes |
| Rb 3d | F1-1 | Rb2 | 1 | Rb2SnF6 | +2.53 ± 0.03 | +2.86 | no |
| Ag 3d | F1-1 | Ag1 | 1 | Ag | -0.20 ± 0.09 | -1.56 | yes |
| Ag 3d | F1-1 | Ag2 | 1 | Ag | +0.10 ± 0.13 | -1.03 | yes |
| Sn 3d | F1-1 | Sn1 | 1 | KSn2F5 | +0.25 ± 0.02 | +0.67 | no |
| Sn 3d | F1-1 | Sn2 | 1 | KSn2F5 | +0.25 ± 0.05 | +0.47 | yes |
| Sn 3d | F1-1 | Sn3 | 1 | KSn2F5 | +0.30 ± 0.06 | +0.52 | no |
| Sn 3d | F1-1 | Sn4 | 1 | KSn2F5 | +0.26 ± 0.02 | +0.68 | yes |
| Sn 3d | F1-1 | Sn5 | 1 | KSn2F5 | +0.30 ± 0.06 | +0.53 | no |
| Sn 3d | F1-1 | Sn6 | 1 | KSn2F5 | +0.26 ± 0.05 | +0.48 | no |
| Sn 3d | KSn2F5 | Sn1 | 1 | KSn2F5 | +0.16 ± <0.01 | +0.18 | yes |
| Sn 3d | KSn2F5 | Sn2 | 1 | KSn2F5 | +0.10 ± 0.01 | +0.12 | no |
| Sn 3d | KSn2F5 | Sn3 | 1 | KSn2F5 | -0.02 ± <0.01 | -0.03 | no |
| Sn 3d | KSn2F5 | Sn4 | 1 | KSn2F5 | -0.02 ± <0.01 | +0.00 | no |
| Sn 3d | KSn2F5 | Sn5 | 1 | KSn2F5 | -0.18 ± <0.01 | -0.19 | no |
| Sn 3d | KSn2F5 | Sn6 | 1 | KSn2F5 | +0.04 ± <0.01 | +0.03 | yes |
| Sn 3d | KSn2F5 | Sn7 | 1 | KSn2F5 | +0.12 ± <0.01 | +0.13 | no |
| Sn 3d | KSn2F5 | Sn8 | 1 | KSn2F5 | +0.05 ± <0.01 | +0.04 | no |
| Sn 3d | KSn2F5 | Sn9 | 1 | KSn2F5 | +0.06 ± <0.01 | +0.07 | no |
| Sn 3d | KSn2F5 | Sn10 | 1 | KSn2F5 | -0.08 ± <0.01 | -0.09 | no |
| Sn 3d | KSn2F5 | Sn11 | 1 | KSn2F5 | -0.23 ± <0.01 | -0.25 | yes |
| Sn 3d | KSn2F5 | Sn12 | 1 | KSn2F5 | -0.01 ± <0.01 | +0.00 | no |
| Sn 3d | Rb2SnF6 | Sn1 | 1 | KSn2F5 | -1.86 ± 0.06 | -2.49 | yes |
| Sn 3d | SnF2 | Sn1 | 4 | KSn2F5 | +0.21 ± 0.02 | +0.33 | yes |
| Sn 3d | SnF2 | Sn2 | 4 | KSn2F5 | +0.29 ± 0.01 | +0.41 | yes |

The spacing of two elements' lines needs no valence top, and no correction for images while both holes stay compact, so its change from a competing phase is the surer mark. Its error bar is how much the same change, taken from the depths alone, differs in LAK.

| Lines | Phase | Competing phase | Difference of the mean sums (eV) | The same in the competing phase (eV) | Change (eV) |
| --- | --- | --- | --- | --- | --- |
| K 2p − F 1s | F1-1 | KSn2F5 | 38.483 | 38.484 | +0.00 ± 0.02 |
| Rb 3d − F 1s | F1-1 | Rb2SnF6 | 73.443 | 73.311 | +0.13 ± 0.02 |
| Sn 3d − F 1s | F1-1 | KSn2F5 | -70.784 | -70.711 | -0.07 ± 0.03 |
| Sn 3d − F 1s | F1-1 | Rb2SnF6 | -70.784 | -70.529 | -0.25 ± 0.03 |
| Sn 3d − F 1s | F1-1 | SnF2 | -70.784 | -70.643 | -0.14 ± 0.02 |
| Sn 3d − K 2p | F1-1 | KSn2F5 | -109.267 | -109.195 | -0.07 ± <0.01 |
| Sn 3d − Rb 3d | F1-1 | Rb2SnF6 | -144.227 | -143.840 | -0.39 ± 0.02 |

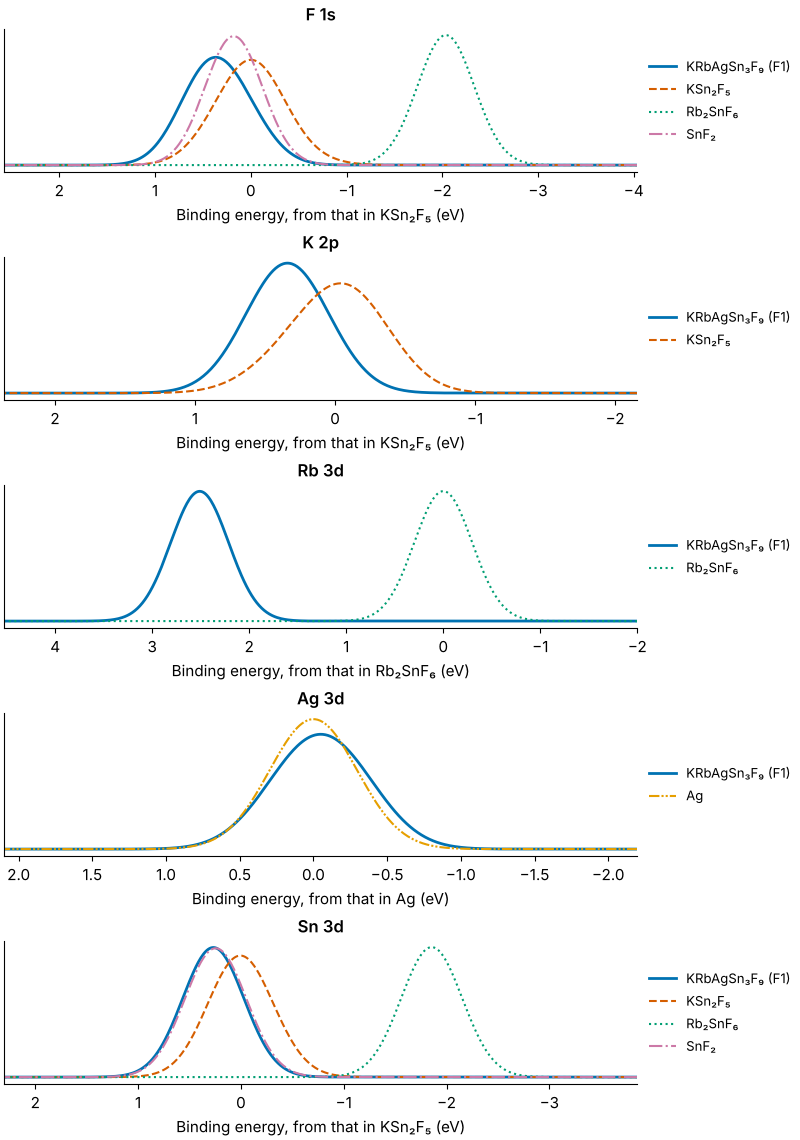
The core-level photoemission lines of KRbAgSn3F9 (F1) and of its competing phases, with a core hole, in r²SCAN. Each crystal's energies are counted from its own valence top, or Fermi level if it has no gap, so unless both are metals, an offset between two crystals' lines includes the difference between those zeros. Each panel's zero is the mean line of the phase that its axis names. Lines are drawn 0.7 eV wide, without spin–orbit partners or satellites.


Each is the whole time from the start to the converged result. Like runs can differ several times over from one machine to another.

```
```

## Valence photoemission of KRbAgSn3F9, polymorph F1

An X-ray ejects a valence electron from close to a nucleus, where its orbital is much as in the free atom. So the spectrum is the density of filled states, with each element's s, p, d and f parts weighted by that atomic shell's cross-section: I(E) = Σ (σ/s) × D(E), with s the share that is explained below. The weights fall at different rates as the photons harden, so two photon energies tell the orbitals apart.

The states are from r²SCAN, at a cutoff of 500 eV, on the structure that r²SCAN+rVV10 relaxed, and are repeated in LAK, a meta-GGA of another design, for an error bar. Their energies are Kohn–Sham levels, which put localised bands at too small a binding energy. Spin–orbit splitting, satellites, lifetimes and the angle of emission are left out. Spectra are broadened to 0.6 eV at half height.

A cross-section is for a whole electron, while D(E) counts only the part of each state that lies inside the atoms' spheres. So each cross-section is divided by the share of the free atom's orbital that lies inside the same sphere. That is rough where the share is small, as for a cation's empty outer shells.

Nothing bound by more than 34 eV is shown.

Ordering of polymorph F1: F1-1, P1, 30 atoms, standing for orderings with 66% of the polymorph's weight at 300 K. Taken as metals: Ag.

For reference, KSn2F5, Rb2SnF6, SnF2 and Ag are relaxed in the same way and put through the same calculation. They made up the lowest mixture of competing phases at 0 K in the learned potential of the structure search. DFT may favour another mixture, so a sample that split could hold other phases, with other spectra.

The cross-sections are calculated for free atoms in their ground configurations, in the Hartree–Fock–Slater model, without relativity. For each electron of a shell l they are σ = (4π²αω/3)[l R(l − 1)² + (l + 1) R(l + 1)²]/(2l + 1), with R the radial dipole integral to the continuum. Each orbital is given the cross-section of the element's outermost shell of that kind. Where the filled s or p shell beneath is in the valence too, states within 6 eV of that deep band's peak are given the deep shell's cross-section instead. A d or f part with no such shell in the valence is mostly the neighbours' tails, and gets no weight.

| Shell | Level in the free atom (eV) | Barns per electron at 1.5 keV | Barns per electron at 6 keV | Radius set for the sphere (Å) | Share inside it |
| --- | --- | --- | --- | --- | --- |
| F 2s | -35.9 | 1400 | 29.8 | 0.85 | 0.908 |
| F 2p | -17.0 | 126 | 0.679 | 0.85 | 0.846 |
| K 4s | -4.2 | 92.7 | 3.65 | 1.45 | 0.0918 |
| K 3s | -40.2 | 1890 | 75.2 | 1.45 | 0.992 |
| K 4p | -2.7 | 19.1 | 0.226 | 1.45 | 0.0236 |
| K 3p | -23.6 | 799 | 9.34 | 1.45 | 0.975 |
| Rb 5s | -4.0 | 94.8 | 5.84 | 1.45 | 0.0643 |
| Rb 4s | -35.6 | 1690 | 105 | 1.45 | 0.981 |
| Rb 5p | -2.5 | 39.7 | 1.16 | 1.45 | 0.0171 |
| Rb 4p | -20.1 | 1380 | 40.5 | 1.45 | 0.94 |
| Ag 5s | -6.4 | 271 | 18.3 | 1.45 | 0.375 |
| Ag 5p | -3.3 | 85 | 3.48 | 1.45 | 0.101 |
| Ag 4d | -12.7 | 2100 | 24.3 | 1.45 | 0.969 |
| Sn 5s | -12.5 | 621 | 42.6 | 1.39 | 0.665 |
| Sn 5p | -6.0 | 393 | 17.3 | 1.39 | 0.398 |
| Sn 4d | -34.4 | 3640 | 48 | 1.39 | 0.995 |
| K 3d | -1.8 | 2.96 | 0.00784 | 1.45 | 0.185 |
| Rb 4d | -1.8 | 39.5 | 0.28 | 1.45 | 0.128 |

### KRbAgSn3F9, polymorph F1, ordering F1-1

In r²SCAN, on a 4×4×3 mesh, the highest filled level is at 1.3675 eV. The settings and the last cycles are below, and then, as a sample of VASP's projections, those of the highest filled band at the first k-point. The atoms are 18 F, 2 K, 2 Rb, 2 Ag, 6 Sn, in that order.

```
ENCUT = 500
ISMEAR = 0
SIGMA = 0.03
METAGGA = R2SCAN
LORBIT = 1
RWIGS = 0.85 1.45 1.45 1.45 1.39

       N       E                     dE             d eps       ncg     rms          rms(c)
DAV:  12    -0.366986522553E+03   -0.29708E-04   -0.53625E-04 11784   0.201E-01    0.166E-01
DAV:  13    -0.366986541663E+03   -0.19111E-04   -0.25495E-04  8744   0.138E-01
   1 F= -.36698654E+03 E0= -.36698654E+03  d E =-.559177E-35

band   142 # energy    1.16110756 # occ.  2.00000000
ion      s     py     pz     px    dxy    dyz    dz2    dxz  x2-y2  fy3x2   fxyz   fyz2    fz3   fxz2   fzx2    fx3    tot
    1  0.000  0.000  0.001  0.005  0.000  0.000  0.000  0.000  0.000  0.000  0.000  0.000  0.000  0.000  0.000  0.000  0.006
    2  0.001  0.000  0.010  0.000  0.000  0.000  0.000  0.000  0.000  0.000  0.000  0.000  0.000  0.000  0.000  0.000  0.012
    3  0.000  0.008  0.003  0.015  0.000  0.000  0.000  0.000  0.000  0.000  0.000  0.000  0.000  0.000  0.000  0.000  0.025
    4  0.001  0.002  0.005  0.001  0.000  0.000  0.000  0.000  0.000  0.000  0.000  0.000  0.000  0.000  0.000  0.000  0.009
    5  0.000  0.001  0.005  0.002  0.000  0.000  0.000  0.000  0.000  0.000  0.000  0.000  0.000  0.000  0.000  0.000  0.008
    6  0.000  0.002  0.004  0.001  0.000  0.000  0.000  0.000  0.000  0.000  0.000  0.000  0.000  0.000  0.000  0.000  0.008
    7  0.001  0.000  0.010  0.000  0.000  0.000  0.000  0.000  0.000  0.000  0.000  0.000  0.000  0.000  0.000  0.000  0.012
    8  0.000  0.003  0.002  0.017  0.000  0.000  0.000  0.000  0.000  0.000  0.000  0.000  0.000  0.000  0.000  0.000  0.022
    9  0.001  0.001  0.006  0.002  0.000  0.000  0.000  0.000  0.000  0.000  0.000  0.000  0.000  0.000  0.000  0.000  0.010
   10  0.000  0.004  0.001  0.001  0.000  0.000  0.000  0.000  0.000  0.000  0.000  0.000  0.000  0.000  0.000  0.000  0.006
   11  0.001  0.000  0.000  0.001  0.000  0.000  0.000  0.000  0.000  0.000  0.000  0.000  0.000  0.000  0.000  0.000  0.002
   12  0.000  0.010  0.003  0.009  0.000  0.000  0.000  0.000  0.000  0.000  0.000  0.000  0.000  0.000  0.000  0.000  0.022
   13  0.000  0.000  0.004  0.003  0.000  0.000  0.000  0.000  0.000  0.000  0.000  0.000  0.000  0.000  0.000  0.000  0.007
   14  0.001  0.001  0.005  0.002  0.000  0.000  0.000  0.000  0.000  0.000  0.000  0.000  0.000  0.000  0.000  0.000  0.009
   15  0.000  0.000  0.005  0.003  0.000  0.000  0.000  0.000  0.000  0.000  0.000  0.000  0.000  0.000  0.000  0.000  0.008
   16  0.001  0.001  0.000  0.000  0.000  0.000  0.000  0.000  0.000  0.000  0.000  0.000  0.000  0.000  0.000  0.000  0.002
   17  0.000  0.007  0.003  0.016  0.000  0.000  0.000  0.000  0.000  0.000  0.000  0.000  0.000  0.000  0.000  0.000  0.025
   18  0.000  0.001  0.005  0.002  0.000  0.000  0.000  0.000  0.000  0.000  0.000  0.000  0.000  0.000  0.000  0.000  0.008
   19  0.001  0.000  0.000  0.000  0.000  0.000  0.000  0.000  0.000  0.000  0.000  0.000  0.000  0.000  0.000  0.000  0.001
   20  0.000  0.000  0.000  0.000  0.000  0.000  0.000  0.000  0.000  0.000  0.000  0.000  0.000  0.000  0.000  0.000  0.001
   21  0.000  0.000  0.000  0.000  0.000  0.000  0.000  0.000  0.000  0.000  0.000  0.000  0.000  0.000  0.000  0.000  0.000
   22  0.000  0.000  0.000  0.000  0.000  0.000  0.000  0.000  0.000  0.000  0.000  0.000  0.000  0.000  0.000  0.000  0.000
   23  0.011  0.007  0.000  0.004  0.000  0.001  0.104  0.001  0.000  0.000  0.000  0.000  0.000  0.000  0.000  0.000  0.128
   24  0.004  0.009  0.000  0.004  0.032  0.000  0.045  0.001  0.005  0.000  0.000  0.000  0.000  0.000  0.000  0.001  0.102
   25  0.046  0.004  0.000  0.012  0.000  0.000  0.000  0.000  0.000  0.000  0.000  0.000  0.000  0.001  0.000  0.000  0.063
   26  0.043  0.000  0.006  0.000  0.000  0.000  0.000  0.000  0.000  0.000  0.001  0.000  0.000  0.000  0.000  0.000  0.050
   27  0.044  0.000  0.007  0.000  0.000  0.000  0.000  0.000  0.000  0.000  0.000  0.000  0.000  0.000  0.000  0.000  0.052
   28  0.044  0.006  0.000  0.009  0.000  0.000  0.001  0.000  0.000  0.000  0.000  0.001  0.000  0.001  0.000  0.000  0.061
   29  0.040  0.000  0.006  0.000  0.000  0.000  0.000  0.000  0.000  0.000  0.000  0.000  0.000  0.000  0.000  0.000  0.048
   30  0.039  0.000  0.005  0.000  0.000  0.000  0.000  0.000  0.000  0.000  0.000  0.000  0.000  0.000  0.000  0.000  0.046
tot    0.281  0.067  0.096  0.110  0.033  0.002  0.150  0.002  0.006  0.000  0.002  0.001  0.001  0.002  0.000  0.001  0.754
```

In LAK, on a 4×4×3 mesh, the highest filled level is at 1.4885 eV. The settings and the last cycles are below, and then, as a sample of VASP's projections, those of the highest filled band at the first k-point. The atoms are 18 F, 2 K, 2 Rb, 2 Ag, 6 Sn, in that order.

```
ENCUT = 500
ISMEAR = 0
SIGMA = 0.03
METAGGA = LAK
LORBIT = 1
RWIGS = 0.85 1.45 1.45 1.45 1.39

       N       E                     dE             d eps       ncg     rms          rms(c)
DAV:  27     0.158369809027E+03   -0.22091E-03   -0.15724E-03 15240   0.271E-01    0.720E-02
DAV:  28     0.158369802015E+03   -0.70118E-05   -0.78494E-05  7160   0.111E-01
   1 F= 0.15836980E+03 E0= 0.15836980E+03  d E =-.615258E-12

band   142 # energy    1.27062542 # occ.  2.00000000
ion      s     py     pz     px    dxy    dyz    dz2    dxz  x2-y2  fy3x2   fxyz   fyz2    fz3   fxz2   fzx2    fx3    tot
    1  0.000  0.000  0.001  0.004  0.000  0.000  0.000  0.000  0.000  0.000  0.000  0.000  0.000  0.000  0.000  0.000  0.006
    2  0.001  0.000  0.010  0.000  0.000  0.000  0.000  0.000  0.000  0.000  0.000  0.000  0.000  0.000  0.000  0.000  0.011
    3  0.000  0.007  0.003  0.015  0.000  0.000  0.000  0.000  0.000  0.000  0.000  0.000  0.000  0.000  0.000  0.000  0.025
    4  0.000  0.002  0.005  0.001  0.000  0.000  0.000  0.000  0.000  0.000  0.000  0.000  0.000  0.000  0.000  0.000  0.008
    5  0.000  0.001  0.005  0.002  0.000  0.000  0.000  0.000  0.000  0.000  0.000  0.000  0.000  0.000  0.000  0.000  0.008
    6  0.000  0.002  0.004  0.001  0.000  0.000  0.000  0.000  0.000  0.000  0.000  0.000  0.000  0.000  0.000  0.000  0.008
    7  0.001  0.000  0.009  0.000  0.000  0.000  0.000  0.000  0.000  0.000  0.000  0.000  0.000  0.000  0.000  0.000  0.011
    8  0.000  0.003  0.002  0.017  0.000  0.000  0.000  0.000  0.000  0.000  0.000  0.000  0.000  0.000  0.000  0.000  0.023
    9  0.001  0.001  0.006  0.002  0.000  0.000  0.000  0.000  0.000  0.000  0.000  0.000  0.000  0.000  0.000  0.000  0.010
   10  0.000  0.004  0.001  0.001  0.000  0.000  0.000  0.000  0.000  0.000  0.000  0.000  0.000  0.000  0.000  0.000  0.006
   11  0.001  0.000  0.000  0.001  0.000  0.000  0.000  0.000  0.000  0.000  0.000  0.000  0.000  0.000  0.000  0.000  0.002
   12  0.000  0.010  0.003  0.009  0.000  0.000  0.000  0.000  0.000  0.000  0.000  0.000  0.000  0.000  0.000  0.000  0.022
   13  0.000  0.000  0.004  0.003  0.000  0.000  0.000  0.000  0.000  0.000  0.000  0.000  0.000  0.000  0.000  0.000  0.007
   14  0.001  0.001  0.005  0.002  0.000  0.000  0.000  0.000  0.000  0.000  0.000  0.000  0.000  0.000  0.000  0.000  0.008
   15  0.000  0.000  0.004  0.003  0.000  0.000  0.000  0.000  0.000  0.000  0.000  0.000  0.000  0.000  0.000  0.000  0.008
   16  0.001  0.000  0.000  0.000  0.000  0.000  0.000  0.000  0.000  0.000  0.000  0.000  0.000  0.000  0.000  0.000  0.002
   17  0.000  0.007  0.003  0.015  0.000  0.000  0.000  0.000  0.000  0.000  0.000  0.000  0.000  0.000  0.000  0.000  0.025
   18  0.000  0.001  0.004  0.001  0.000  0.000  0.000  0.000  0.000  0.000  0.000  0.000  0.000  0.000  0.000  0.000  0.007
   19  0.001  0.000  0.000  0.000  0.000  0.000  0.000  0.000  0.000  0.000  0.000  0.000  0.000  0.000  0.000  0.000  0.001
   20  0.001  0.000  0.000  0.000  0.000  0.000  0.000  0.000  0.000  0.000  0.000  0.000  0.000  0.000  0.000  0.000  0.001
   21  0.000  0.000  0.000  0.000  0.000  0.000  0.000  0.000  0.000  0.000  0.000  0.000  0.000  0.000  0.000  0.000  0.001
   22  0.000  0.000  0.000  0.000  0.000  0.000  0.000  0.000  0.000  0.000  0.000  0.000  0.000  0.000  0.000  0.000  0.001
   23  0.011  0.007  0.000  0.004  0.000  0.001  0.096  0.001  0.000  0.000  0.000  0.000  0.000  0.000  0.000  0.000  0.119
   24  0.004  0.009  0.000  0.004  0.031  0.000  0.045  0.001  0.005  0.000  0.000  0.000  0.000  0.000  0.000  0.001  0.102
   25  0.048  0.004  0.000  0.012  0.000  0.000  0.000  0.000  0.000  0.000  0.000  0.000  0.000  0.001  0.000  0.000  0.066
   26  0.044  0.000  0.006  0.000  0.000  0.000  0.000  0.000  0.000  0.000  0.001  0.000  0.000  0.000  0.000  0.000  0.052
   27  0.043  0.000  0.007  0.000  0.000  0.000  0.000  0.000  0.000  0.000  0.000  0.000  0.000  0.000  0.000  0.000  0.051
   28  0.046  0.006  0.000  0.009  0.000  0.000  0.001  0.000  0.000  0.000  0.000  0.001  0.000  0.001  0.000  0.000  0.064
   29  0.040  0.000  0.006  0.000  0.000  0.000  0.000  0.000  0.000  0.000  0.000  0.000  0.000  0.000  0.000  0.000  0.047
   30  0.040  0.000  0.005  0.000  0.000  0.000  0.000  0.000  0.000  0.000  0.000  0.000  0.000  0.000  0.000  0.000  0.047
tot    0.287  0.067  0.094  0.108  0.032  0.002  0.142  0.002  0.006  0.000  0.002  0.001  0.001  0.002  0.000  0.001  0.747
```

The filled states of r²SCAN, per eV and atom, summed from VASP's projections with a Gaussian of standard deviation 0.15 eV, and the two spectra in barns per eV and atom, are below. Rows with next to no filled states are left out.

| Binding energy (eV) | F s | F p | K s | K p | Rb s | Rb p | Ag s | Ag p | Ag d | Sn s | Sn p | Sn d | Sn f | At 1.5 keV | At 6 keV |
| --- | --- | --- | --- | --- | --- | --- | --- | --- | --- | --- | --- | --- | --- | --- | --- |
| -0.4 | 0.000 | 0.000 | 0.000 | 0.000 | 0.000 | 0.000 | 0.000 | 0.000 | 0.000 | 0.000 | 0.000 | 0.000 | 0.000 | 12 | 0.397 |
| -0.2 | 0.000 | 0.005 | 0.000 | 0.000 | 0.000 | 0.000 | 0.000 | 0.001 | 0.005 | 0.007 | 0.002 | 0.000 | 0.000 | 39.2 | 1.3 |
| 0.0 | 0.001 | 0.023 | 0.000 | 0.000 | 0.000 | 0.000 | 0.002 | 0.003 | 0.023 | 0.032 | 0.008 | 0.000 | 0.001 | 72.8 | 2.41 |
| 0.2 | 0.001 | 0.026 | 0.000 | 0.000 | 0.000 | 0.000 | 0.002 | 0.004 | 0.025 | 0.035 | 0.009 | 0.001 | 0.001 | 82 | 2.72 |
| 0.4 | 0.000 | 0.011 | 0.000 | 0.000 | 0.000 | 0.000 | 0.001 | 0.002 | 0.008 | 0.012 | 0.004 | 0.000 | 0.000 | 77.3 | 2.59 |
| 0.6 | 0.000 | 0.032 | 0.000 | 0.000 | 0.000 | 0.000 | 0.002 | 0.006 | 0.015 | 0.024 | 0.011 | 0.001 | 0.000 | 101 | 3.39 |
| 0.8 | 0.001 | 0.071 | 0.000 | 0.000 | 0.000 | 0.000 | 0.005 | 0.012 | 0.036 | 0.053 | 0.024 | 0.001 | 0.001 | 140 | 4.67 |
| 1.0 | 0.001 | 0.058 | 0.000 | 0.000 | 0.000 | 0.000 | 0.009 | 0.009 | 0.034 | 0.039 | 0.018 | 0.001 | 0.001 | 155 | 5.16 |
| 1.2 | 0.001 | 0.069 | 0.000 | 0.000 | 0.000 | 0.000 | 0.009 | 0.010 | 0.030 | 0.041 | 0.019 | 0.001 | 0.001 | 147 | 5 |
| 1.4 | 0.002 | 0.074 | 0.000 | 0.000 | 0.000 | 0.000 | 0.005 | 0.012 | 0.021 | 0.045 | 0.020 | 0.001 | 0.001 | 122 | 4.28 |
| 1.6 | 0.001 | 0.036 | 0.000 | 0.000 | 0.000 | 0.000 | 0.003 | 0.006 | 0.015 | 0.023 | 0.010 | 0.001 | 0.000 | 82.2 | 2.84 |
| 1.8 | 0.000 | 0.008 | 0.000 | 0.000 | 0.000 | 0.000 | 0.001 | 0.001 | 0.006 | 0.006 | 0.003 | 0.000 | 0.000 | 47.2 | 1.44 |
| 2.0 | 0.000 | 0.004 | 0.000 | 0.000 | 0.000 | 0.000 | 0.001 | 0.000 | 0.005 | 0.001 | 0.001 | 0.000 | 0.000 | 47.8 | 0.947 |
| 2.2 | 0.000 | 0.016 | 0.000 | 0.000 | 0.000 | 0.000 | 0.003 | 0.000 | 0.031 | 0.002 | 0.002 | 0.000 | 0.000 | 93.7 | 1.43 |
| 2.4 | 0.000 | 0.030 | 0.000 | 0.000 | 0.000 | 0.000 | 0.005 | 0.001 | 0.078 | 0.004 | 0.004 | 0.000 | 0.000 | 165 | 2.32 |
| 2.6 | 0.000 | 0.031 | 0.000 | 0.000 | 0.000 | 0.000 | 0.003 | 0.000 | 0.078 | 0.003 | 0.002 | 0.000 | 0.000 | 271 | 3.53 |
| 2.8 | 0.000 | 0.132 | 0.000 | 0.000 | 0.000 | 0.000 | 0.006 | 0.000 | 0.171 | 0.003 | 0.003 | 0.001 | 0.000 | 462 | 5.65 |
| 3.0 | 0.000 | 0.430 | 0.000 | 0.001 | 0.000 | 0.002 | 0.007 | 0.000 | 0.333 | 0.003 | 0.004 | 0.002 | 0.002 | 674 | 7.93 |
| 3.2 | 0.000 | 0.766 | 0.000 | 0.002 | 0.000 | 0.005 | 0.002 | 0.000 | 0.322 | 0.002 | 0.003 | 0.004 | 0.004 | 784 | 8.96 |
| 3.4 | 0.001 | 1.222 | 0.000 | 0.004 | 0.000 | 0.010 | 0.003 | 0.001 | 0.208 | 0.003 | 0.005 | 0.009 | 0.008 | 859 | 9.73 |
| 3.6 | 0.001 | 1.587 | 0.000 | 0.005 | 0.000 | 0.012 | 0.006 | 0.002 | 0.325 | 0.004 | 0.010 | 0.016 | 0.012 | 1010 | 11.6 |
| 3.8 | 0.001 | 1.420 | 0.001 | 0.006 | 0.000 | 0.011 | 0.006 | 0.002 | 0.466 | 0.004 | 0.013 | 0.019 | 0.011 | 1100 | 12.9 |
| 4.0 | 0.001 | 1.117 | 0.001 | 0.005 | 0.001 | 0.010 | 0.004 | 0.002 | 0.342 | 0.005 | 0.017 | 0.018 | 0.009 | 955 | 11.5 |
| 4.2 | 0.001 | 0.883 | 0.001 | 0.004 | 0.001 | 0.008 | 0.002 | 0.002 | 0.161 | 0.006 | 0.023 | 0.015 | 0.007 | 692 | 8.8 |
| 4.4 | 0.002 | 0.796 | 0.001 | 0.003 | 0.001 | 0.007 | 0.002 | 0.002 | 0.102 | 0.007 | 0.032 | 0.015 | 0.006 | 496 | 6.93 |
| 4.6 | 0.003 | 0.679 | 0.001 | 0.003 | 0.001 | 0.005 | 0.002 | 0.002 | 0.070 | 0.007 | 0.042 | 0.014 | 0.004 | 393 | 6.16 |
| 4.8 | 0.004 | 0.678 | 0.000 | 0.003 | 0.000 | 0.005 | 0.004 | 0.002 | 0.043 | 0.007 | 0.060 | 0.014 | 0.003 | 338 | 5.9 |
| 5.0 | 0.004 | 0.633 | 0.000 | 0.002 | 0.000 | 0.005 | 0.005 | 0.002 | 0.036 | 0.006 | 0.066 | 0.013 | 0.003 | 289 | 5.49 |
| 5.2 | 0.003 | 0.462 | 0.000 | 0.001 | 0.000 | 0.003 | 0.007 | 0.001 | 0.022 | 0.005 | 0.055 | 0.010 | 0.002 | 221 | 4.51 |
| 5.4 | 0.002 | 0.263 | 0.000 | 0.001 | 0.000 | 0.002 | 0.004 | 0.000 | 0.009 | 0.005 | 0.033 | 0.005 | 0.001 | 148 | 3.26 |
| 5.6 | 0.002 | 0.169 | 0.000 | 0.000 | 0.000 | 0.001 | 0.002 | 0.000 | 0.005 | 0.009 | 0.022 | 0.003 | 0.001 | 94.1 | 2.24 |
| 5.8 | 0.001 | 0.116 | 0.000 | 0.000 | 0.000 | 0.001 | 0.001 | 0.000 | 0.003 | 0.006 | 0.016 | 0.002 | 0.001 | 60.3 | 1.5 |
| 6.0 | 0.000 | 0.077 | 0.000 | 0.000 | 0.000 | 0.001 | 0.000 | 0.000 | 0.001 | 0.001 | 0.012 | 0.001 | 0.000 | 37.8 | 0.949 |
| 6.2 | 0.000 | 0.049 | 0.000 | 0.000 | 0.000 | 0.000 | 0.000 | 0.000 | 0.001 | 0.000 | 0.008 | 0.001 | 0.000 | 24.4 | 0.677 |
| 6.4 | 0.000 | 0.019 | 0.000 | 0.000 | 0.000 | 0.000 | 0.000 | 0.000 | 0.000 | 0.003 | 0.003 | 0.000 | 0.000 | 23.7 | 0.911 |
| 6.6 | 0.002 | 0.030 | 0.000 | 0.000 | 0.000 | 0.000 | 0.001 | 0.000 | 0.001 | 0.022 | 0.001 | 0.000 | 0.000 | 38.7 | 1.77 |
| 6.8 | 0.004 | 0.057 | 0.000 | 0.000 | 0.000 | 0.001 | 0.001 | 0.000 | 0.002 | 0.041 | 0.001 | 0.001 | 0.000 | 62.3 | 2.94 |
| 7.0 | 0.005 | 0.086 | 0.000 | 0.000 | 0.000 | 0.001 | 0.001 | 0.001 | 0.003 | 0.056 | 0.004 | 0.001 | 0.001 | 83 | 3.93 |
| 7.2 | 0.006 | 0.105 | 0.000 | 0.001 | 0.000 | 0.001 | 0.001 | 0.001 | 0.004 | 0.066 | 0.006 | 0.001 | 0.001 | 91 | 4.33 |
| 7.4 | 0.004 | 0.076 | 0.000 | 0.000 | 0.000 | 0.001 | 0.001 | 0.001 | 0.003 | 0.049 | 0.004 | 0.000 | 0.000 | 90.6 | 4.36 |
| 7.6 | 0.004 | 0.083 | 0.000 | 0.001 | 0.000 | 0.002 | 0.001 | 0.001 | 0.002 | 0.055 | 0.004 | 0.000 | 0.000 | 102 | 5 |
| 7.8 | 0.007 | 0.137 | 0.000 | 0.001 | 0.000 | 0.004 | 0.002 | 0.001 | 0.003 | 0.097 | 0.005 | 0.001 | 0.000 | 124 | 6.12 |
| 8.0 | 0.008 | 0.143 | 0.000 | 0.001 | 0.000 | 0.005 | 0.002 | 0.001 | 0.003 | 0.107 | 0.003 | 0.001 | 0.000 | 120 | 5.98 |
| 8.2 | 0.003 | 0.065 | 0.000 | 0.000 | 0.000 | 0.002 | 0.001 | 0.000 | 0.002 | 0.052 | 0.001 | 0.000 | 0.000 | 82.2 | 4.06 |
| 8.4 | 0.001 | 0.011 | 0.000 | 0.000 | 0.000 | 0.000 | 0.000 | 0.000 | 0.000 | 0.009 | 0.000 | 0.000 | 0.000 | 65.6 | 2.64 |
| 8.6 | 0.000 | 0.001 | 0.000 | 0.000 | 0.000 | 0.014 | 0.000 | 0.000 | 0.000 | 0.001 | 0.000 | 0.000 | 0.000 | 176 | 5.37 |
| 8.8 | 0.000 | 0.007 | 0.000 | 0.000 | 0.000 | 0.239 | 0.000 | 0.000 | 0.000 | 0.001 | 0.000 | 0.000 | 0.000 | 477 | 14 |
| 9.0 | 0.001 | 0.023 | 0.000 | 0.000 | 0.000 | 0.805 | 0.000 | 0.000 | 0.000 | 0.003 | 0.000 | 0.000 | 0.000 | 742 | 21.8 |
| 9.2 | 0.001 | 0.016 | 0.000 | 0.000 | 0.000 | 0.531 | 0.000 | 0.000 | 0.000 | 0.002 | 0.000 | 0.000 | 0.000 | 637 | 18.7 |
| 9.4 | 0.000 | 0.002 | 0.000 | 0.000 | 0.000 | 0.068 | 0.000 | 0.000 | 0.000 | 0.000 | 0.000 | 0.000 | 0.000 | 301 | 8.85 |
| 9.6 | 0.000 | 0.000 | 0.000 | 0.000 | 0.000 | 0.002 | 0.000 | 0.000 | 0.000 | 0.000 | 0.000 | 0.000 | 0.000 | 78.1 | 2.3 |
| 11.2 | 0.000 | 0.000 | 0.000 | 0.003 | 0.000 | 0.000 | 0.000 | 0.000 | 0.000 | 0.000 | 0.000 | 0.000 | 0.000 | 60 | 0.706 |
| 11.4 | 0.000 | 0.001 | 0.000 | 0.107 | 0.000 | 0.000 | 0.000 | 0.000 | 0.000 | 0.000 | 0.000 | 0.000 | 0.000 | 215 | 2.53 |
| 11.6 | 0.001 | 0.006 | 0.000 | 0.700 | 0.000 | 0.000 | 0.000 | 0.000 | 0.000 | 0.000 | 0.000 | 0.000 | 0.000 | 420 | 4.94 |
| 11.8 | 0.001 | 0.007 | 0.000 | 0.831 | 0.000 | 0.000 | 0.000 | 0.000 | 0.000 | 0.000 | 0.000 | 0.000 | 0.000 | 446 | 5.25 |
| 12.0 | 0.000 | 0.002 | 0.000 | 0.180 | 0.000 | 0.000 | 0.000 | 0.000 | 0.000 | 0.000 | 0.000 | 0.000 | 0.000 | 259 | 3.04 |
| 12.2 | 0.000 | 0.000 | 0.000 | 0.007 | 0.000 | 0.000 | 0.000 | 0.000 | 0.000 | 0.000 | 0.000 | 0.000 | 0.000 | 81.6 | 0.96 |
| 20.2 | 0.001 | 0.000 | 0.000 | 0.000 | 0.000 | 0.000 | 0.000 | 0.000 | 0.000 | 0.000 | 0.000 | 0.011 | 0.000 | 539 | 7.32 |
| 20.4 | 0.031 | 0.001 | 0.000 | 0.000 | 0.000 | 0.000 | 0.000 | 0.000 | 0.000 | 0.000 | 0.000 | 0.245 | 0.000 | 1870 | 25.3 |
| 20.6 | 0.138 | 0.004 | 0.000 | 0.000 | 0.000 | 0.000 | 0.000 | 0.000 | 0.000 | 0.000 | 0.001 | 1.128 | 0.000 | 4130 | 55.7 |
| 20.8 | 0.153 | 0.005 | 0.000 | 0.000 | 0.000 | 0.000 | 0.000 | 0.000 | 0.000 | 0.000 | 0.001 | 1.733 | 0.000 | 6580 | 88.1 |
| 21.0 | 0.064 | 0.005 | 0.000 | 0.000 | 0.000 | 0.000 | 0.000 | 0.000 | 0.001 | 0.000 | 0.001 | 2.617 | 0.000 | 8120 | 108 |
| 21.2 | 0.020 | 0.004 | 0.000 | 0.000 | 0.000 | 0.000 | 0.000 | 0.000 | 0.000 | 0.000 | 0.000 | 2.621 | 0.000 | 7290 | 96.4 |
| 21.4 | 0.003 | 0.001 | 0.000 | 0.000 | 0.000 | 0.000 | 0.000 | 0.000 | 0.000 | 0.000 | 0.000 | 0.891 | 0.000 | 4270 | 56.4 |
| 21.6 | 0.000 | 0.000 | 0.000 | 0.000 | 0.000 | 0.000 | 0.000 | 0.000 | 0.000 | 0.000 | 0.000 | 0.082 | 0.000 | 1530 | 20.1 |
| 21.8 | 0.000 | 0.000 | 0.000 | 0.000 | 0.000 | 0.000 | 0.000 | 0.000 | 0.000 | 0.000 | 0.000 | 0.002 | 0.000 | 322 | 4.24 |
| 23.4 | 0.018 | 0.000 | 0.000 | 0.000 | 0.000 | 0.000 | 0.000 | 0.000 | 0.000 | 0.000 | 0.000 | 0.002 | 0.000 | 141 | 2.82 |
| 23.6 | 0.166 | 0.000 | 0.000 | 0.000 | 0.000 | 0.000 | 0.000 | 0.000 | 0.000 | 0.000 | 0.001 | 0.014 | 0.000 | 427 | 8.57 |
| 23.8 | 0.373 | 0.001 | 0.000 | 0.000 | 0.001 | 0.000 | 0.000 | 0.000 | 0.000 | 0.002 | 0.003 | 0.036 | 0.001 | 996 | 20 |
| 24.0 | 0.912 | 0.004 | 0.001 | 0.000 | 0.006 | 0.000 | 0.000 | 0.000 | 0.000 | 0.008 | 0.009 | 0.105 | 0.004 | 1810 | 36.3 |
| 24.2 | 1.606 | 0.008 | 0.001 | 0.001 | 0.010 | 0.000 | 0.000 | 0.000 | 0.000 | 0.013 | 0.017 | 0.193 | 0.006 | 2280 | 45.8 |
| 24.4 | 1.074 | 0.004 | 0.001 | 0.000 | 0.007 | 0.000 | 0.000 | 0.000 | 0.000 | 0.010 | 0.011 | 0.117 | 0.003 | 1850 | 37.3 |
| 24.6 | 0.301 | 0.001 | 0.000 | 0.000 | 0.003 | 0.000 | 0.000 | 0.000 | 0.000 | 0.004 | 0.003 | 0.023 | 0.001 | 944 | 19.2 |
| 24.8 | 0.027 | 0.000 | 0.000 | 0.000 | 0.000 | 0.000 | 0.000 | 0.000 | 0.000 | 0.000 | 0.000 | 0.001 | 0.000 | 314 | 7.11 |
| 25.0 | 0.001 | 0.000 | 0.000 | 0.000 | 0.006 | 0.000 | 0.000 | 0.000 | 0.000 | 0.000 | 0.000 | 0.000 | 0.000 | 141 | 6.25 |
| 25.2 | 0.004 | 0.000 | 0.000 | 0.000 | 0.105 | 0.000 | 0.000 | 0.000 | 0.000 | 0.000 | 0.000 | 0.000 | 0.000 | 231 | 13.8 |
| 25.4 | 0.011 | 0.000 | 0.000 | 0.000 | 0.307 | 0.000 | 0.000 | 0.000 | 0.000 | 0.000 | 0.000 | 0.000 | 0.000 | 327 | 19.9 |
| 25.6 | 0.006 | 0.000 | 0.000 | 0.000 | 0.157 | 0.000 | 0.000 | 0.000 | 0.000 | 0.000 | 0.000 | 0.000 | 0.000 | 259 | 15.7 |
| 25.8 | 0.001 | 0.000 | 0.000 | 0.000 | 0.014 | 0.000 | 0.000 | 0.000 | 0.000 | 0.000 | 0.000 | 0.000 | 0.000 | 111 | 6.74 |
| 28.6 | 0.000 | 0.000 | 0.022 | 0.000 | 0.000 | 0.000 | 0.000 | 0.000 | 0.000 | 0.000 | 0.000 | 0.000 | 0.000 | 145 | 5.77 |
| 28.8 | 0.001 | 0.000 | 0.201 | 0.000 | 0.000 | 0.000 | 0.000 | 0.000 | 0.000 | 0.000 | 0.000 | 0.000 | 0.000 | 314 | 12.5 |
| 29.0 | 0.001 | 0.000 | 0.315 | 0.000 | 0.000 | 0.000 | 0.000 | 0.000 | 0.000 | 0.000 | 0.000 | 0.000 | 0.000 | 368 | 14.6 |
| 29.2 | 0.000 | 0.000 | 0.085 | 0.000 | 0.000 | 0.000 | 0.000 | 0.000 | 0.000 | 0.000 | 0.000 | 0.000 | 0.000 | 233 | 9.26 |
| 29.4 | 0.000 | 0.000 | 0.004 | 0.000 | 0.000 | 0.000 | 0.000 | 0.000 | 0.000 | 0.000 | 0.000 | 0.000 | 0.000 | 80 | 3.18 |

The peaks at 1.5 keV are below. A peak's place in LAK is the energy that has the same share of the electrons above it.

| Phase | Binding energy (eV) | In LAK (eV) | Height (b/eV per atom) | Made of |
| --- | --- | --- | --- | --- |
| F1-1 | 1.0 ± <0.1 | 1.0 | 155 | Ag d 44%, Sn s 25%, Sn p 12% |
| F1-1 | 3.8 ± 0.1 | 3.9 | 1100 | Ag d 72%, F p 18% |
| F1-1 | 9.0 ± 0.1 | 9.1 | 742 | Rb p 99% |
| F1-1 | 11.7 ± 0.1 | 11.8 | 467 | K p 99% |
| F1-1 | 21.0 ± 0.2 | 21.2 | 8120 | Sn d 99% |
| F1-1 | 24.2 ± 0.6 | 24.8 | 2280 | F s 77%, Sn d 21% |
| F1-1 | 25.4 ± 0.1 | 25.5 | 327 | Rb s 96% |
| F1-1 | 29.0 ± 0.4 | 29.4 | 368 | K s 100% |

### KSn2F5, a competing phase

In r²SCAN, on a 4×3×2 mesh, the highest filled level is at 1.1454 eV. The settings and the last cycles are below, and then, as a sample of VASP's projections, those of the highest filled band at the first k-point. The atoms are 30 F, 6 K, 12 Sn, in that order.

```
ENCUT = 500
ISMEAR = 0
SIGMA = 0.03
METAGGA = R2SCAN
LORBIT = 1
RWIGS = 0.85 1.45 1.39

       N       E                     dE             d eps       ncg     rms          rms(c)
DAV:   8    -0.566392808471E+03    0.29066E-03   -0.22211E-04  6616   0.187E-01    0.136E-02
DAV:   9    -0.566392770480E+03    0.37991E-04   -0.49002E-05  5152   0.107E-01
   1 F= -.56639277E+03 E0= -.56639277E+03  d E =-.121558E-10

band   216 # energy    1.05878949 # occ.  2.00000000
ion      s     py     pz     px    dxy    dyz    dz2    dxz  x2-y2  fy3x2   fxyz   fyz2    fz3   fxz2   fzx2    fx3    tot
    1  0.000  0.000  0.000  0.002  0.000  0.000  0.000  0.000  0.000  0.000  0.000  0.000  0.000  0.000  0.000  0.000  0.003
    2  0.000  0.001  0.000  0.000  0.000  0.000  0.000  0.000  0.000  0.000  0.000  0.000  0.000  0.000  0.000  0.000  0.001
    3  0.000  0.001  0.000  0.000  0.000  0.000  0.000  0.000  0.000  0.000  0.000  0.000  0.000  0.000  0.000  0.000  0.002
    4  0.001  0.006  0.012  0.012  0.000  0.000  0.000  0.000  0.000  0.000  0.000  0.000  0.000  0.000  0.000  0.000  0.031
    5  0.000  0.001  0.003  0.001  0.000  0.000  0.000  0.000  0.000  0.000  0.000  0.000  0.000  0.000  0.000  0.000  0.004
    6  0.000  0.000  0.000  0.000  0.000  0.000  0.000  0.000  0.000  0.000  0.000  0.000  0.000  0.000  0.000  0.000  0.000
    7  0.000  0.000  0.000  0.000  0.000  0.000  0.000  0.000  0.000  0.000  0.000  0.000  0.000  0.000  0.000  0.000  0.000
    8  0.000  0.003  0.023  0.010  0.000  0.000  0.000  0.000  0.000  0.000  0.000  0.000  0.000  0.000  0.000  0.000  0.037
    9  0.000  0.001  0.006  0.001  0.000  0.000  0.000  0.000  0.000  0.000  0.000  0.000  0.000  0.000  0.000  0.000  0.009
   10  0.000  0.007  0.000  0.000  0.000  0.000  0.000  0.000  0.000  0.000  0.000  0.000  0.000  0.000  0.000  0.000  0.007
   11  0.000  0.000  0.000  0.000  0.000  0.000  0.000  0.000  0.000  0.000  0.000  0.000  0.000  0.000  0.000  0.000  0.000
   12  0.000  0.007  0.000  0.001  0.000  0.000  0.000  0.000  0.000  0.000  0.000  0.000  0.000  0.000  0.000  0.000  0.008
   13  0.000  0.001  0.001  0.002  0.000  0.000  0.000  0.000  0.000  0.000  0.000  0.000  0.000  0.000  0.000  0.000  0.004
   14  0.000  0.000  0.012  0.013  0.000  0.000  0.000  0.000  0.000  0.000  0.000  0.000  0.000  0.000  0.000  0.000  0.025
   15  0.000  0.000  0.011  0.012  0.000  0.000  0.000  0.000  0.000  0.000  0.000  0.000  0.000  0.000  0.000  0.000  0.023
   16  0.000  0.001  0.001  0.001  0.000  0.000  0.000  0.000  0.000  0.000  0.000  0.000  0.000  0.000  0.000  0.000  0.003
   17  0.000  0.002  0.002  0.005  0.000  0.000  0.000  0.000  0.000  0.000  0.000  0.000  0.000  0.000  0.000  0.000  0.009
   18  0.000  0.000  0.000  0.001  0.000  0.000  0.000  0.000  0.000  0.000  0.000  0.000  0.000  0.000  0.000  0.000  0.001
   19  0.000  0.000  0.000  0.000  0.000  0.000  0.000  0.000  0.000  0.000  0.000  0.000  0.000  0.000  0.000  0.000  0.000
   20  0.000  0.003  0.000  0.000  0.000  0.000  0.000  0.000  0.000  0.000  0.000  0.000  0.000  0.000  0.000  0.000  0.003
   21  0.000  0.000  0.000  0.001  0.000  0.000  0.000  0.000  0.000  0.000  0.000  0.000  0.000  0.000  0.000  0.000  0.001
   22  0.000  0.000  0.005  0.003  0.000  0.000  0.000  0.000  0.000  0.000  0.000  0.000  0.000  0.000  0.000  0.000  0.009
   23  0.000  0.006  0.000  0.000  0.000  0.000  0.000  0.000  0.000  0.000  0.000  0.000  0.000  0.000  0.000  0.000  0.006
   24  0.001  0.006  0.012  0.019  0.000  0.000  0.000  0.000  0.000  0.000  0.000  0.000  0.000  0.000  0.000  0.000  0.039
   25  0.001  0.004  0.001  0.002  0.000  0.000  0.000  0.000  0.000  0.000  0.000  0.000  0.000  0.000  0.000  0.000  0.008
   26  0.000  0.000  0.007  0.012  0.000  0.000  0.000  0.000  0.000  0.000  0.000  0.000  0.000  0.000  0.000  0.000  0.020
   27  0.000  0.000  0.001  0.005  0.000  0.000  0.000  0.000  0.000  0.000  0.000  0.000  0.000  0.000  0.000  0.000  0.007
   28  0.000  0.000  0.000  0.000  0.000  0.000  0.000  0.000  0.000  0.000  0.000  0.000  0.000  0.000  0.000  0.000  0.000
   29  0.000  0.022  0.000  0.000  0.000  0.000  0.000  0.000  0.000  0.000  0.000  0.000  0.000  0.000  0.000  0.000  0.023
   30  0.001  0.005  0.000  0.005  0.000  0.000  0.000  0.000  0.000  0.000  0.000  0.000  0.000  0.000  0.000  0.000  0.011
   31  0.000  0.000  0.000  0.000  0.000  0.000  0.000  0.000  0.000  0.000  0.000  0.000  0.000  0.000  0.000  0.000  0.000
   32  0.000  0.000  0.000  0.000  0.000  0.000  0.000  0.000  0.000  0.000  0.000  0.000  0.000  0.000  0.000  0.000  0.000
   33  0.000  0.000  0.000  0.000  0.000  0.000  0.000  0.000  0.000  0.000  0.000  0.000  0.000  0.000  0.000  0.000  0.000
   34  0.000  0.000  0.000  0.000  0.000  0.000  0.000  0.000  0.000  0.000  0.000  0.000  0.000  0.000  0.000  0.000  0.000
   35  0.000  0.000  0.000  0.000  0.000  0.000  0.000  0.000  0.000  0.000  0.000  0.000  0.000  0.000  0.000  0.000  0.000
   36  0.000  0.000  0.000  0.000  0.000  0.000  0.000  0.000  0.000  0.000  0.000  0.000  0.000  0.000  0.000  0.000  0.000
   37  0.006  0.001  0.000  0.001  0.000  0.000  0.000  0.000  0.000  0.000  0.000  0.000  0.000  0.000  0.000  0.000  0.008
   38  0.000  0.000  0.000  0.000  0.000  0.000  0.000  0.000  0.000  0.000  0.000  0.000  0.000  0.000  0.000  0.000  0.001
   39  0.000  0.000  0.000  0.000  0.000  0.000  0.000  0.000  0.000  0.000  0.000  0.000  0.000  0.000  0.000  0.000  0.000
   40  0.031  0.006  0.000  0.001  0.000  0.000  0.000  0.000  0.000  0.000  0.000  0.000  0.000  0.000  0.000  0.000  0.038
   41  0.052  0.012  0.001  0.004  0.000  0.000  0.000  0.000  0.000  0.000  0.000  0.000  0.000  0.000  0.000  0.000  0.069
   42  0.000  0.000  0.000  0.000  0.000  0.000  0.000  0.000  0.000  0.000  0.000  0.000  0.000  0.000  0.000  0.000  0.001
   43  0.014  0.002  0.001  0.000  0.000  0.000  0.000  0.000  0.000  0.000  0.000  0.000  0.000  0.000  0.000  0.000  0.017
   44  0.002  0.001  0.000  0.000  0.000  0.000  0.000  0.000  0.000  0.000  0.000  0.000  0.000  0.000  0.000  0.000  0.004
   45  0.010  0.004  0.001  0.001  0.000  0.000  0.000  0.000  0.001  0.000  0.000  0.000  0.000  0.000  0.000  0.000  0.018
   46  0.047  0.009  0.001  0.000  0.000  0.000  0.000  0.000  0.000  0.000  0.000  0.000  0.000  0.000  0.000  0.000  0.058
   47  0.160  0.031  0.001  0.005  0.000  0.000  0.000  0.000  0.000  0.000  0.000  0.000  0.000  0.000  0.000  0.000  0.198
   48  0.000  0.000  0.000  0.000  0.000  0.000  0.000  0.000  0.000  0.000  0.000  0.000  0.000  0.000  0.000  0.000  0.001
tot    0.329  0.146  0.105  0.122  0.001  0.001  0.001  0.001  0.002  0.000  0.000  0.000  0.000  0.000  0.000  0.001  0.707
```

In LAK, on a 4×3×2 mesh, the highest filled level is at 1.2991 eV. The settings and the last cycles are below, and then, as a sample of VASP's projections, those of the highest filled band at the first k-point. The atoms are 30 F, 6 K, 12 Sn, in that order.

```
ENCUT = 500
ISMEAR = 0
SIGMA = 0.03
METAGGA = LAK
LORBIT = 1
RWIGS = 0.85 1.45 1.39

       N       E                     dE             d eps       ncg     rms          rms(c)
DAV:   8     0.162066924593E+03   -0.19106E-03   -0.28152E-04  7616   0.201E-01    0.246E-02
DAV:   9     0.162066955405E+03    0.30812E-04   -0.80828E-05  5432   0.135E-01
   1 F= 0.16206696E+03 E0= 0.16206696E+03  d E =-.469607E-14

band   216 # energy    1.21293373 # occ.  2.00000000
ion      s     py     pz     px    dxy    dyz    dz2    dxz  x2-y2  fy3x2   fxyz   fyz2    fz3   fxz2   fzx2    fx3    tot
    1  0.000  0.000  0.000  0.002  0.000  0.000  0.000  0.000  0.000  0.000  0.000  0.000  0.000  0.000  0.000  0.000  0.003
    2  0.000  0.001  0.000  0.000  0.000  0.000  0.000  0.000  0.000  0.000  0.000  0.000  0.000  0.000  0.000  0.000  0.001
    3  0.000  0.001  0.000  0.000  0.000  0.000  0.000  0.000  0.000  0.000  0.000  0.000  0.000  0.000  0.000  0.000  0.002
    4  0.001  0.006  0.012  0.011  0.000  0.000  0.000  0.000  0.000  0.000  0.000  0.000  0.000  0.000  0.000  0.000  0.030
    5  0.000  0.001  0.003  0.001  0.000  0.000  0.000  0.000  0.000  0.000  0.000  0.000  0.000  0.000  0.000  0.000  0.004
    6  0.000  0.000  0.000  0.000  0.000  0.000  0.000  0.000  0.000  0.000  0.000  0.000  0.000  0.000  0.000  0.000  0.000
    7  0.000  0.000  0.000  0.000  0.000  0.000  0.000  0.000  0.000  0.000  0.000  0.000  0.000  0.000  0.000  0.000  0.000
    8  0.000  0.003  0.022  0.009  0.000  0.000  0.000  0.000  0.000  0.000  0.000  0.000  0.000  0.000  0.000  0.000  0.035
    9  0.000  0.001  0.006  0.001  0.000  0.000  0.000  0.000  0.000  0.000  0.000  0.000  0.000  0.000  0.000  0.000  0.008
   10  0.000  0.007  0.000  0.000  0.000  0.000  0.000  0.000  0.000  0.000  0.000  0.000  0.000  0.000  0.000  0.000  0.007
   11  0.000  0.000  0.000  0.000  0.000  0.000  0.000  0.000  0.000  0.000  0.000  0.000  0.000  0.000  0.000  0.000  0.000
   12  0.000  0.007  0.000  0.001  0.000  0.000  0.000  0.000  0.000  0.000  0.000  0.000  0.000  0.000  0.000  0.000  0.008
   13  0.000  0.001  0.000  0.002  0.000  0.000  0.000  0.000  0.000  0.000  0.000  0.000  0.000  0.000  0.000  0.000  0.004
   14  0.000  0.000  0.012  0.012  0.000  0.000  0.000  0.000  0.000  0.000  0.000  0.000  0.000  0.000  0.000  0.000  0.024
   15  0.000  0.000  0.010  0.011  0.000  0.000  0.000  0.000  0.000  0.000  0.000  0.000  0.000  0.000  0.000  0.000  0.022
   16  0.000  0.001  0.001  0.001  0.000  0.000  0.000  0.000  0.000  0.000  0.000  0.000  0.000  0.000  0.000  0.000  0.003
   17  0.000  0.001  0.002  0.005  0.000  0.000  0.000  0.000  0.000  0.000  0.000  0.000  0.000  0.000  0.000  0.000  0.009
   18  0.000  0.000  0.000  0.001  0.000  0.000  0.000  0.000  0.000  0.000  0.000  0.000  0.000  0.000  0.000  0.000  0.001
   19  0.000  0.000  0.000  0.000  0.000  0.000  0.000  0.000  0.000  0.000  0.000  0.000  0.000  0.000  0.000  0.000  0.000
   20  0.000  0.003  0.000  0.000  0.000  0.000  0.000  0.000  0.000  0.000  0.000  0.000  0.000  0.000  0.000  0.000  0.003
   21  0.000  0.000  0.000  0.001  0.000  0.000  0.000  0.000  0.000  0.000  0.000  0.000  0.000  0.000  0.000  0.000  0.001
   22  0.000  0.000  0.005  0.003  0.000  0.000  0.000  0.000  0.000  0.000  0.000  0.000  0.000  0.000  0.000  0.000  0.009
   23  0.000  0.006  0.000  0.000  0.000  0.000  0.000  0.000  0.000  0.000  0.000  0.000  0.000  0.000  0.000  0.000  0.007
   24  0.001  0.006  0.012  0.018  0.000  0.000  0.000  0.000  0.000  0.000  0.000  0.000  0.000  0.000  0.000  0.000  0.037
   25  0.001  0.004  0.001  0.002  0.000  0.000  0.000  0.000  0.000  0.000  0.000  0.000  0.000  0.000  0.000  0.000  0.008
   26  0.000  0.000  0.007  0.012  0.000  0.000  0.000  0.000  0.000  0.000  0.000  0.000  0.000  0.000  0.000  0.000  0.019
   27  0.000  0.000  0.001  0.005  0.000  0.000  0.000  0.000  0.000  0.000  0.000  0.000  0.000  0.000  0.000  0.000  0.006
   28  0.000  0.000  0.000  0.000  0.000  0.000  0.000  0.000  0.000  0.000  0.000  0.000  0.000  0.000  0.000  0.000  0.000
   29  0.000  0.022  0.000  0.000  0.000  0.000  0.000  0.000  0.000  0.000  0.000  0.000  0.000  0.000  0.000  0.000  0.023
   30  0.001  0.005  0.000  0.005  0.000  0.000  0.000  0.000  0.000  0.000  0.000  0.000  0.000  0.000  0.000  0.000  0.010
   31  0.000  0.000  0.000  0.000  0.000  0.000  0.000  0.000  0.000  0.000  0.000  0.000  0.000  0.000  0.000  0.000  0.000
   32  0.000  0.000  0.000  0.000  0.000  0.000  0.000  0.000  0.000  0.000  0.000  0.000  0.000  0.000  0.000  0.000  0.000
   33  0.000  0.000  0.000  0.000  0.000  0.000  0.000  0.000  0.000  0.000  0.000  0.000  0.000  0.000  0.000  0.000  0.000
   34  0.000  0.000  0.000  0.000  0.000  0.000  0.000  0.000  0.000  0.000  0.000  0.000  0.000  0.000  0.000  0.000  0.000
   35  0.000  0.000  0.000  0.000  0.000  0.000  0.000  0.000  0.000  0.000  0.000  0.000  0.000  0.000  0.000  0.000  0.000
   36  0.000  0.000  0.000  0.000  0.000  0.000  0.000  0.000  0.000  0.000  0.000  0.000  0.000  0.000  0.000  0.000  0.000
   37  0.006  0.001  0.000  0.001  0.000  0.000  0.000  0.000  0.000  0.000  0.000  0.000  0.000  0.000  0.000  0.000  0.008
   38  0.000  0.000  0.000  0.000  0.000  0.000  0.000  0.000  0.000  0.000  0.000  0.000  0.000  0.000  0.000  0.000  0.001
   39  0.000  0.000  0.000  0.000  0.000  0.000  0.000  0.000  0.000  0.000  0.000  0.000  0.000  0.000  0.000  0.000  0.000
   40  0.031  0.005  0.000  0.001  0.000  0.000  0.000  0.000  0.000  0.000  0.000  0.000  0.000  0.000  0.000  0.000  0.038
   41  0.053  0.012  0.001  0.004  0.000  0.000  0.000  0.000  0.000  0.000  0.000  0.000  0.000  0.000  0.000  0.000  0.070
   42  0.000  0.000  0.000  0.000  0.000  0.000  0.000  0.000  0.000  0.000  0.000  0.000  0.000  0.000  0.000  0.000  0.001
   43  0.015  0.002  0.001  0.000  0.000  0.000  0.000  0.000  0.000  0.000  0.000  0.000  0.000  0.000  0.000  0.000  0.018
   44  0.002  0.001  0.000  0.000  0.000  0.000  0.000  0.000  0.000  0.000  0.000  0.000  0.000  0.000  0.000  0.000  0.004
   45  0.011  0.004  0.001  0.001  0.000  0.000  0.000  0.000  0.001  0.000  0.000  0.000  0.000  0.000  0.000  0.000  0.018
   46  0.050  0.009  0.001  0.000  0.000  0.000  0.000  0.000  0.000  0.000  0.000  0.000  0.000  0.000  0.000  0.000  0.060
   47  0.162  0.031  0.001  0.005  0.000  0.000  0.000  0.000  0.000  0.000  0.000  0.000  0.000  0.000  0.000  0.000  0.198
   48  0.000  0.000  0.000  0.000  0.000  0.000  0.000  0.000  0.000  0.000  0.000  0.000  0.000  0.000  0.000  0.000  0.001
tot    0.335  0.143  0.101  0.118  0.001  0.001  0.001  0.001  0.002  0.000  0.000  0.000  0.000  0.000  0.000  0.001  0.703
```

The filled states of r²SCAN, per eV and atom, summed from VASP's projections with a Gaussian of standard deviation 0.15 eV, and the two spectra in barns per eV and atom, are below. Rows with next to no filled states are left out.

| Binding energy (eV) | F s | F p | K s | K p | K d | Sn s | Sn p | Sn d | Sn f | At 1.5 keV | At 6 keV |
| --- | --- | --- | --- | --- | --- | --- | --- | --- | --- | --- | --- |
| -0.4 | 0.000 | 0.001 | 0.000 | 0.000 | 0.000 | 0.001 | 0.000 | 0.000 | 0.000 | 11.4 | 0.639 |
| -0.2 | 0.000 | 0.012 | 0.000 | 0.000 | 0.000 | 0.014 | 0.003 | 0.000 | 0.000 | 40.2 | 2.26 |
| 0.0 | 0.001 | 0.057 | 0.000 | 0.000 | 0.000 | 0.068 | 0.017 | 0.001 | 0.000 | 88.4 | 4.97 |
| 0.2 | 0.002 | 0.099 | 0.000 | 0.000 | 0.000 | 0.117 | 0.029 | 0.001 | 0.000 | 129 | 7.27 |
| 0.4 | 0.002 | 0.095 | 0.000 | 0.000 | 0.000 | 0.109 | 0.027 | 0.001 | 0.000 | 141 | 7.85 |
| 0.6 | 0.002 | 0.086 | 0.000 | 0.000 | 0.000 | 0.090 | 0.023 | 0.001 | 0.000 | 133 | 7.32 |
| 0.8 | 0.002 | 0.097 | 0.000 | 0.000 | 0.000 | 0.088 | 0.025 | 0.001 | 0.000 | 122 | 6.57 |
| 1.0 | 0.002 | 0.095 | 0.000 | 0.000 | 0.000 | 0.074 | 0.023 | 0.001 | 0.000 | 103 | 5.46 |
| 1.2 | 0.001 | 0.071 | 0.000 | 0.000 | 0.000 | 0.044 | 0.015 | 0.001 | 0.000 | 77.8 | 4 |
| 1.4 | 0.001 | 0.065 | 0.000 | 0.000 | 0.000 | 0.030 | 0.011 | 0.000 | 0.000 | 55.6 | 2.75 |
| 1.6 | 0.001 | 0.054 | 0.000 | 0.000 | 0.000 | 0.021 | 0.008 | 0.000 | 0.000 | 40.2 | 1.91 |
| 1.8 | 0.001 | 0.049 | 0.000 | 0.000 | 0.000 | 0.016 | 0.006 | 0.000 | 0.000 | 28 | 1.29 |
| 2.0 | 0.000 | 0.025 | 0.000 | 0.000 | 0.000 | 0.008 | 0.003 | 0.000 | 0.000 | 16.5 | 0.743 |
| 2.2 | 0.000 | 0.006 | 0.000 | 0.000 | 0.000 | 0.002 | 0.001 | 0.000 | 0.000 | 8.81 | 0.331 |
| 2.4 | 0.000 | 0.005 | 0.000 | 0.000 | 0.000 | 0.000 | 0.000 | 0.000 | 0.000 | 14 | 0.198 |
| 2.6 | 0.000 | 0.096 | 0.000 | 0.001 | 0.000 | 0.000 | 0.001 | 0.000 | 0.000 | 47.7 | 0.435 |
| 2.8 | 0.001 | 0.593 | 0.000 | 0.005 | 0.001 | 0.002 | 0.003 | 0.002 | 0.002 | 118 | 1.04 |
| 3.0 | 0.001 | 1.287 | 0.001 | 0.009 | 0.003 | 0.005 | 0.007 | 0.005 | 0.005 | 198 | 1.77 |
| 3.2 | 0.001 | 1.495 | 0.001 | 0.009 | 0.004 | 0.005 | 0.009 | 0.008 | 0.007 | 244 | 2.25 |
| 3.4 | 0.001 | 1.280 | 0.001 | 0.007 | 0.004 | 0.004 | 0.011 | 0.010 | 0.007 | 252 | 2.49 |
| 3.6 | 0.001 | 1.134 | 0.001 | 0.007 | 0.002 | 0.005 | 0.015 | 0.013 | 0.007 | 248 | 2.7 |
| 3.8 | 0.001 | 1.067 | 0.001 | 0.007 | 0.002 | 0.005 | 0.021 | 0.016 | 0.007 | 242 | 2.91 |
| 4.0 | 0.001 | 0.903 | 0.001 | 0.007 | 0.002 | 0.004 | 0.026 | 0.016 | 0.006 | 227 | 3.02 |
| 4.2 | 0.002 | 0.726 | 0.001 | 0.005 | 0.001 | 0.005 | 0.028 | 0.013 | 0.004 | 208 | 3.1 |
| 4.4 | 0.003 | 0.675 | 0.001 | 0.004 | 0.001 | 0.008 | 0.034 | 0.012 | 0.003 | 196 | 3.27 |
| 4.6 | 0.004 | 0.662 | 0.001 | 0.004 | 0.001 | 0.010 | 0.041 | 0.012 | 0.002 | 184 | 3.38 |
| 4.8 | 0.003 | 0.514 | 0.000 | 0.002 | 0.001 | 0.010 | 0.038 | 0.009 | 0.002 | 162 | 3.22 |
| 5.0 | 0.002 | 0.356 | 0.000 | 0.001 | 0.000 | 0.010 | 0.031 | 0.007 | 0.002 | 139 | 2.97 |
| 5.2 | 0.002 | 0.377 | 0.000 | 0.001 | 0.000 | 0.011 | 0.038 | 0.008 | 0.002 | 120 | 2.73 |
| 5.4 | 0.001 | 0.261 | 0.000 | 0.001 | 0.000 | 0.010 | 0.028 | 0.005 | 0.001 | 91.4 | 2.3 |
| 5.6 | 0.001 | 0.083 | 0.000 | 0.000 | 0.000 | 0.012 | 0.008 | 0.001 | 0.000 | 62.6 | 2 |
| 5.8 | 0.003 | 0.057 | 0.000 | 0.000 | 0.000 | 0.029 | 0.003 | 0.001 | 0.000 | 54.5 | 2.35 |
| 6.0 | 0.004 | 0.078 | 0.000 | 0.000 | 0.000 | 0.045 | 0.003 | 0.001 | 0.000 | 63.4 | 3.08 |
| 6.2 | 0.005 | 0.102 | 0.000 | 0.001 | 0.000 | 0.059 | 0.004 | 0.001 | 0.000 | 67.8 | 3.37 |
| 6.4 | 0.003 | 0.076 | 0.000 | 0.000 | 0.000 | 0.043 | 0.003 | 0.001 | 0.000 | 54.1 | 2.7 |
| 6.6 | 0.001 | 0.019 | 0.000 | 0.000 | 0.000 | 0.011 | 0.001 | 0.000 | 0.000 | 37.1 | 1.86 |
| 6.8 | 0.001 | 0.021 | 0.000 | 0.000 | 0.000 | 0.013 | 0.001 | 0.000 | 0.000 | 47.9 | 2.44 |
| 7.0 | 0.004 | 0.111 | 0.000 | 0.001 | 0.000 | 0.067 | 0.005 | 0.001 | 0.000 | 91.9 | 4.71 |
| 7.2 | 0.007 | 0.193 | 0.000 | 0.001 | 0.000 | 0.118 | 0.009 | 0.001 | 0.000 | 135 | 6.91 |
| 7.4 | 0.006 | 0.196 | 0.000 | 0.001 | 0.000 | 0.119 | 0.009 | 0.001 | 0.000 | 142 | 7.28 |
| 7.6 | 0.005 | 0.149 | 0.000 | 0.001 | 0.000 | 0.092 | 0.007 | 0.001 | 0.000 | 107 | 5.48 |
| 7.8 | 0.001 | 0.035 | 0.000 | 0.000 | 0.000 | 0.022 | 0.002 | 0.000 | 0.000 | 53.3 | 2.74 |
| 8.0 | 0.000 | 0.002 | 0.000 | 0.000 | 0.000 | 0.001 | 0.000 | 0.000 | 0.000 | 16.2 | 0.838 |
| 10.8 | 0.000 | 0.000 | 0.000 | 0.034 | 0.000 | 0.000 | 0.000 | 0.000 | 0.000 | 173 | 2.03 |
| 11.0 | 0.001 | 0.004 | 0.000 | 0.465 | 0.000 | 0.000 | 0.000 | 0.000 | 0.000 | 473 | 5.56 |
| 11.2 | 0.002 | 0.010 | 0.000 | 1.328 | 0.000 | 0.000 | 0.000 | 0.000 | 0.000 | 752 | 8.83 |
| 11.4 | 0.002 | 0.007 | 0.000 | 1.071 | 0.000 | 0.000 | 0.000 | 0.000 | 0.000 | 722 | 8.47 |
| 11.6 | 0.001 | 0.003 | 0.000 | 0.451 | 0.000 | 0.000 | 0.000 | 0.000 | 0.000 | 440 | 5.16 |
| 11.8 | 0.000 | 0.000 | 0.000 | 0.084 | 0.000 | 0.000 | 0.000 | 0.000 | 0.000 | 175 | 2.05 |
| 12.0 | 0.000 | 0.000 | 0.000 | 0.004 | 0.000 | 0.000 | 0.000 | 0.000 | 0.000 | 44.7 | 0.525 |
| 19.6 | 0.001 | 0.000 | 0.000 | 0.000 | 0.000 | 0.000 | 0.000 | 0.015 | 0.000 | 449 | 6.03 |
| 19.8 | 0.017 | 0.001 | 0.000 | 0.000 | 0.000 | 0.000 | 0.000 | 0.198 | 0.000 | 1670 | 22.3 |
| 20.0 | 0.067 | 0.002 | 0.000 | 0.000 | 0.000 | 0.000 | 0.000 | 0.888 | 0.000 | 4270 | 57 |
| 20.2 | 0.111 | 0.004 | 0.000 | 0.000 | 0.000 | 0.000 | 0.000 | 2.170 | 0.000 | 7850 | 104 |
| 20.4 | 0.080 | 0.004 | 0.000 | 0.000 | 0.000 | 0.000 | 0.000 | 3.441 | 0.000 | 10500 | 139 |
| 20.6 | 0.029 | 0.004 | 0.000 | 0.000 | 0.000 | 0.000 | 0.000 | 3.481 | 0.000 | 9900 | 131 |
| 20.8 | 0.006 | 0.002 | 0.000 | 0.000 | 0.000 | 0.000 | 0.000 | 1.510 | 0.000 | 6200 | 81.9 |
| 21.0 | 0.001 | 0.000 | 0.000 | 0.000 | 0.000 | 0.000 | 0.000 | 0.197 | 0.000 | 2450 | 32.3 |
| 21.2 | 0.000 | 0.000 | 0.000 | 0.000 | 0.000 | 0.000 | 0.000 | 0.006 | 0.000 | 583 | 7.68 |
| 23.0 | 0.018 | 0.000 | 0.000 | 0.000 | 0.000 | 0.000 | 0.000 | 0.001 | 0.000 | 188 | 3.75 |
| 23.2 | 0.185 | 0.000 | 0.000 | 0.000 | 0.000 | 0.000 | 0.001 | 0.016 | 0.000 | 618 | 12.4 |
| 23.4 | 0.678 | 0.002 | 0.001 | 0.000 | 0.000 | 0.002 | 0.005 | 0.063 | 0.002 | 1350 | 27 |
| 23.6 | 1.358 | 0.004 | 0.001 | 0.001 | 0.000 | 0.006 | 0.010 | 0.122 | 0.003 | 1950 | 39.2 |
| 23.8 | 1.252 | 0.003 | 0.001 | 0.001 | 0.000 | 0.008 | 0.009 | 0.095 | 0.003 | 1880 | 38.1 |
| 24.0 | 0.575 | 0.001 | 0.000 | 0.000 | 0.000 | 0.005 | 0.004 | 0.034 | 0.001 | 1320 | 26.9 |
| 24.2 | 0.429 | 0.000 | 0.000 | 0.000 | 0.000 | 0.004 | 0.003 | 0.022 | 0.001 | 804 | 16.5 |
| 24.4 | 0.266 | 0.000 | 0.000 | 0.000 | 0.000 | 0.002 | 0.002 | 0.013 | 0.001 | 452 | 9.34 |
| 24.6 | 0.041 | 0.000 | 0.000 | 0.000 | 0.000 | 0.000 | 0.000 | 0.002 | 0.000 | 190 | 3.94 |
| 24.8 | 0.001 | 0.000 | 0.000 | 0.000 | 0.000 | 0.000 | 0.000 | 0.000 | 0.000 | 49.8 | 1.03 |
| 28.0 | 0.000 | 0.000 | 0.006 | 0.000 | 0.000 | 0.000 | 0.000 | 0.000 | 0.000 | 109 | 4.32 |
| 28.2 | 0.000 | 0.000 | 0.114 | 0.000 | 0.000 | 0.000 | 0.000 | 0.000 | 0.000 | 329 | 13.1 |
| 28.4 | 0.001 | 0.000 | 0.424 | 0.000 | 0.000 | 0.000 | 0.000 | 0.000 | 0.000 | 571 | 22.7 |
| 28.6 | 0.001 | 0.000 | 0.396 | 0.000 | 0.000 | 0.000 | 0.000 | 0.000 | 0.000 | 593 | 23.6 |
| 28.8 | 0.000 | 0.000 | 0.187 | 0.000 | 0.000 | 0.000 | 0.000 | 0.000 | 0.000 | 392 | 15.6 |
| 29.0 | 0.000 | 0.000 | 0.048 | 0.000 | 0.000 | 0.000 | 0.000 | 0.000 | 0.000 | 172 | 6.84 |
| 29.2 | 0.000 | 0.000 | 0.003 | 0.000 | 0.000 | 0.000 | 0.000 | 0.000 | 0.000 | 49.8 | 1.98 |

The peaks at 1.5 keV are below. A peak's place in LAK is the energy that has the same share of the electrons above it.

| Phase | Binding energy (eV) | In LAK (eV) | Height (b/eV per atom) | Made of |
| --- | --- | --- | --- | --- |
| KSn2F5 | 0.4 ± <0.1 | 0.4 | 141 | Sn s 68%, Sn p 18% |
| KSn2F5 | 3.4 ± 0.1 | 3.5 | 252 | F p 75%, Sn d 15% |
| KSn2F5 | 7.3 ± <0.1 | 7.3 | 144 | Sn s 67%, F p 18% |
| KSn2F5 | 11.3 ± 0.2 | 11.5 | 783 | K p 100% |
| KSn2F5 | 20.5 ± 0.3 | 20.8 | 10700 | Sn d 99% |
| KSn2F5 | 23.7 ± 0.7 | 24.4 | 2010 | F s 83%, Sn d 16% |
| KSn2F5 | 28.5 ± 0.5 | 29.0 | 618 | K s 100% |

### Rb2SnF6, a competing phase

In r²SCAN, on a 6×5×5 mesh, the highest filled level is at -1.8624 eV. The settings and the last cycles are below, and then, as a sample of VASP's projections, those of the highest filled band at the first k-point. The atoms are 6 F, 2 Rb, 1 Sn, in that order.

```
ENCUT = 500
ISMEAR = 0
SIGMA = 0.03
METAGGA = R2SCAN
LORBIT = 1
RWIGS = 0.85 1.45 1.39

       N       E                     dE             d eps       ncg     rms          rms(c)
DAV:   7    -0.102696667341E+03   -0.16103E-04   -0.13563E-04  3280   0.153E-01    0.319E-01
DAV:   8    -0.102696667599E+03   -0.25807E-06   -0.16350E-05  2640   0.420E-02
   1 F= -.10269667E+03 E0= -.10269667E+03  d E =-.158105E-22

band    37 # energy   -1.87182563 # occ.  2.00000000
ion      s     py     pz     px    dxy    dyz    dz2    dxz  x2-y2  fy3x2   fxyz   fyz2    fz3   fxz2   fzx2    fx3    tot
    1  0.000  0.100  0.000  0.033  0.000  0.000  0.000  0.000  0.000  0.000  0.000  0.000  0.000  0.000  0.000  0.000  0.134
    2  0.000  0.100  0.000  0.033  0.000  0.000  0.000  0.000  0.000  0.000  0.000  0.000  0.000  0.000  0.000  0.000  0.134
    3  0.000  0.100  0.000  0.033  0.000  0.000  0.000  0.000  0.000  0.000  0.000  0.000  0.000  0.000  0.000  0.000  0.134
    4  0.000  0.100  0.000  0.033  0.000  0.000  0.000  0.000  0.000  0.000  0.000  0.000  0.000  0.000  0.000  0.000  0.134
    5  0.000  0.000  0.000  0.134  0.000  0.000  0.000  0.000  0.000  0.000  0.000  0.000  0.000  0.000  0.000  0.000  0.134
    6  0.000  0.000  0.000  0.134  0.000  0.000  0.000  0.000  0.000  0.000  0.000  0.000  0.000  0.000  0.000  0.000  0.134
    7 -0.000  0.000  0.000  0.000  0.000  0.000  0.000  0.000  0.000  0.000  0.000  0.000  0.000  0.000  0.000  0.000  0.000
    8 -0.000  0.000  0.000  0.000  0.000  0.000  0.000  0.000  0.000  0.000  0.000  0.000  0.000  0.000  0.000  0.000  0.000
    9  0.000  0.000  0.000  0.000  0.000  0.000  0.000  0.000  0.000  0.000  0.000  0.000  0.000  0.000  0.000  0.000  0.000
tot    0.000  0.401  0.000  0.401  0.000  0.000  0.000  0.000  0.000  0.000  0.000  0.000  0.000  0.000  0.000  0.001  0.803
```

In LAK, on a 6×5×5 mesh, the highest filled level is at -1.8623 eV. The settings and the last cycles are below, and then, as a sample of VASP's projections, those of the highest filled band at the first k-point. The atoms are 6 F, 2 Rb, 1 Sn, in that order.

```
ENCUT = 500
ISMEAR = 0
SIGMA = 0.03
METAGGA = LAK
LORBIT = 1
RWIGS = 0.85 1.45 1.39

       N       E                     dE             d eps       ncg     rms          rms(c)
DAV:  20     0.270686936326E+02    0.37910E-05   -0.12795E-04  2896   0.588E-02    0.111E-01
DAV:  21     0.270687012054E+02    0.75728E-05   -0.14386E-05  2160   0.491E-02
   1 F= 0.27068701E+02 E0= 0.27068701E+02  d E =-.298159E-14

band    37 # energy   -1.87329472 # occ.  2.00000000
ion      s     py     pz     px    dxy    dyz    dz2    dxz  x2-y2  fy3x2   fxyz   fyz2    fz3   fxz2   fzx2    fx3    tot
    1  0.000  0.100  0.000  0.033  0.000  0.000  0.000  0.000  0.000  0.000  0.000  0.000  0.000  0.000  0.000  0.000  0.133
    2  0.000  0.100  0.000  0.033  0.000  0.000  0.000  0.000  0.000  0.000  0.000  0.000  0.000  0.000  0.000  0.000  0.133
    3  0.000  0.100  0.000  0.033  0.000  0.000  0.000  0.000  0.000  0.000  0.000  0.000  0.000  0.000  0.000  0.000  0.134
    4  0.000  0.100  0.000  0.033  0.000  0.000  0.000  0.000  0.000  0.000  0.000  0.000  0.000  0.000  0.000  0.000  0.134
    5  0.000  0.000  0.000  0.133  0.000  0.000  0.000  0.000  0.000  0.000  0.000  0.000  0.000  0.000  0.000  0.000  0.133
    6  0.000  0.000  0.000  0.133  0.000  0.000  0.000  0.000  0.000  0.000  0.000  0.000  0.000  0.000  0.000  0.000  0.133
    7  0.000  0.000  0.000  0.000  0.000  0.000  0.000  0.000  0.000  0.000  0.000  0.000  0.000  0.000  0.000  0.000  0.000
    8  0.000  0.000  0.000  0.000  0.000  0.000  0.000  0.000  0.000  0.000  0.000  0.000  0.000  0.000  0.000  0.000  0.000
    9  0.000  0.000  0.000  0.000  0.000  0.000  0.000  0.000  0.000  0.000  0.000  0.000  0.000  0.000  0.000  0.000  0.000
tot    0.000  0.401  0.000  0.401  0.000  0.000  0.000  0.000  0.000  0.000  0.000  0.000  0.000  0.000  0.000  0.001  0.802
```

The filled states of r²SCAN, per eV and atom, summed from VASP's projections with a Gaussian of standard deviation 0.15 eV, and the two spectra in barns per eV and atom, are below. Rows with next to no filled states are left out.

| Binding energy (eV) | F s | F p | Rb s | Rb p | Rb d | Sn s | Sn p | Sn d | Sn f | At 1.5 keV | At 6 keV |
| --- | --- | --- | --- | --- | --- | --- | --- | --- | --- | --- | --- |
| -0.4 | 0.000 | 0.009 | 0.000 | 0.000 | 0.000 | 0.000 | 0.000 | 0.000 | 0.000 | 21.9 | 0.152 |
| -0.2 | 0.000 | 0.219 | 0.000 | 0.001 | 0.000 | 0.000 | 0.000 | 0.000 | 0.000 | 79.7 | 0.574 |
| 0.0 | 0.000 | 1.123 | 0.000 | 0.004 | 0.001 | 0.000 | 0.000 | 0.003 | 0.003 | 185 | 1.42 |
| 0.2 | 0.000 | 1.687 | 0.000 | 0.010 | 0.002 | 0.000 | 0.000 | 0.010 | 0.010 | 313 | 2.7 |
| 0.4 | 0.001 | 1.845 | 0.000 | 0.020 | 0.003 | 0.000 | 0.001 | 0.040 | 0.019 | 436 | 4.21 |
| 0.6 | 0.001 | 2.161 | 0.001 | 0.033 | 0.005 | 0.000 | 0.002 | 0.064 | 0.024 | 494 | 5.13 |
| 0.8 | 0.001 | 1.736 | 0.002 | 0.033 | 0.004 | 0.000 | 0.002 | 0.040 | 0.021 | 439 | 4.8 |
| 1.0 | 0.000 | 1.088 | 0.002 | 0.030 | 0.003 | 0.000 | 0.001 | 0.021 | 0.012 | 331 | 3.84 |
| 1.2 | 0.000 | 0.840 | 0.002 | 0.028 | 0.003 | 0.000 | 0.001 | 0.021 | 0.004 | 242 | 2.95 |
| 1.4 | 0.000 | 0.599 | 0.002 | 0.016 | 0.002 | 0.000 | 0.001 | 0.016 | 0.002 | 164 | 2.03 |
| 1.6 | 0.000 | 0.220 | 0.001 | 0.004 | 0.001 | 0.000 | 0.000 | 0.006 | 0.000 | 87.2 | 1.1 |
| 1.8 | 0.000 | 0.024 | 0.000 | 0.000 | 0.000 | 0.000 | 0.000 | 0.001 | 0.000 | 42.4 | 0.686 |
| 2.0 | 0.001 | 0.040 | 0.000 | 0.001 | 0.000 | 0.000 | 0.007 | 0.000 | 0.000 | 60.9 | 1.49 |
| 2.2 | 0.005 | 0.306 | 0.000 | 0.008 | 0.001 | 0.000 | 0.052 | 0.000 | 0.003 | 145 | 3.75 |
| 2.4 | 0.015 | 0.813 | 0.001 | 0.025 | 0.002 | 0.000 | 0.139 | 0.000 | 0.007 | 230 | 5.99 |
| 2.6 | 0.013 | 0.754 | 0.001 | 0.024 | 0.002 | 0.000 | 0.129 | 0.000 | 0.006 | 219 | 5.73 |
| 2.8 | 0.003 | 0.196 | 0.000 | 0.006 | 0.000 | 0.000 | 0.034 | 0.000 | 0.001 | 123 | 3.23 |
| 3.0 | 0.000 | 0.013 | 0.000 | 0.000 | 0.000 | 0.000 | 0.002 | 0.000 | 0.000 | 40.2 | 1.06 |
| 4.2 | 0.000 | 0.001 | 0.000 | 0.000 | 0.000 | 0.001 | 0.000 | 0.000 | 0.000 | 24 | 1.1 |
| 4.4 | 0.003 | 0.033 | 0.000 | 0.005 | 0.000 | 0.021 | 0.000 | 0.000 | 0.000 | 82.6 | 3.78 |
| 4.6 | 0.020 | 0.194 | 0.000 | 0.031 | 0.000 | 0.125 | 0.000 | 0.000 | 0.000 | 155 | 7.08 |
| 4.8 | 0.021 | 0.204 | 0.000 | 0.033 | 0.000 | 0.132 | 0.000 | 0.000 | 0.000 | 158 | 7.22 |
| 5.0 | 0.004 | 0.039 | 0.000 | 0.006 | 0.000 | 0.025 | 0.000 | 0.000 | 0.000 | 87.9 | 4.01 |
| 5.2 | 0.000 | 0.001 | 0.000 | 0.000 | 0.000 | 0.001 | 0.000 | 0.000 | 0.000 | 33.9 | 1.43 |
| 5.6 | 0.000 | 0.000 | 0.000 | 0.032 | 0.000 | 0.000 | 0.000 | 0.000 | 0.000 | 370 | 10.9 |
| 5.8 | 0.001 | 0.009 | 0.000 | 0.506 | 0.000 | 0.001 | 0.000 | 0.000 | 0.000 | 1120 | 33.1 |
| 6.0 | 0.003 | 0.037 | 0.000 | 1.773 | 0.000 | 0.005 | 0.001 | 0.001 | 0.000 | 2040 | 59.9 |
| 6.2 | 0.004 | 0.056 | 0.000 | 2.107 | 0.000 | 0.009 | 0.002 | 0.001 | 0.000 | 2260 | 66.4 |
| 6.4 | 0.002 | 0.031 | 0.000 | 1.008 | 0.000 | 0.004 | 0.001 | 0.001 | 0.000 | 1540 | 45.2 |
| 6.6 | 0.000 | 0.004 | 0.000 | 0.131 | 0.000 | 0.001 | 0.000 | 0.000 | 0.000 | 634 | 18.7 |
| 6.8 | 0.000 | 0.000 | 0.000 | 0.004 | 0.000 | 0.000 | 0.000 | 0.000 | 0.000 | 154 | 4.54 |
| 17.0 | 0.004 | 0.000 | 0.000 | 0.000 | 0.000 | 0.000 | 0.000 | 0.012 | 0.000 | 472 | 6.65 |
| 17.2 | 0.074 | 0.003 | 0.000 | 0.000 | 0.000 | 0.000 | 0.000 | 0.240 | 0.000 | 1340 | 18.9 |
| 17.4 | 0.254 | 0.009 | 0.000 | 0.000 | 0.000 | 0.000 | 0.000 | 0.824 | 0.000 | 2060 | 29 |
| 17.6 | 0.148 | 0.005 | 0.000 | 0.000 | 0.000 | 0.000 | 0.000 | 0.481 | 0.000 | 1740 | 24.4 |
| 17.8 | 0.015 | 0.001 | 0.000 | 0.000 | 0.000 | 0.000 | 0.000 | 0.049 | 0.000 | 1030 | 14.3 |
| 18.0 | 0.000 | 0.000 | 0.000 | 0.000 | 0.000 | 0.000 | 0.000 | 0.064 | 0.000 | 1370 | 18.3 |
| 18.2 | 0.000 | 0.001 | 0.000 | 0.000 | 0.000 | 0.000 | 0.000 | 0.805 | 0.000 | 2890 | 38.1 |
| 18.4 | 0.001 | 0.003 | 0.000 | 0.000 | 0.000 | 0.000 | 0.000 | 1.729 | 0.000 | 3740 | 49.2 |
| 18.6 | 0.000 | 0.001 | 0.000 | 0.000 | 0.000 | 0.000 | 0.000 | 0.628 | 0.000 | 2630 | 34.6 |
| 18.8 | 0.000 | 0.000 | 0.000 | 0.000 | 0.000 | 0.000 | 0.000 | 0.039 | 0.000 | 999 | 13.2 |
| 20.2 | 0.001 | 0.000 | 0.000 | 0.000 | 0.000 | 0.000 | 0.000 | 0.000 | 0.000 | 70.9 | 1.55 |
| 20.4 | 0.037 | 0.000 | 0.000 | 0.000 | 0.000 | 0.000 | 0.001 | 0.000 | 0.000 | 338 | 7.37 |
| 20.6 | 0.478 | 0.002 | 0.002 | 0.000 | 0.000 | 0.000 | 0.012 | 0.000 | 0.005 | 901 | 19.7 |
| 20.8 | 1.339 | 0.006 | 0.008 | 0.000 | 0.000 | 0.000 | 0.035 | 0.000 | 0.013 | 1380 | 30.3 |
| 21.0 | 0.821 | 0.004 | 0.007 | 0.000 | 0.000 | 0.003 | 0.021 | 0.001 | 0.007 | 1380 | 30.1 |
| 21.2 | 0.451 | 0.004 | 0.010 | 0.000 | 0.000 | 0.020 | 0.002 | 0.017 | 0.001 | 1340 | 28.1 |
| 21.4 | 0.772 | 0.009 | 0.012 | 0.000 | 0.000 | 0.023 | 0.000 | 0.169 | 0.000 | 1610 | 31.1 |
| 21.6 | 0.783 | 0.010 | 0.007 | 0.000 | 0.000 | 0.005 | 0.000 | 0.305 | 0.000 | 1580 | 29.1 |
| 21.8 | 0.222 | 0.003 | 0.002 | 0.000 | 0.000 | 0.000 | 0.000 | 0.095 | 0.000 | 979 | 18.4 |
| 22.0 | 0.012 | 0.000 | 0.003 | 0.000 | 0.000 | 0.000 | 0.000 | 0.005 | 0.000 | 469 | 14.3 |
| 22.2 | 0.001 | 0.000 | 0.116 | 0.000 | 0.000 | 0.000 | 0.000 | 0.000 | 0.000 | 560 | 31.6 |
| 22.4 | 0.011 | 0.000 | 0.760 | 0.000 | 0.000 | 0.000 | 0.000 | 0.001 | 0.000 | 982 | 60 |
| 22.6 | 0.017 | 0.000 | 0.918 | 0.000 | 0.000 | 0.000 | 0.000 | 0.001 | 0.000 | 1050 | 64.2 |
| 22.8 | 0.005 | 0.000 | 0.209 | 0.000 | 0.000 | 0.000 | 0.000 | 0.000 | 0.000 | 615 | 37.7 |
| 23.0 | 0.000 | 0.000 | 0.009 | 0.000 | 0.000 | 0.000 | 0.000 | 0.000 | 0.000 | 198 | 12.1 |

The peaks at 1.5 keV are below. A peak's place in LAK is the energy that has the same share of the electrons above it.

| Phase | Binding energy (eV) | In LAK (eV) | Height (b/eV per atom) | Made of |
| --- | --- | --- | --- | --- |
| Rb2SnF6 | 0.6 ± <0.1 | 0.6 | 494 | F p 56%, Sn d 34% |
| Rb2SnF6 | 2.5 ± <0.1 | 2.5 | 240 | Sn p 43%, F p 38%, Rb p 12% |
| Rb2SnF6 | 4.7 ± 0.1 | 4.6 | 169 | Sn s 53%, Rb p 20%, F s 14%, F p 13% |
| Rb2SnF6 | 6.1 ± <0.1 | 6.1 | 2280 | Rb p 99% |
| Rb2SnF6 | 17.4 ± 0.3 | 17.7 | 2060 | Sn d 88%, F s 11% |
| Rb2SnF6 | 18.4 ± 0.2 | 18.6 | 3740 | Sn d 100% |
| Rb2SnF6 | 20.9 ± 0.6 | 21.5 | 1430 | F s 96% |
| Rb2SnF6 | 21.5 ± 0.5 | 22.0 | 1680 | F s 59%, Sn d 39% |
| Rb2SnF6 | 22.5 ± 0.1 | 22.6 | 1090 | Rb s 98% |

### SnF2, a competing phase

In r²SCAN, on a 6×4×2 mesh, the highest filled level is at 2.0105 eV. The settings and the last cycles are below, and then, as a sample of VASP's projections, those of the highest filled band at the first k-point. The atoms are 16 F, 8 Sn, in that order.

```
ENCUT = 500
ISMEAR = 0
SIGMA = 0.03
METAGGA = R2SCAN
LORBIT = 1
RWIGS = 0.85 1.39

       N       E                     dE             d eps       ncg     rms          rms(c)
DAV:  10    -0.305423953417E+03    0.59730E-04   -0.32645E-05  5368   0.126E-01    0.158E-02
DAV:  11    -0.305423958652E+03   -0.52352E-05   -0.19010E-05  5000   0.750E-02
   1 F= -.30542396E+03 E0= -.30542396E+03  d E =-.611208E-28

band   112 # energy    1.80799601 # occ.  2.00000000
ion      s     py     pz     px    dxy    dyz    dz2    dxz  x2-y2  fy3x2   fxyz   fyz2    fz3   fxz2   fzx2    fx3    tot
    1  0.000  0.005  0.000  0.022  0.000  0.000  0.000  0.000  0.000  0.000  0.000  0.000  0.000  0.000  0.000  0.000  0.028
    2  0.000  0.005  0.000  0.022  0.000  0.000  0.000  0.000  0.000  0.000  0.000  0.000  0.000  0.000  0.000  0.000  0.028
    3  0.000  0.005  0.000  0.022  0.000  0.000  0.000  0.000  0.000  0.000  0.000  0.000  0.000  0.000  0.000  0.000  0.028
    4  0.000  0.005  0.000  0.022  0.000  0.000  0.000  0.000  0.000  0.000  0.000  0.000  0.000  0.000  0.000  0.000  0.028
    5  0.001  0.007  0.000  0.013  0.000  0.000  0.000  0.000  0.000  0.000  0.000  0.000  0.000  0.000  0.000  0.000  0.021
    6  0.001  0.007  0.000  0.013  0.000  0.000  0.000  0.000  0.000  0.000  0.000  0.000  0.000  0.000  0.000  0.000  0.021
    7  0.001  0.007  0.000  0.013  0.000  0.000  0.000  0.000  0.000  0.000  0.000  0.000  0.000  0.000  0.000  0.000  0.021
    8  0.001  0.007  0.000  0.013  0.000  0.000  0.000  0.000  0.000  0.000  0.000  0.000  0.000  0.000  0.000  0.000  0.021
    9  0.001  0.000  0.003  0.000  0.000  0.000  0.000  0.000  0.000  0.000  0.000  0.000  0.000  0.000  0.000  0.000  0.005
   10  0.001  0.000  0.003  0.000  0.000  0.000  0.000  0.000  0.000  0.000  0.000  0.000  0.000  0.000  0.000  0.000  0.005
   11  0.001  0.000  0.003  0.000  0.000  0.000  0.000  0.000  0.000  0.000  0.000  0.000  0.000  0.000  0.000  0.000  0.005
   12  0.001  0.000  0.003  0.000  0.000  0.000  0.000  0.000  0.000  0.000  0.000  0.000  0.000  0.000  0.000  0.000  0.005
   13  0.000  0.008  0.010  0.000  0.000  0.000  0.000  0.000  0.000  0.000  0.000  0.000  0.000  0.000  0.000  0.000  0.018
   14  0.000  0.008  0.010  0.000  0.000  0.000  0.000  0.000  0.000  0.000  0.000  0.000  0.000  0.000  0.000  0.000  0.018
   15  0.000  0.008  0.010  0.000  0.000  0.000  0.000  0.000  0.000  0.000  0.000  0.000  0.000  0.000  0.000  0.000  0.018
   16  0.000  0.008  0.010  0.000  0.000  0.000  0.000  0.000  0.000  0.000  0.000  0.000  0.000  0.000  0.000  0.000  0.018
   17  0.028  0.004  0.000  0.000  0.000  0.000  0.000  0.000  0.000  0.000  0.000  0.000  0.000  0.000  0.000  0.000  0.032
   18  0.028  0.004  0.000  0.000  0.000  0.000  0.000  0.000  0.000  0.000  0.000  0.000  0.000  0.000  0.000  0.000  0.032
   19  0.028  0.004  0.000  0.000  0.000  0.000  0.000  0.000  0.000  0.000  0.000  0.000  0.000  0.000  0.000  0.000  0.032
   20  0.028  0.004  0.000  0.000  0.000  0.000  0.000  0.000  0.000  0.000  0.000  0.000  0.000  0.000  0.000  0.000  0.032
   21  0.067  0.014  0.001  0.001  0.000  0.000  0.000  0.000  0.000  0.000  0.000  0.000  0.000  0.000  0.000  0.000  0.083
   22  0.067  0.014  0.001  0.001  0.000  0.000  0.000  0.000  0.000  0.000  0.000  0.000  0.000  0.000  0.000  0.000  0.083
   23  0.067  0.014  0.001  0.001  0.000  0.000  0.000  0.000  0.000  0.000  0.000  0.000  0.000  0.000  0.000  0.000  0.083
   24  0.067  0.014  0.001  0.001  0.000  0.000  0.000  0.000  0.000  0.000  0.000  0.000  0.000  0.000  0.000  0.000  0.083
tot    0.386  0.152  0.058  0.147  0.001  0.000  0.001  0.000  0.001  0.000  0.000  0.001  0.000  0.000  0.000  0.000  0.748
```

In LAK, on a 6×4×2 mesh, the highest filled level is at 2.2513 eV. The settings and the last cycles are below, and then, as a sample of VASP's projections, those of the highest filled band at the first k-point. The atoms are 16 F, 8 Sn, in that order.

```
ENCUT = 500
ISMEAR = 0
SIGMA = 0.03
METAGGA = LAK
LORBIT = 1
RWIGS = 0.85 1.39

       N       E                     dE             d eps       ncg     rms          rms(c)
DAV:   9     0.140463181985E+03   -0.41788E-03   -0.37605E-04  8720   0.270E-01    0.482E-02
DAV:  10     0.140463169638E+03   -0.12347E-04   -0.85045E-05  6176   0.168E-01
   1 F= 0.14046317E+03 E0= 0.14046317E+03  d E =-.193447E-13

band   112 # energy    2.03808526 # occ.  2.00000000
ion      s     py     pz     px    dxy    dyz    dz2    dxz  x2-y2  fy3x2   fxyz   fyz2    fz3   fxz2   fzx2    fx3    tot
    1  0.000  0.005  0.000  0.022  0.000  0.000  0.000  0.000  0.000  0.000  0.000  0.000  0.000  0.000  0.000  0.000  0.027
    2  0.000  0.005  0.000  0.022  0.000  0.000  0.000  0.000  0.000  0.000  0.000  0.000  0.000  0.000  0.000  0.000  0.028
    3  0.000  0.005  0.000  0.022  0.000  0.000  0.000  0.000  0.000  0.000  0.000  0.000  0.000  0.000  0.000  0.000  0.027
    4  0.000  0.005  0.000  0.022  0.000  0.000  0.000  0.000  0.000  0.000  0.000  0.000  0.000  0.000  0.000  0.000  0.028
    5  0.001  0.007  0.000  0.012  0.000  0.000  0.000  0.000  0.000  0.000  0.000  0.000  0.000  0.000  0.000  0.000  0.020
    6  0.001  0.007  0.000  0.012  0.000  0.000  0.000  0.000  0.000  0.000  0.000  0.000  0.000  0.000  0.000  0.000  0.020
    7  0.001  0.007  0.000  0.012  0.000  0.000  0.000  0.000  0.000  0.000  0.000  0.000  0.000  0.000  0.000  0.000  0.020
    8  0.001  0.007  0.000  0.012  0.000  0.000  0.000  0.000  0.000  0.000  0.000  0.000  0.000  0.000  0.000  0.000  0.020
    9  0.001  0.000  0.003  0.001  0.000  0.000  0.000  0.000  0.000  0.000  0.000  0.000  0.000  0.000  0.000  0.000  0.004
   10  0.001  0.000  0.003  0.001  0.000  0.000  0.000  0.000  0.000  0.000  0.000  0.000  0.000  0.000  0.000  0.000  0.004
   11  0.001  0.000  0.003  0.001  0.000  0.000  0.000  0.000  0.000  0.000  0.000  0.000  0.000  0.000  0.000  0.000  0.004
   12  0.001  0.000  0.003  0.001  0.000  0.000  0.000  0.000  0.000  0.000  0.000  0.000  0.000  0.000  0.000  0.000  0.004
   13  0.000  0.008  0.010  0.000  0.000  0.000  0.000  0.000  0.000  0.000  0.000  0.000  0.000  0.000  0.000  0.000  0.018
   14  0.000  0.008  0.010  0.000  0.000  0.000  0.000  0.000  0.000  0.000  0.000  0.000  0.000  0.000  0.000  0.000  0.018
   15  0.000  0.008  0.010  0.000  0.000  0.000  0.000  0.000  0.000  0.000  0.000  0.000  0.000  0.000  0.000  0.000  0.018
   16  0.000  0.008  0.010  0.000  0.000  0.000  0.000  0.000  0.000  0.000  0.000  0.000  0.000  0.000  0.000  0.000  0.018
   17  0.028  0.003  0.000  0.000  0.000  0.000  0.000  0.000  0.000  0.000  0.000  0.000  0.000  0.000  0.000  0.000  0.032
   18  0.028  0.003  0.000  0.000  0.000  0.000  0.000  0.000  0.000  0.000  0.000  0.000  0.000  0.000  0.000  0.000  0.032
   19  0.028  0.003  0.000  0.000  0.000  0.000  0.000  0.000  0.000  0.000  0.000  0.000  0.000  0.000  0.000  0.000  0.032
   20  0.028  0.003  0.000  0.000  0.000  0.000  0.000  0.000  0.000  0.000  0.000  0.000  0.000  0.000  0.000  0.000  0.032
   21  0.068  0.014  0.001  0.001  0.000  0.000  0.000  0.000  0.000  0.000  0.000  0.000  0.000  0.000  0.000  0.000  0.085
   22  0.068  0.014  0.001  0.001  0.000  0.000  0.000  0.000  0.000  0.000  0.000  0.000  0.000  0.000  0.000  0.000  0.084
   23  0.068  0.014  0.001  0.001  0.000  0.000  0.000  0.000  0.000  0.000  0.000  0.000  0.000  0.000  0.000  0.000  0.085
   24  0.068  0.014  0.001  0.001  0.000  0.000  0.000  0.000  0.000  0.000  0.000  0.000  0.000  0.000  0.000  0.000  0.084
tot    0.394  0.148  0.056  0.143  0.001  0.000  0.001  0.000  0.001  0.000  0.000  0.001  0.000  0.000  0.000  0.000  0.745
```

The filled states of r²SCAN, per eV and atom, summed from VASP's projections with a Gaussian of standard deviation 0.15 eV, and the two spectra in barns per eV and atom, are below. Rows with next to no filled states are left out.

| Binding energy (eV) | F s | F p | Sn s | Sn p | Sn d | Sn f | At 1.5 keV | At 6 keV |
| --- | --- | --- | --- | --- | --- | --- | --- | --- |
| -0.2 | 0.000 | 0.002 | 0.002 | 0.001 | 0.000 | 0.000 | 14.5 | 0.836 |
| 0.0 | 0.000 | 0.014 | 0.021 | 0.005 | 0.000 | 0.000 | 46.8 | 2.68 |
| 0.2 | 0.001 | 0.055 | 0.074 | 0.016 | 0.001 | 0.000 | 101 | 5.77 |
| 0.4 | 0.003 | 0.113 | 0.143 | 0.031 | 0.001 | 0.000 | 151 | 8.55 |
| 0.6 | 0.003 | 0.112 | 0.136 | 0.029 | 0.001 | 0.000 | 165 | 9.27 |
| 0.8 | 0.002 | 0.089 | 0.100 | 0.023 | 0.001 | 0.000 | 156 | 8.68 |
| 1.0 | 0.003 | 0.104 | 0.111 | 0.025 | 0.001 | 0.001 | 151 | 8.33 |
| 1.2 | 0.003 | 0.110 | 0.112 | 0.025 | 0.001 | 0.001 | 147 | 8.05 |
| 1.4 | 0.003 | 0.106 | 0.102 | 0.024 | 0.001 | 0.001 | 130 | 7.08 |
| 1.6 | 0.002 | 0.074 | 0.066 | 0.016 | 0.001 | 0.001 | 102 | 5.48 |
| 1.8 | 0.002 | 0.058 | 0.047 | 0.011 | 0.001 | 0.000 | 75.6 | 4.02 |
| 2.0 | 0.002 | 0.050 | 0.038 | 0.009 | 0.000 | 0.000 | 59 | 3.1 |
| 2.2 | 0.002 | 0.048 | 0.034 | 0.008 | 0.000 | 0.000 | 46.9 | 2.43 |
| 2.4 | 0.001 | 0.033 | 0.022 | 0.005 | 0.000 | 0.000 | 34.1 | 1.75 |
| 2.6 | 0.001 | 0.021 | 0.011 | 0.002 | 0.000 | 0.000 | 24 | 1.16 |
| 2.8 | 0.001 | 0.028 | 0.011 | 0.002 | 0.000 | 0.000 | 23.3 | 0.87 |
| 3.0 | 0.001 | 0.059 | 0.008 | 0.002 | 0.000 | 0.000 | 41.9 | 0.818 |
| 3.2 | 0.000 | 0.378 | 0.004 | 0.002 | 0.001 | 0.001 | 92.8 | 1.06 |
| 3.4 | 0.001 | 1.088 | 0.006 | 0.004 | 0.004 | 0.004 | 163 | 1.57 |
| 3.6 | 0.001 | 1.348 | 0.008 | 0.007 | 0.006 | 0.006 | 214 | 2.03 |
| 3.8 | 0.001 | 1.265 | 0.008 | 0.008 | 0.008 | 0.006 | 231 | 2.3 |
| 4.0 | 0.001 | 1.155 | 0.007 | 0.011 | 0.012 | 0.007 | 230 | 2.47 |
| 4.2 | 0.002 | 1.030 | 0.007 | 0.015 | 0.014 | 0.007 | 220 | 2.59 |
| 4.4 | 0.002 | 0.805 | 0.007 | 0.017 | 0.014 | 0.006 | 207 | 2.77 |
| 4.6 | 0.003 | 0.707 | 0.010 | 0.023 | 0.014 | 0.005 | 206 | 3.19 |
| 4.8 | 0.004 | 0.765 | 0.016 | 0.034 | 0.015 | 0.005 | 218 | 3.81 |
| 5.0 | 0.004 | 0.768 | 0.018 | 0.043 | 0.016 | 0.005 | 228 | 4.29 |
| 5.2 | 0.004 | 0.724 | 0.017 | 0.048 | 0.016 | 0.004 | 222 | 4.38 |
| 5.4 | 0.003 | 0.591 | 0.014 | 0.045 | 0.013 | 0.003 | 202 | 4.16 |
| 5.6 | 0.002 | 0.498 | 0.013 | 0.046 | 0.012 | 0.003 | 177 | 3.84 |
| 5.8 | 0.002 | 0.441 | 0.014 | 0.046 | 0.011 | 0.003 | 143 | 3.31 |
| 6.0 | 0.001 | 0.204 | 0.013 | 0.022 | 0.005 | 0.001 | 97.6 | 2.56 |
| 6.2 | 0.001 | 0.075 | 0.017 | 0.007 | 0.002 | 0.000 | 64.2 | 2.13 |
| 6.4 | 0.002 | 0.084 | 0.030 | 0.006 | 0.001 | 0.001 | 56.1 | 2.29 |
| 6.6 | 0.002 | 0.087 | 0.034 | 0.006 | 0.002 | 0.001 | 60.6 | 2.69 |
| 6.8 | 0.002 | 0.091 | 0.039 | 0.006 | 0.002 | 0.001 | 69.5 | 3.2 |
| 7.0 | 0.003 | 0.108 | 0.052 | 0.006 | 0.002 | 0.001 | 83.5 | 3.96 |
| 7.2 | 0.004 | 0.129 | 0.067 | 0.007 | 0.002 | 0.001 | 102 | 4.92 |
| 7.4 | 0.004 | 0.153 | 0.082 | 0.009 | 0.002 | 0.001 | 120 | 5.91 |
| 7.6 | 0.004 | 0.176 | 0.098 | 0.010 | 0.002 | 0.001 | 131 | 6.57 |
| 7.8 | 0.004 | 0.164 | 0.096 | 0.009 | 0.002 | 0.001 | 130 | 6.61 |
| 8.0 | 0.002 | 0.135 | 0.085 | 0.007 | 0.001 | 0.000 | 118 | 6.18 |
| 8.2 | 0.002 | 0.136 | 0.091 | 0.006 | 0.001 | 0.000 | 98.5 | 5.24 |
| 8.4 | 0.001 | 0.076 | 0.052 | 0.003 | 0.000 | 0.000 | 64.4 | 3.47 |
| 8.6 | 0.000 | 0.014 | 0.010 | 0.001 | 0.000 | 0.000 | 28.3 | 1.54 |
| 8.8 | 0.000 | 0.001 | 0.000 | 0.000 | 0.000 | 0.000 | 7.71 | 0.42 |
| 20.0 | 0.000 | 0.000 | 0.000 | 0.000 | 0.003 | 0.000 | 385 | 5.16 |
| 20.2 | 0.009 | 0.000 | 0.000 | 0.000 | 0.117 | 0.000 | 1800 | 24 |
| 20.4 | 0.067 | 0.001 | 0.000 | 0.000 | 0.943 | 0.000 | 5510 | 73.3 |
| 20.6 | 0.123 | 0.004 | 0.000 | 0.000 | 2.918 | 0.000 | 11500 | 153 |
| 20.8 | 0.077 | 0.007 | 0.000 | 0.000 | 5.973 | 0.000 | 16000 | 211 |
| 21.0 | 0.019 | 0.006 | 0.000 | 0.000 | 4.980 | 0.000 | 14000 | 184 |
| 21.2 | 0.002 | 0.001 | 0.000 | 0.000 | 1.041 | 0.000 | 7280 | 96 |
| 21.4 | 0.000 | 0.000 | 0.000 | 0.000 | 0.045 | 0.000 | 2180 | 28.8 |
| 23.6 | 0.002 | 0.000 | 0.000 | 0.000 | 0.000 | 0.000 | 145 | 2.89 |
| 23.8 | 0.091 | 0.000 | 0.000 | 0.001 | 0.008 | 0.000 | 616 | 12.3 |
| 24.0 | 0.751 | 0.001 | 0.001 | 0.005 | 0.065 | 0.002 | 1560 | 31.4 |
| 24.2 | 1.779 | 0.002 | 0.007 | 0.013 | 0.137 | 0.004 | 2410 | 48.8 |
| 24.4 | 1.654 | 0.001 | 0.011 | 0.013 | 0.103 | 0.003 | 2340 | 47.8 |
| 24.6 | 0.741 | 0.001 | 0.008 | 0.006 | 0.032 | 0.001 | 1470 | 30.2 |
| 24.8 | 0.143 | 0.000 | 0.002 | 0.001 | 0.004 | 0.000 | 596 | 12.4 |
| 25.0 | 0.007 | 0.000 | 0.000 | 0.000 | 0.000 | 0.000 | 155 | 3.25 |

The peaks at 1.5 keV are below. A peak's place in LAK is the energy that has the same share of the electrons above it.

| Phase | Binding energy (eV) | In LAK (eV) | Height (b/eV per atom) | Made of |
| --- | --- | --- | --- | --- |
| SnF2 | 0.6 ± <0.1 | 0.6 | 165 | Sn s 70%, Sn p 16% |
| SnF2 | 3.9 ± 0.1 | 4.0 | 232 | F p 76%, Sn d 16% |
| SnF2 | 5.0 ± 0.1 | 5.1 | 228 | F p 48%, Sn d 24%, Sn p 18% |
| SnF2 | 7.7 ± 0.1 | 7.8 | 132 | Sn s 66%, F p 18% |
| SnF2 | 20.8 ± 0.3 | 21.1 | 16000 | Sn d 99% |
| SnF2 | 24.3 ± 0.7 | 25.0 | 2510 | F s 85%, Sn d 14% |

### Ag, a competing phase

In r²SCAN, on a 16×16×16 mesh, the Fermi level is at 7.2713 eV. The settings and the last cycles are below, and then, as a sample of VASP's projections, those of the highest filled band at the first k-point. The atoms are 1 Ag, in that order.

```
ENCUT = 500
ISMEAR = 0
SIGMA = 0.1
METAGGA = R2SCAN
LORBIT = 1
RWIGS = 1.45

       N       E                     dE             d eps       ncg     rms          rms(c)
DAV:   5    -0.192474583659E+02   -0.13212E-04   -0.15757E-05  7764   0.377E-02    0.777E-03
DAV:   6    -0.192474593027E+02   -0.93680E-06   -0.33962E-07  4522   0.669E-03
   1 F= -.19247459E+02 E0= -.19246684E+02  d E =-.155129E-02

band    10 # energy    3.18811588 # occ.  2.00000000
ion      s     py     pz     px    dxy    dyz    dz2    dxz  x2-y2  fy3x2   fxyz   fyz2    fz3   fxz2   fzx2    fx3    tot
    1  0.000  0.000  0.000  0.000  0.000  0.000  0.785  0.000  0.180  0.000  0.000  0.000  0.000  0.000  0.000  0.000  0.965
```

In LAK, on a 16×16×16 mesh, the Fermi level is at 7.8299 eV. The settings and the last cycles are below, and then, as a sample of VASP's projections, those of the highest filled band at the first k-point. The atoms are 1 Ag, in that order.

```
ENCUT = 500
ISMEAR = 0
SIGMA = 0.1
METAGGA = LAK
LORBIT = 1
RWIGS = 1.45

       N       E                     dE             d eps       ncg     rms          rms(c)
DAV:   6     0.293443844492E+02    0.12172E-04   -0.10896E-05  7490   0.455E-02    0.187E-03
DAV:   7     0.293443853566E+02    0.90743E-06   -0.36169E-07  3864   0.619E-03
   1 F= 0.29344385E+02 E0= 0.29345127E+02  d E =-.148283E-02

band    10 # energy    3.46076257 # occ.  2.00000000
ion      s     py     pz     px    dxy    dyz    dz2    dxz  x2-y2  fy3x2   fxyz   fyz2    fz3   fxz2   fzx2    fx3    tot
    1  0.000  0.000  0.000  0.000  0.000  0.000  0.286  0.000  0.680  0.000  0.000  0.000  0.000  0.000  0.000  0.000  0.966
```

The filled states of r²SCAN, per eV and atom, summed from VASP's projections with a Gaussian of standard deviation 0.15 eV, and the two spectra in barns per eV and atom, are below. Rows with next to no filled states are left out.

| Binding energy (eV) | Ag s | Ag p | Ag d | Ag f | At 1.5 keV | At 6 keV |
| --- | --- | --- | --- | --- | --- | --- |
| -0.4 | 0.000 | 0.001 | 0.000 | 0.000 | 16.5 | 0.442 |
| -0.2 | 0.005 | 0.010 | 0.008 | 0.000 | 58.4 | 1.55 |
| 0.0 | 0.021 | 0.040 | 0.034 | 0.001 | 138 | 3.63 |
| 0.2 | 0.045 | 0.078 | 0.072 | 0.001 | 231 | 5.98 |
| 0.4 | 0.066 | 0.090 | 0.107 | 0.001 | 274 | 7 |
| 0.6 | 0.049 | 0.055 | 0.077 | 0.001 | 235 | 5.95 |
| 0.8 | 0.024 | 0.027 | 0.035 | 0.000 | 174 | 4.42 |
| 1.0 | 0.030 | 0.036 | 0.042 | 0.001 | 161 | 4.07 |
| 1.2 | 0.035 | 0.041 | 0.056 | 0.001 | 200 | 4.83 |
| 1.4 | 0.045 | 0.042 | 0.087 | 0.001 | 266 | 6.06 |
| 1.6 | 0.065 | 0.058 | 0.138 | 0.001 | 302 | 6.68 |
| 1.8 | 0.046 | 0.039 | 0.100 | 0.000 | 256 | 5.58 |
| 2.0 | 0.019 | 0.015 | 0.037 | 0.000 | 182 | 3.93 |
| 2.2 | 0.022 | 0.016 | 0.044 | 0.000 | 186 | 3.81 |
| 2.4 | 0.036 | 0.027 | 0.096 | 0.001 | 295 | 5.47 |
| 2.6 | 0.053 | 0.035 | 0.188 | 0.001 | 521 | 8.31 |
| 2.8 | 0.035 | 0.022 | 0.222 | 0.000 | 1140 | 15 |
| 3.0 | 0.012 | 0.009 | 0.840 | 0.001 | 2620 | 31.6 |
| 3.2 | 0.022 | 0.015 | 2.489 | 0.003 | 4600 | 54.6 |
| 3.4 | 0.031 | 0.026 | 3.163 | 0.006 | 5780 | 68.4 |
| 3.6 | 0.021 | 0.028 | 2.532 | 0.007 | 5810 | 68.9 |
| 3.8 | 0.022 | 0.036 | 2.438 | 0.008 | 5640 | 67.2 |
| 4.0 | 0.031 | 0.048 | 2.686 | 0.010 | 5710 | 68.4 |
| 4.2 | 0.031 | 0.055 | 2.706 | 0.011 | 5710 | 68.8 |
| 4.4 | 0.034 | 0.065 | 2.427 | 0.010 | 5620 | 68.1 |
| 4.6 | 0.046 | 0.075 | 2.443 | 0.010 | 5830 | 71 |
| 4.8 | 0.057 | 0.085 | 3.088 | 0.010 | 6210 | 75.7 |
| 5.0 | 0.048 | 0.072 | 2.986 | 0.008 | 6110 | 74.4 |
| 5.2 | 0.043 | 0.057 | 2.378 | 0.007 | 5510 | 67 |
| 5.4 | 0.040 | 0.060 | 2.202 | 0.007 | 4920 | 60.2 |
| 5.6 | 0.041 | 0.065 | 2.013 | 0.007 | 4600 | 56.9 |
| 5.8 | 0.068 | 0.063 | 1.920 | 0.006 | 4610 | 58.4 |
| 6.0 | 0.136 | 0.066 | 2.256 | 0.007 | 4880 | 63.6 |
| 6.2 | 0.218 | 0.065 | 2.462 | 0.006 | 4820 | 64.6 |
| 6.4 | 0.215 | 0.043 | 1.894 | 0.004 | 3930 | 54.2 |
| 6.6 | 0.165 | 0.022 | 1.011 | 0.001 | 2480 | 35.6 |
| 6.8 | 0.093 | 0.010 | 0.296 | 0.000 | 1160 | 18.1 |
| 7.0 | 0.061 | 0.006 | 0.035 | 0.000 | 398 | 7.7 |
| 7.2 | 0.053 | 0.004 | 0.004 | 0.000 | 115 | 3.57 |
| 7.4 | 0.039 | 0.002 | 0.001 | 0.000 | 43 | 2.21 |
| 7.6 | 0.032 | 0.001 | 0.000 | 0.000 | 24.6 | 1.53 |
| 7.8 | 0.018 | 0.000 | 0.000 | 0.000 | 14.5 | 0.94 |

The peaks at 1.5 keV are below. A peak's place in LAK is the energy that has the same share of the electrons above it.

| Phase | Binding energy (eV) | In LAK (eV) | Height (b/eV per atom) | Made of |
| --- | --- | --- | --- | --- |
| Ag | 4.9 ± 0.2 | 5.1 | 6250 | Ag d 98% |
| Ag | 6.1 ± 0.2 | 6.3 | 4940 | Ag d 97% |

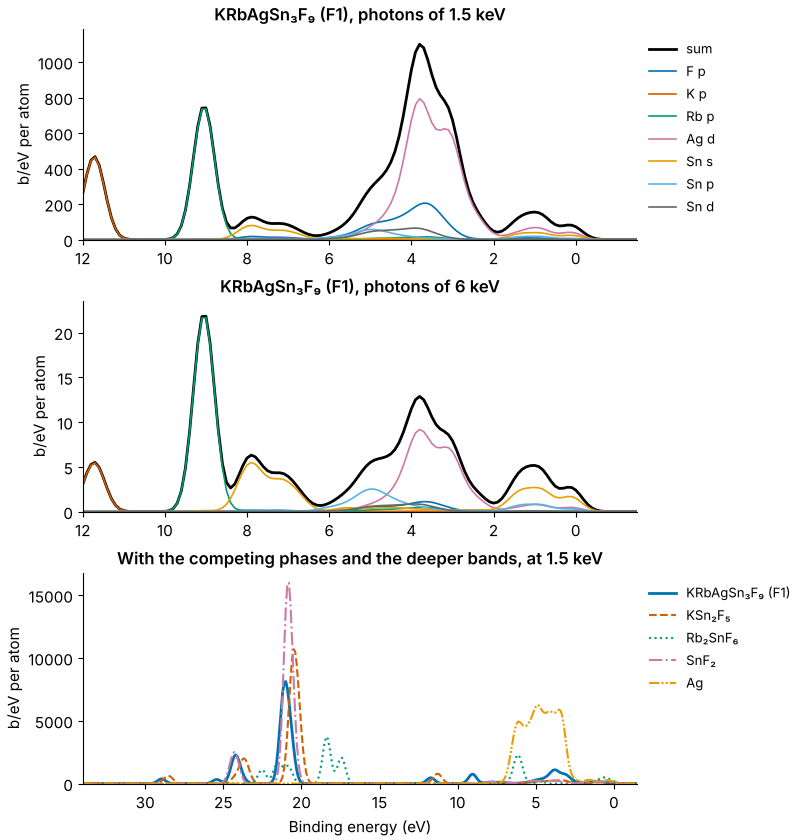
The valence photoemission of KRbAgSn3F9 (F1) in r²SCAN without spin–orbit coupling, by orbital at two photon energies, and beside its competing phases. Each crystal's energies are counted from its own valence top, or Fermi level if it has no gap, and lines are drawn 0.6 eV wide. The first two panels are scaled to the upper band, so a deeper peak may run off them.


Each is the whole time from the start to the converged result. Like runs can differ several times over from one machine to another.

```
```

## X-ray absorption at the K edges of KRbAgSn3F9, polymorph F1

At a K edge an X-ray lifts a 1s electron into the empty states that have p character at the same atom. The edge's place follows the atom's charge, and its shape the neighbours' arrangement, so it is a fingerprint of the site that needs no long-range order. An electron-loss spectrum at small angles has the same shape.

The hole pulls those states down, so it is put in. For each absorbing site a supercell is converged in r²SCAN at a cutoff of 450 eV, with the atoms held and one electron taken from that atom's 1s shell. With that density held, many more bands are found on a mesh at least as fine, and VASP sums the dipole transitions into the imaginary permittivity ε₂. It prints that multiplied by the factor CH_AMPLIFICATION, and the cross-section is σ = ωε₂V/c, with V the supercell's volume.

A transition's energy is the cost of making the hole, plus the empty level's own energy, which in a metal is counted from the Fermi level. That holds a constant of the absorber's PAW file, so only differences between crystals have meaning. The absorbing atom can have a fuller PAW file than the others, with its hole or without, so one supercell's energy and count of electrons can differ from one absorbing element to the next. The holes are made on sites that are picked to differ in the ground state's core levels and in neighbours, and each stands for the sites that are most like it in both. Quadrupole transitions, spin–orbit coupling, vibrations, multiplets and the hole's lifetime are left out.

Ordering of polymorph F1: F1-1, P1, 30 atoms, standing for orderings with 66% of the polymorph's weight at 300 K. Taken as metals: Ag.

For reference, KSn2F5, Rb2SnF6, SnF2 and Ag are relaxed in the same way and put through the same calculation. They made up the lowest mixture of competing phases at 0 K in the learned potential of the structure search. DFT may favour another mixture, so a sample that split could hold other phases, with other spectra.

### KRbAgSn3F9, polymorph F1, ordering F1-1

Within 0.02 Å its space group is P1, and its cell of 30 atoms has these vectors in Å, which fix x, y and z: a₁ = (7.4381, -0.0176, -0.0025); a₂ = (2.7163, 6.9263, -0.0068); a₃ = (1.1518, 3.2925, 10.6392). Each atom's number in VASP's tables for this cell (a supercell has its own), its site and its fractional coordinates are:

(This output is printed above, under “Field gradients at the nuclei of KRbAgSn3F9, polymorph F1”.)

(This table is printed above, under “NMR shieldings of KRbAgSn3F9, polymorph F1”.)

Its holes are made in a supercell of 60 atoms, in which a hole's images lie at least 8.4 Å away. The electron leaves the cell, whose charge a uniform background cancels.

With this electronic permittivity, from r²SCAN for independent particles, the images' energy is 0.593 eV.

```
  frequency dependent      REAL DIELECTRIC FUNCTION (independent particle, no local field effects) density-density
     E(ev)        X           Y           Z
  ------------------------------------------------
    0.000000    3.247711    3.255484    3.222991
```

Only the diagonal is shown and used.

A hole in F1's 1s shell, on a 2×2×2 mesh. The settings with the hole are below, and then the last cycles without it and with it.

(This output is printed above, under “Core-level photoemission of KRbAgSn3F9, polymorph F1”.)

The transitions use 816 bands on a 3×3×2 mesh, and are amplified 20000 times. These are VASP's rows round the strongest, with the energy in eV on its own scale and ε₂ along xx, yy and zz, cut of the off-diagonal columns, which aren't used:

```
    666.317782795981      0.006560910259      0.014491932499      0.000330134391
    666.340736113678      0.003602981547      0.086854236475      0.000453505176
    666.363689431376      0.013665805520      0.366199748543      0.001873316994
    666.386642749074      0.046263247748      1.035968209755      0.005731044388
    666.409596066772      0.111336024079      1.993184357489      0.012364694051
    666.432549384470      0.190109205355      2.675683873911      0.019308012014
    666.455502702168      0.229734102693      2.633655671589      0.022337728339
    666.478456019866      0.195969859535      2.156618387492      0.019322348738
    666.501409337564      0.119297598619      1.970286720180      0.012417670389
    666.524362655262      0.055375408368      2.358713515297      0.005902217281
    666.547315972960      0.024001548168      2.724530970997      0.002160431206
    666.570269290658      0.011962058743      2.339610012264      0.000703339790
    666.593222608355      0.005883178882      1.373638941477      0.000238037981
```

In the strongest row the mean of xx, yy and zz is 0.962, so before any further broadening σ = 666.5 eV × (0.962/20000) × 1098 Å³/(ħc = 1973.3 eV Å) = 1.78 Mb, as 1 Å² is 100 Mb. The table's scale differs from the bands' by a constant, and on theirs that row is at 3.07 eV.

With the PAW file's arbitrary constant, the hole changes the energy by (-900.170) − (-723.428) = -176.743 eV, and the lowest empty level is at 2.185 eV. So on the scale with that constant, which isn't the photon's energy, the transitions begin at -174.558 eV. This site stands for F1, F10.

A hole in F2's 1s shell, on a 2×2×2 mesh. The settings with the hole are below, and then the last cycles without it and with it.

(This output is printed above, under “Core-level photoemission of KRbAgSn3F9, polymorph F1”.)

The transitions use 816 bands on a 3×3×2 mesh, and are amplified 20000 times. These are VASP's rows round the strongest, with the energy in eV on its own scale and ε₂ along xx, yy and zz, cut of the off-diagonal columns, which aren't used:

```
    666.191275564732      0.000570407427      0.002003791471      0.000124823078
    666.214316752863      0.004915900506      0.017272900483      0.001094676054
    666.237357940994      0.028145036125      0.098624158951      0.006378513215
    666.260399129125      0.107840357173      0.374402415316      0.024833825489
    666.283440317256      0.280839471793      0.952108364683      0.065378217880
    666.306481505387      0.513595358727      1.649173529254      0.119440119911
    666.329522693518      0.700535674130      2.021261225457      0.159490834493
    666.352563881649      0.769564135671      1.897882669317      0.168764513934
    666.375605069780      0.710005397524      1.548013737509      0.152702521107
    666.398646257911      0.550312200119      1.237770979733      0.123059975872
    666.421687446042      0.406613402447      1.063322078903      0.098046665841
    666.444728634173      0.413858931942      1.081639450115      0.099824109060
    666.467769822304      0.541538946165      1.215150548567      0.127085020805
```

In the strongest row the mean of xx, yy and zz is 0.96, so before any further broadening σ = 666.3 eV × (0.96/20000) × 1098 Å³/(ħc = 1973.3 eV Å) = 1.78 Mb, as 1 Å² is 100 Mb. The table's scale differs from the bands' by a constant, and on theirs that row is at 2.95 eV.

With the PAW file's arbitrary constant, the hole changes the energy by (-899.882) − (-723.431) = -176.451 eV, and the lowest empty level is at 2.315 eV. So on the scale with that constant, which isn't the photon's energy, the transitions begin at -174.135 eV. This site stands for F2, F7.

A hole in F3's 1s shell, on a 2×2×2 mesh. The settings with the hole are below, and then the last cycles without it and with it.

(This output is printed above, under “Core-level photoemission of KRbAgSn3F9, polymorph F1”.)

The transitions use 816 bands on a 3×3×2 mesh, and are amplified 20000 times. These are VASP's rows round the strongest, with the energy in eV on its own scale and ε₂ along xx, yy and zz, cut of the off-diagonal columns, which aren't used:

```
    665.575051055627      0.146646190833      0.036718915507      0.313307341864
    665.598040113350      0.300470228571      0.076958303372      0.654624199273
    665.621029171073      0.465159605499      0.124571824780      1.053442882564
    665.644018228795      0.599820473958      0.171351895015      1.429971007162
    665.667007286518      0.694972499703      0.212688509771      1.720110600885
    665.689996344241      0.748297214430      0.244474251168      1.859721023966
    665.712985401964      0.761252202133      0.263523728784      1.852876905687
    665.735974459687      0.694815982890      0.249954617494      1.654886012960
    665.758963517410      0.504243526859      0.184776667752      1.187464944658
    665.781952575133      0.263400791226      0.097225151596      0.617881541295
    665.804941632856      0.094212721919      0.034865630452      0.220852094571
    665.827930690579      0.022609962451      0.008374474629      0.053025188990
    665.850919748301      0.003611750143      0.001338042672      0.008476728143
```

In the strongest row the mean of xx, yy and zz is 0.959, so before any further broadening σ = 665.7 eV × (0.959/20000) × 1098 Å³/(ħc = 1973.3 eV Å) = 1.78 Mb, as 1 Å² is 100 Mb. The table's scale differs from the bands' by a constant, and on theirs that row is at 2.33 eV.

With the PAW file's arbitrary constant, the hole changes the energy by (-900.071) − (-723.431) = -176.641 eV, and the lowest empty level is at 2.032 eV. So on the scale with that constant, which isn't the photon's energy, the transitions begin at -174.608 eV. This site stands for F3, F17.

A hole in F4's 1s shell, on a 2×2×2 mesh. The settings with the hole are below, and then the last cycles without it and with it.

(This output is printed above, under “Core-level photoemission of KRbAgSn3F9, polymorph F1”.)

The transitions use 816 bands on a 3×3×2 mesh, and are amplified 20000 times. These are VASP's rows round the strongest, with the energy in eV on its own scale and ε₂ along xx, yy and zz, cut of the off-diagonal columns, which aren't used:

```
    665.779751144225      0.016215687964      0.020642412300      0.045444926270
    665.802870915890      0.068435425784      0.085794903646      0.193358952816
    665.825990687555      0.201934444340      0.249841453978      0.575604781607
    665.849110459220      0.431207220162      0.527677058992      1.238353198595
    665.872230230885      0.700585352573      0.848662741174      2.017633563370
    665.895350002551      0.912485064164      1.092517550629      2.617843802283
    665.918469774216      0.972434714637      1.148475706129      2.768475819266
    665.941589545881      0.822121027574      0.958313749970      2.325714809430
    665.964709317546      0.520298863816      0.600435244750      1.467726604979
    665.987829089211      0.234031269157      0.268311430240      0.660052807100
    666.010948860876      0.072270317376      0.082534962213      0.204019438376
    666.034068632542      0.015010872420      0.017105434210      0.042423340940
    666.057188404207      0.002083737976      0.002362408905      0.005890828359
```

In the strongest row the mean of xx, yy and zz is 1.63, so before any further broadening σ = 665.9 eV × (1.63/20000) × 1098 Å³/(ħc = 1973.3 eV Å) = 3.02 Mb, as 1 Å² is 100 Mb. The table's scale differs from the bands' by a constant, and on theirs that row is at 2.54 eV.

With the PAW file's arbitrary constant, the hole changes the energy by (-899.844) − (-723.435) = -176.409 eV, and the lowest empty level is at 2.472 eV. So on the scale with that constant, which isn't the photon's energy, the transitions begin at -173.937 eV. This site stands for F4, F5, F6, F9.

A hole in F8's 1s shell, on a 2×2×2 mesh. The settings with the hole are below, and then the last cycles without it and with it.

(This output is printed above, under “Core-level photoemission of KRbAgSn3F9, polymorph F1”.)

The transitions use 816 bands on a 3×3×2 mesh, and are amplified 20000 times. These are VASP's rows round the strongest, with the energy in eV on its own scale and ε₂ along xx, yy and zz, cut of the off-diagonal columns, which aren't used:

```
    665.480994415067      0.091726591552      0.006204000399      0.113715966523
    665.503975047851      0.086356113582      0.005226917567      0.091000685311
    665.526955680635      0.236132627322      0.014480297225      0.236927256097
    665.549936313420      0.598261869333      0.039335035018      0.613716667606
    665.572916946204      1.116737687929      0.079216258590      1.176536826180
    665.595897578988      1.551762507930      0.119033025250      1.673334040417
    665.618878211772      1.707623277662      0.142010498168      1.868584251966
    665.641858844556      1.643898098277      0.147243233755      1.801843586165
    665.664839477341      1.444808038466      0.135937435861      1.572975239613
    665.687820110125      1.066355289485      0.102621040786      1.154512212108
    665.710800742909      0.589745111094      0.057232210946      0.637506595119
    665.733781375693      0.228389362353      0.022231851502      0.247114828731
    665.756762008477      0.060139359836      0.005861417767      0.065194788739
```

In the strongest row the mean of xx, yy and zz is 1.24, so before any further broadening σ = 665.6 eV × (1.24/20000) × 1098 Å³/(ħc = 1973.3 eV Å) = 2.29 Mb, as 1 Å² is 100 Mb. The table's scale differs from the bands' by a constant, and on theirs that row is at 2.24 eV.

With the PAW file's arbitrary constant, the hole changes the energy by (-900.210) − (-723.433) = -176.777 eV, and the lowest empty level is at 2.013 eV. So on the scale with that constant, which isn't the photon's energy, the transitions begin at -174.763 eV. This site stands for F8, F12.

A hole in F14's 1s shell, on a 2×2×2 mesh. The settings with the hole are below, and then the last cycles without it and with it.

(This output is printed above, under “Core-level photoemission of KRbAgSn3F9, polymorph F1”.)

The transitions use 816 bands on a 3×3×2 mesh, and are amplified 20000 times. These are VASP's rows round the strongest, with the energy in eV on its own scale and ε₂ along xx, yy and zz, cut of the off-diagonal columns, which aren't used:

```
    665.736621100612      0.008890446177      0.008411957799      0.032558771892
    665.759710832080      0.031812387024      0.029037632045      0.116414557070
    665.782800563548      0.091859939645      0.079562565858      0.334585363107
    665.805890295016      0.220837668357      0.180763237374      0.796393612447
    665.828980026483      0.432882495047      0.337694472380      1.538911762804
    665.852069757951      0.674274250749      0.507069304033      2.357433590859
    665.875159489419      0.835596997240      0.612126130701      2.873872456795
    665.898249220887      0.841314882724      0.606149586293      2.857577035349
    665.921338952355      0.703877100640      0.502644203401      2.378516411245
    665.944428683823      0.496296369791      0.353018037073      1.682379705598
    665.967518415291      0.293710402338      0.208706068655      1.004344180000
    665.990608146759      0.140558561627      0.099951209201      0.485237258786
    666.013697878226      0.051052695619      0.036355135880      0.177523414573
```

In the strongest row the mean of xx, yy and zz is 1.44, so before any further broadening σ = 665.9 eV × (1.44/20000) × 1098 Å³/(ħc = 1973.3 eV Å) = 2.67 Mb, as 1 Å² is 100 Mb. The table's scale differs from the bands' by a constant, and on theirs that row is at 2.49 eV.

With the PAW file's arbitrary constant, the hole changes the energy by (-899.966) − (-723.438) = -176.529 eV, and the lowest empty level is at 2.419 eV. So on the scale with that constant, which isn't the photon's energy, the transitions begin at -174.109 eV. This site stands for F13, F14, F15, F18.

A hole in F16's 1s shell, on a 2×2×2 mesh. The settings with the hole are below, and then the last cycles without it and with it.

(This output is printed above, under “Core-level photoemission of KRbAgSn3F9, polymorph F1”.)

The transitions use 816 bands on a 3×3×2 mesh, and are amplified 20000 times. These are VASP's rows round the strongest, with the energy in eV on its own scale and ε₂ along xx, yy and zz, cut of the off-diagonal columns, which aren't used:

```
    667.835687161150      0.114632585381      0.067414824311      0.012970866724
    667.858656342584      0.120352027397      0.091479969864      0.008864141414
    667.881625524017      0.253500023681      0.234535573190      0.012980619302
    667.904594705450      0.512853958056      0.535538815384      0.021787503407
    667.927563886884      0.810488735235      0.967551712588      0.029159409987
    667.950533068317      1.057005056651      1.467997405129      0.032772048454
    667.973502249750      1.202431819141      1.886109418289      0.033862224580
    667.996471431184      1.162268303442      1.919298525404      0.031233389020
    668.019440612617      0.914250341538      1.457305538303      0.024370417818
    668.042409794050      0.620664358778      0.848577577638      0.017519031958
    668.065378975484      0.435705868800      0.467060833968      0.013460511627
    668.088348156917      0.335442071435      0.319711807716      0.010493520919
    668.111317338350      0.237368661776      0.236969262614      0.007068405110
```

In the strongest row the mean of xx, yy and zz is 1.04, so before any further broadening σ = 668.0 eV × (1.04/20000) × 1098 Å³/(ħc = 1973.3 eV Å) = 1.93 Mb, as 1 Å² is 100 Mb. The table's scale differs from the bands' by a constant, and on theirs that row is at 4.59 eV.

With the PAW file's arbitrary constant, the hole changes the energy by (-900.395) − (-723.430) = -176.965 eV, and the lowest empty level is at 2.434 eV. So on the scale with that constant, which isn't the photon's energy, the transitions begin at -174.532 eV. This site stands for F11, F16.

A hole in K2's 1s shell, on a 2×2×2 mesh. The settings with the hole are below, and then the last cycles without it and with it.

```
ENCUT = 450
LREAL = Auto
NBANDS = 210
ISMEAR = 0
SIGMA = 0.03
NELECT = 402.0
METAGGA = R2SCAN
ICORELEVEL = 2
CLNT = 2
CLN = 1
CLL = 0
CLZ = 1

       N       E                     dE             d eps       ncg     rms          rms(c)
DAV:   8    -0.726015739538E+03    0.16915E-03   -0.50732E-04  3664   0.132E-01    0.291E-02
DAV:   9    -0.726015717631E+03    0.21907E-04   -0.31071E-04  3060   0.656E-02
   1 F= -.72601572E+03 E0= -.72601572E+03  d E =-.805008E-21
the core state eigenenergies are
  37-  1s  -3552.6988  2s   -357.2344  2p   -284.1852

       N       E                     dE             d eps       ncg     rms          rms(c)
DAV:  16    -0.743567114719E+03    0.23400E-04   -0.14195E-03  3560   0.120E-01    0.994E-02
DAV:  17    -0.743567075630E+03    0.39089E-04   -0.46294E-04  3832   0.932E-02
   1 F= -.74356708E+03 E0= -.74356708E+03  d E =-.206182E-13
```

The transitions use 816 bands on a 3×3×2 mesh, and are amplified 500000 times. These are VASP's rows round the strongest, with the energy in eV on its own scale and ε₂ along xx, yy and zz, cut of the off-diagonal columns, which aren't used:

```
   3533.605338437109      0.504487578748      0.311483422582      0.422693826602
   3533.630007104062      0.392448222369      0.250921398440      0.390676487868
   3533.654675771016      0.254135929528      0.158864736927      0.308233567471
   3533.679344437969      0.206595619328      0.110018081703      0.271778439159
   3533.704013104922      0.288816632030      0.120280597891      0.349159667444
   3533.728681771875      0.437446671596      0.153331408012      0.496002468209
   3533.753350438828      0.557144666821      0.177119394438      0.583195644062
   3533.778019105782      0.580568315414      0.182307242441      0.542396257593
   3533.802687772735      0.505039030060      0.170088615503      0.407236247957
   3533.827356439688      0.399617130742      0.151778489557      0.246924454340
   3533.852025106642      0.337266604983      0.145461812269      0.134488223610
   3533.876693773595      0.324932575294      0.162865396838      0.105535393028
   3533.901362440548      0.324549288531      0.199583211288      0.135798617794
```

In the strongest row the mean of xx, yy and zz is 0.439, so before any further broadening σ = 3533.8 eV × (0.439/500000) × 1098 Å³/(ħc = 1973.3 eV Å) = 0.173 Mb, as 1 Å² is 100 Mb. The table's scale differs from the bands' by a constant, and on theirs that row is at 9.54 eV.

With the PAW file's arbitrary constant, the hole changes the energy by (-743.567) − (-726.016) = -17.551 eV, and the lowest empty level is at 2.804 eV. So on the scale with that constant, which isn't the photon's energy, the transitions begin at -14.748 eV. This site stands for K1, K2.

A hole in Rb1's 1s shell, on a 2×2×2 mesh. The settings with the hole are below, and then the last cycles without it and with it.

```
ENCUT = 450
LREAL = Auto
NBANDS = 210
ISMEAR = 0
SIGMA = 0.03
NELECT = 402.0
METAGGA = R2SCAN
ICORELEVEL = 2
CLNT = 3
CLN = 1
CLL = 0
CLZ = 1

       N       E                     dE             d eps       ncg     rms          rms(c)
DAV:  12    -0.725773139791E+03    0.19269E-04   -0.33741E-03  3784   0.231E-01    0.275E-01
DAV:  13    -0.725773080296E+03    0.59495E-04   -0.44754E-04  3392   0.881E-02
   1 F= -.72577308E+03 E0= -.72577308E+03  d E =-.169366E-17
the core state eigenenergies are
  41-  1s -15107.0149  2s  -2029.0957  2p  -1802.7832  3s   -302.9822  3p   -229.1175
       3d   -106.5389

       N       E                     dE             d eps       ncg     rms          rms(c)
DAV:  22    -0.455962757804E+03    0.35766E-03   -0.16866E-03  4024   0.185E-01    0.301E-01
DAV:  23    -0.455962739703E+03    0.18101E-04   -0.40504E-04  3328   0.676E-02
   1 F= -.45596274E+03 E0= -.45596274E+03  d E =-.140205E-29
```

The transitions use 816 bands on a 3×3×2 mesh, and are amplified 9e+06 times. These are VASP's rows round the strongest, with the energy in eV on its own scale and ε₂ along xx, yy and zz, cut of the off-diagonal columns, which aren't used:

```
  15041.586557463035      0.261697616726      0.402238640168      0.557392967163
  15041.611292050206      0.224902184606      0.375596636831      0.418258280516
  15041.636026637378      0.241953046387      0.367941755954      0.321436849535
  15041.660761224550      0.321250034948      0.411956587691      0.307199719836
  15041.685495811722      0.404406038106      0.491079257591      0.337688352814
  15041.710230398894      0.431279105115      0.560682981469      0.372804349254
  15041.734964986066      0.407008702972      0.576096004823      0.390153868226
  15041.759699573238      0.365190195068      0.509473626407      0.375467109115
  15041.784434160410      0.317764415261      0.384457718255      0.329493364392
  15041.809168747583      0.272252348564      0.283400131102      0.265302112287
  15041.833903334755      0.240642500261      0.259098229340      0.199343986051
  15041.858637921927      0.219006614566      0.264507323739      0.144342030603
  15041.883372509099      0.204520973888      0.233806248412      0.107874403111
```

In the strongest row the mean of xx, yy and zz is 0.458, so before any further broadening σ = 15041.7 eV × (0.458/9e+06) × 1098 Å³/(ħc = 1973.3 eV Å) = 0.0426 Mb, as 1 Å² is 100 Mb. The table's scale differs from the bands' by a constant, and on theirs that row is at 8.45 eV.

With the PAW file's arbitrary constant, the hole changes the energy by (-455.963) − (-725.773) = 269.810 eV, and the lowest empty level is at 2.780 eV. So on the scale with that constant, which isn't the photon's energy, the transitions begin at 272.591 eV. This site stands for Rb1, Rb2.

A hole in Ag1's 1s shell, on a 2×2×2 mesh. The settings with the hole are below, and then the last cycles without it and with it.

```
ENCUT = 450
LREAL = Auto
NBANDS = 213
ISMEAR = 0
SIGMA = 0.03
NELECT = 408.0
METAGGA = R2SCAN
ICORELEVEL = 2
CLNT = 4
CLN = 1
CLL = 0
CLZ = 1

       N       E                     dE             d eps       ncg     rms          rms(c)
DAV:   8    -0.721328661891E+03    0.83074E-04   -0.37799E-04  3392   0.884E-02    0.272E-02
DAV:   9    -0.721328644438E+03    0.17453E-04   -0.80246E-05  2024   0.506E-02
   1 F= -.72132864E+03 E0= -.72132864E+03  d E =-.272878E-71
the core state eigenenergies are
  45-  1s -25430.9684  2s  -3764.4598  2p  -3382.1241  3s   -697.2347  3p   -570.4029
       3d   -370.3405

       N       E                     dE             d eps       ncg     rms          rms(c)
DAV:  14    -0.707271103967E+03    0.24937E-04   -0.90961E-04  4328   0.132E-01    0.407E-02
DAV:  15    -0.707271119737E+03   -0.15770E-04   -0.20209E-04  2912   0.488E-02
   1 F= -.70727112E+03 E0= -.70727112E+03  d E =-.265435E-90
```

The transitions use 832 bands on a 3×3×2 mesh, and are amplified 2e+07 times. These are VASP's rows round the strongest, with the energy in eV on its own scale and ε₂ along xx, yy and zz, cut of the off-diagonal columns, which aren't used:

```
  25324.418335267550      0.336116225728      0.335013244148      0.011821908841
  25324.443912627929      0.290229593191      0.293535737511      0.009074160393
  25324.469489988303      0.332084732675      0.406587906810      0.005567443589
  25324.495067348682      0.658641734602      0.883960390695      0.006724344121
  25324.520644709060      1.278155558999      1.588313384290      0.012997696035
  25324.546222069435      1.952782369289      1.984965410795      0.018832653224
  25324.571799429814      2.262016909262      1.807065882336      0.018339179184
  25324.597376790192      1.879814480557      1.321672094871      0.012054284850
  25324.622954150567      1.056101629474      0.782291199721      0.005282626109
  25324.648531510946      0.386164840238      0.335239293370      0.001497839919
  25324.674108871321      0.090189887807      0.093496400775      0.000266647541
  25324.699686231699      0.013315607897      0.016087146144      0.000029215339
  25324.725263592078      0.001231669037      0.001672666632      0.000001953920
```

In the strongest row the mean of xx, yy and zz is 1.36, so before any further broadening σ = 25324.6 eV × (1.36/2e+07) × 1098 Å³/(ħc = 1973.3 eV Å) = 0.096 Mb, as 1 Å² is 100 Mb. The table's scale differs from the bands' by a constant, and on theirs that row is at 2.85 eV.

With the PAW file's arbitrary constant, the hole changes the energy by (-707.271) − (-721.329) = 14.058 eV, and the lowest empty level is at 1.940 eV. So on the scale with that constant, which isn't the photon's energy, the transitions begin at 15.997 eV. This site stands for Ag1.

A hole in Ag2's 1s shell, on a 2×2×2 mesh. The settings with the hole are below, and then the last cycles without it and with it.

```
ENCUT = 450
LREAL = Auto
NBANDS = 213
ISMEAR = 0
SIGMA = 0.03
NELECT = 408.0
METAGGA = R2SCAN
ICORELEVEL = 2
CLNT = 4
CLN = 1
CLL = 0
CLZ = 1

       N       E                     dE             d eps       ncg     rms          rms(c)
DAV:   8    -0.721322315324E+03    0.14290E-03   -0.38426E-04  3704   0.959E-02    0.271E-02
DAV:   9    -0.721322282942E+03    0.32382E-04   -0.18438E-04  2344   0.895E-02
   1 F= -.72132228E+03 E0= -.72132228E+03  d E =-.364721E-61
the core state eigenenergies are
  45-  1s -25431.4767  2s  -3765.0026  2p  -3382.6652  3s   -697.7740  3p   -570.9425
       3d   -370.8822

       N       E                     dE             d eps       ncg     rms          rms(c)
DAV:  14    -0.706997181529E+03    0.50661E-04   -0.16237E-03  4144   0.167E-01    0.629E-02
DAV:  15    -0.706997193907E+03   -0.12378E-04   -0.46709E-04  3720   0.873E-02
   1 F= -.70699719E+03 E0= -.70699719E+03  d E =-.734400E-22
```

The transitions use 832 bands on a 3×3×2 mesh, and are amplified 2e+07 times. These are VASP's rows round the strongest, with the energy in eV on its own scale and ε₂ along xx, yy and zz, cut of the off-diagonal columns, which aren't used:

```
  25324.275869971167      0.000342883658      0.000259772906      0.000003426185
  25324.301446926347      0.004415418992      0.003439536794      0.000047218474
  25324.327023881528      0.034246744214      0.027915027746      0.000398424421
  25324.352600836708      0.160551902692      0.140729365143      0.002072855250
  25324.378177791888      0.456997221624      0.447762624708      0.006707148749
  25324.403754747069      0.794567323727      0.913202566795      0.013631515556
  25324.429331702249      0.851653680743      1.206237829203      0.017571384404
  25324.454908657430      0.577276937412      1.035373459886      0.014492857680
  25324.480485612607      0.293521551058      0.592280344492      0.007860264884
  25324.506062567787      0.238117995847      0.308792630958      0.003588281496
  25324.531639522967      0.353919645901      0.353246207996      0.003558747244
  25324.557216478148      0.444363742018      0.561342444243      0.008878558958
  25324.582793433328      0.400721999108      0.647360990472      0.034645773771
```

In the strongest row the mean of xx, yy and zz is 0.692, so before any further broadening σ = 25324.4 eV × (0.692/2e+07) × 1098 Å³/(ħc = 1973.3 eV Å) = 0.0487 Mb, as 1 Å² is 100 Mb. The table's scale differs from the bands' by a constant, and on theirs that row is at 2.71 eV.

With the PAW file's arbitrary constant, the hole changes the energy by (-706.997) − (-721.322) = 14.325 eV, and the lowest empty level is at 1.871 eV. So on the scale with that constant, which isn't the photon's energy, the transitions begin at 16.196 eV. This site stands for Ag2.

A hole in Sn2's 1s shell, on a 2×2×2 mesh. The settings with the hole are below, and then the last cycles without it and with it.

```
ENCUT = 450
LREAL = Auto
NBANDS = 214
ISMEAR = 0
SIGMA = 0.03
NELECT = 410.0
METAGGA = R2SCAN
ICORELEVEL = 2
CLNT = 5
CLN = 1
CLL = 0
CLZ = 1

       N       E                     dE             d eps       ncg     rms          rms(c)
DAV:   8    -0.723389916135E+03    0.16801E-03   -0.53967E-04  4008   0.139E-01    0.277E-02
DAV:   9    -0.723389880986E+03    0.35149E-04   -0.18776E-04  2458   0.787E-02
   1 F= -.72338988E+03 E0= -.72338988E+03  d E =-.880326E-26
the core state eigenenergies are
  49-  1s -29120.1926  2s  -4416.8531  2p  -3970.6643  3s   -859.0722  3p   -712.0477
       3d   -485.7753  4s   -136.3570  4p    -91.4476

       N       E                     dE             d eps       ncg     rms          rms(c)
DAV:  13    -0.465162549896E+03    0.13762E-03   -0.16595E-03  5328   0.216E-01    0.642E-02
DAV:  14    -0.465162568559E+03   -0.18662E-04   -0.44303E-04  3994   0.110E-01
   1 F= -.46516257E+03 E0= -.46516257E+03  d E =-.551534E-19
```

The transitions use 832 bands on a 3×3×2 mesh, and are amplified 3e+07 times. These are VASP's rows round the strongest, with the energy in eV on its own scale and ε₂ along xx, yy and zz, cut of the off-diagonal columns, which aren't used:

```
  29009.464298380797      0.350474002186      2.177373778163      0.232222409597
  29009.489097411584      0.154107267405      0.743031040519      0.080606974279
  29009.513896442371      0.330211871732      0.188291993551      0.057875532042
  29009.538695473158      1.553754327568      0.116590940913      0.205486107596
  29009.563494503946      5.038218662238      0.306893222253      0.642732167469
  29009.588293534733     10.583741747941      0.648252426784      1.321259823637
  29009.613092565520     14.724205138385      0.889779163879      1.809621030598
  29009.637891596307     14.129751811097      0.804707819547      1.709451611265
  29009.662690627094      9.910307334447      0.497815097959      1.166091014287
  29009.687489657881      5.320544503089      0.222504421994      0.598174116053
  29009.712288688668      2.160557640587      0.075068121748      0.230887107434
  29009.737087719455      0.622364906772      0.018911656260      0.063918613470
  29009.761886750242      0.119058506016      0.003351459149      0.011930421779
```

In the strongest row the mean of xx, yy and zz is 5.81, so before any further broadening σ = 29009.6 eV × (5.81/3e+07) × 1098 Å³/(ħc = 1973.3 eV Å) = 0.312 Mb, as 1 Å² is 100 Mb. The table's scale differs from the bands' by a constant, and on theirs that row is at 2.21 eV.

With the PAW file's arbitrary constant, the hole changes the energy by (-465.163) − (-723.390) = 258.227 eV, and the lowest empty level is at 1.948 eV. So on the scale with that constant, which isn't the photon's energy, the transitions begin at 260.175 eV. This site stands for Sn2, Sn3, Sn5, Sn6.

A hole in Sn4's 1s shell, on a 2×2×2 mesh. The settings with the hole are below, and then the last cycles without it and with it.

```
ENCUT = 450
LREAL = Auto
NBANDS = 214
ISMEAR = 0
SIGMA = 0.03
NELECT = 410.0
METAGGA = R2SCAN
ICORELEVEL = 2
CLNT = 5
CLN = 1
CLL = 0
CLZ = 1

       N       E                     dE             d eps       ncg     rms          rms(c)
DAV:   8    -0.723387820750E+03    0.13500E-03   -0.41927E-04  3776   0.139E-01    0.252E-02
DAV:   9    -0.723387798659E+03    0.22091E-04   -0.18308E-04  2440   0.838E-02
   1 F= -.72338780E+03 E0= -.72338780E+03  d E =-.782250E-23
the core state eigenenergies are
  49-  1s -29120.4211  2s  -4417.0737  2p  -3970.8848  3s   -859.2971  3p   -712.2726
       3d   -485.9996  4s   -136.5876  4p    -91.6774

       N       E                     dE             d eps       ncg     rms          rms(c)
DAV:  13    -0.465143945654E+03   -0.28523E-04   -0.13101E-03  4418   0.239E-01    0.376E-02
DAV:  14    -0.465143916778E+03    0.28876E-04   -0.25552E-04  2394   0.132E-01
   1 F= -.46514392E+03 E0= -.46514392E+03  d E =-.336764E-31
```

The transitions use 832 bands on a 3×3×2 mesh, and are amplified 3e+07 times. These are VASP's rows round the strongest, with the energy in eV on its own scale and ε₂ along xx, yy and zz, cut of the off-diagonal columns, which aren't used:

```
  29009.587574663252      0.001081592899      0.001547409560      0.045196689849
  29009.612371569554      0.011435136792      0.017368803386      0.329495618330
  29009.637168475856      0.079940244498      0.127643661011      1.524540272545
  29009.661965382162      0.365379604043      0.608428760390      4.565673902254
  29009.686762288464      1.088097621251      1.878338215855      9.164045303144
  29009.711559194766      2.137095257350      3.801046604034     13.066391623787
  29009.736356101068      2.899459956001      5.261345706958     14.331716440520
  29009.761153007370      3.029868047601      5.522895546859     13.112071867420
  29009.785949913672      2.777528761661      5.025125270066     10.565072886285
  29009.810746819974      2.243566102555      4.040123696719      7.403261866305
  29009.835543726276      1.593902941407      2.871152431675      4.192987154332
  29009.860340632578      1.444012581041      2.585630600239      2.029473670777
  29009.885137538884      1.828258477097      3.250671026193      1.265903340684
```

In the strongest row the mean of xx, yy and zz is 7.5, so before any further broadening σ = 29009.7 eV × (7.5/3e+07) × 1098 Å³/(ħc = 1973.3 eV Å) = 0.403 Mb, as 1 Å² is 100 Mb. The table's scale differs from the bands' by a constant, and on theirs that row is at 2.33 eV.

With the PAW file's arbitrary constant, the hole changes the energy by (-465.144) − (-723.388) = 258.244 eV, and the lowest empty level is at 1.639 eV. So on the scale with that constant, which isn't the photon's energy, the transitions begin at 259.883 eV. This site stands for Sn1, Sn4.

### KSn2F5, a competing phase

Within 0.02 Å its space group is P1, and its cell of 48 atoms has these vectors in Å, which fix x, y and z: a₁ = (7.1775, -0.0212, -0.0073); a₂ = (-0.0446, 9.6963, -0.0005); a₃ = (-0.1440, -0.0485, 12.4284). Each atom's number in VASP's tables for this cell (a supercell has its own), its site and its fractional coordinates are:

(This output is printed above, under “Field gradients at the nuclei of KRbAgSn3F9, polymorph F1”.)

(This table is printed above, under “NMR shieldings of KRbAgSn3F9, polymorph F1”.)

Its holes are made in a supercell of 96 atoms, in which a hole's images lie at least 12.0 Å away. The electron leaves the cell, whose charge a uniform background cancels.

With this electronic permittivity, from r²SCAN for independent particles, the images' energy is 0.550 eV.

```
  frequency dependent      REAL DIELECTRIC FUNCTION (independent particle, no local field effects) density-density
     E(ev)        X           Y           Z
  ------------------------------------------------
    0.000000    3.187880    3.030447    3.171135
```

Only the diagonal is shown and used.

A hole in F1's 1s shell, on a 2×2×2 mesh. The settings with the hole are below, and then the last cycles without it and with it.

(This output is printed above, under “Core-level photoemission of KRbAgSn3F9, polymorph F1”.)

The transitions use 1320 bands on a 3×3×2 mesh, and are amplified 20000 times. These are VASP's rows round the strongest, with the energy in eV on its own scale and ε₂ along xx, yy and zz, cut of the off-diagonal columns, which aren't used:

```
    665.470486310766      0.000084505201      0.000727230599      0.000693283246
    665.493768317001      0.000812182338      0.006982542382      0.006676808827
    665.517050323237      0.005098112711      0.043780172041      0.042002886896
    665.540332329473      0.020927477243      0.179483433344      0.172823221748
    665.563614335709      0.056256323721      0.481778635320      0.465718367333
    665.586896341945      0.099167182733      0.847898982314      0.823043160731
    665.610178348180      0.114778882840      0.979662785931      0.955067668540
    665.633460354416      0.087321918399      0.743922787212      0.728454738025
    665.656742360652      0.043700999235      0.371582792209      0.365460143467
    665.680024366888      0.014392602474      0.122139088739      0.120640412675
    665.703306373124      0.003119276038      0.026420127733      0.026201412454
    665.726588379360      0.000444668273      0.003759408052      0.003742143622
    665.749870385595      0.000041660467      0.000351612475      0.000351163177
```

In the strongest row the mean of xx, yy and zz is 0.683, so before any further broadening σ = 665.6 eV × (0.683/20000) × 1730 Å³/(ħc = 1973.3 eV Å) = 1.99 Mb, as 1 Å² is 100 Mb. The table's scale differs from the bands' by a constant, and on theirs that row is at 2.23 eV.

With the PAW file's arbitrary constant, the hole changes the energy by (-1279.170) − (-1103.076) = -176.094 eV, and the lowest empty level is at 2.217 eV. So on the scale with that constant, which isn't the photon's energy, the transitions begin at -173.876 eV. This site stands for F1, F13, F16, F18, F22.

A hole in F8's 1s shell, on a 2×2×2 mesh. The settings with the hole are below, and then the last cycles without it and with it.

(This output is printed above, under “Core-level photoemission of KRbAgSn3F9, polymorph F1”.)

The transitions use 1320 bands on a 3×3×2 mesh, and are amplified 20000 times. These are VASP's rows round the strongest, with the energy in eV on its own scale and ε₂ along xx, yy and zz, cut of the off-diagonal columns, which aren't used:

```
    666.826700348624      0.029488090976      0.021142721509      0.019170612671
    666.849761165004      0.037617185272      0.019165167382      0.029035278562
    666.872821981383      0.055222482043      0.017699672300      0.085728743402
    666.895882797763      0.080477820227      0.020919376514      0.263431087833
    666.918943614143      0.109480699021      0.028305882305      0.587183265612
    666.942004430523      0.153407730275      0.036176534819      0.903167402409
    666.965065246902      0.247096522379      0.039317651598      0.969842720425
    666.988126063282      0.424523881110      0.036876567111      0.769698602972
    667.011186879662      0.636540520297      0.033180559204      0.515950090744
    667.034247696041      0.761751590015      0.030588893654      0.343165923215
    667.057308512421      0.783620370018      0.029361386333      0.243715185694
    667.080369328801      0.812451580575      0.030233965997      0.204758981530
    667.103430145180      0.867992585272      0.031805711907      0.210919976251
```

In the strongest row the mean of xx, yy and zz is 0.419, so before any further broadening σ = 667.0 eV × (0.419/20000) × 1730 Å³/(ħc = 1973.3 eV Å) = 1.22 Mb, as 1 Å² is 100 Mb. The table's scale differs from the bands' by a constant, and on theirs that row is at 3.58 eV.

With the PAW file's arbitrary constant, the hole changes the energy by (-1280.266) − (-1103.071) = -177.195 eV, and the lowest empty level is at 2.894 eV. So on the scale with that constant, which isn't the photon's energy, the transitions begin at -174.301 eV. This site stands for F8.

A hole in F27's 1s shell, on a 2×2×2 mesh. The settings with the hole are below, and then the last cycles without it and with it.

(This output is printed above, under “Core-level photoemission of KRbAgSn3F9, polymorph F1”.)

The transitions use 1320 bands on a 3×3×2 mesh, and are amplified 20000 times. These are VASP's rows round the strongest, with the energy in eV on its own scale and ε₂ along xx, yy and zz, cut of the off-diagonal columns, which aren't used:

```
    666.958254461550      0.005565683280      0.000634910763      0.030423363426
    666.981419996499      0.020512752432      0.000400251492      0.011762696776
    667.004585531449      0.097786347760      0.000956944657      0.009964669305
    667.027751066398      0.338691791823      0.002715974944      0.024146486146
    667.050916601348      0.807341614963      0.005807584957      0.060945958057
    667.074082136298      1.321894694858      0.009372906336      0.118698453323
    667.097247671247      1.499160548910      0.012236890518      0.178534929271
    667.120413206197      1.207481007141      0.014618539219      0.228303267521
    667.143578741146      0.744245201679      0.017813873384      0.268527944498
    667.166744276096      0.414299584109      0.021300695424      0.276018372636
    667.189909811046      0.246028353640      0.022506327529      0.223269413213
    667.213075345995      0.157375106037      0.022375205425      0.140576682045
    667.236240880945      0.112954229375      0.031137477992      0.092689284018
```

In the strongest row the mean of xx, yy and zz is 0.563, so before any further broadening σ = 667.1 eV × (0.563/20000) × 1730 Å³/(ħc = 1973.3 eV Å) = 1.65 Mb, as 1 Å² is 100 Mb. The table's scale differs from the bands' by a constant, and on theirs that row is at 3.71 eV.

With the PAW file's arbitrary constant, the hole changes the energy by (-1279.854) − (-1103.075) = -176.779 eV, and the lowest empty level is at 2.577 eV. So on the scale with that constant, which isn't the photon's energy, the transitions begin at -174.201 eV. This site stands for F4, F5, F6, F9, F14, F15, F17, F24, F25, F26, F27, F30.

A hole in F29's 1s shell, on a 2×2×2 mesh. The settings with the hole are below, and then the last cycles without it and with it.

(This output is printed above, under “Core-level photoemission of KRbAgSn3F9, polymorph F1”.)

The transitions use 1320 bands on a 3×3×2 mesh, and are amplified 20000 times. These are VASP's rows round the strongest, with the energy in eV on its own scale and ε₂ along xx, yy and zz, cut of the off-diagonal columns, which aren't used:

```
    666.245627303754      0.001745803971      0.023774612189      0.000141426192
    666.268880313607      0.006467330586      0.095948332900      0.000448717986
    666.292133323459      0.019458199498      0.318658533425      0.001033173662
    666.315386333311      0.048320763673      0.850517914263      0.001917756951
    666.338639343163      0.093607013837      1.698391385031      0.003272453830
    666.361892353015      0.135497146354      2.436717609553      0.005625371395
    666.385145362867      0.151845207362      2.589941901439      0.009553451496
    666.408398372720      0.147585535598      2.298616995692      0.014488017940
    666.431651382572      0.134524633853      1.961429943861      0.018221777798
    666.454904392424      0.108199078707      1.605701065077      0.018845744418
    666.478157402276      0.069856491286      1.144716581612      0.016593186218
    666.501410412128      0.035537524205      0.708477573088      0.013215236834
    666.524663421981      0.015522242746      0.446537795013      0.010099212439
```

In the strongest row the mean of xx, yy and zz is 0.917, so before any further broadening σ = 666.4 eV × (0.917/20000) × 1730 Å³/(ħc = 1973.3 eV Å) = 2.68 Mb, as 1 Å² is 100 Mb. The table's scale differs from the bands' by a constant, and on theirs that row is at 3.00 eV.

With the PAW file's arbitrary constant, the hole changes the energy by (-1279.841) − (-1103.078) = -176.763 eV, and the lowest empty level is at 2.929 eV. So on the scale with that constant, which isn't the photon's energy, the transitions begin at -173.834 eV. This site stands for F2, F3, F7, F10, F11, F12, F19, F20, F21, F23, F28, F29.

A hole in K1's 1s shell, on a 2×2×2 mesh. The settings with the hole are below, and then the last cycles without it and with it.

```
ENCUT = 450
LREAL = Auto
NBANDS = 316
ISMEAR = 0
SIGMA = 0.03
NELECT = 602.0
METAGGA = R2SCAN
ICORELEVEL = 2
CLNT = 2
CLN = 1
CLL = 0
CLZ = 1

       N       E                     dE             d eps       ncg     rms          rms(c)
DAV:   7    -0.110565579318E+04    0.15864E-03   -0.89413E-04  6000   0.122E-01    0.375E-02
DAV:   8    -0.110565573790E+04    0.55285E-04   -0.28102E-04  3855   0.517E-02
   1 F= -.11056557E+04 E0= -.11056557E+04  d E =-.357168E-20
the core state eigenenergies are
  61-  1s  -3552.5801  2s   -357.1164  2p   -284.0671

       N       E                     dE             d eps       ncg     rms          rms(c)
DAV:  15    -0.112325094680E+04    0.31861E-03   -0.13065E-03  6360   0.128E-01    0.278E-01
DAV:  16    -0.112325095129E+04   -0.44886E-05   -0.66242E-04  5640   0.669E-02
   1 F= -.11232510E+04 E0= -.11232510E+04  d E =-.311541E-22
```

The transitions use 1320 bands on a 3×3×2 mesh, and are amplified 500000 times. These are VASP's rows round the strongest, with the energy in eV on its own scale and ε₂ along xx, yy and zz, cut of the off-diagonal columns, which aren't used:

```
   3534.168413458037      0.082511512990      0.236482085626      0.083909320078
   3534.193150874463      0.076695242021      0.230045482149      0.082366570744
   3534.217888290889      0.077456249186      0.240440316085      0.085434886282
   3534.242625707315      0.088312392065      0.308406942467      0.104490223834
   3534.267363123741      0.097173357254      0.441133414450      0.131675915287
   3534.292100540167      0.093211132487      0.579252870686      0.144142511044
   3534.316837956593      0.082885595302      0.649313270870      0.137420885793
   3534.341575373019      0.079008759533      0.633986675516      0.123627327823
   3534.366312789445      0.081227053066      0.596602922843      0.104478120901
   3534.391050205871      0.079697115349      0.602147531243      0.077511588365
   3534.415787622297      0.074393109151      0.628797362401      0.052931769524
   3534.440525038723      0.074289779120      0.637678077323      0.042306557374
   3534.465262455149      0.080131873635      0.646979817998      0.045335968827
```

In the strongest row the mean of xx, yy and zz is 0.29, so before any further broadening σ = 3534.3 eV × (0.29/500000) × 1730 Å³/(ħc = 1973.3 eV Å) = 0.18 Mb, as 1 Å² is 100 Mb. The table's scale differs from the bands' by a constant, and on theirs that row is at 10.11 eV.

With the PAW file's arbitrary constant, the hole changes the energy by (-1123.251) − (-1105.656) = -17.595 eV, and the lowest empty level is at 2.969 eV. So on the scale with that constant, which isn't the photon's energy, the transitions begin at -14.626 eV. This site stands for K1.

A hole in K3's 1s shell, on a 2×2×2 mesh. The settings with the hole are below, and then the last cycles without it and with it.

```
ENCUT = 450
LREAL = Auto
NBANDS = 316
ISMEAR = 0
SIGMA = 0.03
NELECT = 602.0
METAGGA = R2SCAN
ICORELEVEL = 2
CLNT = 2
CLN = 1
CLL = 0
CLZ = 1

       N       E                     dE             d eps       ncg     rms          rms(c)
DAV:   7    -0.110565382780E+04    0.15662E-03   -0.67956E-04  5415   0.106E-01    0.326E-02
DAV:   8    -0.110565376122E+04    0.66577E-04   -0.27344E-04  3810   0.618E-02
   1 F= -.11056538E+04 E0= -.11056538E+04  d E =-.100947E-20
the core state eigenenergies are
  61-  1s  -3552.5759  2s   -357.1106  2p   -284.0615

       N       E                     dE             d eps       ncg     rms          rms(c)
DAV:  15    -0.112325352396E+04    0.22650E-03   -0.57564E-04  5265   0.748E-02    0.226E-01
DAV:  16    -0.112325345817E+04    0.65793E-04   -0.52220E-04  5385   0.694E-02
   1 F= -.11232535E+04 E0= -.11232535E+04  d E =-.139863E-33
```

The transitions use 1320 bands on a 3×3×2 mesh, and are amplified 500000 times. These are VASP's rows round the strongest, with the energy in eV on its own scale and ε₂ along xx, yy and zz, cut of the off-diagonal columns, which aren't used:

```
   3534.346032199926      0.120756217879      0.563004317570      0.121751086727
   3534.370768232672      0.108640007758      0.497847957046      0.106358679455
   3534.395504265419      0.088724769795      0.451292246777      0.085495191819
   3534.420240298165      0.074150167879      0.501808781702      0.066132059401
   3534.444976330912      0.075651278692      0.658234125179      0.057354876115
   3534.469712363659      0.091453124957      0.802450916649      0.062669756850
   3534.494448396405      0.109937271559      0.790649149255      0.075283624603
   3534.519184429152      0.120036343119      0.643454826892      0.083606969142
   3534.543920461898      0.118200857083      0.499982951886      0.083318369987
   3534.568656494645      0.110888725069      0.437467769568      0.081336719144
   3534.593392527391      0.110726803917      0.460925367004      0.082906998068
   3534.618128560138      0.117883339848      0.530284950003      0.082138265724
   3534.642864592885      0.118380268705      0.565077341491      0.073748071102
```

In the strongest row the mean of xx, yy and zz is 0.325, so before any further broadening σ = 3534.5 eV × (0.325/500000) × 1730 Å³/(ħc = 1973.3 eV Å) = 0.202 Mb, as 1 Å² is 100 Mb. The table's scale differs from the bands' by a constant, and on theirs that row is at 10.28 eV.

With the PAW file's arbitrary constant, the hole changes the energy by (-1123.253) − (-1105.654) = -17.600 eV, and the lowest empty level is at 2.970 eV. So on the scale with that constant, which isn't the photon's energy, the transitions begin at -14.630 eV. This site stands for K2, K3.

A hole in K4's 1s shell, on a 2×2×2 mesh. The settings with the hole are below, and then the last cycles without it and with it.

```
ENCUT = 450
LREAL = Auto
NBANDS = 316
ISMEAR = 0
SIGMA = 0.03
NELECT = 602.0
METAGGA = R2SCAN
ICORELEVEL = 2
CLNT = 2
CLN = 1
CLL = 0
CLZ = 1

       N       E                     dE             d eps       ncg     rms          rms(c)
DAV:   7    -0.110564450877E+04    0.15898E-03   -0.63185E-04  5205   0.107E-01    0.335E-02
DAV:   8    -0.110564444653E+04    0.62244E-04   -0.32880E-04  4245   0.649E-02
   1 F= -.11056444E+04 E0= -.11056444E+04  d E =-.583094E-15
the core state eigenenergies are
  61-  1s  -3552.6939  2s   -357.2233  2p   -284.1747

       N       E                     dE             d eps       ncg     rms          rms(c)
DAV:  15    -0.112310940434E+04    0.38894E-03   -0.13480E-03  6030   0.125E-01    0.125E-01
DAV:  16    -0.112310933173E+04    0.72610E-04   -0.73860E-04  5670   0.720E-02
   1 F= -.11231093E+04 E0= -.11231093E+04  d E =-.393061E-33
```

The transitions use 1320 bands on a 3×3×2 mesh, and are amplified 500000 times. These are VASP's rows round the strongest, with the energy in eV on its own scale and ε₂ along xx, yy and zz, cut of the off-diagonal columns, which aren't used:

```
   3532.654077176046      0.147663252722      0.306029206489      0.182279180189
   3532.678822706935      0.143991498546      0.315372117824      0.210555814779
   3532.703568237823      0.134262188905      0.283383293499      0.209171374242
   3532.728313768711      0.139126297264      0.246661924462      0.211491692027
   3532.753059299599      0.164564901316      0.241964332157      0.272531426521
   3532.777804830488      0.197035635951      0.272531980178      0.396011434617
   3532.802550361376      0.214123046975      0.313399203315      0.504338255052
   3532.827295892264      0.197042312549      0.312717878090      0.488780881316
   3532.852041423152      0.156122694886      0.253373509610      0.365805974051
   3532.876786954040      0.125683780595      0.189892122450      0.273128927116
   3532.901532484928      0.113908628881      0.166736306504      0.270582395930
   3532.926278015816      0.106248969259      0.175308540082      0.315412206139
   3532.951023546705      0.106303528774      0.198206281705      0.364341321775
```

In the strongest row the mean of xx, yy and zz is 0.344, so before any further broadening σ = 3532.8 eV × (0.344/500000) × 1730 Å³/(ħc = 1973.3 eV Å) = 0.213 Mb, as 1 Å² is 100 Mb. The table's scale differs from the bands' by a constant, and on theirs that row is at 8.59 eV.

With the PAW file's arbitrary constant, the hole changes the energy by (-1123.109) − (-1105.644) = -17.465 eV, and the lowest empty level is at 3.020 eV. So on the scale with that constant, which isn't the photon's energy, the transitions begin at -14.445 eV. This site stands for K4, K6.

A hole in K5's 1s shell, on a 2×2×2 mesh. The settings with the hole are below, and then the last cycles without it and with it.

```
ENCUT = 450
LREAL = Auto
NBANDS = 316
ISMEAR = 0
SIGMA = 0.03
NELECT = 602.0
METAGGA = R2SCAN
ICORELEVEL = 2
CLNT = 2
CLN = 1
CLL = 0
CLZ = 1

       N       E                     dE             d eps       ncg     rms          rms(c)
DAV:   7    -0.110562039946E+04    0.15831E-03   -0.55810E-04  5235   0.101E-01    0.340E-02
DAV:   8    -0.110562032703E+04    0.72424E-04   -0.35161E-04  4470   0.649E-02
   1 F= -.11056203E+04 E0= -.11056203E+04  d E =-.206700E-25
the core state eigenenergies are
  61-  1s  -3553.0478  2s   -357.5643  2p   -284.5171

       N       E                     dE             d eps       ncg     rms          rms(c)
DAV:  15    -0.112269061122E+04   -0.14774E-04   -0.13357E-03  5925   0.120E-01    0.338E-01
DAV:  16    -0.112269061128E+04   -0.59146E-07   -0.28891E-04  4365   0.429E-02
   1 F= -.11226906E+04 E0= -.11226906E+04  d E =-.108827E-10
```

The transitions use 1320 bands on a 3×3×2 mesh, and are amplified 500000 times. These are VASP's rows round the strongest, with the energy in eV on its own scale and ε₂ along xx, yy and zz, cut of the off-diagonal columns, which aren't used:

```
   3532.590428647947      0.213664541193      0.272273115084      0.192660086079
   3532.615198689716      0.168381898472      0.298325154140      0.161020052898
   3532.639968731486      0.161952169049      0.344678207423      0.156405800014
   3532.664738773255      0.197321274537      0.423008997725      0.185183743482
   3532.689508815025      0.236132344975      0.498261731957      0.231186340950
   3532.714278856794      0.243533785669      0.560961693033      0.283313632167
   3532.739048898564      0.236380710260      0.600194682782      0.322524811656
   3532.763818940333      0.252000133072      0.556135562737      0.306533362229
   3532.788588982103      0.290955925187      0.421267020081      0.229351044041
   3532.813359023872      0.329708214829      0.278413176433      0.149247559534
   3532.838129065642      0.365562747404      0.196528327943      0.120717585806
   3532.862899107411      0.403050903211      0.176833428930      0.139590690297
   3532.887669149181      0.415880914450      0.189827670231      0.165319146597
```

In the strongest row the mean of xx, yy and zz is 0.386, so before any further broadening σ = 3532.7 eV × (0.386/500000) × 1730 Å³/(ħc = 1973.3 eV Å) = 0.239 Mb, as 1 Å² is 100 Mb. The table's scale differs from the bands' by a constant, and on theirs that row is at 8.53 eV.

With the PAW file's arbitrary constant, the hole changes the energy by (-1122.691) − (-1105.620) = -17.070 eV, and the lowest empty level is at 2.998 eV. So on the scale with that constant, which isn't the photon's energy, the transitions begin at -14.073 eV. This site stands for K5.

A hole in Sn1's 1s shell, on a 2×2×2 mesh. The settings with the hole are below, and then the last cycles without it and with it.

```
ENCUT = 450
LREAL = Auto
NBANDS = 320
ISMEAR = 0
SIGMA = 0.03
NELECT = 610.0
METAGGA = R2SCAN
ICORELEVEL = 2
CLNT = 3
CLN = 1
CLL = 0
CLZ = 1

       N       E                     dE             d eps       ncg     rms          rms(c)
DAV:   6    -0.110305093171E+04   -0.95176E-04   -0.14783E-03  6990   0.105E-01    0.703E-02
DAV:   7    -0.110305095402E+04   -0.22308E-04   -0.93048E-04  7200   0.758E-02
   1 F= -.11030510E+04 E0= -.11030510E+04  d E =-.500001E-14
the core state eigenenergies are
  73-  1s -29120.2304  2s  -4416.9057  2p  -3970.7174  3s   -859.1128  3p   -712.0885
       3d   -485.8175  4s   -136.3818  4p    -91.4740

       N       E                     dE             d eps       ncg     rms          rms(c)
DAV:  14    -0.844528065414E+03    0.28827E-03   -0.19753E-04  3795   0.707E-02    0.165E-02
DAV:  15    -0.844528077544E+03   -0.12130E-04   -0.72896E-05  3180   0.525E-02
   1 F= -.84452808E+03 E0= -.84452808E+03  d E =-.173327E-16
```

The transitions use 1320 bands on a 3×3×2 mesh, and are amplified 3e+07 times. These are VASP's rows round the strongest, with the energy in eV on its own scale and ε₂ along xx, yy and zz, cut of the off-diagonal columns, which aren't used:

```
  29009.323050146832      0.001446590680      0.000001480773      0.000858699659
  29009.347859416161      0.022299150530      0.000023036808      0.013247766599
  29009.372668685493      0.210863895762      0.000219809704      0.125373269759
  29009.397477954826      1.223247325339      0.001286375884      0.727868702792
  29009.422287224155      4.353536709905      0.004617244499      2.592404774442
  29009.447096493488      9.505918240718      0.010164383334      5.664486870163
  29009.471905762817     12.734089290250      0.013722824040      7.593165139130
  29009.496715032150     10.465298534417      0.011361707669      6.244193089316
  29009.521524301483      5.276225987906      0.005768295708      3.149910020637
  29009.546333570812      1.631743724147      0.001795621481      0.974667277729
  29009.571142840145      0.309526197972      0.000342688293      0.184974028376
  29009.595952109477      0.036009088428      0.000040091278      0.021528487349
  29009.620761378806      0.002568867727      0.000002874827      0.001536421970
```

In the strongest row the mean of xx, yy and zz is 6.78, so before any further broadening σ = 29009.5 eV × (6.78/3e+07) × 1730 Å³/(ħc = 1973.3 eV Å) = 0.575 Mb, as 1 Å² is 100 Mb. The table's scale differs from the bands' by a constant, and on theirs that row is at 2.07 eV.

With the PAW file's arbitrary constant, the hole changes the energy by (-844.528) − (-1103.051) = 258.523 eV, and the lowest empty level is at 1.132 eV. So on the scale with that constant, which isn't the photon's energy, the transitions begin at 259.655 eV. This site stands for Sn1, Sn2, Sn4, Sn7, Sn9, Sn12.

A hole in Sn6's 1s shell, on a 2×2×2 mesh. The settings with the hole are below, and then the last cycles without it and with it.

```
ENCUT = 450
LREAL = Auto
NBANDS = 320
ISMEAR = 0
SIGMA = 0.03
NELECT = 610.0
METAGGA = R2SCAN
ICORELEVEL = 2
CLNT = 3
CLN = 1
CLL = 0
CLZ = 1

       N       E                     dE             d eps       ncg     rms          rms(c)
DAV:   6    -0.110304600972E+04   -0.10658E-03   -0.16206E-03  7395   0.110E-01    0.656E-02
DAV:   7    -0.110304602212E+04   -0.12401E-04   -0.74548E-04  7155   0.693E-02
   1 F= -.11030460E+04 E0= -.11030460E+04  d E =-.341336E-12
the core state eigenenergies are
  73-  1s -29120.0857  2s  -4416.7585  2p  -3970.5706  3s   -858.9610  3p   -711.9367
       3d   -485.6660  4s   -136.2242  4p    -91.3163

       N       E                     dE             d eps       ncg     rms          rms(c)
DAV:  12    -0.844633701990E+03    0.10125E-02   -0.21573E-03  7560   0.249E-01    0.610E-02
DAV:  13    -0.844633713687E+03   -0.11697E-04   -0.80409E-04  6540   0.115E-01
   1 F= -.84463371E+03 E0= -.84463371E+03  d E =-.169318E-13
```

The transitions use 1320 bands on a 3×3×2 mesh, and are amplified 3e+07 times. These are VASP's rows round the strongest, with the energy in eV on its own scale and ε₂ along xx, yy and zz, cut of the off-diagonal columns, which aren't used:

```
  29008.840362968614      0.000321609255      0.000112192480      0.000375316076
  29008.865171505029      0.005942771847      0.002072920165      0.006934898089
  29008.889980041440      0.067187705499      0.023433801035      0.078401441344
  29008.914788577855      0.464750580338      0.162081463138      0.542298260449
  29008.939597114269      1.966836527157      0.685872182048      2.294940329436
  29008.964405650684      5.092409671386      1.775663937906      5.941719695602
  29008.989214187099      8.066283761710      2.812382691428      9.411283224375
  29009.014022723513      7.816403198589      2.725036222482      9.119471015108
  29009.038831259924      4.633528338910      1.615260006145      5.405833675914
  29009.063639796339      1.680258823646      0.585696917000      1.960270518291
  29009.088448332754      0.372724662305      0.129912764944      0.434828211738
  29009.113256869168      0.050574990473      0.017626545843      0.059000532261
  29009.138065405583      0.004197662069      0.001462875325      0.004896873537
```

In the strongest row the mean of xx, yy and zz is 6.76, so before any further broadening σ = 29009.0 eV × (6.76/3e+07) × 1730 Å³/(ħc = 1973.3 eV Å) = 0.573 Mb, as 1 Å² is 100 Mb. The table's scale differs from the bands' by a constant, and on theirs that row is at 1.59 eV.

With the PAW file's arbitrary constant, the hole changes the energy by (-844.634) − (-1103.046) = 258.412 eV, and the lowest empty level is at 1.593 eV. So on the scale with that constant, which isn't the photon's energy, the transitions begin at 260.005 eV. This site stands for Sn3, Sn6, Sn8, Sn10.

A hole in Sn11's 1s shell, on a 2×2×2 mesh. The settings with the hole are below, and then the last cycles without it and with it.

```
ENCUT = 450
LREAL = Auto
NBANDS = 320
ISMEAR = 0
SIGMA = 0.03
NELECT = 610.0
METAGGA = R2SCAN
ICORELEVEL = 2
CLNT = 3
CLN = 1
CLL = 0
CLZ = 1

       N       E                     dE             d eps       ncg     rms          rms(c)
DAV:   6    -0.110304443680E+04   -0.80912E-04   -0.15261E-03  7275   0.108E-01    0.663E-02
DAV:   7    -0.110304445177E+04   -0.14967E-04   -0.78727E-04  7230   0.720E-02
   1 F= -.11030445E+04 E0= -.11030445E+04  d E =-.632249E-15
the core state eigenenergies are
  73-  1s -29119.8022  2s  -4416.4789  2p  -3970.2907  3s   -858.6841  3p   -711.6598
       3d   -485.3890  4s   -135.9518  4p    -91.0445

       N       E                     dE             d eps       ncg     rms          rms(c)
DAV:  14    -0.844914173433E+03    0.11266E-03   -0.28181E-04  4395   0.511E-02    0.397E-02
DAV:  15    -0.844914158247E+03    0.15186E-04   -0.65372E-05  3315   0.414E-02
   1 F= -.84491416E+03 E0= -.84491416E+03  d E =-.110905E-10
```

The transitions use 1320 bands on a 3×3×2 mesh, and are amplified 3e+07 times. These are VASP's rows round the strongest, with the energy in eV on its own scale and ε₂ along xx, yy and zz, cut of the off-diagonal columns, which aren't used:

```
  29009.108467596623      0.001457749796      0.000400043066      0.000180202781
  29009.133273759780      0.023303815834      0.006394635014      0.002880891808
  29009.158079922934      0.227825822747      0.062511001995      0.028165975683
  29009.182886086088      1.362100049427      0.373703502290      0.168404354316
  29009.207692249245      4.980162048644      1.366237375949      0.615758942259
  29009.232498412399     11.135367486890      3.054581223673      1.376877240535
  29009.257304575556     15.226161095366      4.176398321452      1.882803293765
  29009.282110738710     12.732075709980      3.492006381709      1.574483198990
  29009.306916901864      6.510720318381      1.785538249654      0.805179213515
  29009.331723065021      2.036000992482      0.558318996459      0.251806295961
  29009.356529228175      0.389353524214      0.106761053116      0.048156860081
  29009.381335391328      0.045532915022      0.012484137717      0.005632034547
  29009.406141554486      0.003256267272      0.000892724702      0.000402796821
```

In the strongest row the mean of xx, yy and zz is 7.1, so before any further broadening σ = 29009.3 eV × (7.1/3e+07) × 1730 Å³/(ħc = 1973.3 eV Å) = 0.601 Mb, as 1 Å² is 100 Mb. The table's scale differs from the bands' by a constant, and on theirs that row is at 1.85 eV.

With the PAW file's arbitrary constant, the hole changes the energy by (-844.914) − (-1103.044) = 258.130 eV, and the lowest empty level is at 1.854 eV. So on the scale with that constant, which isn't the photon's energy, the transitions begin at 259.985 eV. This site stands for Sn5, Sn11.

### Rb2SnF6, a competing phase

Within 0.02 Å its space group is P-3m1, and its cell of 9 atoms has these vectors in Å, which fix x, y and z: a₁ = (0.0000, 0.0000, 4.7212); a₂ = (5.9945, 0.0000, 0.0000); a₃ = (-2.9973, 5.1914, 0.0000). Each atom's number in VASP's tables for this cell (a supercell has its own), its site and its fractional coordinates are:

(This output is printed above, under “NMR shieldings of KRbAgSn3F9, polymorph F1”.)

(This table is printed above, under “NMR shieldings of KRbAgSn3F9, polymorph F1”.)

Its holes are made in a supercell of 54 atoms, in which a hole's images lie at least 10.4 Å away. The electron leaves the cell, whose charge a uniform background cancels.

With this electronic permittivity, from r²SCAN for independent particles, the images' energy is 0.974 eV.

(This output is printed above, under “Core-level photoemission of KRbAgSn3F9, polymorph F1”.)

A hole in F1's 1s shell, on a 2×2×2 mesh. The settings with the hole are below, and then the last cycles without it and with it.

(This output is printed above, under “Core-level photoemission of KRbAgSn3F9, polymorph F1”.)

The transitions use 688 bands on a 3×3×3 mesh, and are amplified 20000 times. These are VASP's rows round the strongest, with the energy in eV on its own scale and ε₂ along xx, yy and zz, cut of the off-diagonal columns, which aren't used:

```
    664.134819034244      0.007613258354      0.002539861350      0.003818438739
    664.158146624317      0.049505943837      0.016513878145      0.024817214110
    664.181474214390      0.243980676650      0.081373624512      0.122206169571
    664.204801804463      0.924817335881      0.308403559000      0.462771758706
    664.228129394537      2.625213564628      0.875337061746      1.312446698799
    664.251456984610      5.345810428343      1.782322741955      2.670659554745
    664.274784574683      7.544320599782      2.515164471801      3.766957166878
    664.298112164756      7.226282406614      2.409028828139      3.606679211071
    664.321439754829      4.643185480299      1.547848863888      2.316689328667
    664.344767344903      1.987198276953      0.662433301333      0.991232450294
    664.368094934976      0.563634085665      0.187883472883      0.281078987890
    664.391422525049      0.105513836348      0.035171620170      0.052607287112
    664.414750115122      0.012991622098      0.004330507294      0.006476052004
```

In the strongest row the mean of xx, yy and zz is 4.61, so before any further broadening σ = 664.3 eV × (4.61/20000) × 882 Å³/(ħc = 1973.3 eV Å) = 6.84 Mb, as 1 Å² is 100 Mb. The table's scale differs from the bands' by a constant, and on theirs that row is at 0.89 eV.

With the PAW file's arbitrary constant, the hole changes the energy by (-763.965) − (-588.839) = -175.126 eV, and the lowest empty level is at 0.851 eV. So on the scale with that constant, which isn't the photon's energy, the transitions begin at -174.275 eV. This site stands for F1.

A hole in Rb1's 1s shell, on a 2×2×2 mesh. The settings with the hole are below, and then the last cycles without it and with it.

```
ENCUT = 450
LREAL = Auto
NBANDS = 190
ISMEAR = 0
SIGMA = 0.03
NELECT = 362.0
METAGGA = R2SCAN
ICORELEVEL = 2
CLNT = 2
CLN = 1
CLL = 0
CLZ = 1

       N       E                     dE             d eps       ncg     rms          rms(c)
DAV:   9    -0.591139937375E+03    0.58024E-04   -0.27769E-04  1296   0.117E-01    0.767E-02
DAV:  10    -0.591139921763E+03    0.15612E-04   -0.14743E-04  1040   0.339E-02
   1 F= -.59113992E+03 E0= -.59113992E+03  d E =-.228682E-13
the core state eigenenergies are
  37-  1s -15108.4259  2s  -2030.4991  2p  -1804.1877  3s   -304.3714  3p   -230.5064
       3d   -107.9274

       N       E                     dE             d eps       ncg     rms          rms(c)
DAV:  12    -0.319962301182E+03    0.57912E-03   -0.29482E-03  1744   0.205E-01    0.154E+00
DAV:  13    -0.319962273114E+03    0.28068E-04   -0.47343E-04  1824   0.714E-02
   1 F= -.31996227E+03 E0= -.31996227E+03  d E =-.177116E-16
```

The transitions use 688 bands on a 3×3×3 mesh, and are amplified 9e+06 times. These are VASP's rows round the strongest, with the energy in eV on its own scale and ε₂ along xx, yy and zz, cut of the off-diagonal columns, which aren't used:

```
  15039.930164526257      0.283640170159      0.283640170154      0.138184481852
  15039.954917373172      0.366266940411      0.366266940405      0.216938414696
  15039.979670220086      0.524432411374      0.524432411364      0.383533022622
  15040.004423067001      0.640398152234      0.640398152223      0.572772758242
  15040.029175913916      0.739953522334      0.739953522321      0.876322084806
  15040.053928760832      0.882109360753      0.882109360737      1.305289712458
  15040.078681607745      0.944415945802      0.944415945786      1.516915921076
  15040.103434454661      0.783502482374      0.783502482360      1.258958161218
  15040.128187301576      0.498558545711      0.498558545702      0.755396462722
  15040.152940148490      0.267913719065      0.267913719060      0.346286308383
  15040.177692995405      0.133429381231      0.133429381229      0.131664770603
  15040.202445842320      0.073373514906      0.073373514904      0.047810711901
  15040.227198689236      0.087956209669      0.087956209668      0.033108334873
```

In the strongest row the mean of xx, yy and zz is 1.14, so before any further broadening σ = 15040.1 eV × (1.14/9e+06) × 882 Å³/(ħc = 1973.3 eV Å) = 0.0848 Mb, as 1 Å² is 100 Mb. The table's scale differs from the bands' by a constant, and on theirs that row is at 6.79 eV.

With the PAW file's arbitrary constant, the hole changes the energy by (-319.962) − (-591.140) = 271.178 eV, and the lowest empty level is at 2.247 eV. So on the scale with that constant, which isn't the photon's energy, the transitions begin at 273.424 eV. This site stands for Rb1.

A hole in Sn1's 1s shell, on a 2×2×2 mesh. The settings with the hole are below, and then the last cycles without it and with it.

```
ENCUT = 450
LREAL = Auto
NBANDS = 194
ISMEAR = 0
SIGMA = 0.03
NELECT = 370.0
METAGGA = R2SCAN
ICORELEVEL = 2
CLNT = 3
CLN = 1
CLL = 0
CLZ = 1

       N       E                     dE             d eps       ncg     rms          rms(c)
DAV:   7    -0.588723852055E+03   -0.95575E-04   -0.54344E-05  1008   0.386E-02    0.773E-03
DAV:   8    -0.588723855174E+03   -0.31189E-05   -0.12192E-05   912   0.387E-02
   1 F= -.58872386E+03 E0= -.58872386E+03  d E =-.871327E-22
the core state eigenenergies are
  49-  1s -29121.4913  2s  -4418.0735  2p  -3971.8813  3s   -860.3905  3p   -713.3652
       3d   -487.0794  4s   -137.8600  4p    -92.9664

       N       E                     dE             d eps       ncg     rms          rms(c)
DAV:  13    -0.328573872808E+03    0.67373E-04   -0.37515E-04  1816   0.958E-02    0.420E-02
DAV:  14    -0.328573890869E+03   -0.18061E-04   -0.26102E-05   896   0.318E-02
   1 F= -.32857389E+03 E0= -.32857389E+03  d E =-.609227E-30
```

The transitions use 688 bands on a 3×3×3 mesh, and are amplified 3e+07 times. These are VASP's rows round the strongest, with the energy in eV on its own scale and ε₂ along xx, yy and zz, cut of the off-diagonal columns, which aren't used:

```
  29011.921774874041      0.004565250883      0.004565250883      0.000000443509
  29011.946587904014      0.063539368603      0.063539368602      0.000005973946
  29011.971400933984      0.558978682957      0.558978682947      0.000051332330
  29011.996213963957      3.132556577933      3.132556577878      0.000285481667
  29012.021026993927     11.258001750332     11.258001750135      0.001040159051
  29012.045840023900     26.052595292880     26.052595292424      0.002495983840
  29012.070653053870     38.837677874346     38.837677873665      0.003929448628
  29012.095466083840     37.179179794463     37.179179793811      0.004014271201
  29012.120279113813     22.727097911904     22.727097911506      0.002625170153
  29012.145092143783      8.812583741178      8.812583741024      0.001085339342
  29012.169905173756      2.153687439662      2.153687439624      0.000280950439
  29012.194718203726      0.329882523374      0.329882523368      0.000045226289
  29012.219531233699      0.031525399912      0.031525399912      0.000004506762
```

In the strongest row the mean of xx, yy and zz is 25.9, so before any further broadening σ = 29012.1 eV × (25.9/3e+07) × 882 Å³/(ħc = 1973.3 eV Å) = 1.12 Mb, as 1 Å² is 100 Mb. The table's scale differs from the bands' by a constant, and on theirs that row is at 4.67 eV.

With the PAW file's arbitrary constant, the hole changes the energy by (-328.574) − (-588.724) = 260.150 eV, and the lowest empty level is at -0.804 eV. So on the scale with that constant, which isn't the photon's energy, the transitions begin at 259.346 eV. This site stands for Sn1.

### SnF2, a competing phase

Within 0.02 Å its space group is C2/c, and its cell of 24 atoms has these vectors in Å, which fix x, y and z: a₁ = (0.0000, -4.7285, 0.0000); a₂ = (-6.5405, 2.3642, -0.0264); a₃ = (-2.0847, 2.3642, -12.9191). Each atom's number in VASP's tables for this cell (a supercell has its own), its site and its fractional coordinates are:

(This output is printed above, under “Field gradients at the nuclei of KRbAgSn3F9, polymorph F1”.)

(This table is printed above, under “NMR shieldings of KRbAgSn3F9, polymorph F1”.)

Its holes are made in a supercell of 72 atoms, in which a hole's images lie at least 9.6 Å away. The electron leaves the cell, whose charge a uniform background cancels.

With this electronic permittivity, from r²SCAN for independent particles, the images' energy is 0.504 eV.

(This output is printed above, under “Core-level photoemission of KRbAgSn3F9, polymorph F1”.)

A hole in F2's 1s shell, on a 2×2×2 mesh. The settings with the hole are below, and then the last cycles without it and with it.

(This output is printed above, under “Core-level photoemission of KRbAgSn3F9, polymorph F1”.)

The transitions use 896 bands on a 3×3×2 mesh, and are amplified 20000 times. These are VASP's rows round the strongest, with the energy in eV on its own scale and ε₂ along xx, yy and zz, cut of the off-diagonal columns, which aren't used:

```
    674.650261778829      0.197417449814      0.137024896287      0.272561542425
    674.673235607070      0.229609938638      0.171048652071      0.348463629512
    674.696209435310      0.250808409974      0.232017650235      0.467379809466
    674.719183263550      0.317740244763      0.383717369368      0.755931414431
    674.742157091790      0.453672324785      0.625041935610      1.241730211431
    674.765130920030      0.585534153751      0.825856884943      1.691040887697
    674.788104748270      0.600601130607      0.837501125618      1.783602450685
    674.811078576510      0.482077394798      0.664392643264      1.476983156771
    674.834052404750      0.311171320308      0.426797713175      0.989460352003
    674.857026232991      0.164089340790      0.221952119828      0.537300165755
    674.880000061231      0.075275323411      0.090346468900      0.244958750276
    674.902973889471      0.046713850502      0.030557028692      0.140012516824
    674.925947717711      0.052827914525      0.014926177218      0.155373510880
```

In the strongest row the mean of xx, yy and zz is 1.07, so before any further broadening σ = 674.8 eV × (1.07/20000) × 1198 Å³/(ħc = 1973.3 eV Å) = 2.2 Mb, as 1 Å² is 100 Mb. The table's scale differs from the bands' by a constant, and on theirs that row is at 11.41 eV.

With the PAW file's arbitrary constant, the hole changes the energy by (-1095.432) − (-917.294) = -178.138 eV, and the lowest empty level is at 4.320 eV. So on the scale with that constant, which isn't the photon's energy, the transitions begin at -173.817 eV. This site stands for F2.

A hole in F3's 1s shell, on a 2×2×2 mesh. The settings with the hole are below, and then the last cycles without it and with it.

(This output is printed above, under “Core-level photoemission of KRbAgSn3F9, polymorph F1”.)

The transitions use 896 bands on a 3×3×2 mesh, and are amplified 20000 times. These are VASP's rows round the strongest, with the energy in eV on its own scale and ε₂ along xx, yy and zz, cut of the off-diagonal columns, which aren't used:

```
    667.665865046327      0.008609268896      0.012337394707      0.000180827842
    667.688838759750      0.039836006886      0.056862550693      0.000823732612
    667.711812473174      0.128563250825      0.182173029088      0.002594879475
    667.734786186597      0.302210213036      0.423011420959      0.005875474220
    667.757759900020      0.550554465323      0.757164080816      0.010170315211
    667.780733613443      0.821268450460      1.105932369822      0.014396075865
    667.803707326866      1.014341644386      1.335655120191      0.017166680084
    667.826681040289      1.008303859290      1.296073063821      0.016846980671
    667.849654753712      0.779735792890      0.976512066421      0.013025963915
    667.872628467135      0.456088320684      0.556845121744      0.007629385673
    667.895602180559      0.196115903891      0.234411427179      0.003271286579
    667.918575893982      0.060154210178      0.070814374905      0.000995897013
    667.941549607405      0.012814923104      0.014940644891      0.000209963749
```

In the strongest row the mean of xx, yy and zz is 0.789, so before any further broadening σ = 667.8 eV × (0.789/20000) × 1198 Å³/(ħc = 1973.3 eV Å) = 1.6 Mb, as 1 Å² is 100 Mb. The table's scale differs from the bands' by a constant, and on theirs that row is at 4.42 eV.

With the PAW file's arbitrary constant, the hole changes the energy by (-1095.533) − (-917.294) = -178.239 eV, and the lowest empty level is at 4.371 eV. So on the scale with that constant, which isn't the photon's energy, the transitions begin at -173.868 eV. This site stands for F1, F3, F4.

A hole in Sn1's 1s shell, on a 2×2×2 mesh. The settings with the hole are below, and then the last cycles without it and with it.

```
ENCUT = 450
LREAL = Auto
NBANDS = 232
ISMEAR = 0
SIGMA = 0.03
NELECT = 442.0
METAGGA = R2SCAN
ICORELEVEL = 2
CLNT = 2
CLN = 1
CLL = 0
CLZ = 1

       N       E                     dE             d eps       ncg     rms          rms(c)
DAV:   7    -0.917261134258E+03   -0.10280E-03   -0.32086E-04  3048   0.633E-02    0.280E-02
DAV:   8    -0.917261093965E+03    0.40293E-04   -0.39678E-05  2232   0.843E-02
   1 F= -.91726109E+03 E0= -.91726109E+03  d E =-.186679E-13
the core state eigenenergies are
  49-  1s -29118.5091  2s  -4415.1839  2p  -3968.9962  3s   -857.3858  3p   -710.3615
       3d   -484.0908  4s   -134.6507  4p    -89.7437

       N       E                     dE             d eps       ncg     rms          rms(c)
DAV:  15    -0.660508887025E+03    0.10833E-03   -0.11089E-04  2352   0.815E-02    0.187E-02
DAV:  16    -0.660508940173E+03   -0.53148E-04   -0.15185E-04  2416   0.781E-02
   1 F= -.66050894E+03 E0= -.66050894E+03  d E =-.182715E-13
```

The transitions use 896 bands on a 3×3×2 mesh, and are amplified 3e+07 times. These are VASP's rows round the strongest, with the energy in eV on its own scale and ε₂ along xx, yy and zz, cut of the off-diagonal columns, which aren't used:

```
  29011.110529286365      1.492857580922      0.007068653553      0.284237848286
  29011.135323317438      0.289019478991      0.009838990217      0.110106061946
  29011.160117348507      0.131072151547      0.068308841161      0.486967677973
  29011.184911379576      0.501976620087      0.347750568047      2.478458975391
  29011.209705410645      1.616966965081      1.128782191196      8.116477483956
  29011.234499441718      3.330213210545      2.328068961156     16.881515390076
  29011.259293472787      4.354685348709      3.042356198933     22.232079631659
  29011.284087503856      3.601955019974      2.509442869232     18.466993111939
  29011.308881534926      1.876560211132      1.301727939389      9.635299511905
  29011.333675565998      0.613389853717      0.437912416484      3.147064759211
  29011.358469597068      0.127785725226      0.265069559347      0.658986178967
  29011.383263628137      0.034240995378      1.265794812049      0.211806124494
  29011.408057659206      0.080415573994      5.388218243551      0.568471351431
```

In the strongest row the mean of xx, yy and zz is 9.88, so before any further broadening σ = 29011.3 eV × (9.88/3e+07) × 1198 Å³/(ħc = 1973.3 eV Å) = 0.58 Mb, as 1 Å² is 100 Mb. The table's scale differs from the bands' by a constant, and on theirs that row is at 3.86 eV.

With the PAW file's arbitrary constant, the hole changes the energy by (-660.509) − (-917.261) = 256.752 eV, and the lowest empty level is at 3.595 eV. So on the scale with that constant, which isn't the photon's energy, the transitions begin at 260.347 eV. This site stands for Sn1.

A hole in Sn2's 1s shell, on a 2×2×2 mesh. The settings with the hole are below, and then the last cycles without it and with it.

```
ENCUT = 450
LREAL = Auto
NBANDS = 232
ISMEAR = 0
SIGMA = 0.03
NELECT = 442.0
METAGGA = R2SCAN
ICORELEVEL = 2
CLNT = 2
CLN = 1
CLL = 0
CLZ = 1

       N       E                     dE             d eps       ncg     rms          rms(c)
DAV:   7    -0.917274111482E+03   -0.16344E-03   -0.43586E-04  3488   0.734E-02    0.248E-02
DAV:   8    -0.917274107341E+03    0.41410E-05   -0.34056E-05  2240   0.730E-02
   1 F= -.91727411E+03 E0= -.91727411E+03  d E =-.780062E-16
the core state eigenenergies are
  49-  1s -29118.5867  2s  -4415.2660  2p  -3969.0781  3s   -857.4668  3p   -710.4425
       3d   -484.1721  4s   -134.7285  4p    -89.8215

       N       E                     dE             d eps       ncg     rms          rms(c)
DAV:  13    -0.660444042273E+03    0.32819E-03   -0.11466E-03  5112   0.145E-01    0.467E-02
DAV:  14    -0.660444016318E+03    0.25955E-04   -0.16216E-04  2536   0.457E-02
   1 F= -.66044402E+03 E0= -.66044402E+03  d E =-.798220E-20
```

The transitions use 896 bands on a 3×3×2 mesh, and are amplified 3e+07 times. These are VASP's rows round the strongest, with the energy in eV on its own scale and ε₂ along xx, yy and zz, cut of the off-diagonal columns, which aren't used:

```
  29011.015340030513      0.002798779714      0.000033323430      0.000923724384
  29011.040134307284      0.039170501709      0.000461496068      0.012873914874
  29011.064928584055      0.346675415887      0.004037459815      0.113409992123
  29011.089722860826      1.949461458381      0.022442885891      0.634648160459
  29011.114517137597      6.991143300851      0.079677333254      2.265346024460
  29011.139311414368     16.021245602441      0.181321496177      5.170262382365
  29011.164105691139     23.458796419614      0.264809910959      7.546947962102
  29011.188899967910     21.898428680400      0.247792432676      7.031324808373
  29011.213694244678     12.982306200880      0.147962312874      4.165344994801
  29011.238488521449      4.864789634676      0.056065165651      1.561321439524
  29011.263282798220      1.146568055881      0.013398530929      0.368391718740
  29011.288077074991      0.169175064152      0.002007756915      0.054446446449
  29011.312871351762      0.015563106019      0.000187692743      0.005018725725
```

In the strongest row the mean of xx, yy and zz is 10.4, so before any further broadening σ = 29011.2 eV × (10.4/3e+07) × 1198 Å³/(ħc = 1973.3 eV Å) = 0.612 Mb, as 1 Å² is 100 Mb. The table's scale differs from the bands' by a constant, and on theirs that row is at 3.76 eV.

With the PAW file's arbitrary constant, the hole changes the energy by (-660.444) − (-917.274) = 256.830 eV, and the lowest empty level is at 3.220 eV. So on the scale with that constant, which isn't the photon's energy, the transitions begin at 260.050 eV. This site stands for Sn2.

### Ag, a competing phase

Within 0.02 Å its space group is Fm-3m, and its cell of 1 atom has these vectors in Å, which fix x, y and z: a₁ = (0.0000, 2.0382, 2.0382); a₂ = (2.0382, 0.0000, 2.0382); a₃ = (2.0382, 2.0382, 0.0000). Each atom's number in VASP's tables for this cell (a supercell has its own), its site and its fractional coordinates are:

```
  1 Ag1   0.50000 0.50000 0.50000
```

| Site | Atoms in the cell | Neighbours (within 1.2 times either atom's nearest, as they are or scaled by covalent radii, with no atom but hydrogen between; a cation among anions lists only those) |
| --- | --- | --- |
| Ag1 | 1 | 12 Ag at 2.88 Å |

Its holes are made in a supercell of 27 atoms, in which a hole's images lie at least 8.6 Å away. It has no gap, so the electron stays in the cell, at the Fermi level.

A hole in Ag1's 1s shell, on a 5×5×5 mesh. The settings with the hole are below, and then the last cycles without it and with it.

```
ENCUT = 450
LREAL = Auto
NBANDS = 165
ISMEAR = 0
SIGMA = 0.1
NELECT = 306.0
METAGGA = R2SCAN
ICORELEVEL = 2
CLNT = 1
CLN = 1
CLL = 0
CLZ = 1

       N       E                     dE             d eps       ncg     rms          rms(c)
DAV:   5    -0.574399924427E+03   -0.13233E-03   -0.10876E-03  7638   0.151E-01    0.162E-02
DAV:   6    -0.574399933184E+03   -0.87566E-05   -0.26106E-05  3689   0.309E-02
   1 F= -.57439993E+03 E0= -.57437677E+03  d E =-.463259E-01
the core state eigenenergies are
   1-  1s -25423.9433  2s  -3757.4801  2p  -3375.1428  3s   -690.2412  3p   -563.4098
       3d   -363.3511

       N       E                     dE             d eps       ncg     rms          rms(c)
DAV:   9    -0.559557111927E+03   -0.27911E-03   -0.14226E-03  8976   0.118E-01    0.530E-02
DAV:  10    -0.559557119641E+03   -0.77137E-05   -0.10592E-04  4603   0.476E-02
   1 F= -.55955712E+03 E0= -.55952592E+03  d E =-.623994E-01
```

The transitions use 416 bands on a 5×5×5 mesh, and are amplified 2e+07 times. These are VASP's rows round the strongest, with the energy in eV on its own scale and ε₂ along xx, yy and zz, cut of the off-diagonal columns, which aren't used:

```
  25348.265278114719      0.423793556875      0.423793556875      0.423793556875
  25348.290826449454      0.426874269452      0.426874269452      0.426874269452
  25348.316374784190      0.408829804384      0.408829804384      0.408829804384
  25348.341923118925      0.446744741966      0.446744741966      0.446744741966
  25348.367471453661      0.641396409529      0.641396409529      0.641396409529
  25348.393019788393      0.897727452619      0.897727452619      0.897727452619
  25348.418568123128      1.030834635194      1.030834635194      1.030834635194
  25348.444116457864      1.027416792640      1.027416792640      1.027416792640
  25348.469664792599      0.972467790406      0.972467790406      0.972467790406
  25348.495213127335      0.874116791347      0.874116791347      0.874116791347
  25348.520761462070      0.755391219823      0.755391219823      0.755391219823
  25348.546309796806      0.675450450304      0.675450450304      0.675450450304
  25348.571858131541      0.604358717038      0.604358717038      0.604358717038
```

In the strongest row the mean of xx, yy and zz is 1.03, so before any further broadening σ = 25348.4 eV × (1.03/2e+07) × 457 Å³/(ħc = 1973.3 eV Å) = 0.0303 Mb, as 1 Å² is 100 Mb. The table's scale differs from the bands' by a constant, and on theirs that row is at 26.70 eV.

With the PAW file's arbitrary constant, the hole changes the energy by (-559.526) − (-574.377) = 14.851 eV, and the lowest empty level is at 8.604 eV, with the Fermi level at 8.604. So on the scale with that constant, which isn't the photon's energy, the transitions begin at 14.851 eV. This site stands for Ag1.

### The spectra

Each is the mean over directions and sites, broadened by a Gaussian of 0.7 eV and a Lorentzian of 0.4 eV. Energies are counted from where the reference's curve first reaches half its greatest height. Two crystals' maxima need not be the same features. So the reference's whole curve is moved, in steps of 0.01 eV up to 4 either way, and scaled, until it fits the other best by least squares, leaving out the last 4 eV. The misfit is the root mean square of what is left, as a share of the curve's own, and the shift is given only where that is under 15%. Transitions are kept up to 20 eV above the lowest empty level, or until bands run out, so an edge with weak low states ends soon after its main peak. A charged cell's images would raise a tightly bound final state by their energy and lower a free one by as much, so they aren't corrected for. The error bar is the largest of the difference between two crystals' image energies, the fit's own uncertainty, taken as half the range of shifts whose misfit is within a tenth of the best, and the spectra's step of 0.05 eV. In F1-1 these sites' edges stand in for their element's other sites: F1, F2, F3, F4, F8, F14 and F16 (of 18 sites); K2 (of 2 sites); Rb1 (of 2 sites); Sn2 and Sn4 (of 6 sites). Transitions were kept up to at most 20 eV above the lowest empty level, and these curves end within 1 eV of their highest point: Ag's in Ag. So their main peak may be missing from the maxima, and a zero that one of them sets is only at half the height that it had reached.

#### F

The curves' zero, the half height of KSn2F5's, lies at -174.05 eV on the scale with the file's constant. The cross-sections are in Mb per atom.

| Energy (eV) | KRbAgSn3F9 (F1) | KSn2F5 | Rb2SnF6 | SnF2 |
| --- | --- | --- | --- | --- |
| -3.70 | 0.003 | 0.00284 | 0.00363 | 0.00326 |
| -3.45 | 0.00351 | 0.00335 | 0.00424 | 0.00388 |
| -3.20 | 0.00416 | 0.00394 | 0.00499 | 0.00457 |
| -2.95 | 0.00497 | 0.00461 | 0.00595 | 0.00541 |
| -2.70 | 0.00595 | 0.00543 | 0.00721 | 0.00643 |
| -2.45 | 0.00728 | 0.00646 | 0.00895 | 0.0076 |
| -2.20 | 0.00905 | 0.00781 | 0.0114 | 0.00902 |
| -1.95 | 0.0115 | 0.00955 | 0.0151 | 0.0108 |
| -1.70 | 0.0152 | 0.0119 | 0.0212 | 0.0131 |
| -1.45 | 0.0217 | 0.0152 | 0.0328 | 0.0163 |
| -1.20 | 0.0347 | 0.0204 | 0.0576 | 0.0209 |
| -0.95 | 0.0608 | 0.0297 | 0.117 | 0.0283 |
| -0.70 | 0.106 | 0.049 | 0.25 | 0.0425 |
| -0.45 | 0.168 | 0.0894 | 0.45 | 0.0733 |
| -0.20 | 0.242 | 0.161 | 0.571 | 0.135 |
| +0.05 | 0.308 | 0.253 | 0.484 | 0.228 |
| +0.30 | 0.345 | 0.322 | 0.287 | 0.328 |
| +0.55 | 0.348 | 0.348 | 0.141 | 0.423 |
| +0.80 | 0.33 | 0.365 | 0.0747 | 0.501 |
| +1.05 | 0.303 | 0.389 | 0.0526 | 0.53 |
| +1.30 | 0.274 | 0.399 | 0.0503 | 0.516 |
| +1.55 | 0.248 | 0.388 | 0.0581 | 0.493 |
| +1.80 | 0.225 | 0.366 | 0.0677 | 0.477 |
| +2.05 | 0.214 | 0.342 | 0.0715 | 0.464 |
| +2.30 | 0.223 | 0.323 | 0.0675 | 0.452 |
| +2.55 | 0.25 | 0.31 | 0.0603 | 0.445 |
| +2.80 | 0.281 | 0.303 | 0.0569 | 0.443 |
| +3.05 | 0.312 | 0.309 | 0.0627 | 0.437 |
| +3.30 | 0.343 | 0.332 | 0.0832 | 0.412 |
| +3.55 | 0.37 | 0.361 | 0.134 | 0.371 |
| +3.80 | 0.386 | 0.384 | 0.255 | 0.329 |
| +4.05 | 0.402 | 0.395 | 0.504 | 0.294 |
| +4.30 | 0.431 | 0.403 | 0.835 | 0.265 |
| +4.55 | 0.467 | 0.418 | 1.03 | 0.237 |
| +4.80 | 0.487 | 0.434 | 0.98 | 0.207 |
| +5.05 | 0.472 | 0.435 | 0.822 | 0.178 |
| +5.30 | 0.427 | 0.415 | 0.722 | 0.153 |
| +5.55 | 0.377 | 0.382 | 0.696 | 0.129 |
| +5.80 | 0.351 | 0.358 | 0.712 | 0.107 |
| +6.05 | 0.357 | 0.365 | 0.709 | 0.0884 |
| +6.30 | 0.384 | 0.4 | 0.649 | 0.0848 |
| +6.55 | 0.41 | 0.427 | 0.565 | 0.112 |
| +6.80 | 0.42 | 0.419 | 0.498 | 0.188 |
| +7.05 | 0.415 | 0.394 | 0.452 | 0.313 |
| +7.30 | 0.404 | 0.383 | 0.423 | 0.445 |
| +7.55 | 0.389 | 0.393 | 0.407 | 0.545 |
| +7.80 | 0.374 | 0.408 | 0.399 | 0.602 |
| +8.05 | 0.368 | 0.407 | 0.39 | 0.605 |
| +8.30 | 0.371 | 0.385 | 0.377 | 0.561 |
| +8.55 | 0.374 | 0.365 | 0.363 | 0.501 |
| +8.80 | 0.369 | 0.36 | 0.348 | 0.454 |
| +9.05 | 0.358 | 0.365 | 0.332 | 0.424 |
| +9.30 | 0.345 | 0.365 | 0.312 | 0.402 |
| +9.55 | 0.334 | 0.358 | 0.289 | 0.38 |
| +9.80 | 0.327 | 0.348 | 0.266 | 0.352 |
| +10.05 | 0.324 | 0.338 | 0.245 | 0.32 |
| +10.30 | 0.322 | 0.327 | 0.23 | 0.289 |
| +10.55 | 0.314 | 0.312 | 0.223 | 0.266 |
| +10.80 | 0.305 | 0.293 | 0.221 | 0.253 |
| +11.05 | 0.298 | 0.273 | 0.223 | 0.253 |
| +11.30 | 0.295 | 0.257 | 0.23 | 0.261 |
| +11.55 | 0.294 | 0.246 | 0.236 | 0.272 |
| +11.80 | 0.292 | 0.238 | 0.23 | 0.281 |
| +12.05 | 0.286 | 0.235 | 0.216 | 0.29 |
| +12.30 | 0.28 | 0.237 | 0.201 | 0.299 |
| +12.55 | 0.277 | 0.24 | 0.191 | 0.307 |
| +12.80 | 0.277 | 0.243 | 0.192 | 0.31 |
| +13.05 | 0.276 | 0.245 | 0.206 | 0.31 |
| +13.30 | 0.272 | 0.248 | 0.236 | 0.306 |
| +13.55 | 0.264 | 0.25 | 0.271 | 0.301 |
| +13.80 | 0.258 | 0.253 | 0.293 | 0.3 |
| +14.05 | 0.257 | 0.256 | 0.291 | 0.302 |
| +14.30 | 0.259 | 0.263 | 0.272 | 0.304 |
| +14.55 | 0.264 | 0.275 | 0.245 | 0.304 |
| +14.80 | 0.269 | 0.29 | 0.221 | 0.301 |
| +15.05 | 0.275 | 0.303 | 0.206 | 0.298 |
| +15.30 | 0.282 | 0.311 | 0.197 | 0.293 |
| +15.55 | 0.29 | 0.314 | 0.194 | 0.287 |
| +15.80 | 0.297 | 0.311 | 0.196 | 0.279 |
| +16.05 | 0.305 | 0.307 | 0.202 | 0.269 |
| +16.30 | 0.314 | 0.304 | 0.208 | 0.258 |
| +16.55 | 0.324 | 0.302 | 0.216 | 0.248 |
| +16.80 | 0.332 | 0.299 | 0.23 | 0.242 |
| +17.05 | 0.334 | 0.296 | 0.246 | 0.239 |
| +17.30 | 0.33 | 0.293 | 0.261 | 0.244 |
| +17.55 | 0.326 | 0.29 | 0.276 | 0.257 |
| +17.80 | 0.324 | 0.289 | 0.294 | 0.277 |
| +18.05 | 0.322 | 0.29 | 0.31 | 0.296 |
| +18.30 |  | 0.294 | 0.314 | 0.311 |
| +18.55 |  | 0.297 | 0.303 | 0.322 |
| +18.80 |  |  |  | 0.333 |
| +19.05 |  |  |  | 0.345 |

#### K

The curves' zero, the half height of KSn2F5's, lies at -10.18 eV on the scale with the file's constant. The cross-sections are in Mb per atom.

| Energy (eV) | KRbAgSn3F9 (F1) | KSn2F5 |
| --- | --- | --- |
| -7.55 | 0 | 0 |
| -7.30 | 0 | 0 |
| -7.05 | 0.000116 | 0 |
| -6.80 | 0.000144 | 0 |
| -6.55 | 0.000177 | 0.000141 |
| -6.30 | 0.00022 | 0.000179 |
| -6.05 | 0.000274 | 0.000233 |
| -5.80 | 0.000349 | 0.0003 |
| -5.55 | 0.000446 | 0.000388 |
| -5.30 | 0.00059 | 0.000511 |
| -5.05 | 0.000811 | 0.000699 |
| -4.80 | 0.00116 | 0.00101 |
| -4.55 | 0.00172 | 0.00146 |
| -4.30 | 0.00259 | 0.00198 |
| -4.05 | 0.00397 | 0.0026 |
| -3.80 | 0.00615 | 0.00352 |
| -3.55 | 0.00891 | 0.00489 |
| -3.30 | 0.0111 | 0.00662 |
| -3.05 | 0.012 | 0.00844 |
| -2.80 | 0.0118 | 0.0101 |
| -2.55 | 0.0117 | 0.0116 |
| -2.30 | 0.0124 | 0.0131 |
| -2.05 | 0.0141 | 0.0148 |
| -1.80 | 0.0166 | 0.017 |
| -1.55 | 0.02 | 0.0198 |
| -1.30 | 0.024 | 0.0232 |
| -1.05 | 0.028 | 0.0276 |
| -0.80 | 0.0321 | 0.0334 |
| -0.55 | 0.0375 | 0.0412 |
| -0.30 | 0.0448 | 0.0501 |
| -0.05 | 0.0541 | 0.0587 |
| +0.20 | 0.0651 | 0.0667 |
| +0.45 | 0.0764 | 0.0744 |
| +0.70 | 0.084 | 0.0824 |
| +0.95 | 0.084 | 0.0902 |
| +1.20 | 0.079 | 0.0944 |
| +1.45 | 0.0778 | 0.0924 |
| +1.70 | 0.0842 | 0.0867 |
| +1.95 | 0.0919 | 0.0832 |
| +2.20 | 0.0933 | 0.086 |
| +2.45 | 0.088 | 0.0955 |
| +2.70 | 0.0806 | 0.106 |
| +2.95 | 0.0751 | 0.109 |
| +3.20 | 0.0723 | 0.102 |
| +3.45 | 0.0719 | 0.0914 |
| +3.70 | 0.0744 | 0.0832 |
| +3.95 | 0.0794 | 0.0782 |
| +4.20 | 0.0859 | 0.0757 |
| +4.45 | 0.0943 | 0.0767 |
| +4.70 | 0.104 | 0.0828 |
| +4.95 | 0.111 | 0.0938 |
| +5.20 | 0.114 | 0.106 |
| +5.45 | 0.114 | 0.115 |
| +5.70 | 0.112 | 0.118 |
| +5.95 | 0.108 | 0.117 |
| +6.20 | 0.102 | 0.114 |
| +6.45 | 0.094 | 0.11 |
| +6.70 | 0.0858 | 0.103 |
| +6.95 | 0.0798 | 0.0969 |
| +7.20 | 0.0763 | 0.0906 |
| +7.45 | 0.0734 | 0.0842 |
| +7.70 | 0.0706 | 0.0779 |
| +7.95 | 0.0688 | 0.0723 |
| +8.20 | 0.0676 | 0.0678 |
| +8.45 | 0.0659 | 0.0647 |
| +8.70 | 0.0646 | 0.0632 |
| +8.95 | 0.0647 | 0.0631 |
| +9.20 | 0.0661 | 0.0638 |
| +9.45 | 0.0677 | 0.0643 |
| +9.70 | 0.0693 | 0.0639 |
| +9.95 | 0.071 | 0.0624 |
| +10.20 | 0.0727 | 0.0603 |
| +10.45 | 0.0731 | 0.0582 |
| +10.70 | 0.0717 | 0.0565 |
| +10.95 | 0.069 | 0.0555 |
| +11.20 | 0.0659 | 0.0548 |
| +11.45 | 0.0635 | 0.0539 |
| +11.70 | 0.0628 | 0.0529 |
| +11.95 | 0.0638 | 0.0522 |
| +12.20 | 0.0652 | 0.0518 |
| +12.45 | 0.0655 | 0.0516 |
| +12.70 | 0.0649 | 0.0511 |
| +12.95 | 0.064 | 0.0503 |
| +13.20 | 0.0631 | 0.049 |
| +13.45 | 0.0624 | 0.0475 |
| +13.70 | 0.0614 | 0.0461 |
| +13.95 | 0.0598 | 0.045 |
| +14.20 | 0.0573 | 0.0443 |
| +14.45 |  | 0.0438 |

#### Rb

The curves' zero, the half height of Rb2SnF6's, lies at 277.59 eV on the scale with the file's constant. The cross-sections are in Mb per atom.

| Energy (eV) | KRbAgSn3F9 (F1) | Rb2SnF6 |
| --- | --- | --- |
| -8.00 | 0 | 0 |
| -7.75 | 0 | 0 |
| -7.50 | 0 | 0 |
| -7.25 | 0 | 0 |
| -7.00 | 0.000039 | 0 |
| -6.75 | 0.0000489 | 0 |
| -6.50 | 0.000061 | 0 |
| -6.25 | 0.0000764 | 0 |
| -6.00 | 0.0000951 | 0 |
| -5.75 | 0.000121 | 0.0000589 |
| -5.50 | 0.000168 | 0.0000905 |
| -5.25 | 0.000253 | 0.000124 |
| -5.00 | 0.000385 | 0.000168 |
| -4.75 | 0.00057 | 0.000225 |
| -4.50 | 0.000814 | 0.000311 |
| -4.25 | 0.00115 | 0.000472 |
| -4.00 | 0.00154 | 0.000784 |
| -3.75 | 0.00186 | 0.00136 |
| -3.50 | 0.00203 | 0.00219 |
| -3.25 | 0.00211 | 0.00289 |
| -3.00 | 0.00229 | 0.0029 |
| -2.75 | 0.00278 | 0.00231 |
| -2.50 | 0.00358 | 0.00174 |
| -2.25 | 0.00446 | 0.00167 |
| -2.00 | 0.00531 | 0.00205 |
| -1.75 | 0.00616 | 0.00248 |
| -1.50 | 0.00702 | 0.00261 |
| -1.25 | 0.00784 | 0.00255 |
| -1.00 | 0.00868 | 0.00276 |
| -0.75 | 0.00949 | 0.00384 |
| -0.50 | 0.0102 | 0.00674 |
| -0.25 | 0.0113 | 0.0124 |
| +0.00 | 0.0135 | 0.0202 |
| +0.25 | 0.0171 | 0.0268 |
| +0.50 | 0.0201 | 0.0298 |
| +0.75 | 0.0203 | 0.0293 |
| +1.00 | 0.0179 | 0.0267 |
| +1.25 | 0.0156 | 0.024 |
| +1.50 | 0.0154 | 0.0229 |
| +1.75 | 0.0173 | 0.0233 |
| +2.00 | 0.0196 | 0.0237 |
| +2.25 | 0.0203 | 0.0229 |
| +2.50 | 0.0193 | 0.0208 |
| +2.75 | 0.018 | 0.0182 |
| +3.00 | 0.0172 | 0.0163 |
| +3.25 | 0.0169 | 0.0157 |
| +3.50 | 0.0173 | 0.0162 |
| +3.75 | 0.0185 | 0.0176 |
| +4.00 | 0.0206 | 0.0198 |
| +4.25 | 0.0235 | 0.0227 |
| +4.50 | 0.0269 | 0.0263 |
| +4.75 | 0.0298 | 0.0304 |
| +5.00 | 0.0318 | 0.0343 |
| +5.25 | 0.0325 | 0.037 |
| +5.50 | 0.0322 | 0.0375 |
| +5.75 | 0.0309 | 0.0356 |
| +6.00 | 0.0289 | 0.032 |
| +6.25 | 0.0267 | 0.0273 |
| +6.50 | 0.025 | 0.0232 |
| +6.75 | 0.0237 | 0.0205 |
| +7.00 | 0.0229 | 0.019 |
| +7.25 | 0.0221 | 0.0181 |
| +7.50 | 0.0213 | 0.0177 |
| +7.75 | 0.0205 | 0.017 |
| +8.00 | 0.0196 | 0.0153 |
| +8.25 | 0.0185 | 0.0127 |
| +8.50 | 0.0174 | 0.0105 |
| +8.75 | 0.016 | 0.00899 |
| +9.00 | 0.0146 | 0.00821 |
| +9.25 | 0.0134 | 0.00805 |
| +9.50 | 0.0126 | 0.00843 |
| +9.75 | 0.0124 | 0.00911 |
| +10.00 | 0.0122 | 0.00973 |
| +10.25 | 0.0119 | 0.01 |
| +10.50 | 0.0115 | 0.00994 |
| +10.75 | 0.0111 | 0.00948 |
| +11.00 | 0.0106 | 0.00888 |
| +11.25 | 0.0103 | 0.00825 |
| +11.50 | 0.0101 | 0.00773 |
| +11.75 | 0.0102 | 0.00754 |
| +12.00 | 0.0103 | 0.00772 |
| +12.25 | 0.0107 | 0.00804 |
| +12.50 | 0.0111 | 0.00842 |
| +12.75 | 0.0114 | 0.00905 |
| +13.00 | 0.0114 | 0.00981 |
| +13.25 | 0.0113 | 0.0103 |
| +13.50 | 0.0114 | 0.0104 |
| +13.75 | 0.0114 | 0.0103 |
| +14.00 |  | 0.0102 |
| +14.25 |  | 0.0103 |
| +14.50 |  | 0.0105 |

#### Ag

The curves' zero, the half height of Ag's, lies at 21.92 eV on the scale with the file's constant. The cross-sections are in Mb per atom.

| Energy (eV) | KRbAgSn3F9 (F1) | Ag |
| --- | --- | --- |
| -10.05 | 0.0000527 | 0.0000687 |
| -9.80 | 0.0000616 | 0.000082 |
| -9.55 | 0.000071 | 0.0000974 |
| -9.30 | 0.0000815 | 0.000117 |
| -9.05 | 0.0000928 | 0.000142 |
| -8.80 | 0.000107 | 0.000177 |
| -8.55 | 0.000129 | 0.000228 |
| -8.30 | 0.000153 | 0.00031 |
| -8.05 | 0.000184 | 0.000463 |
| -7.80 | 0.000222 | 0.000798 |
| -7.55 | 0.000274 | 0.00151 |
| -7.30 | 0.00034 | 0.00268 |
| -7.05 | 0.000437 | 0.00387 |
| -6.80 | 0.00059 | 0.0045 |
| -6.55 | 0.000872 | 0.00462 |
| -6.30 | 0.00141 | 0.00475 |
| -6.05 | 0.00236 | 0.00515 |
| -5.80 | 0.00386 | 0.00561 |
| -5.55 | 0.00628 | 0.00581 |
| -5.30 | 0.00973 | 0.00567 |
| -5.05 | 0.0131 | 0.00535 |
| -4.80 | 0.0145 | 0.00504 |
| -4.55 | 0.0135 | 0.00492 |
| -4.30 | 0.0109 | 0.005 |
| -4.05 | 0.00835 | 0.00503 |
| -3.80 | 0.00667 | 0.00486 |
| -3.55 | 0.00588 | 0.0046 |
| -3.30 | 0.00592 | 0.00446 |
| -3.05 | 0.00696 | 0.00454 |
| -2.80 | 0.00849 | 0.00472 |
| -2.55 | 0.00957 | 0.00487 |
| -2.30 | 0.0102 | 0.00506 |
| -2.05 | 0.0108 | 0.00542 |
| -1.80 | 0.0111 | 0.00581 |
| -1.55 | 0.0108 | 0.00599 |
| -1.30 | 0.00994 | 0.00595 |
| -1.05 | 0.00902 | 0.00582 |
| -0.80 | 0.00818 | 0.00574 |
| -0.55 | 0.00791 | 0.00585 |
| -0.30 | 0.00846 | 0.00614 |
| -0.05 | 0.00918 | 0.00662 |
| +0.20 | 0.00943 | 0.00731 |
| +0.45 | 0.00929 | 0.00801 |
| +0.70 | 0.0092 | 0.00851 |
| +0.95 | 0.00925 | 0.00876 |
| +1.20 | 0.00929 | 0.00886 |
| +1.45 | 0.0091 | 0.00909 |
| +1.70 | 0.00868 | 0.00952 |
| +1.95 | 0.00835 | 0.00997 |
| +2.20 | 0.00835 | 0.0105 |
| +2.45 | 0.0086 | 0.0111 |
| +2.70 | 0.00903 | 0.0116 |
| +2.95 | 0.00965 | 0.0119 |
| +3.20 | 0.0103 | 0.0122 |
| +3.45 | 0.0106 | 0.0126 |
| +3.70 | 0.0104 | 0.0127 |
| +3.95 | 0.0101 | 0.0126 |
| +4.20 | 0.01 | 0.0126 |
| +4.45 | 0.0103 | 0.0128 |
| +4.70 | 0.0107 | 0.013 |
| +4.95 | 0.0108 | 0.0128 |
| +5.20 | 0.0108 | 0.0124 |
| +5.45 | 0.0106 | 0.0117 |
| +5.70 | 0.0103 | 0.011 |
| +5.95 | 0.00985 | 0.0104 |
| +6.20 | 0.00939 | 0.00994 |
| +6.45 | 0.00889 | 0.00965 |
| +6.70 | 0.00834 | 0.00969 |
| +6.95 | 0.00781 | 0.00998 |
| +7.20 | 0.00739 | 0.0101 |
| +7.45 | 0.00709 | 0.00959 |
| +7.70 | 0.00688 | 0.00873 |
| +7.95 | 0.00676 | 0.00795 |
| +8.20 | 0.00678 | 0.00741 |
| +8.45 | 0.00692 | 0.00706 |
| +8.70 | 0.00707 | 0.00692 |
| +8.95 | 0.00712 | 0.00714 |
| +9.20 | 0.00707 | 0.00749 |
| +9.45 | 0.00701 | 0.00759 |
| +9.70 | 0.00697 | 0.00762 |
| +9.95 | 0.00701 | 0.00815 |
| +10.20 | 0.00714 | 0.00928 |
| +10.45 | 0.00733 | 0.0107 |
| +10.70 | 0.00753 | 0.0123 |
| +10.95 | 0.00773 | 0.0133 |
| +11.20 | 0.00796 | 0.0133 |
| +11.45 | 0.00832 | 0.0122 |
| +11.70 | 0.00888 | 0.0109 |
| +11.95 | 0.00956 |  |
| +12.20 | 0.0102 |  |
| +12.45 | 0.0107 |  |
| +12.70 | 0.011 |  |
| +12.95 | 0.011 |  |

#### Sn

The curves' zero, the half height of KSn2F5's, lies at 259.57 eV on the scale with the file's constant. The cross-sections are in Mb per atom.

| Energy (eV) | KRbAgSn3F9 (F1) | KSn2F5 | Rb2SnF6 | SnF2 |
| --- | --- | --- | --- | --- |
| -3.25 | 0.000361 | 0.00057 | 0 | 0.000555 |
| -3.00 | 0.000415 | 0.000658 | 0 | 0.000635 |
| -2.75 | 0.000484 | 0.000765 | 0 | 0.000734 |
| -2.50 | 0.000565 | 0.000901 | 0 | 0.000854 |
| -2.25 | 0.000676 | 0.00108 | 0 | 0.001 |
| -2.00 | 0.00082 | 0.00131 | 0 | 0.00119 |
| -1.75 | 0.000991 | 0.00162 | 0 | 0.00144 |
| -1.50 | 0.00121 | 0.00208 | 0 | 0.00177 |
| -1.25 | 0.00151 | 0.00277 | 0 | 0.00224 |
| -1.00 | 0.00195 | 0.004 | 0 | 0.00293 |
| -0.75 | 0.00264 | 0.00654 | 0.000219 | 0.00404 |
| -0.50 | 0.00387 | 0.0123 | 0.000326 | 0.00613 |
| -0.25 | 0.00645 | 0.0232 | 0.000386 | 0.0106 |
| +0.00 | 0.0123 | 0.0379 | 0.000434 | 0.0205 |
| +0.25 | 0.0242 | 0.0502 | 0.000482 | 0.0383 |
| +0.50 | 0.0418 | 0.058 | 0.000538 | 0.0625 |
| +0.75 | 0.0577 | 0.0654 | 0.000604 | 0.0866 |
| +1.00 | 0.0633 | 0.0712 | 0.000684 | 0.0988 |
| +1.25 | 0.0568 | 0.0671 | 0.000786 | 0.0903 |
| +1.50 | 0.0436 | 0.0529 | 0.000911 | 0.0663 |
| +1.75 | 0.0296 | 0.0367 | 0.00107 | 0.0412 |
| +2.00 | 0.0197 | 0.0248 | 0.00126 | 0.0243 |
| +2.25 | 0.0152 | 0.0188 | 0.00152 | 0.0168 |
| +2.50 | 0.0149 | 0.0163 | 0.00188 | 0.0153 |
| +2.75 | 0.0169 | 0.0157 | 0.0024 | 0.016 |
| +3.00 | 0.0204 | 0.016 | 0.00322 | 0.0169 |
| +3.25 | 0.0248 | 0.017 | 0.00453 | 0.0175 |
| +3.50 | 0.0294 | 0.0182 | 0.00671 | 0.0177 |
| +3.75 | 0.0315 | 0.0192 | 0.0105 | 0.0177 |
| +4.00 | 0.0286 | 0.0192 | 0.0182 | 0.0172 |
| +4.25 | 0.0229 | 0.0182 | 0.0343 | 0.0162 |
| +4.50 | 0.0181 | 0.0163 | 0.0614 | 0.0151 |
| +4.75 | 0.0153 | 0.0142 | 0.0926 | 0.0139 |
| +5.00 | 0.0136 | 0.0126 | 0.116 | 0.0127 |
| +5.25 | 0.0121 | 0.0115 | 0.115 | 0.0113 |
| +5.50 | 0.0109 | 0.0104 | 0.086 | 0.00986 |
| +5.75 | 0.00999 | 0.00919 | 0.0482 | 0.00854 |
| +6.00 | 0.00959 | 0.00788 | 0.0235 | 0.00739 |
| +6.25 | 0.00939 | 0.0067 | 0.0128 | 0.00631 |
| +6.50 | 0.00922 | 0.00574 | 0.0092 | 0.00528 |
| +6.75 | 0.0094 | 0.00506 | 0.00894 | 0.00437 |
| +7.00 | 0.0103 | 0.00465 | 0.0102 | 0.00349 |
| +7.25 | 0.0119 | 0.00466 | 0.0116 | 0.00267 |
| +7.50 | 0.0133 | 0.0051 | 0.0123 | 0.0021 |
| +7.75 | 0.0138 | 0.00576 | 0.0126 | 0.00207 |
| +8.00 | 0.0132 | 0.00647 | 0.0133 | 0.00284 |
| +8.25 | 0.0121 | 0.00718 | 0.015 | 0.00418 |
| +8.50 | 0.0112 | 0.00786 | 0.0173 | 0.00517 |
| +8.75 | 0.0108 | 0.00833 | 0.0194 | 0.00534 |
| +9.00 | 0.0106 | 0.00848 | 0.0206 | 0.00543 |
| +9.25 | 0.0106 | 0.0085 | 0.0211 | 0.00609 |
| +9.50 | 0.0108 | 0.00865 | 0.0206 | 0.00711 |
| +9.75 | 0.0113 | 0.00904 | 0.0193 | 0.00807 |
| +10.00 | 0.0118 | 0.00948 | 0.0176 | 0.00885 |
| +10.25 | 0.012 | 0.00986 | 0.016 | 0.00951 |
| +10.50 | 0.0119 | 0.0102 | 0.0153 | 0.0101 |
| +10.75 | 0.0116 | 0.0105 | 0.0154 | 0.0104 |
| +11.00 | 0.0114 | 0.0108 | 0.0158 | 0.0105 |
| +11.25 | 0.0111 | 0.0109 | 0.0155 | 0.0103 |
| +11.50 | 0.0108 | 0.0108 | 0.0148 | 0.01 |
| +11.75 | 0.0103 | 0.0105 | 0.0142 | 0.00957 |
| +12.00 | 0.0098 | 0.0099 | 0.0134 | 0.00913 |
| +12.25 | 0.00925 | 0.00916 | 0.0123 | 0.00891 |
| +12.50 | 0.00875 | 0.00845 | 0.0112 | 0.00904 |
| +12.75 | 0.00833 | 0.00789 | 0.0107 | 0.00936 |
| +13.00 | 0.00793 | 0.00748 | 0.0102 | 0.00962 |
| +13.25 | 0.00748 | 0.00715 | 0.00909 | 0.00975 |
| +13.50 | 0.00706 | 0.00693 | 0.00778 | 0.00974 |
| +13.75 | 0.00677 | 0.0068 | 0.00679 | 0.00968 |
| +14.00 | 0.00664 | 0.00665 | 0.00599 | 0.00964 |
| +14.25 | 0.00663 | 0.00644 | 0.00523 | 0.00964 |
| +14.50 | 0.00672 | 0.00622 | 0.00456 | 0.00959 |
| +14.75 | 0.00684 | 0.00603 | 0.00401 | 0.00941 |
| +15.00 | 0.00691 | 0.00594 | 0.0036 | 0.00905 |
| +15.25 | 0.00698 | 0.006 | 0.00355 | 0.00856 |
| +15.50 | 0.00723 | 0.00624 | 0.00385 | 0.00806 |
| +15.75 | 0.0077 | 0.00658 | 0.00415 | 0.00764 |
| +16.00 | 0.00828 | 0.00689 | 0.00428 | 0.00729 |
| +16.25 | 0.0088 | 0.0071 | 0.00446 | 0.00703 |
| +16.50 | 0.00927 | 0.00728 | 0.00474 | 0.00685 |
| +16.75 | 0.00971 | 0.00756 | 0.00497 | 0.00676 |
| +17.00 | 0.0101 | 0.00801 | 0.00523 | 0.00674 |
| +17.25 | 0.0103 | 0.00855 | 0.00577 | 0.00672 |
| +17.50 | 0.0104 | 0.00905 | 0.00656 | 0.00669 |
| +17.75 | 0.0104 | 0.00938 | 0.00722 | 0.00666 |
| +18.00 | 0.0104 | 0.0095 | 0.00755 | 0.00666 |
| +18.25 | 0.0102 | 0.00943 | 0.00757 | 0.00664 |
| +18.50 | 0.00983 | 0.00919 | 0.00742 | 0.00664 |
| +18.75 | 0.00927 | 0.00886 |  | 0.00673 |
| +19.00 | 0.00865 |  |  | 0.00694 |
| +19.25 |  |  |  | 0.00712 |

| Element | Phase | Fitted shift (eV) | The fit's uncertainty (eV) | Difference of image energies (eV) |
| --- | --- | --- | --- | --- |
| F | KRbAgSn3F9 (F1) | -0.26 | 0.23 | 0.04 |
| K | KRbAgSn3F9 (F1) | -0.38 | 0.20 | 0.04 |

| Element | Phase | Reference | Up to five most prominent maxima, in eV (height in Mb) | Misfit to the reference (%) | Shift that aligns them (eV) |
| --- | --- | --- | --- | --- | --- |
| F | KRbAgSn3F9 (F1) | KSn2F5 | +0.4 (0.35), +4.8 (0.487), +6.8 (0.42) | 12.9 | -0.26 ± 0.23 |
| F | KSn2F5 | KSn2F5 | +1.3 (0.399), +4.9 (0.437), +6.6 (0.428), +7.9 (0.411), +15.5 (0.314) | the reference |  |
| F | Rb2SnF6 | KSn2F5 | -0.2 (0.571), +4.6 (1.04), +13.9 (0.295) | 51.5 | shapes differ |
| F | SnF2 | KSn2F5 | +1.0 (0.53), +7.9 (0.611), +12.9 (0.311) | 37.5 | shapes differ |
| K | KRbAgSn3F9 (F1) | KSn2F5 | +0.8 (0.085), +2.1 (0.0937), +5.3 (0.114), +10.4 (0.0732) | 11.2 | -0.38 ± 0.20 |
| K | KSn2F5 | KSn2F5 | +1.2 (0.0946), +2.9 (0.109), +5.7 (0.118) | the reference |  |
| Rb | KRbAgSn3F9 (F1) | Rb2SnF6 | +0.7 (0.0206), +2.2 (0.0204), +5.3 (0.0325) | 23.0 | shapes differ |
| Rb | Rb2SnF6 | Rb2SnF6 | -3.1 (0.00299), +0.6 (0.03), +5.4 (0.0376), +10.3 (0.0101) | the reference |  |
| Ag | KRbAgSn3F9 (F1) | Ag | -4.8 (0.0145), -1.8 (0.0111), +0.2 (0.00943), +3.4 (0.0106), +5.0 (0.0108) | 36.4 | shapes differ |
| Ag | Ag | Ag | -5.5 (0.00581), +4.7 (0.013), +7.1 (0.0101), +11.0 (0.0135) | the reference |  |
| Sn | KRbAgSn3F9 (F1) | KSn2F5 | +1.0 (0.0633), +3.8 (0.0315), +7.7 (0.0138), +17.6 (0.0104) | 28.7 | shapes differ |
| Sn | KSn2F5 | KSn2F5 | +1.1 (0.0713), +3.9 (0.0194), +11.3 (0.0109) | the reference |  |
| Sn | Rb2SnF6 | KSn2F5 | +5.1 (0.119), +9.2 (0.0211) | 33.8 | shapes differ |
| Sn | SnF2 | KSn2F5 | +1.1 (0.0989), +10.9 (0.0105) | 20.6 | shapes differ |

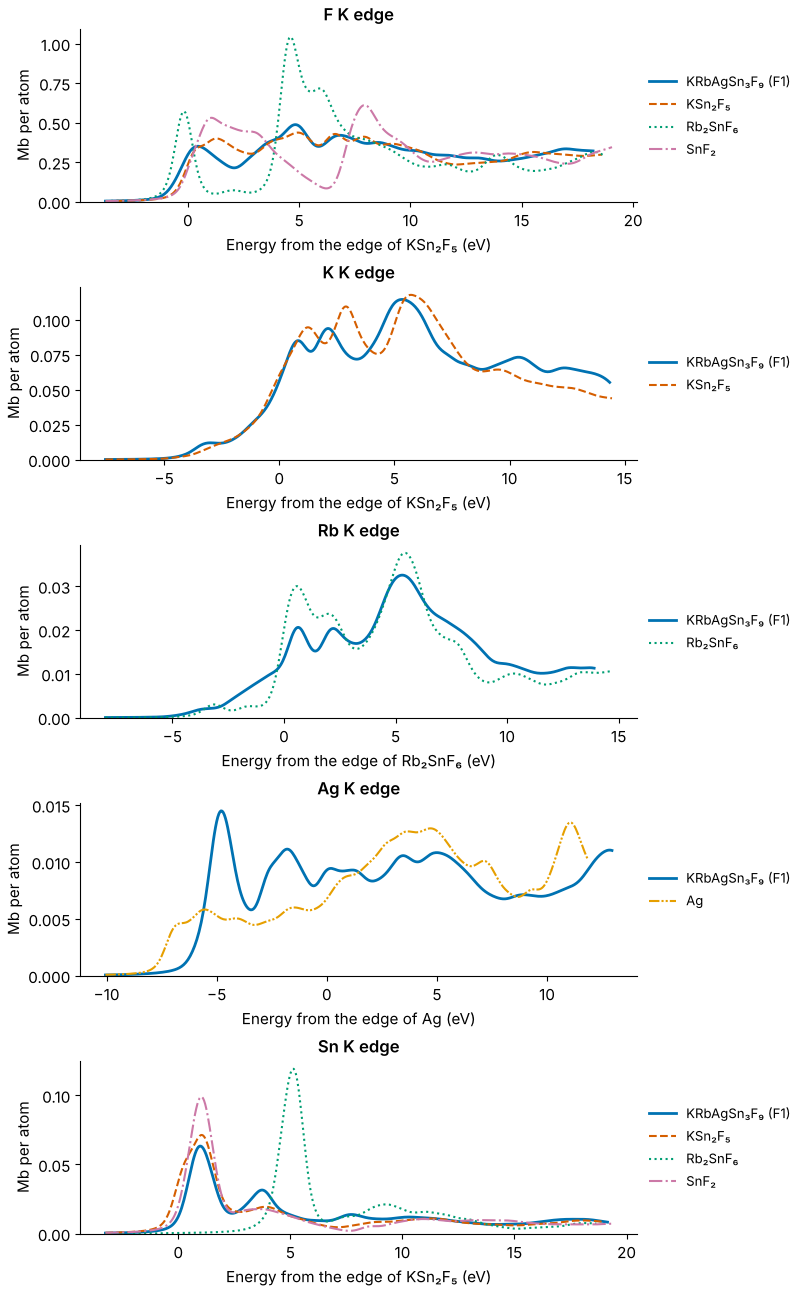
The K edges of a powder of KRbAgSn3F9 (F1) and of its competing phases, with a whole core hole, in r²SCAN. Lines are broadened by a Gaussian of 0.7 eV and a Lorentzian of 0.4 eV. The hole's lifetime isn't included, and would blur a heavy element's edge much more.

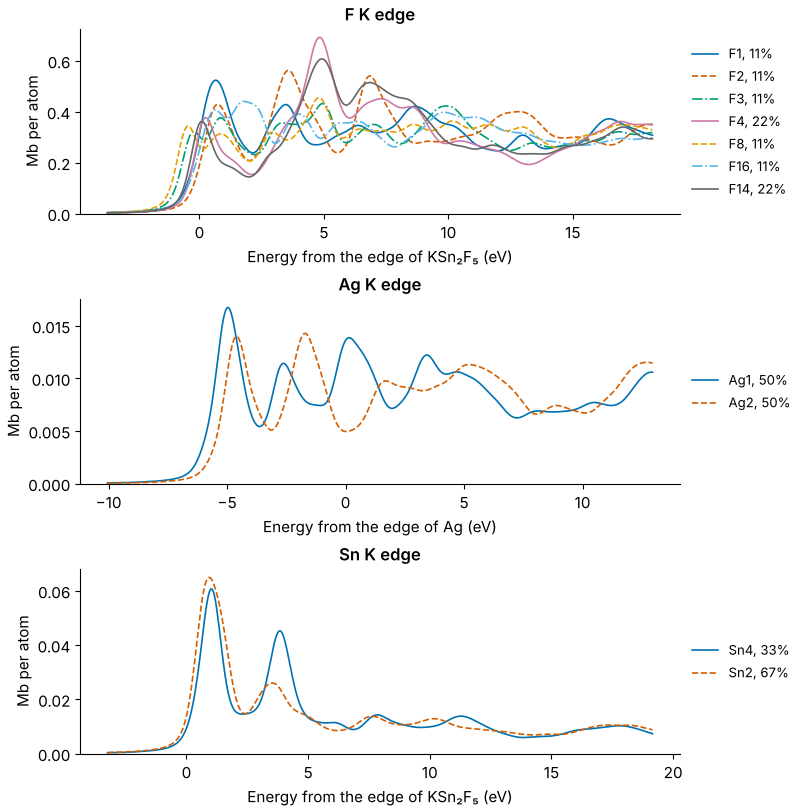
The K edges of single sites of KRbAgSn3F9 (F1-1), each with the share of the element's atoms that it stands for.


Each is the whole time from the start to the converged result. Like runs can differ several times over from one machine to another.

```
```

## Surface energies, cleavage and equilibrium shape of KRbAgSn₃F₉, polymorph F1

### Set-up

The slabs are cut from F1-1, the ordering of polymorph F1 that stands for the most weight at 300 K, 66%. Miller indices refer to the conventional P1 cell with a = 7.438, b = 7.440 and c = 11.196 Å, α = 71.9°, β = 84.2° and γ = 68.7°.

A face's energy γ is what it costs to make a unit of its area, found from a slab with two faces: γ = (E_slab − N e_crystal)/2A, where the slab has N atoms and A is the area of one side. It sets which faces a crystal shows, where it cleaves, and how much small particles or thin films pay for their surface.

The many faces and cuts are ranked first in PET-MAD, an open machine-learned potential trained on r²SCAN, with the D3 dispersion correction added. The faces tried are the lattice's densest planes and those whose planes of atoms lie furthest apart. Each is cut between every two planes of atoms, through a plane whose atoms can be shared between the two sides, and along the path that breaks the weakest bonds, which needn't be flat. Every slab has the crystal's own composition. The lowest cuts are relaxed with their middle held, first in their own symmetry and then after a random shake of 0.1 Å.

### The ranking in PET-MAD

| Face | Spacing of lattice planes (Å) | Widest empty space between planes of atoms (Å) | Faces of its kind, with their opposites |
| --- | --- | --- | --- |
| (001) | 10.64 | 1.98 | 2 |
| (100) | 6.93 | 0.72 | 2 |
| (010) | 6.62 | 0.65 | 2 |
| (011) | 6.56 | 0.63 | 2 |
| (110) | 5.94 | 0.66 | 2 |
| (111) | 5.86 | 0.70 | 2 |
| (1 0 −1) | 5.84 | 0.62 | 2 |
| (101) | 5.78 | 0.75 | 2 |
| (0 1 −1) | 5.00 | 0.59 | 2 |
| (012) | 4.92 | 0.38 | 2 |
| (−2 2 1) | 2.10 | 0.85 | 2 |
| (114) | 2.70 | 0.70 | 2 |

For the cuts that were relaxed the program returned the following, with energies in J/m². Each relaxation has at most 90 steps, and a shake is kept only if it gains over 0.02 J/m² and 4%. A result is rejected if an atom moves over 3 Å, atoms come too close, the slab swells by 2.4 Å or its surface energy falls below −0.03 J/m², which may also drop a real reconstruction. Broken bonds are counted for one surface cell, whose area is given. A bond's cutoff is put in the widest gap among that pair's distances in the crystal, between 1.15 and 1.4 times the shortest, which gives 3.41 Å for Ag–F, 3.50 Å for Sn–Ag, 3.18 Å for K–F, 3.47 Å for Rb–F and 2.53 Å for Sn–F.

| Face | Atoms | Area (Å²) | Like sides | Broken bonds | Largest move (Å) | As cut | Relaxed | Shaken |
| --- | --- | --- | --- | --- | --- | --- | --- | --- |
| (001) | 60 | 51.6 | no | 4 K–F, 4 Rb–F | 0.23 | 0.284 | 0.263 | 0.263 |
| (001) | 60 | 51.6 | no | 2 Sn–Ag, 1 Ag–F, 1 Rb–F, 1 K–F | 1.85 | 0.456 | 0.263 | 0.263 |
| (001) | 60 | 51.6 | no | 1 K–F, 1 Rb–F, 1 Ag–F, 2 Sn–Ag | 1.81 | 0.463 | 0.273 | 0.273 |
| (100) | 120 | 158.4 | no | 3 Ag–F, 6 Sn–F, 4 Rb–F, 4 K–F, 4 Sn–Ag | 1.66 | 0.587 | 0.298 | 0.298 |
| (100) | 120 | 158.4 | no | 6 Sn–F, 5 Rb–F, 4 K–F | 2.24 | 0.588 | 0.345 | 0.344 |
| (010) | 60 | 82.8 | no | 3 Sn–F, 2 Ag–F, 2 Rb–F, 3 Sn–Ag, 3 K–F | 1.68 | 0.696 | 0.347 | 0.347 |
| (010) | 120 | 165.7 | no | 6 Sn–F, 3 Ag–F, 5 Rb–F, 6 Sn–Ag, 6 K–F | 2.17 | 0.719 | 0.347 | 0.341 |
| (011) | 60 | 83.7 | no | 3 K–F, 3 Sn–F, 2 Rb–F, 1 Sn–Ag | 2.04 | 0.606 | 0.379 | 0.379 |
| (111) | 60 | 93.7 | no | 1 Sn–F, 2 Sn–Ag, 7 Rb–F, 1 Ag–F, 4 K–F | 1.59 | 0.633 | 0.394 | 0.394 |
| (010) | 60 | 82.8 | no | 3 Rb–F, 3 Sn–F, 3 K–F, 3 Sn–Ag | 2.14 | 0.646 | 0.397 | 0.395 |
| (0 1 −1) | 60 | 109.7 | no | 3 Sn–F, 6 Rb–F, 1 Ag–F, 4 K–F, 4 Sn–Ag | 2.59 | 0.745 | 0.397 | 0.397 |
| (−2 2 1) | 150 | 261.4 | no | 4 Sn–Ag, 2 Ag–F, 8 Rb–F, 12 Sn–F, 8 K–F | 1.86 | 0.584 | 0.407 | 0.407 |
| (011) | 120 | 167.4 | no | 7 Rb–F, 7 Sn–F, 4 K–F, 6 Sn–Ag | 2.16 | 0.758 | 0.410 | 0.410 |
| (−2 2 1) | 150 | 261.4 | no | 8 Rb–F, 12 Sn–F, 8 K–F, 4 Sn–Ag | 1.92 | 0.590 | 0.412 | 0.410 |
| (011) | 60 | 83.7 | no | 4 Rb–F, 2 K–F, 3 Sn–F, 3 Sn–Ag | 1.86 | 0.646 | 0.418 | 0.416 |
| (011) | 60 | 83.7 | no | 4 Sn–Ag, 4 Sn–F, 6 Rb–F, 1 K–F | 2.34 | 0.815 | 0.421 | 0.421 |
| (101) | 60 | 95.0 | no | 3 Sn–F, 2 Sn–Ag, 2 Rb–F, 4 K–F | 1.13 | 0.621 | 0.427 | 0.427 |
| (0 1 −1) | 60 | 109.7 | no | 3 Sn–F, 1 Ag–F, 5 Rb–F, 6 K–F, 2 Sn–Ag | 2.23 | 0.636 | 0.433 | 0.433 |
| (012) | 120 | 223.2 | no | 6 Sn–F, 10 Rb–F, 8 Sn–Ag, 12 K–F, 4 Ag–F | 1.50 | 0.708 | 0.436 | 0.436 |
| (012) | 60 | 111.6 | no | 3 Sn–F, 5 Rb–F, 4 Sn–Ag, 6 K–F, 2 Ag–F | 1.50 | 0.708 | 0.436 | 0.436 |
| (111) | 60 | 93.7 | no | 7 Rb–F, 5 K–F, 2 Sn–Ag, 1 Ag–F | 1.85 | 0.593 | 0.439 | 0.439 |
| (012) | 120 | 223.2 | no | 6 Sn–F, 11 Rb–F, 3 Ag–F, 8 Sn–Ag, 12 K–F | 2.15 | 0.733 | 0.447 | rejected |
| (012) | 60 | 111.6 | no | 1 Ag–F, 7 Rb–F, 3 Sn–F, 4 K–F, 2 Sn–Ag | 1.34 | 0.649 | 0.449 | 0.442 |
| (001) | 120 | 103.1 | no | 11 K–F, 8 Rb–F | 2.23 | 0.629 | 0.452 | 0.452 |
| (−2 2 1) | 150 | 261.4 | no | 11 Rb–F, 12 Sn–F, 9 K–F, 6 Sn–Ag, 2 Ag–F | 1.05 | 0.662 | 0.454 | 0.454 |
| (0 1 −1) | 120 | 219.5 | no | 6 Sn–F, 14 Rb–F, 2 Ag–F, 8 K–F, 8 Sn–Ag | 2.66 | 0.801 | 0.455 | 0.455 |
| (0 1 −1) | 60 | 109.7 | no | 3 Sn–F, 7 Rb–F, 1 Ag–F, 4 K–F, 4 Sn–Ag | 2.66 | 0.801 | 0.455 | 0.455 |
| (1 0 −1) | 60 | 94.0 | no | 2 K–F, 3 Sn–F, 5 Rb–F, 2 Sn–Ag, 1 Ag–F | 1.49 | 0.669 | 0.461 | 0.461 |
| (101) | 60 | 95.0 | no | 4 Rb–F, 4 Sn–F, 4 K–F, 1 Sn–Ag | 1.77 | 0.803 | 0.472 | 0.472 |
| (114) | 120 | 203.5 | no | 8 Sn–Ag, 10 Rb–F, 4 Ag–F, 8 K–F | 1.78 | 0.623 | 0.473 | 0.473 |
| (110) | 60 | 92.4 | no | 6 Rb–F, 4 K–F, 4 Sn–Ag, 2 Ag–F | 2.08 | 0.636 | 0.474 | 0.474 |
| (012) | 60 | 111.6 | no | 1 Ag–F, 8 Rb–F, 3 Sn–F, 3 K–F, 4 Sn–Ag | 1.71 | 0.652 | 0.475 | 0.466 |
| (010) | 120 | 165.7 | no | 1 Ag–F, 5 Rb–F, 6 Sn–F, 6 K–F, 6 Sn–Ag | 1.98 | 0.752 | 0.477 | 0.477 |
| (0 1 −1) | 60 | 109.7 | no | 5 Rb–F, 4 Sn–F, 6 K–F, 2 Sn–Ag | 1.98 | 0.780 | 0.486 | 0.486 |
| (1 0 −1) | 60 | 94.0 | no | 2 Ag–F, 4 Sn–F, 2 Rb–F, 5 K–F, 3 Sn–Ag | 1.60 | 0.842 | 0.491 | 0.491 |
| (1 0 −1) | 60 | 94.0 | no | 3 Sn–F, 2 Ag–F, 4 Rb–F, 2 K–F, 2 Sn–Ag | 1.01 | 0.754 | 0.501 | 0.501 |
| (1 0 −1) | 60 | 94.0 | no | 3 Sn–Ag, 1 Ag–F, 5 K–F, 4 Sn–F, 2 Rb–F | 2.43 | 0.871 | 0.506 (cut to 40 steps, as more were rejected) | rejected |
| (1 0 −1) | 60 | 94.0 | no | 4 Sn–F, 1 Sn–Ag, 2 K–F, 7 Rb–F | 1.97 | 0.780 | 0.507 | 0.507 |
| (100) | 60 | 79.2 | no | 2 K–F, 3 Sn–F, 3 Rb–F, 2 Sn–Ag, 2 Ag–F | 1.29 | 0.800 | 0.517 | 0.515 |
| (101) | 60 | 95.0 | no | 5 K–F, 4 Sn–F, 2 Rb–F, 1 Ag–F, 1 Sn–Ag | 1.69 | 0.833 | 0.518 (cut to 40 steps, as more were rejected) | rejected |
| (114) | 120 | 203.5 | no | 13 Rb–F, 11 K–F, 6 Sn–Ag, 3 Ag–F | 1.78 | 0.762 | 0.523 | 0.523 |
| (012) | 60 | 111.6 | no | 3 Sn–F, 3 Rb–F, 3 Sn–Ag, 4 K–F, 1 Ag–F | 0.99 | 0.670 | 0.525 | 0.523 |
| (101) | 60 | 95.0 | no | 4 Sn–F, 3 Sn–Ag, 7 Rb–F, 2 K–F, 2 Ag–F | 1.54 | 0.840 | 0.526 | 0.526 |
| (101) | 60 | 95.0 | no | 4 Rb–F, 3 Sn–F, 4 Sn–Ag, 3 K–F, 1 Ag–F | 1.00 | 0.694 | 0.531 | 0.531 |
| (110) | 120 | 184.8 | no | 6 Sn–F, 6 Sn–Ag, 9 Rb–F, 6 K–F, 4 Ag–F | 2.64 | 1.105 | 0.547 | 0.547 |
| (1 0 −1) | 60 | 94.0 | no | 2 K–F, 3 Sn–F, 5 Rb–F, 2 Sn–Ag, 2 Ag–F | 1.54 | 0.815 | 0.565 | 0.565 |
| (011) | 60 | 83.7 | no | 3 Sn–F, 2 Ag–F, 7 Rb–F, 2 K–F, 2 Sn–Ag | 0.98 | 0.838 | 0.582 | 0.582 |
| (010) | 60 | 82.8 | no | 2 Ag–F, 3 Rb–F, 3 Sn–F, 6 K–F, 2 Sn–Ag | 0.85 | 0.853 | 0.582 | 0.582 |
| (114) | 120 | 203.5 | no | 4 Sn–F, 6 Sn–Ag, 7 K–F, 9 Rb–F, 3 Ag–F | 2.95 | 1.002 | 0.600 | 0.599 |
| (114) | 120 | 203.5 | no | 6 K–F, 6 Sn–F, 2 Ag–F, 6 Rb–F, 4 Sn–Ag | 2.58 | 0.868 | 0.619 | 0.619 |
| (111) | 120 | 187.4 | no | 14 Rb–F, 6 K–F, 4 Sn–F, 4 Sn–Ag, 2 Ag–F | 1.43 | 0.984 | 0.638 | 0.638 |
| (111) | 60 | 93.7 | no | 2 Sn–F, 5 Rb–F, 2 Sn–Ag, 1 Ag–F, 3 K–F | 1.85 | 0.887 | 0.653 | 0.653 |
| (111) | 60 | 93.7 | no | 3 K–F, 2 Sn–F, 5 Rb–F, 2 Sn–Ag, 1 Ag–F | 1.87 | 0.892 | 0.656 | 0.656 |
| (110) | 60 | 92.4 | no | 5 Rb–F, 3 K–F, 2 Sn–F, 2 Sn–Ag, 1 Ag–F | 1.60 | 0.909 | 0.677 | 0.677 |
| (110) | 60 | 92.4 | no | 1 Ag–F, 5 Rb–F, 2 Sn–F, 2 Sn–Ag, 3 K–F | 1.01 | 0.911 | 0.694 | 0.694 |
| (−2 2 1) | 150 | 261.4 | no | 16 Rb–F, 12 K–F, 12 Sn–F, 8 Sn–Ag, 4 Ag–F | 1.20 | 0.884 | 0.748 | 0.748 |
| (110) | 120 | 184.8 | no | 7 K–F, 11 Rb–F, 2 Ag–F, 4 Sn–F, 4 Sn–Ag | 1.52 | 1.104 | 0.853 | 0.853 |

A face's best cut is its lowest, though a tie within 5% goes to one with like sides, and then to the one with fewest atoms.

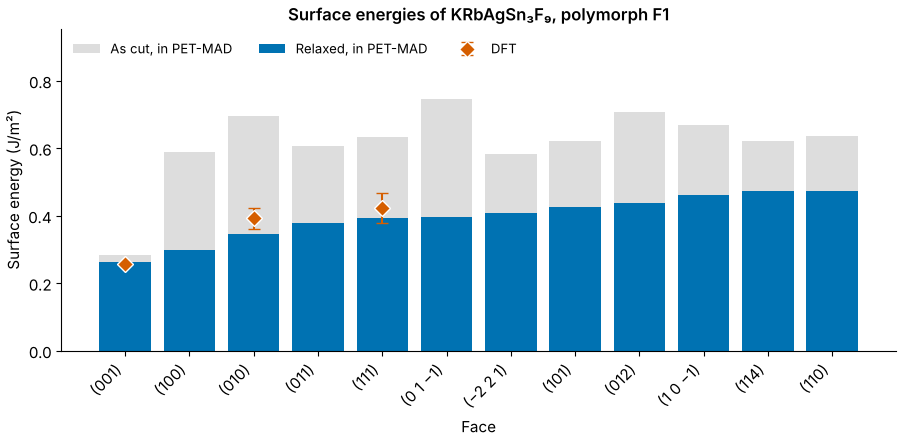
The energy of each face's best cut, before and after relaxing in PET-MAD, and in DFT for the faces that were run there, with their numerical errors where those are larger than the markers.

### The equilibrium shape

By Wulff's construction, the shape of least surface energy for its volume has each face at a distance from the centre in proportion to its γ. A face whose plane lies outside the others' doesn't appear. Where a slab's sides differ, both get their mean energy.

| Face | γ (J/m²) | Share of the area |
| --- | --- | --- |
| (001) | 0.263 | 35% |
| (100) | 0.298 | 28% |
| (010) | 0.347 | 16% |
| (011) | 0.379 | 9% |
| (111) | 0.394 | 10% |
| (0 1 −1) | 0.397 | none |
| (−2 2 1) | 0.407 | under 1% |
| (101) | 0.427 | none |
| (012) | 0.436 | none |
| (1 0 −1) | 0.461 | none |
| (114) | 0.473 | none |
| (110) | 0.474 | 2% |

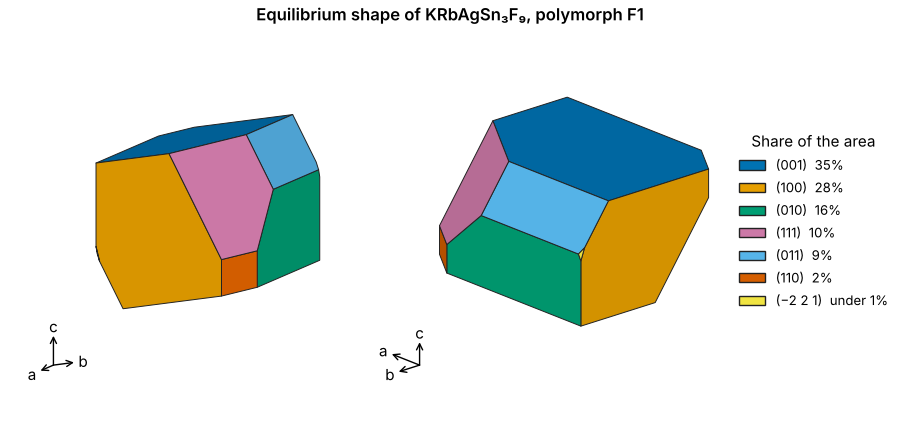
The equilibrium shape by Wulff's construction from PET-MAD's surface energies, seen from two directions. Faces that symmetry makes equal share a colour with their opposites, and the arrows are the cell's edges.

The mean over the area is Σ share × γ = 0.314 J/m², and the faces' spread about it is 16% of that. With the distances in units of γ, the shape has an area of 1.979 and a volume of 0.207, so its shape factor A/V^(2/3) is 5.66, against (36π)^(1/3) = 4.84 for a sphere. The crystal has 18.29 Å³ an atom, so a particle whose volume is that of a cube of side L has a surface energy per atom of 19.58 meV/Å² × 5.66 × 18.29 Å³/L, which is 41 meV for 5 nm, 10 meV for 20 nm and 2 meV for 100 nm.

### Slabs in DFT

The faces (001), (010) and (111) are calculated in r²SCAN+rVV10, in VASP with a 600 eV cutoff. Each run starts from PET-MAD's slab. After each DFT point, the next geometry is the least of PET-MAD's energy with its slope corrected to DFT's forces, within 0.2 Å.

#### The (001) face

The slab has 60 atoms in 2 repeats of the crystal, and as cut is 19.3 Å thick between its outermost atoms, with 15.9 Å of vacuum. Its surface cell is 7.438 by 7.440 Å at 68.7°, with an area of 51.57 Å², and its k-mesh is 3×3×1. The cut breaks 4 K–F bonds and 4 Rb–F bonds in each surface cell. For speed the projectors are applied in real space, here and in the crystal's run. Its two sides differ, so a dipole correction is applied, and the energy is the mean of the two. The 24 atoms nearest the middle are held.

The crystal itself is calculated first, in a cell with the same surface vectors and a 3×3×2 mesh, so that errors of the mesh cancel. VASP printed:

```
  FREE ENERGIE OF THE ION-ELECTRON SYSTEM (eV)
  ---------------------------------------------------
  free  energy   TOTEN  =      -357.45178828 eV

  energy  without entropy=     -357.45178828  energy(sigma->0) =     -357.45178828

 POSITION                                       TOTAL-FORCE (eV/Angst)
 -----------------------------------------------------------------------------------
      5.08415      5.90873      5.56706         0.002496      0.013850      0.006972
      8.96137      6.12872      2.00953         0.004112     -0.005975     -0.010677
      3.60057      7.34812      3.63250        -0.007078     -0.011302      0.008698
      1.79183      3.57111      1.33165         0.010443      0.007343      0.013208
      3.99087      5.41947      1.24468        -0.007094     -0.011286      0.013830
      8.75887      8.77291      9.17595        -0.007183      0.000248     -0.014910
      9.05921      6.20582      8.55764         0.005073     -0.004271      0.007426
      3.32852      7.62479      6.67687        -0.000226      0.005385     -0.008325
      6.57000      6.88531      9.19951         0.008022      0.011671     -0.003714
      7.99158      2.81666      4.99690        -0.009392      0.001294     -0.006901
      4.30734      2.97590      2.25116         0.000288     -0.003905      0.000961
      7.00396      5.04931      3.85848        -0.007473      0.000128      0.005323
      6.68328      7.32338      1.36431         0.008197      0.008092      0.009163
      6.49233      1.75943      1.33398        -0.009072     -0.001698      0.011009
      3.87701      4.97959      9.27359        -0.006562     -0.009494     -0.010110
      6.20655      9.36426      8.29321         0.004305     -0.005989     -0.001582
      7.18527      4.70366      6.93163         0.011268     -0.000680     -0.007894
      1.37289      3.64341      9.33396         0.012610      0.003415     -0.014674
      6.36482      4.36519      9.65383         0.001725     -0.000096      0.000201
      1.50255      1.03114      0.98855         0.001893     -0.001573      0.004656
      3.95537      7.79251      9.44737         0.001547     -0.000734     -0.005390
      6.60750      4.52389      1.05001        -0.001240     -0.000133      0.004660
      2.94492      4.22996      5.29058         0.020195     -0.030587     -0.001601
      4.58339      1.77320      5.27626        -0.009457      0.015164      0.005958
      4.60623      8.02340      5.21792         0.005995      0.019259     -0.005034
      7.73389      7.72574      7.79896        -0.007869     -0.018347     -0.009581
      2.88537      4.57922      2.67152        -0.007666      0.016640      0.003419
      6.19520      4.01579      5.34176        -0.013101     -0.000319      0.000025
      2.55465      4.36083      7.90194        -0.005492      0.011537      0.001475
      5.31087      0.97668      2.75467         0.000734     -0.007639      0.003411
 -----------------------------------------------------------------------------------
    total drift:                               -0.000744     -0.002694      0.003420
```

Its 30 atoms have −357.4518 eV, or −11.91506 eV each, and its largest force is 0.037 eV/Å. Those leftover forces are taken off the slab's, and the work that they do is added back to its energy, so that only the face moves the atoms.

The slab's point 1:

```
       N       E                     dE             d eps       ncg     rms          rms(c)
DAV:   1    -0.713211299235E+03   -0.71321E+03   -0.17026E-05  2448   0.553E-02    0.413E-02
DAV:   2    -0.713211302291E+03   -0.30566E-05   -0.13276E-05  2400   0.559E-02    0.323E-02
DAV:   3    -0.713211292956E+03    0.93356E-05   -0.87332E-06  2288   0.406E-02    0.618E-03
DAV:   4    -0.713211294350E+03   -0.13941E-05   -0.68318E-06  2464   0.363E-02    0.217E-03
DAV:   5    -0.713211296648E+03   -0.22987E-05   -0.62494E-06  2384   0.223E-02
   1 F= -.71321130E+03 E0= -.71321130E+03  d E =-.189381E-13

  FREE ENERGIE OF THE ION-ELECTRON SYSTEM (eV)
  ---------------------------------------------------
  free  energy   TOTEN  =      -713.21129665 eV

  energy  without entropy=     -713.21129665  energy(sigma->0) =     -713.21129665

 dipolmoment           0.000000      0.000000     -0.003256 electrons x Angstroem

 POSITION                                       TOTAL-FORCE (eV/Angst)
 -----------------------------------------------------------------------------------
      3.98408      5.44346      8.15791        -0.060300     -0.026388      0.070732
      1.70803      3.57933      8.25740         0.049959      0.040740      0.085999
      6.49771      1.80318      8.25595        -0.025617     -0.021144      0.050860
      3.91618      0.34993      8.27365         0.014193      0.029993      0.061138
      8.94378      6.16218      8.94679         0.013464     -0.028637      0.042580
      4.24739      2.95475      9.07799        -0.020138      0.010072      0.066217
      0.94069      0.43844     10.60231        -0.009823     -0.018005      0.030048
      6.96037      4.98931     10.77743        -0.004998     -0.001903      0.046226
      8.02354      2.83267     11.98793        -0.020455     -0.001202     -0.004596
      5.09170      5.89409     12.52819         0.006548      0.007199      0.013518
      0.62863      0.69212     13.63832         0.006625     -0.020599      0.021344
      7.18527      4.70366     13.89308         0.013423      0.002752     -0.002437
      3.50666      2.43159     15.25466         0.032835     -0.056778     -0.014978
      9.05921      6.20582     15.51910        -0.003984      0.013170      0.016135
      6.05898      1.84024     16.13740        -0.005773      0.003443     -0.016656
      6.57000      6.88531     16.16096         0.005811      0.011216     -0.002826
      3.87701      4.97959     16.23504         0.013794      0.002245      0.023755
      8.81100      3.64341     16.29541        -0.008554     -0.006443      0.016197
      2.43144      1.77296     18.84851         0.007669     -0.002147      0.009769
      2.93228      6.85727     18.93548        -0.007621     -0.008876     -0.020047
      7.63279      5.04559     18.93781        -0.015628     -0.000375      0.027852
      5.12384      3.67687     18.96814         0.011164      0.009388      0.018058
      7.40194      2.48221     19.61336        -0.007908      0.011991     -0.015491
      5.44780      6.26206     19.85499         0.044322     -0.044910      0.022493
      2.04114      3.70161     21.23633        -0.018647     -0.018450      0.016106
      5.44453      1.40280     21.46231         0.008422     -0.009405     -0.031610
      9.12444      6.07306     22.59945        -0.001370     -0.002899     -0.018174
      3.47283      2.23186     23.13260         0.017037      0.026394      0.000930
      1.85126      4.00485     24.35576         0.007347      0.006419     -0.065614
      5.57961      1.03580     24.50828         0.016293     -0.003880     -0.037671
      4.74077      5.78774     26.04795        -0.000190      0.021359     -0.068262
      7.47714      2.57168     26.18207         0.009179     -0.021185     -0.033476
      7.26800      5.13347     26.87645        -0.046655     -0.014558     -0.087942
      4.96173      3.25234     26.81082         0.064290      0.027783     -0.043038
      2.35432      1.43982     26.89868        -0.042205     -0.031211     -0.088995
      9.93672      6.92734     26.96620         0.046371      0.046860     -0.063525
      1.46977      1.04437      8.07900         0.004789      0.004739      0.027462
      6.36482      4.36519     16.61528        -0.001536      0.001994     -0.006793
      2.64301      4.31730     18.59238         0.002243      0.004754     -0.005158
      4.80527      0.73730     27.02806        -0.002326     -0.000924     -0.026727
      6.57653      4.53993      8.05102         0.001643     -0.003783      0.007804
      1.25548      0.85984     16.40882        -0.000065     -0.001972     -0.000058
      5.04806      0.87738     18.65384         0.003185     -0.000424     -0.010597
      2.40869      4.18736     27.07321         0.000243     -0.005927      0.010937
      4.63569      1.71552     12.19423        -0.048217      0.038062      0.006904
      2.98892      4.21835     12.21914         0.001528     -0.028567     -0.036668
      5.74913      4.97421     22.92223        -0.007721      0.079965      0.002498
      1.32576      0.49823     22.92310         0.028570     -0.020493      0.019511
      2.85062      4.58555      9.55979         0.004147      0.001818     -0.106060
      5.24650      1.02321      9.61165         0.045042     -0.020408     -0.066008
      1.93631      1.08602     12.20654        -0.022800      0.025628     -0.035675
      6.20292      3.98501     12.31292         0.004186      0.040512     -0.038147
      5.03401      0.79308     14.76041        -0.003428     -0.012917     -0.043767
      2.55465      4.36083     14.86339         0.022363      0.017046     -0.226785
      1.32594      0.93271     20.27536        -0.027536     -0.011056      0.206512
      6.45132      4.26284     20.35851        -0.003301     -0.016316      0.000076
      3.06369      4.35042     22.82106        -0.044508      0.005892      0.050492
      4.61146      0.33848     22.90700        -0.018651      0.015233      0.033354
      6.18277      4.15358     25.50277        -0.023961     -0.046529      0.105191
      1.02101      0.74260     25.57744        -0.002770      0.001643      0.107081
 -----------------------------------------------------------------------------------
    total drift:                               -0.014029      0.021868      0.026744
```

The slab's point 2, which is its lowest:

```
       N       E                     dE             d eps       ncg     rms          rms(c)
DAV:   1    -0.713235125886E+03   -0.71324E+03   -0.91945E-05  3736   0.883E-02    0.665E-01
DAV:   2    -0.713235213356E+03   -0.87470E-04   -0.51935E-05  3336   0.101E-01    0.522E-01
DAV:   3    -0.713235565953E+03   -0.35260E-03   -0.82824E-04  5496   0.231E-01    0.135E-01
DAV:   4    -0.713235645024E+03   -0.79070E-04   -0.20103E-04  4400   0.130E-01    0.670E-02
DAV:   5    -0.713235696157E+03   -0.51133E-04   -0.78506E-05  3704   0.526E-02    0.130E-02
DAV:   6    -0.713235702520E+03   -0.63627E-05   -0.99476E-06  2672   0.503E-02    0.715E-03
DAV:   7    -0.713235716665E+03   -0.14145E-04   -0.76654E-06  2640   0.326E-02    0.450E-03
DAV:   8    -0.713235714996E+03    0.16689E-05   -0.63973E-06  2656   0.329E-02
   1 F= -.71323571E+03 E0= -.71323571E+03  d E =-.334994E-27

  FREE ENERGIE OF THE ION-ELECTRON SYSTEM (eV)
  ---------------------------------------------------
  free  energy   TOTEN  =      -713.23571500 eV

  energy  without entropy=     -713.23571500  energy(sigma->0) =     -713.23571500

 dipolmoment           0.000000      0.000000     -0.005914 electrons x Angstroem

 POSITION                                       TOTAL-FORCE (eV/Angst)
 -----------------------------------------------------------------------------------
      3.97953      5.44185      8.17539        -0.006543     -0.013567      0.013083
      1.71988      3.56616      8.29734         0.010743     -0.001961      0.012982
      6.50203      1.79440      8.28965        -0.012030     -0.007457      0.035606
      3.91018      0.35691      8.34792         0.013304      0.012237      0.017532
      8.94255      6.14740      8.97287        -0.007946      0.000835     -0.005625
      4.27316      2.97483      9.14877         0.007741     -0.008744      0.013199
      0.91383      0.42189     10.61133        -0.017203     -0.015354      0.003097
      6.97626      5.02196     10.80866        -0.002798      0.004181      0.008275
      7.99439      2.82042     11.97481        -0.014790      0.000319     -0.013528
      5.08797      5.90769     12.53713         0.004688      0.017109      0.010264
      0.62863      0.69212     13.63832        -0.029291     -0.010857      0.059379
      7.18527      4.70366     13.89308         0.019502      0.010913      0.021972
      3.50666      2.43159     15.25466         0.007233     -0.016501     -0.007969
      9.05921      6.20582     15.51910         0.005463      0.002659      0.016624
      6.05898      1.84024     16.13740         0.002097      0.008112     -0.004767
      6.57000      6.88531     16.16096        -0.000831      0.005103      0.010675
      3.87701      4.97959     16.23504         0.006645     -0.002880      0.007823
      8.81100      3.64341     16.29541        -0.002883     -0.004114      0.008527
      2.43144      1.77296     18.84851         0.003063     -0.005795      0.014045
      2.93228      6.85727     18.93548         0.000051     -0.004344     -0.006502
      7.63279      5.04559     18.93781        -0.006140      0.003068      0.015250
      5.12384      3.67687     18.96814         0.002707      0.003943      0.006389
      7.40194      2.48221     19.61336        -0.000332     -0.002071     -0.014988
      5.44780      6.26206     19.85499         0.016965     -0.006863      0.012956
      2.04114      3.70161     21.23633        -0.022536     -0.027268     -0.004370
      5.44453      1.40280     21.46231         0.013465      0.018847     -0.068177
      9.11499      6.08020     22.58668        -0.015945      0.000818     -0.010551
      3.49825      2.25155     23.14274         0.005110      0.015543      0.009321
      1.82143      4.00143     24.32745        -0.005982      0.003338     -0.010315
      5.60381      1.04720     24.49830         0.019138      0.009996     -0.001945
      4.70688      5.77834     25.98194         0.003777     -0.012987     -0.001125
      7.48087      2.57124     26.16570         0.002648      0.009308      0.003389
      7.26287      5.15255     26.80474        -0.010663     -0.002850     -0.021756
      4.97564      3.26152     26.81212         0.015353      0.013348     -0.014317
      2.36963      1.43626     26.84236         0.000410     -0.008885     -0.000015
      7.24449      0.00564     26.95830         0.014446      0.004935     -0.016741
      1.47373      1.04071      8.10651         0.004319     -0.000901      0.007534
      6.36482      4.36519     16.61528        -0.000010      0.001348     -0.002824
      2.64301      4.31730     18.59238         0.001541      0.003257     -0.007772
      4.81288      0.74424     26.99819         0.000602     -0.004229     -0.000362
      6.58331      4.53849      8.09217         0.000185     -0.001129      0.011326
      1.25548      0.85984     16.40882         0.000972     -0.001575     -0.002606
      5.04806      0.87738     18.65384         0.003431     -0.001252     -0.015157
      2.40291      4.18703     27.04842        -0.000254     -0.002086     -0.011706
      4.58549      1.76554     12.21587         0.024493     -0.001948      0.005230
      2.93855      4.23684     12.22440         0.008465     -0.015446     -0.005307
      5.72213      5.04879     22.90455        -0.007306     -0.035919      0.004429
      1.31846      0.54319     22.91467         0.014686     -0.011515     -0.001059
      2.86338      4.58152      9.58238        -0.007056      0.026118     -0.001340
      5.27530      1.00695      9.66345         0.002567     -0.003615     -0.008158
      1.91636      1.09724     12.19731        -0.005632      0.012572     -0.001680
      6.18514      4.00754     12.31660        -0.010045     -0.000220     -0.003783
      5.03401      0.79308     14.76041        -0.010461     -0.009857     -0.070041
      2.55465      4.36083     14.86339         0.008932      0.014314     -0.137404
      1.32594      0.93271     20.27536        -0.022397      0.003333      0.110527
      6.45132      4.26284     20.35851        -0.004668     -0.007318      0.037978
      3.05230      4.36947     22.81834         0.006494      0.020657     -0.002054
      4.61008      0.35616     22.91342         0.001681      0.025818     -0.004637
      6.17434      4.13360     25.46558        -0.009876     -0.019165      0.003086
      1.01201      0.74074     25.55395        -0.019294      0.016646     -0.001922
 -----------------------------------------------------------------------------------
    total drift:                               -0.015930      0.025421      0.065423
```

For each point the relaxation's driver returned the following. Its force is the largest on a free atom, after the crystal's are taken off.

| Point | Energy (eV) | Work added back (eV) | Largest force (eV/Å) | Surface energy (J/m²) | Expected further fall (J/m²) | Electronic cycles |
| --- | --- | --- | --- | --- | --- | --- |
| 1 | −713.2113 | −0.0137 | 0.118 | 0.2608 | 0.0030 | 5 |
| 2 | −713.2357 | −0.0063 | 0.051 | 0.2581 | 0.0003 | 8 |

At the lowest point, γ = (E_slab + W − N e_crystal)/2A = (−713.2357 + (−0.0063) − 60 × (−11.91506))/(2 × 51.57) = 0.01611 eV/Å², or 0.258 J/m². PET-MAD gave 0.263. The largest force on a held atom is 0.14 eV/Å. The relaxation ends here, since a further step is expected to gain under 0.004 J/m².

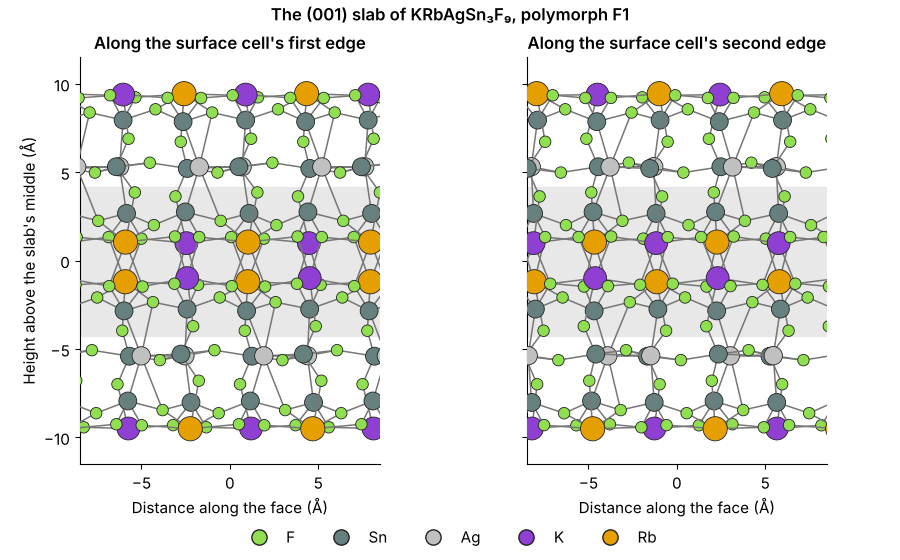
The (001) slab at its lowest point in DFT, seen edge on from two directions, with vacuum above and below. The grey band spans the atoms that were held where the crystal has them.

To test the thickness, the same cut is relaxed in PET-MAD with more repeats and a deeper skin of free atoms, in the cut's own symmetry. It returned:

| Atoms | Thickness (Å) | Energy (eV) | Crystal's energy per atom (eV) | γ (J/m²) |
| --- | --- | --- | --- | --- |
| 60 | 19.31 | −302.7354 | −5.073773 | 0.2627 |
| 90 | 29.95 | −454.9614 | −5.073773 | 0.2607 |
| 120 | 40.59 | −607.1852 | −5.073773 | 0.2591 |

To test the mesh, the first point is run again on 4×4×1, with the crystal on 4×4×3. The crystal's energy and then the slab's:

```
  FREE ENERGIE OF THE ION-ELECTRON SYSTEM (eV)
  ---------------------------------------------------
  free  energy   TOTEN  =      -357.45254910 eV

  energy  without entropy=     -357.45254910  energy(sigma->0) =     -357.45254910

  FREE ENERGIE OF THE ION-ELECTRON SYSTEM (eV)
  ---------------------------------------------------
  free  energy   TOTEN  =      -713.21261072 eV

  energy  without entropy=     -713.21261072  energy(sigma->0) =     -713.21261072
```

With −0.0124 eV of work added back, they give 0.2610 J/m² against 0.2608, a change of +0.0002.

Once relaxed it has Rb, K and F outermost. The atom that moved most is K 40, by 0.26 Å. The atoms are numbered in the order of VASP's output. In the table x and y lie in the face and z is the height above the slab's middle, all in Å. The move is from the atom's place in the crystal, and a positive outward move is away from the middle. Neighbours are counted out to the bonds' cutoffs.

| Atom | x | y | z | Move | Outward | Neighbours in the crystal, as cut and relaxed |
| --- | --- | --- | --- | --- | --- | --- |
| F 1 | 3.980 | 5.442 | −9.428 | 0.040 | +0.031 | 4, 3, 3 |
| F 2 | 1.720 | 3.566 | −9.306 | 0.072 | −0.004 | 4, 3, 3 |
| F 3 | 6.502 | 1.794 | −9.314 | 0.037 | +0.006 | 4, 3, 3 |
| F 4 | 3.910 | 0.357 | −9.256 | 0.084 | −0.022 | 4, 3, 3 |
| F 5 | 8.943 | 6.147 | −8.631 | 0.027 | −0.002 | 3, 3, 3 |
| F 6 | 4.273 | 2.975 | −8.455 | 0.072 | +0.064 | 4, 4, 4 |
| F 7 | 0.914 | 0.422 | −6.993 | 0.023 | −0.017 | 2, 2, 2 |
| F 8 | 6.976 | 5.022 | −6.795 | 0.041 | +0.011 | 2, 2, 2 |
| F 9 | 7.994 | 2.820 | −5.629 | 0.017 | −0.016 | 3, 3, 3 |
| F 10 | 5.088 | 5.908 | −5.067 | 0.009 | −0.009 | 3, 3, 3 |
| F 11 | 0.629 | 0.692 | −3.966 | held |  | 2, 2, 2 |
| F 12 | 7.185 | 4.704 | −3.711 | held |  | 2, 2, 2 |
| F 13 | 3.507 | 2.432 | −2.349 | held |  | 4, 4, 4 |
| F 14 | 9.059 | 6.206 | −2.085 | held |  | 3, 3, 3 |
| F 15 | 6.059 | 1.840 | −1.466 | held |  | 4, 4, 4 |
| F 16 | 6.570 | 6.885 | −1.443 | held |  | 4, 4, 4 |
| F 17 | 3.877 | 4.980 | −1.369 | held |  | 4, 4, 4 |
| F 18 | 8.811 | 3.643 | −1.308 | held |  | 4, 4, 4 |
| F 19 | 2.431 | 1.773 | 1.245 | held |  | 4, 4, 4 |
| F 20 | 2.932 | 6.857 | 1.332 | held |  | 4, 4, 4 |
| F 21 | 7.633 | 5.046 | 1.334 | held |  | 4, 4, 4 |
| F 22 | 5.124 | 3.677 | 1.364 | held |  | 4, 4, 4 |
| F 23 | 7.402 | 2.482 | 2.010 | held |  | 3, 3, 3 |
| F 24 | 5.448 | 6.262 | 2.251 | held |  | 4, 4, 4 |
| F 25 | 2.041 | 3.702 | 3.632 | held |  | 2, 2, 2 |
| F 26 | 5.445 | 1.403 | 3.858 | held |  | 2, 2, 2 |
| F 27 | 9.115 | 6.080 | 4.983 | 0.032 | −0.014 | 3, 3, 3 |
| F 28 | 3.498 | 2.252 | 5.539 | 0.040 | −0.028 | 3, 3, 3 |
| F 29 | 1.821 | 4.001 | 6.724 | 0.074 | +0.047 | 2, 2, 2 |
| F 30 | 5.604 | 1.047 | 6.894 | 0.044 | −0.037 | 2, 2, 2 |
| F 31 | 4.707 | 5.778 | 8.378 | 0.120 | +0.085 | 4, 4, 4 |
| F 32 | 7.481 | 2.571 | 8.562 | 0.023 | +0.004 | 3, 3, 3 |
| F 33 | 7.263 | 5.153 | 9.201 | 0.073 | +0.025 | 4, 3, 3 |
| F 34 | 4.976 | 3.262 | 9.208 | 0.043 | +0.009 | 4, 3, 3 |
| F 35 | 2.370 | 1.436 | 9.239 | 0.121 | −0.035 | 4, 3, 3 |
| F 36 | 9.944 | 6.938 | 9.354 | 0.023 | +0.021 | 4, 3, 3 |
| K 37 | 1.474 | 1.041 | −9.497 | 0.159 | −0.157 | 7, 5, 5 |
| K 38 | 6.365 | 4.365 | −0.989 | held |  | 7, 7, 7 |
| K 39 | 2.643 | 4.317 | 0.989 | held |  | 7, 7, 7 |
| K 40 | 4.813 | 0.744 | 9.394 | 0.261 | −0.259 | 7, 5, 5 |
| Rb 41 | 6.583 | 4.538 | −9.512 | 0.086 | −0.081 | 9, 7, 7 |
| Rb 42 | 1.255 | 0.860 | −1.195 | held |  | 9, 9, 9 |
| Rb 43 | 5.048 | 0.877 | 1.050 | held |  | 9, 9, 9 |
| Rb 44 | 2.403 | 4.187 | 9.445 | 0.042 | −0.003 | 9, 7, 7 |
| Ag 45 | 4.585 | 1.766 | −5.388 | 0.023 | +0.022 | 6, 6, 6 |
| Ag 46 | 2.939 | 4.237 | −5.379 | 0.029 | +0.028 | 6, 6, 6 |
| Ag 47 | 5.722 | 5.049 | 5.301 | 0.027 | +0.024 | 6, 6, 6 |
| Ag 48 | 1.318 | 0.543 | 5.311 | 0.081 | +0.020 | 6, 6, 6 |
| Sn 49 | 2.863 | 4.582 | −8.021 | 0.055 | +0.051 | 5, 5, 5 |
| Sn 50 | 5.275 | 1.007 | −7.940 | 0.070 | +0.053 | 5, 5, 5 |
| Sn 51 | 1.916 | 1.097 | −5.407 | 0.022 | −0.018 | 6, 6, 6 |
| Sn 52 | 6.185 | 4.008 | −5.287 | 0.019 | −0.013 | 6, 6, 6 |
| Sn 53 | 5.034 | 0.793 | −2.843 | held |  | 5, 5, 5 |
| Sn 54 | 2.555 | 4.361 | −2.740 | held |  | 5, 5, 5 |
| Sn 55 | 1.326 | 0.933 | 2.672 | held |  | 5, 5, 5 |
| Sn 56 | 6.451 | 4.263 | 2.755 | held |  | 5, 5, 5 |
| Sn 57 | 3.052 | 4.369 | 5.215 | 0.010 | −0.003 | 6, 6, 6 |
| Sn 58 | 4.610 | 0.356 | 5.310 | 0.043 | −0.032 | 6, 6, 6 |
| Sn 59 | 6.174 | 4.134 | 7.862 | 0.083 | +0.063 | 5, 5, 5 |
| Sn 60 | 1.012 | 0.741 | 7.950 | 0.057 | +0.048 | 5, 5, 5 |

These are the cut slab's bonds that have an atom within 2 Å of the outermost ones, with the same pairs of atoms after relaxing.

| Bond | Count | Mean and range as cut (Å) | Relaxed (Å) |
| --- | --- | --- | --- |
| Ag–F | 2 | 3.269 (3.27) | 3.317 (3.31 to 3.32) |
| Sn–Ag | 4 | 2.693 (2.64 to 2.74) | 2.709 (2.66 to 2.76) |
| K–F | 10 | 2.627 (2.57 to 2.86) | 2.560 (2.53 to 2.64) |
| Rb–F | 14 | 2.863 (2.77 to 3.02) | 2.828 (2.74 to 3.00) |
| Sn–F | 16 | 2.101 (1.99 to 2.29) | 2.094 (1.99 to 2.27) |

The surface stress f is the face's pull on the crystal along it. VASP printed these stresses for the slab's lowest point and then for the crystal, where a negative one is tension. x and y are those of the coordinates above, in which the surface cell's edges are (7.438, 0.000) and (2.700, 6.933) Å.

```
  Direction    XX          YY          ZZ          XY          YZ          ZX
  in kB      -1.57640    -1.19650    -2.62057    -0.45395     0.13125     0.14512

  Direction    XX          YY          ZZ          XY          YZ          ZX
  in kB      -2.87334    -2.80321    -2.63833    -0.06502     0.04800     0.02650
```

With the slab's cell of 1815.5 Å³, and the 1097.6 Å³ that its atoms fill in the crystal, f = −0.01 (σ_slab V_slab − σ_crystal V_crystal)/2A in N/m. So f_xx = −0.01 × (−1.576 × 1815.5 − (−2.873) × 1097.6)/(2 × 51.57) = −0.03 N/m, and likewise f_yy = −0.09 and f_xy = 0.07. Its principal values are −0.14 and 0.02 N/m. A positive value means that the face would shrink, and each is the mean of the slab's two sides.

At point 1, one step from the lowest, the slab's stress was:

```
  Direction    XX          YY          ZZ          XY          YZ          ZX
  in kB      -2.52668    -2.13291    -4.77625    -0.48879     0.11815     0.22949
```

That step changes a principal value by at most 0.17 N/m.

At the starting geometry the slab's stress and the crystal's on the finer mesh were:

```
  Direction    XX          YY          ZZ          XY          YZ          ZX
  in kB      -2.42452    -2.03007    -4.68685    -0.49066     0.11795     0.23102

  Direction    XX          YY          ZZ          XY          YZ          ZX
  in kB      -3.37539    -3.28666    -3.08336    -0.09163     0.04078     0.01849
```

There f_xx, f_yy and f_xy are 0.14, 0.08 and 0.08 N/m on the usual mesh, and 0.07, 0.01 and 0.08 on the finer. The largest change of a principal value is 0.07 N/m.

The error bar of this face's principal stresses, in N/m, is 0.172 for the last step and 0.073 for the mesh, which combine as √(0.172² + 0.073²) = 0.187. It leaves out the thickness and the held atoms.

By Tersoff and Hamann's rule, an STM's current follows the density of the states between the Fermi level and the bias, at the tip. The tip is set to follow the density that those states have on average 2.5 Å above the outermost atom, or 8 times their largest near 5 Å if that is more. From VASP's partial densities the program returned:

| States | Window on the slab's zero (eV) | Levels in it | Density followed (e/Å³) | Lowest and highest tip (Å) | Corrugation (Å) |
| --- | --- | --- | --- | --- | --- |
| filled | −1.61 to −1.10 | 10 | 6.53e−06 | 0.88 and 2.58 | at least 1.70 |
| empty | 1.54 to 2.05 | 6 | 1.95e−05 | 1.33 and 2.84 | at least 1.51 |

The tip is kept between −2.0 and 5 Å. An image that rests on few levels depends on the k-mesh. A crystal with a gap would have to be doped, or be a thin film on a conductor, to be imaged.

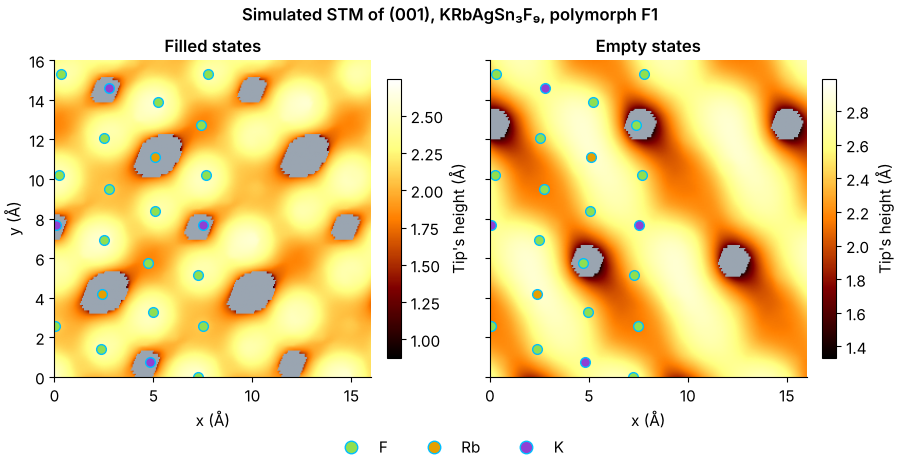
The (001) slab's upper side in a simulated constant-current STM, from its filled and empty states within 0.5 eV of the gap. Heights are from the outermost atom, and the atoms within 1.2 Å of that are marked in the left half. In the grey areas the tip came within 1.5 Å of an atom, or within 0.15 Å of its lowest allowed height, before it reached that current, and gaps of under about 1 Å between such areas are grey too.

#### The (010) face

The slab has 60 atoms in 2 repeats of the crystal, and as cut is 13.1 Å thick between its outermost atoms, with 15.9 Å of vacuum. Its surface cell is 7.438 by 11.196 Å at 95.8°, with an area of 82.85 Å², and its k-mesh is 3×2×1. The cut breaks 3 Sn–F bonds, 2 Ag–F bonds, 2 Rb–F bonds, 3 Sn–Ag bonds and 3 K–F bonds in each surface cell. For speed the projectors are applied in real space, here and in the crystal's run. Its two sides differ, so a dipole correction is applied, and the energy is the mean of the two. The 22 atoms nearest the middle are held.

The crystal itself is calculated first, in a cell with the same surface vectors and a 3×2×3 mesh, so that errors of the mesh cancel. VASP printed:

```
  FREE ENERGIE OF THE ION-ELECTRON SYSTEM (eV)
  ---------------------------------------------------
  free  energy   TOTEN  =      -357.45199068 eV

  energy  without entropy=     -357.45199068  energy(sigma->0) =     -357.45199068

 POSITION                                       TOTAL-FORCE (eV/Angst)
 -----------------------------------------------------------------------------------
      6.64358     -1.10562      6.29177         0.001210     -0.010280      0.009370
      0.38281      4.27403      0.92750         0.003343      0.016257     -0.001338
      2.46012      2.36353      1.61378        -0.006586     -0.003393     -0.012144
      3.35126      3.63093      5.30781         0.007573     -0.008282      0.000764
      2.85042      5.21408      0.47548        -0.003282     -0.007941     -0.012011
      6.47796      7.78467      1.33964        -0.005911      0.009308      0.004770
      2.04007      7.08744      5.69331         0.004859     -0.008808     -0.007108
      1.04761     10.51123      0.97995         0.001563      0.003854      0.007185
      6.98897      6.27368      6.15318         0.005575     -0.004301      0.009774
      2.11290      0.35143      3.50556        -0.010067      0.007564      0.003057
      5.86678      2.92796      4.46780        -0.000217      0.006001     -0.004157
      8.56339      0.78046      5.97471        -0.007363     -0.002539     -0.001895
      5.54282      4.53806      2.25934         0.006527     -0.006381      0.005268
      8.05177      4.16322      3.57608        -0.006453     -0.007714     -0.002171
      4.29599      6.76515      4.31043        -0.005214      0.007824     -0.006905
      3.92564      8.45363      2.16510         0.002411      0.001537     -0.007376
      7.60425      9.08427      4.73775         0.009434      0.004810      0.001639
      1.79187      7.10168      3.01593         0.006911      0.008411      0.005368
      6.78380      6.58310      3.61120        -0.001032     -0.000169      0.000747
      3.06199      4.70814      2.98213         0.003098     -0.001552     -0.001760
      1.67445      7.81458      0.32280         0.002275      0.002807      0.000023
      8.16693      3.61893      6.30127        -0.002350     -0.001588     -0.000908
      4.50436     -0.34616      4.76930         0.017361      0.007890     -0.021451
      6.14282      0.39236      2.42613        -0.000405     -0.006132      0.004515
      3.46578      0.64946      1.79125         0.000452     -0.001628      0.013025
      5.45298      9.40931      0.74535        -0.007256      0.005774     -0.013162
      4.44481      2.05327      5.87573        -0.008823     -0.001046      0.013814
      7.75463     -0.33187      4.54956        -0.004740     -0.003433      0.006795
      2.97363      8.25830      4.12391        -0.004993     -0.005121      0.012919
      6.87030      3.03670      2.40902         0.002102     -0.001728     -0.006649
 -----------------------------------------------------------------------------------
    total drift:                                0.006868     -0.004819     -0.002759
```

Its 30 atoms have −357.4520 eV, or −11.91507 eV each, and its largest force is 0.029 eV/Å. Those leftover forces are taken off the slab's, and the work that they do is added back to its energy, so that only the face moves the atoms.

The slab's point 1:

```
       N       E                     dE             d eps       ncg     rms          rms(c)
DAV:   1    -0.710736979139E+03   -0.71074E+03   -0.16854E-05  2152   0.497E-02    0.953E-02
DAV:   2    -0.710736969736E+03    0.94024E-05   -0.12960E-05  2104   0.516E-02    0.747E-02
DAV:   3    -0.710736948499E+03    0.21237E-04   -0.44064E-05  2344   0.626E-02    0.747E-03
DAV:   4    -0.710736952862E+03   -0.43625E-05   -0.11367E-05  2128   0.456E-02    0.586E-03
DAV:   5    -0.710736957467E+03   -0.46051E-05   -0.85820E-06  2056   0.331E-02
   1 F= -.71073696E+03 E0= -.71073696E+03  d E =-.123168E-19

  FREE ENERGIE OF THE ION-ELECTRON SYSTEM (eV)
  ---------------------------------------------------
  free  energy   TOTEN  =      -710.73695747 eV

  energy  without entropy=     -710.73695747  energy(sigma->0) =     -710.73695747

 dipolmoment           0.000000      0.000000     -1.218513 electrons x Angstroem

 POSITION                                       TOTAL-FORCE (eV/Angst)
 -----------------------------------------------------------------------------------
      6.14536      1.63807      8.22942         0.035088      0.038727      0.000414
      0.03552      9.39709      9.19524        -0.052405     -0.039203      0.078517
      3.69781      3.27791      8.62609        -0.045729      0.024310      0.029778
      2.23834      7.93367      9.34010        -0.099656     -0.183776      0.139374
      1.39768      0.93161      8.59248        -0.162695     -0.012207      0.043863
     -0.24367      6.37876      9.50733         0.071894      0.082385      0.167261
      5.49954     10.94941     10.16428         0.027702     -0.053358      0.333002
      5.59025      2.81842     10.52713         0.084479      0.105969      0.163393
      3.00449      2.27802     11.05382        -0.188054     -0.111679      0.297987
      4.19052      8.61800     11.02164         0.002166      0.024452      0.104014
      1.87054      5.86291     11.22639        -0.017430      0.020449      0.105915
      4.92190      0.37378     12.04123         0.112339     -0.079619      0.177578
      6.62553      6.40825     12.27137        -0.338529     -0.113494      0.654454
      0.80460      2.49267     12.36561        -0.161437      0.018320      0.166384
      4.49175      5.05630     13.12219         0.008539      0.070035      0.195569
      3.67233      9.44423     13.61182        -0.137221     -0.292742      0.429506
      3.31355      2.11783     13.68235        -0.032436      0.088974      0.396190
     -0.44223      4.71977     14.41670        -0.014394     -0.101248      0.330859
      1.12855      0.88258     14.57407        -0.382583     -0.111705      0.832678
      2.86602      7.03889     14.84401         0.170785     -0.192745      0.247768
      6.05115      1.58555     15.41407         0.005692     -0.111309      0.364064
      4.73996      5.04206     15.79958        -0.305082     -0.327825      0.441609
      2.68472      9.87326     16.08097         0.377242      0.280055      0.640185
      2.25075      4.22830     16.25944         0.068517      0.060499      0.454585
      0.76490      7.98718     16.39804         0.108800      0.020777     -0.028328
      0.74129      1.10907     17.30113         0.026815      0.072701      0.113526
      5.68075      0.15099     17.78618        -0.147327     -0.093012      0.226334
      5.87930      6.30031     17.81438        -0.018599      0.058354      0.114358
      4.29350      3.74653     18.14146        -0.061514      0.151876      0.036782
      5.86140      9.09137     18.89987        -0.023939     -0.071066      0.055363
      1.48603      4.44048     19.21914        -0.043900     -0.009827      0.107991
      3.18779      0.17795     18.96726         0.057354     -0.110760      0.061487
      6.81040      2.77561     20.05747         0.061523      0.069544      0.065894
      5.93101      6.63011     20.56741         0.008361      0.021327     -0.014376
      4.29407     10.86006     20.46030         0.010026     -0.024158     -0.046508
      1.90344      2.32278     21.11410        -0.095132      0.112935     -0.023830
      5.76188      2.66276     13.08840        -0.010162      0.164301     -0.347879
      2.04558      4.53772     13.71746        -0.057786      0.098561     -0.557677
      0.57460      0.37718     19.77454         0.016167      0.035293     -0.083313
      4.30923      2.18137     20.21604         0.007999     -0.018656     -0.073799
      0.79453      3.54559      9.58812        -0.011376     -0.044054     -0.113710
      4.50893      5.78857     10.25698        -0.007457     -0.021248     -0.132821
      3.42871      1.57355     16.40754        -0.176561      0.009803     -0.232262
     -0.37802      3.75378     17.10448        -0.007351     -0.055514     -0.131464
      2.21515     10.29355      9.37430         0.115163      0.145617     -0.000845
      0.26414      9.48516     12.53240         0.216651     -0.104204      0.004159
      6.06379      8.74664     14.87557         0.120033     -0.048064     -0.189155
      2.16547      7.63596     18.22836         0.000350      0.051951     -0.018008
      6.19608     10.79222      8.13785         0.136603     -0.009851     -0.031504
      4.40397      1.61359      9.44599         0.010603     -0.241976     -0.309459
      0.80128      7.53606     10.73577         0.062326      0.018748     -0.359742
      5.09654      9.99602     12.06694        -0.084211      0.085844     -0.434504
      2.13208      0.99132     12.51529         0.396583      0.227420     -0.701537
      5.67352      6.21292     14.23017         0.482572      0.331357     -1.560342
      1.87596      8.76093     14.65583        -0.663186     -0.098605     -0.671352
      7.14470      0.00789     15.98200         0.287631      0.308380     -0.657606
      3.45400      5.42830     17.38277         0.015946     -0.306098     -0.361899
     -0.44687      7.38040     19.08778         0.129366      0.027235     -0.205170
      3.52252      9.86274     18.89352         0.030108      0.263351     -0.178248
      0.70031      3.98248     21.04103         0.080731     -0.101549     -0.115506
 -----------------------------------------------------------------------------------
    total drift:                                0.010191      0.015200     -0.033590
```

The slab's point 2, which is its lowest:

```
       N       E                     dE             d eps       ncg     rms          rms(c)
DAV:   1    -0.710863842087E+03   -0.71086E+03   -0.37593E-05  2424   0.676E-02    0.211E-01
DAV:   2    -0.710863842208E+03   -0.12138E-06   -0.28493E-05  2440   0.699E-02    0.166E-01
DAV:   3    -0.710863926451E+03   -0.84243E-04   -0.35913E-04  3784   0.165E-01    0.545E-02
DAV:   4    -0.710863922310E+03    0.41409E-05   -0.14538E-04  3408   0.626E-02    0.535E-02
DAV:   5    -0.710863944021E+03   -0.21711E-04   -0.15107E-05  2160   0.481E-02    0.610E-02
DAV:   6    -0.710863928452E+03    0.15568E-04   -0.55955E-05  2584   0.102E-01
   1 F= -.71086393E+03 E0= -.71086393E+03  d E =-.325309E-69

  FREE ENERGIE OF THE ION-ELECTRON SYSTEM (eV)
  ---------------------------------------------------
  free  energy   TOTEN  =      -710.86392845 eV

  energy  without entropy=     -710.86392845  energy(sigma->0) =     -710.86392845

 dipolmoment           0.000000      0.000000     -0.909204 electrons x Angstroem

 POSITION                                       TOTAL-FORCE (eV/Angst)
 -----------------------------------------------------------------------------------
      6.20628      1.66591      8.23174        -0.034109     -0.011554      0.006424
      0.15346      9.42651      9.25470         0.005421      0.027241     -0.040834
      3.68379      3.24109      8.61364         0.019955     -0.040928      0.008768
      2.25958      7.73367      9.32577         0.021797     -0.001153     -0.038433
      1.42051      0.98517      8.67733         0.057758     -0.011554      0.014096
     -0.25615      6.37247      9.56892         0.006493     -0.011837     -0.031782
      5.60064     10.98795     10.24226        -0.000256      0.020402     -0.078966
      5.57612      2.83563     10.53180        -0.045444     -0.047575     -0.064664
      2.99731      2.21097     11.06198         0.050539      0.001135     -0.079522
      4.02931      8.76737     10.94712         0.019443      0.005351     -0.000426
      1.87798      5.82517     11.31516        -0.010126      0.020078     -0.004616
      5.03242      0.39718     12.15828        -0.043765      0.030522     -0.055208
      6.62553      6.40825     12.27137        -0.360714     -0.065788      0.645400
      0.80460      2.49267     12.36561        -0.134577     -0.011399      0.140504
      4.49175      5.05630     13.12219         0.007685      0.076077      0.162011
      3.67233      9.44423     13.61182        -0.097103     -0.378109      0.397564
      3.31355      2.11783     13.68235        -0.061022      0.077097      0.378587
     -0.44223      4.71977     14.41670        -0.016428     -0.089823      0.299653
      1.12855      0.88258     14.57407        -0.421897     -0.138861      0.860972
      2.86602      7.03889     14.84401         0.170954     -0.205100      0.217861
      6.05115      1.58555     15.41407        -0.000627     -0.135036      0.338914
      4.73996      5.04206     15.79958        -0.169017     -0.409023      0.213314
      2.68472      9.87326     16.08097         0.359557      0.286701      0.566641
      2.25075      4.22830     16.25944        -0.064679     -0.090746      0.264197
      0.76490      7.98718     16.39804         0.063443      0.067668     -0.206516
      0.73933      1.12681     17.30359        -0.015707     -0.027675     -0.058493
      5.66755      0.21855     17.82725         0.044817      0.040413     -0.068746
      5.89126      6.35512     17.78843        -0.004002      0.003025     -0.017932
      4.26505      3.80181     18.15962        -0.002938     -0.000406     -0.010940
      5.89419      9.12411     18.89160         0.015653      0.005963     -0.017209
      1.40046      4.58213     19.17851        -0.014007      0.009040     -0.011167
      3.20006      0.15946     19.02225        -0.008129      0.008130     -0.015200
      6.82586      2.85038     20.08498         0.002002      0.010085     -0.012860
      6.13101      6.65197     20.51449         0.030369     -0.017863      0.002369
      4.34679     10.87708     20.46863         0.009676      0.005039     -0.007588
      1.94549      2.43041     21.00575        -0.012181      0.031354     -0.009514
      5.76188      2.66276     13.08840         0.025840      0.266249     -0.276610
      2.04558      4.53772     13.71746        -0.060722      0.082633     -0.514677
      0.60433      0.44563     19.76495         0.012189      0.004082      0.016712
      4.35621      2.19076     20.17190         0.004802      0.007282      0.013592
      0.78864      3.54165      9.55885        -0.000613      0.004779      0.031122
      4.48006      5.73359     10.17122         0.005426     -0.000085      0.034917
      3.42871      1.57355     16.40754        -0.183204      0.018345     -0.176253
      7.03999      3.74473     17.05773         0.011662      0.023541      0.046525
      2.38621     10.21968      9.46219        -0.025413     -0.028606      0.008435
      0.26414      9.48516     12.53240         0.264141     -0.168774      0.004548
      6.06379      8.74664     14.87557         0.125726     -0.060167     -0.197455
      2.26084      7.69573     18.19202         0.019019     -0.000003      0.038391
      6.30338     10.79301      8.19773         0.002247     -0.022621      0.071010
      4.45094      1.58764      9.40532         0.011453      0.094137      0.100215
      0.85008      7.50715     10.75599        -0.043689     -0.053916      0.054865
      5.11001      9.97136     12.04790         0.020033     -0.036916      0.120103
      2.13208      0.99132     12.51529         0.263264      0.083354     -0.510529
      5.67352      6.21292     14.23017         0.493728      0.323418     -1.568900
      1.87596      8.76093     14.65583        -0.650239     -0.080777     -0.625459
      7.14470      0.00789     15.98200         0.320809      0.490236     -0.483713
      3.44119      5.44894     17.33715        -0.035515      0.051083      0.065888
     -0.35221      7.43602     18.97418         0.057043      0.010169     -0.008907
      3.57370      9.89755     18.90014        -0.015319     -0.034976      0.058406
      0.72491      4.07510     21.02575         0.008501     -0.003357      0.011117
 -----------------------------------------------------------------------------------
    total drift:                                0.037863      0.055298      0.069330
```

For each point the relaxation's driver returned the following. Its force is the largest on a free atom, after the crystal's are taken off.

| Point | Energy (eV) | Work added back (eV) | Largest force (eV/Å) | Surface energy (J/m²) | Expected further fall (J/m²) | Electronic cycles |
| --- | --- | --- | --- | --- | --- | --- |
| 1 | −710.7370 | 0.0120 | 0.469 | 0.4041 | 0.0143 | 5 |
| 2 | −710.8639 | 0.0117 | 0.132 | 0.3918 | 0.0017 | 6 |

At the lowest point, γ = (E_slab + W − N e_crystal)/2A = (−710.8639 + (0.0117) − 60 × (−11.91507))/(2 × 82.85) = 0.02445 eV/Å², or 0.392 J/m². PET-MAD gave 0.347. The largest force on a held atom is 1.68 eV/Å. The relaxation ends here, since a further step is expected to gain under 0.004 J/m².

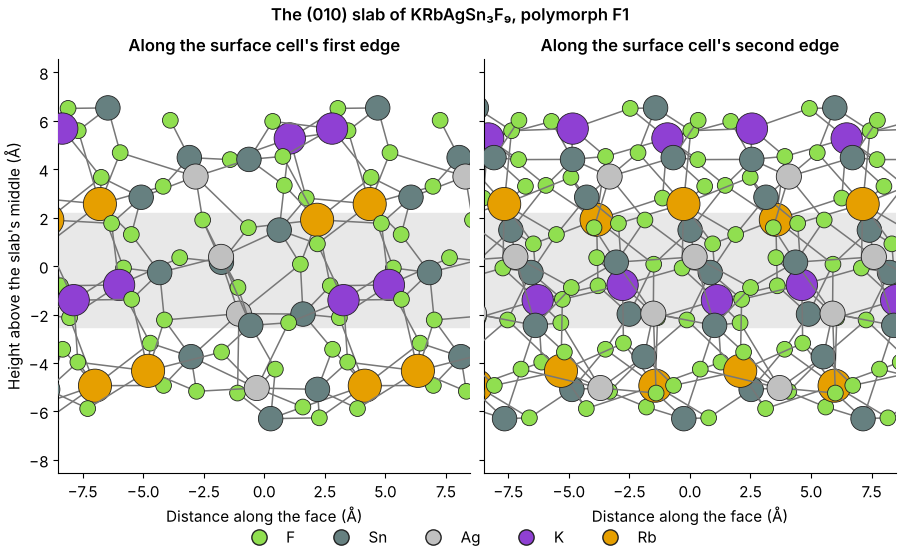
The (010) slab at its lowest point in DFT, seen edge on from two directions, with vacuum above and below. The grey band spans the atoms that were held where the crystal has them.

To test the thickness, the same cut is relaxed in PET-MAD with more repeats and a deeper skin of free atoms, in the cut's own symmetry. It returned:

| Atoms | Thickness (Å) | Energy (eV) | Crystal's energy per atom (eV) | γ (J/m²) |
| --- | --- | --- | --- | --- |
| 60 | 13.09 | −300.8350 | −5.073739 | 0.3471 |
| 90 | 19.71 | −453.2490 | −5.073739 | 0.3276 |
| 120 | 26.34 | −605.5943 | −5.073739 | 0.3147 |

Once relaxed it has Sn and F outermost. The atom that moved most is Ag 45, by 1.66 Å. The atoms are numbered in the order of VASP's output. In the table x and y lie in the face and z is the height above the slab's middle, all in Å. The move is from the atom's place in the crystal, and a positive outward move is away from the middle. Neighbours are counted out to the bonds' cutoffs.

| Atom | x | y | z | Move | Outward | Neighbours in the crystal, as cut and relaxed |
| --- | --- | --- | --- | --- | --- | --- |
| F 1 | 6.206 | 1.666 | −6.264 | 1.337 | −0.282 | 4, 2, 3 |
| F 2 | 0.153 | 9.427 | −5.241 | 1.090 | −1.035 | 2, 1, 3 |
| F 3 | 3.684 | 3.241 | −5.882 | 0.542 | +0.176 | 4, 3, 3 |
| F 4 | 2.260 | 7.734 | −5.170 | 0.699 | −0.150 | 3, 2, 3 |
| F 5 | 1.421 | 0.985 | −5.818 | 0.858 | +0.780 | 2, 2, 3 |
| F 6 | −0.256 | 6.372 | −4.926 | 0.227 | +0.066 | 4, 3, 3 |
| F 7 | 5.601 | 10.988 | −4.253 | 1.068 | −0.468 | 3, 3, 3 |
| F 8 | 5.576 | 2.836 | −3.964 | 0.338 | +0.050 | 4, 4, 4 |
| F 9 | 2.997 | 2.211 | −3.433 | 0.092 | −0.028 | 3, 3, 3 |
| F 10 | 4.029 | 8.767 | −3.548 | 0.436 | +0.139 | 2, 2, 3 |
| F 11 | 1.878 | 5.825 | −3.180 | 0.209 | +0.131 | 4, 4, 4 |
| F 12 | 5.032 | 0.397 | −2.337 | 0.463 | −0.438 | 2, 2, 3 |
| F 13 | 6.626 | 6.408 | −2.224 | held |  | 4, 4, 4 |
| F 14 | 0.805 | 2.493 | −2.130 | held |  | 4, 4, 4 |
| F 15 | 4.492 | 5.056 | −1.373 | held |  | 4, 4, 4 |
| F 16 | 3.672 | 9.444 | −0.884 | held |  | 3, 3, 3 |
| F 17 | 3.314 | 2.118 | −0.813 | held |  | 4, 4, 4 |
| F 18 | −0.442 | 4.720 | −0.079 | held |  | 4, 4, 4 |
| F 19 | 1.129 | 0.883 | 0.079 | held |  | 4, 4, 4 |
| F 20 | 2.866 | 7.039 | 0.349 | held |  | 2, 2, 2 |
| F 21 | 6.051 | 1.586 | 0.919 | held |  | 4, 4, 4 |
| F 22 | 4.740 | 5.042 | 1.304 | held |  | 3, 3, 3 |
| F 23 | 2.685 | 9.873 | 1.586 | held |  | 2, 2, 3 |
| F 24 | 2.251 | 4.228 | 1.764 | held |  | 4, 4, 4 |
| F 25 | 0.765 | 7.987 | 1.903 | held |  | 3, 3, 3 |
| F 26 | 0.739 | 1.127 | 2.808 | 0.122 | +0.098 | 4, 4, 4 |
| F 27 | 5.668 | 0.219 | 3.332 | 0.208 | +0.169 | 3, 3, 4 |
| F 28 | 5.891 | 6.355 | 3.293 | 0.565 | +0.078 | 2, 2, 2 |
| F 29 | 4.265 | 3.802 | 3.664 | 0.224 | +0.090 | 4, 4, 4 |
| F 30 | −1.544 | 9.124 | 4.396 | 1.031 | +0.547 | 2, 2, 3 |
| F 31 | 1.400 | 4.582 | 4.683 | 0.604 | +0.283 | 4, 4, 3 |
| F 32 | 3.200 | 0.159 | 4.527 | 0.420 | +0.033 | 4, 4, 4 |
| F 33 | −0.612 | 2.850 | 5.590 | 0.524 | +0.339 | 4, 4, 4 |
| F 34 | 6.131 | 6.652 | 6.019 | 0.833 | +0.279 | 3, 1, 1 |
| F 35 | 5.487 | −0.261 | 5.973 | 0.644 | +0.162 | 4, 3, 3 |
| F 36 | 1.945 | 2.430 | 6.510 | 0.398 | −0.035 | 4, 3, 3 |
| K 37 | 5.762 | 2.663 | −1.407 | held |  | 7, 7, 7 |
| K 38 | 2.046 | 4.538 | −0.778 | held |  | 7, 7, 7 |
| K 39 | 0.604 | 0.446 | 5.270 | 0.456 | +0.052 | 7, 6, 7 |
| K 40 | 4.356 | 2.191 | 5.677 | 0.521 | −0.170 | 7, 5, 5 |
| Rb 41 | 0.789 | 3.542 | −4.937 | 0.245 | +0.225 | 9, 8, 8 |
| Rb 42 | 4.480 | 5.734 | −4.324 | 0.281 | +0.258 | 9, 8, 8 |
| Rb 43 | 3.429 | 1.574 | 1.912 | held |  | 9, 9, 9 |
| Rb 44 | −0.398 | 3.745 | 2.562 | 0.040 | +0.005 | 9, 9, 9 |
| Ag 45 | 2.386 | 10.220 | −5.033 | 1.658 | −1.211 | 6, 3, 8 |
| Ag 46 | 0.264 | 9.485 | −1.963 | held |  | 6, 6, 7 |
| Ag 47 | 6.064 | 8.747 | 0.380 | held |  | 6, 6, 6 |
| Ag 48 | 2.261 | 7.696 | 3.697 | 1.221 | −0.964 | 6, 4, 6 |
| Sn 49 | −1.135 | 10.793 | −6.298 | 0.353 | −0.166 | 6, 4, 4 |
| Sn 50 | 4.451 | 1.588 | −5.090 | 0.468 | −0.047 | 5, 5, 5 |
| Sn 51 | 0.850 | 7.507 | −3.739 | 0.219 | +0.096 | 5, 5, 6 |
| Sn 52 | 5.110 | 9.971 | −2.447 | 0.287 | −0.150 | 6, 6, 6 |
| Sn 53 | 2.132 | 0.991 | −1.980 | held |  | 5, 5, 5 |
| Sn 54 | 5.674 | 6.213 | −0.265 | held |  | 5, 5, 5 |
| Sn 55 | 1.876 | 8.761 | 0.160 | held |  | 6, 6, 6 |
| Sn 56 | 7.145 | 0.008 | 1.487 | held |  | 5, 5, 5 |
| Sn 57 | 3.441 | 5.449 | 2.842 | 0.192 | −0.139 | 5, 5, 4 |
| Sn 58 | −0.352 | 7.436 | 4.479 | 0.826 | +0.453 | 6, 5, 4 |
| Sn 59 | 3.574 | 9.898 | 4.405 | 0.325 | −0.239 | 5, 4, 5 |
| Sn 60 | 0.725 | 4.075 | 6.530 | 0.287 | +0.172 | 5, 3, 3 |

These are the cut slab's bonds that have an atom within 2 Å of the outermost ones, with the same pairs of atoms after relaxing.

| Bond | Count | Mean and range as cut (Å) | Relaxed (Å) |
| --- | --- | --- | --- |
| Ag–F | 2 | 3.002 (2.73 to 3.27) | 3.387 (3.38 to 3.40) |
| Sn–Ag | 2 | 2.950 (2.64 to 3.26) | 3.414 (2.67 to 4.16) |
| K–F | 11 | 2.654 (2.57 to 2.78) | 2.659 (2.56 to 2.80) |
| Rb–F | 18 | 2.876 (2.77 to 3.02) | 3.010 (2.78 to 3.16) |
| Sn–F | 15 | 2.091 (1.98 to 2.29) | 2.115 (1.97 to 2.88) |

No surface stress is taken from this slab, since a held atom is under more than 0.5 eV/Å or has lost a neighbour.

By Tersoff and Hamann's rule, an STM's current follows the density of the states between the Fermi level and the bias, at the tip. The tip is set to follow the density that those states have on average 2.5 Å above the outermost atom, or 8 times their largest near 5 Å if that is more. From VASP's partial densities the program returned:

| States | Window on the slab's zero (eV) | Levels in it | Density followed (e/Å³) | Lowest and highest tip (Å) | Corrugation (Å) |
| --- | --- | --- | --- | --- | --- |
| empty | 0.13 to 0.64 | 4 | 5.78e−05 | −1.07 and 3.51 | at least 4.58 |

The tip is kept between −2.0 and 5 Å. An image that rests on few levels depends on the k-mesh. A crystal with a gap would have to be doped, or be a thin film on a conductor, to be imaged.

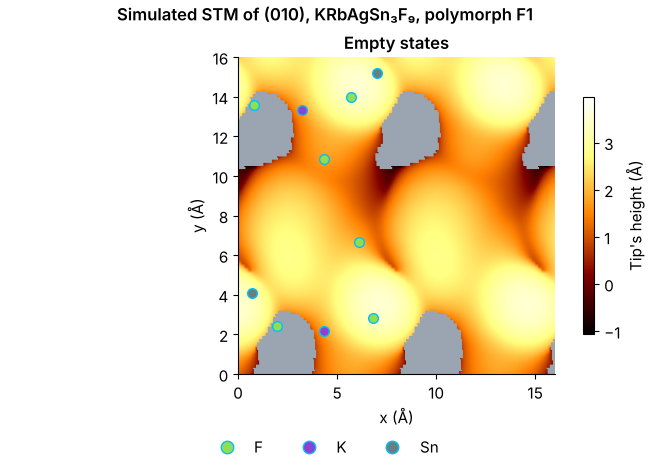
The (010) slab's upper side in a simulated constant-current STM, from its empty states within 0.5 eV of the gap. Heights are from the outermost atom, and the atoms within 1.2 Å of that are marked in the left half. In the grey areas the tip came within 1.5 Å of an atom, or within 0.15 Å of its lowest allowed height, before it reached that current, and gaps of under about 1 Å between such areas are grey too.

#### The (111) face

The slab has 60 atoms in 2 repeats of the crystal, and as cut is 11.6 Å thick between its outermost atoms, with 15.9 Å of vacuum. Its surface cell is 8.397 by 11.357 Å at 100.8°, with an area of 93.68 Å², and its k-mesh is 2×2×1. The cut breaks 1 Sn–F bond, 2 Sn–Ag bonds, 7 Rb–F bonds, 1 Ag–F bond and 4 K–F bonds in each surface cell. For speed the projectors are applied in real space, here and in the crystal's run. Its two sides differ, so a dipole correction is applied, and the energy is the mean of the two. The 22 atoms nearest the middle are held.

The crystal itself is calculated first, in a cell with the same surface vectors and a 2×2×3 mesh, so that errors of the mesh cancel. VASP printed:

```
  FREE ENERGIE OF THE ION-ELECTRON SYSTEM (eV)
  ---------------------------------------------------
  free  energy   TOTEN  =      -357.45607731 eV

  energy  without entropy=     -357.45607731  energy(sigma->0) =     -357.45607731

 POSITION                                       TOTAL-FORCE (eV/Angst)
 -----------------------------------------------------------------------------------
      6.20647      8.02487      1.32230         0.009369      0.004540      0.010242
      4.20032      3.63398      3.42771        -0.007607     -0.018023     -0.007322
     -0.16523      6.30306      0.34857        -0.005019      0.007256     -0.009487
      1.93723      3.35355      2.05922        -0.000124      0.002620      0.007166
     10.61957      2.41346      4.76009        -0.004525      0.005904     -0.002586
      4.42809      0.75904      0.98215         0.004149     -0.005768     -0.002995
      6.33937     -1.31217      5.50973        -0.005760      0.014604      0.007286
      0.21670      9.22788      1.19609         0.002824     -0.003490      0.004529
      8.30493     -0.19859      4.10745         0.004875      0.003378      0.010390
      2.01311      7.28435      1.77678         0.005505     -0.005025     -0.006687
      8.42359      3.70873      3.99576        -0.005203     -0.005324     -0.001789
      4.41366      6.06506      1.85941         0.002978      0.001966     -0.006524
      6.47207      3.38028      2.08309         0.001794     -0.003479      0.005375
      6.18637      2.49866      4.78683         0.004267      0.004464     -0.002678
      8.25113      0.86119      0.98281        -0.001120      0.001510     -0.005895
     10.55662     -1.39263      4.88386        -0.006760      0.004575     -0.002758
      4.02598      9.01040      2.73763        -0.004833     -0.004370      0.007514
      4.36392     -0.07658      4.16768        -0.002835     -0.003896      0.003717
      6.34010      0.71201      2.72550        -0.000036      0.002287      0.002036
      0.00347      3.52760      0.36124        -0.001770     -0.000538      0.001551
      2.13207      0.53164      2.61082        -0.001173      0.000554      0.001590
      4.20359      3.57286      0.42220         0.000903     -0.000086     -0.001308
      1.83052      6.73338      4.50915        -0.021640     -0.003160      0.000036
      7.27489      6.72978      4.47285        -0.003875      0.004512      0.002774
      8.22201      7.45231      1.97953         0.014576     -0.007256      0.001312
      6.21143      9.19068      5.05659        -0.011746      0.006016     -0.014363
      2.15247      4.19049      3.86493         0.021048     -0.009967      0.000972
      4.01674      7.85517      1.11084         0.010018     -0.000880     -0.004287
      2.15878      9.29905      5.05524         0.014457      0.010664      0.003554
      6.20679      4.27890      3.86095        -0.012737     -0.003587     -0.001366
 -----------------------------------------------------------------------------------
    total drift:                               -0.000394     -0.007476     -0.008603
```

Its 30 atoms have −357.4561 eV, or −11.91520 eV each, and its largest force is 0.023 eV/Å. Those leftover forces are taken off the slab's, and the work that they do is added back to its energy, so that only the face moves the atoms.

The slab's point 1:

```
       N       E                     dE             d eps       ncg     rms          rms(c)
DAV:   1    -0.709870722463E+03   -0.70987E+03   -0.63967E-04  4064   0.468E-01    0.172E-01
DAV:   2    -0.709870749270E+03   -0.26806E-04   -0.31410E-04  4200   0.123E-01    0.159E-01
DAV:   3    -0.709870643852E+03    0.10542E-03   -0.41328E-04  4264   0.295E-01    0.682E-02
DAV:   4    -0.709870657351E+03   -0.13499E-04   -0.12397E-04  3504   0.147E-01    0.238E-02
DAV:   5    -0.709870635296E+03    0.22055E-04   -0.19826E-05  2248   0.674E-02    0.121E-02
DAV:   6    -0.709870633366E+03    0.19306E-05   -0.58237E-05  2752   0.572E-02    0.781E-03
DAV:   7    -0.709870632888E+03    0.47736E-06   -0.14626E-05  2104   0.527E-02    0.569E-03
DAV:   8    -0.709870636460E+03   -0.35718E-05   -0.97669E-06  1984   0.342E-02
   1 F= -.70987064E+03 E0= -.70987064E+03  d E =-.602739E-12

  FREE ENERGIE OF THE ION-ELECTRON SYSTEM (eV)
  ---------------------------------------------------
  free  energy   TOTEN  =      -709.87063646 eV

  energy  without entropy=     -709.87063646  energy(sigma->0) =     -709.87063646

 dipolmoment           0.000000      0.000000     -0.367858 electrons x Angstroem

 POSITION                                       TOTAL-FORCE (eV/Angst)
 -----------------------------------------------------------------------------------
      0.71230      9.19833      8.89777         0.019866      0.025552     -0.004835
      6.77304      7.79599      7.86720         0.043070     -0.015458      0.033086
      1.31231      6.75039      7.75358        -0.034390     -0.001431      0.006686
      4.47217      7.21862      9.56917         0.002994      0.023735      0.031516
      1.82931      3.19763      8.92257        -0.023211      0.111747      0.125343
      6.62542      3.30480      8.93491        -0.007063      0.045929      0.097503
      4.59126      9.73583      8.28197         0.026937     -0.043361      0.058306
      4.23531      3.54196     10.17432        -0.019631      0.041575      0.022151
      0.07435      3.86134     11.02240         0.022193     -0.000764      0.016045
      6.15490     10.94626     10.88661         0.005458     -0.070310      0.062383
      2.26709     11.07228     10.95756        -0.015699     -0.079381      0.051454
      2.22239      2.41346     11.59925         0.037626      0.186051     -0.093074
      6.18637      2.49866     11.62599         0.115336     -0.058996     -0.029170
      0.02883      9.76307     11.72301         0.167870     -0.085706      0.135291
      4.20877      9.84353     12.34889         0.102065      0.067562     -0.074387
      4.03489      4.46171     13.04602        -0.017925      0.046034     -0.144748
     -1.89957     10.07339     13.67960         0.016696     -0.048425     -0.128084
      1.92346     10.17554     13.68026        -0.035083     -0.112782     -0.158897
      4.41683      7.38653     13.89354         0.020167      0.178835     -0.229357
      2.00942      6.18352     14.01975        -0.224259      0.044703     -0.084152
      6.21324      5.44301     14.47424         0.162893     -0.002114     -0.037179
      0.21661      4.22371     14.55687         0.086377     -0.102548      0.279051
      6.13735      1.51220     14.75667        -0.149589      0.131047      0.477423
      2.27502      1.53893     14.78054         0.253546      0.019506      0.378631
     -0.17107      7.16905     15.43508         0.059459     -0.123854      0.164446
     -0.01000      1.49810     15.93150        -0.023962      0.066149      0.015425
      3.92923      2.10323     17.08594         0.039059     -0.043746     -0.044039
      1.91267      9.13718     16.88204         0.018273     -0.078652      0.049940
      6.39429      9.11038     16.89109         0.004226     -0.027147      0.017871
      6.18066      0.51079     17.38892         0.014627      0.072332     -0.019001
      1.86512      0.57252     17.53182         0.018665      0.094853     -0.030147
      4.12736      7.85537     17.59106        -0.023902     -0.020604      0.004693
     -0.05614      7.94375     18.34223        -0.011148     -0.051188     -0.031896
      7.93021      2.29161     18.31287        -0.054272      0.003138     -0.038132
      2.29213      8.41252     19.58952         0.016592     -0.116383     -0.150906
      5.99303      8.45847     19.58493         0.002039     -0.070437     -0.084793
      6.33587      0.81876      9.51298         0.020007     -0.044153     -0.024688
      4.20360      1.68625     13.05869         0.080292      0.090750      0.056523
      0.01244     10.02637     15.42296        -0.194618     -0.106175     -0.018277
      6.08296     10.92746     18.80302        -0.014866      0.012153     -0.049669
      2.13503      0.57600      9.46710        -0.022272     -0.038704     -0.010443
      0.00654      1.73151     13.11965        -0.056342      0.033973     -0.079355
      4.20158      9.84599     15.30827         0.005066     -0.026913     -0.052195
      1.94500     11.04592     18.89968         0.006558      0.001841     -0.009306
      7.10346      6.66448     11.41396        -0.033700      0.024854     -0.032752
      2.63801      6.76837     11.06131        -0.161975     -0.011059      0.052863
      1.88650      5.03607     16.68160         0.121989      0.043915      0.006049
      5.88185      4.92449     16.93374         0.126824      0.021688     -0.011411
      4.58579      7.83359      7.63942         0.073288      0.015920     -0.019680
      0.03714      7.34872      9.10642         0.002991      0.014514     -0.021869
      6.20362      4.23849     10.62913        -0.022050     -0.108668     -0.058916
      2.16841      4.16559     10.60522        -0.057893     -0.116033     -0.075047
      2.15878      9.29905     11.89439        -0.326652     -0.052519     -0.159352
      6.21143      9.19068     11.89575         0.120173      0.181378      0.073640
     -0.18031      6.01382     13.80830        -0.080001      0.293561     -0.436994
      4.02495      5.61096     14.67698        -0.074404     -0.250604      0.310538
      1.92007      2.37757     16.59472         0.015880     -0.135074     -0.029963
      6.60202      2.35144     16.64167        -0.063008     -0.103728     -0.030410
      6.30040      7.40301     17.93995        -0.045789      0.035648     -0.045075
      2.01803      7.40899     17.90979        -0.035397      0.217975      0.021343
 -----------------------------------------------------------------------------------
    total drift:                               -0.009521     -0.012897     -0.041807
```

The slab's point 2, which is its lowest:

```
       N       E                     dE             d eps       ncg     rms          rms(c)
DAV:   1    -0.709970702431E+03   -0.70997E+03   -0.31447E-05  2400   0.622E-02    0.170E-01
DAV:   2    -0.709970704135E+03   -0.17032E-05   -0.14088E-05  2104   0.584E-02    0.135E-01
DAV:   3    -0.709970791367E+03   -0.87233E-04   -0.18969E-04  3760   0.105E-01    0.253E-02
DAV:   4    -0.709970792455E+03   -0.10879E-05   -0.33691E-05  2592   0.434E-02    0.264E-02
DAV:   5    -0.709970793385E+03   -0.92927E-06   -0.10407E-05  2208   0.371E-02
   1 F= -.70997079E+03 E0= -.70997079E+03  d E =-.152838E-64

  FREE ENERGIE OF THE ION-ELECTRON SYSTEM (eV)
  ---------------------------------------------------
  free  energy   TOTEN  =      -709.97079338 eV

  energy  without entropy=     -709.97079338  energy(sigma->0) =     -709.97079338

 dipolmoment           0.000000      0.000000     -0.345076 electrons x Angstroem

 POSITION                                       TOTAL-FORCE (eV/Angst)
 -----------------------------------------------------------------------------------
      0.77557      9.19382      8.90811        -0.001221     -0.013521     -0.003642
      6.81288      7.75229      7.93455         0.003097     -0.003971      0.005319
      1.28866      6.71390      7.75512        -0.015793      0.001383      0.013615
      4.43747      7.20435      9.64637         0.008010      0.005808     -0.014615
      1.76451      3.20893      8.94718         0.010615     -0.013160      0.007669
      6.60937      3.29624      8.95668        -0.000764     -0.002471      0.021422
      4.72202      9.70333      8.40632        -0.005937      0.001142      0.023180
      4.20666      3.59424     10.18657        -0.007510     -0.035126     -0.018531
      0.05544      3.84777     11.06898        -0.022879     -0.007747      0.004227
      6.16189     10.95490     10.91541         0.005587      0.000865      0.012596
      2.26274     11.06587     10.95723        -0.000261     -0.007869      0.005867
      2.22239      2.41346     11.59925         0.034715      0.073663     -0.056431
      6.18637      2.49866     11.62599         0.010661     -0.109151     -0.014336
      0.02883      9.76307     11.72301         0.160729     -0.084720      0.121996
      4.20877      9.84353     12.34889         0.068007      0.054353     -0.101113
      4.03489      4.46171     13.04602         0.001273      0.036245     -0.148028
     -1.89957     10.07339     13.67960         0.024939     -0.050712     -0.101598
      1.92346     10.17554     13.68026        -0.041201     -0.097909     -0.158037
      4.41683      7.38653     13.89354         0.036265      0.161419     -0.212380
      2.00942      6.18352     14.01975        -0.255074      0.084919     -0.161997
      6.21324      5.44301     14.47424         0.056478     -0.006287     -0.017820
      0.21661      4.22371     14.55687         0.099455     -0.063451      0.257788
      6.13735      1.51220     14.75667        -0.104292      0.082721      0.433106
      2.27502      1.53893     14.78054         0.200649     -0.077637      0.210389
     -0.17107      7.16905     15.43508         0.044649     -0.081273      0.174283
      0.00083      1.60296     15.98643        -0.024093     -0.029345     -0.008490
      4.00570      1.99317     16.95953         0.022406      0.004236     -0.004001
      1.91724      9.13946     16.86890        -0.000938      0.012217      0.007443
      6.41320      9.13753     16.86904        -0.008552     -0.004118     -0.001043
      6.17812      0.46563     17.34256         0.001011      0.012609     -0.018597
      1.88131      0.61139     17.56666        -0.005576     -0.017324      0.001809
      4.14380      7.85861     17.54092         0.026616      0.006926     -0.017411
     -0.04222      7.92132     18.30618        -0.011973      0.012350      0.011908
      7.73021      2.27193     18.39843        -0.056692     -0.002795      0.016940
      2.33055      8.38191     19.55514        -0.012641      0.006378      0.003660
      5.99730      8.45005     19.53754        -0.006393     -0.004987     -0.010665
      6.35689      0.79829      9.52575        -0.005386      0.000798      0.000769
      4.20360      1.68625     13.05869         0.085182      0.086552      0.055137
      0.01244     10.02637     15.42296        -0.155560     -0.088032     -0.039318
      6.06989     10.94403     18.77538        -0.002864      0.000422     -0.002618
      2.10971      0.55699      9.46191         0.013274      0.001824     -0.002220
      0.00654      1.73151     13.11965        -0.077632      0.047089      0.008318
      4.20158      9.84599     15.30827        -0.007791     -0.071872     -0.147466
      1.97751     11.02110     18.90162        -0.011107      0.011956     -0.002583
      7.05445      6.66305     11.42098         0.032800      0.013786     -0.024380
      2.50936      6.75279     11.11749        -0.049125     -0.004396      0.034794
      2.06509      5.03460     16.66869         0.061790      0.002687      0.020497
      6.08185      4.94297     16.92690         0.062898      0.016753     -0.014926
      4.63763      7.81705      7.72322         0.019918      0.000147      0.015265
      0.09357      7.34535      9.15959         0.006625     -0.007231     -0.011431
      6.18145      4.23865     10.63777        -0.001002     -0.002739      0.002361
      2.12330      4.16341     10.62183         0.015478      0.007413      0.001901
      2.15878      9.29905     11.89439        -0.327559     -0.017981     -0.072720
      6.21143      9.19068     11.89575         0.100623      0.163789      0.127284
     -0.18031      6.01382     13.80830        -0.004443      0.236104     -0.453645
      4.02495      5.61096     14.67698        -0.012486     -0.237175      0.237816
      1.97062      2.37813     16.58159        -0.018437      0.076050      0.006343
      6.52286      2.34021     16.65329         0.038033     -0.059491      0.020988
      6.29424      7.41684     17.88593         0.012867      0.024696      0.015541
      2.01569      7.40918     17.87632        -0.009469     -0.044809     -0.040193
 -----------------------------------------------------------------------------------
    total drift:                                0.002798     -0.006427      0.031948
```

For each point the relaxation's driver returned the following. Its force is the largest on a free atom, after the crystal's are taken off.

| Point | Energy (eV) | Work added back (eV) | Largest force (eV/Å) | Surface energy (J/m²) | Expected further fall (J/m²) | Electronic cycles |
| --- | --- | --- | --- | --- | --- | --- |
| 1 | −709.8706 | 0.0189 | 0.216 | 0.4327 | 0.0082 | 8 |
| 2 | −709.9708 | 0.0110 | 0.084 | 0.4235 | 0.0023 | 5 |

At the lowest point, γ = (E_slab + W − N e_crystal)/2A = (−709.9708 + (0.0110) − 60 × (−11.91520))/(2 × 93.68) = 0.02643 eV/Å², or 0.424 J/m². PET-MAD gave 0.394. The largest force on a held atom is 0.51 eV/Å. The relaxation ends here, since a further step is expected to gain under 0.004 J/m².

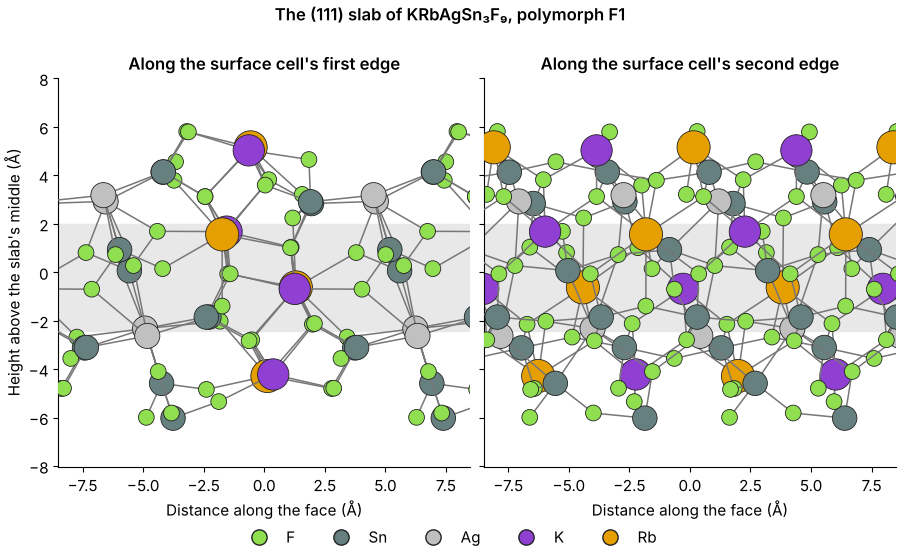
The (111) slab at its lowest point in DFT, seen edge on from two directions, with vacuum above and below. The grey band spans the atoms that were held where the crystal has them.

To test the thickness, the same cut is relaxed in PET-MAD with more repeats and a deeper skin of free atoms, in the cut's own symmetry. It returned:

| Atoms | Thickness (Å) | Energy (eV) | Crystal's energy per atom (eV) | γ (J/m²) |
| --- | --- | --- | --- | --- |
| 60 | 11.59 | −299.8072 | −5.073540 | 0.3938 |
| 90 | 17.45 | −452.1829 | −5.073540 | 0.3793 |
| 120 | 23.31 | −604.7346 | −5.073540 | 0.3498 |

The last repeat changes γ about as much as the one before, or more, so this test hasn't settled. The freed atoms may be relaxing as they would in the crystal, and not because of the face.

Once relaxed it has F outermost on top and Sn and F below. The atom that moved most is F 7, by 1.53 Å. The atoms are numbered in the order of VASP's output. In the table x and y lie in the face and z is the height above the slab's middle, all in Å. The move is from the atom's place in the crystal, and a positive outward move is away from the middle. Neighbours are counted out to the bonds' cutoffs.

| Atom | x | y | z | Move | Outward | Neighbours in the crystal, as cut and relaxed |
| --- | --- | --- | --- | --- | --- | --- |
| F 1 | 0.776 | 9.194 | −4.836 | 1.037 | −0.873 | 2, 2, 2 |
| F 2 | 6.813 | 7.752 | −5.810 | 0.703 | +0.227 | 3, 2, 2 |
| F 3 | 1.289 | 6.714 | −5.989 | 1.261 | +0.861 | 3, 3, 1 |
| F 4 | 4.437 | 7.204 | −4.098 | 1.482 | −0.948 | 2, 1, 3 |
| F 5 | 1.765 | 3.209 | −4.797 | 0.230 | −0.049 | 4, 2, 2 |
| F 6 | 6.609 | 3.296 | −4.788 | 0.165 | −0.034 | 4, 2, 2 |
| F 7 | 4.722 | 9.703 | −5.338 | 1.528 | +1.170 | 2, 2, 2 |
| F 8 | 4.207 | 3.594 | −3.558 | 0.090 | +0.080 | 3, 2, 2 |
| F 9 | 0.055 | 3.848 | −2.675 | 0.274 | −0.234 | 4, 4, 4 |
| F 10 | 6.162 | 10.955 | −2.829 | 0.034 | +0.031 | 4, 4, 4 |
| F 11 | 2.263 | 11.066 | −2.787 | 0.059 | +0.050 | 4, 4, 4 |
| F 12 | 2.222 | 2.413 | −2.145 | held |  | 4, 4, 4 |
| F 13 | 6.186 | 2.499 | −2.118 | held |  | 4, 4, 4 |
| F 14 | 0.029 | 9.763 | −2.021 | held |  | 4, 4, 4 |
| F 15 | 4.209 | 9.844 | −1.395 | held |  | 3, 3, 3 |
| F 16 | 4.035 | 4.462 | −0.698 | held |  | 2, 2, 3 |
| F 17 | −1.900 | 10.073 | −0.065 | held |  | 4, 4, 4 |
| F 18 | 1.923 | 10.176 | −0.064 | held |  | 4, 4, 4 |
| F 19 | 4.417 | 7.387 | 0.149 | held |  | 2, 2, 2 |
| F 20 | 2.009 | 6.184 | 0.275 | held |  | 3, 3, 4 |
| F 21 | 6.213 | 5.443 | 0.730 | held |  | 3, 3, 4 |
| F 22 | 0.217 | 4.224 | 0.813 | held |  | 2, 2, 3 |
| F 23 | 6.137 | 1.512 | 1.012 | held |  | 4, 4, 4 |
| F 24 | 2.275 | 1.539 | 1.036 | held |  | 4, 4, 4 |
| F 25 | −0.171 | 7.169 | 1.691 | held |  | 2, 2, 3 |
| F 26 | 0.001 | 1.603 | 2.242 | 0.235 | −0.139 | 3, 3, 3 |
| F 27 | 4.006 | 1.993 | 3.215 | 0.368 | +0.266 | 4, 4, 2 |
| F 28 | 1.917 | 9.139 | 3.125 | 0.091 | +0.064 | 4, 4, 4 |
| F 29 | 6.413 | 9.138 | 3.125 | 0.102 | +0.004 | 4, 4, 4 |
| F 30 | 6.178 | 0.466 | 3.598 | 0.290 | −0.115 | 4, 4, 4 |
| F 31 | 1.881 | 0.611 | 3.822 | 0.143 | +0.082 | 4, 4, 4 |
| F 32 | 4.144 | 7.859 | 3.797 | 0.113 | −0.040 | 4, 4, 3 |
| F 33 | −0.042 | 7.921 | 4.562 | 0.139 | +0.099 | 3, 2, 2 |
| F 34 | −0.667 | 2.272 | 4.654 | 0.795 | −0.506 | 2, 1, 2 |
| F 35 | 2.331 | 8.382 | 5.811 | 0.154 | +0.017 | 4, 2, 2 |
| F 36 | 5.997 | 8.450 | 5.793 | 0.171 | −0.001 | 4, 2, 2 |
| K 37 | 6.357 | 0.798 | −4.219 | 0.096 | +0.039 | 7, 5, 5 |
| K 38 | 4.204 | 1.686 | −0.686 | held |  | 7, 7, 7 |
| K 39 | 0.012 | 10.026 | 1.679 | held |  | 7, 7, 7 |
| K 40 | 6.070 | 10.944 | 5.031 | 0.254 | −0.142 | 7, 5, 5 |
| Rb 41 | 2.110 | 0.557 | −4.282 | 0.036 | −0.012 | 9, 6, 6 |
| Rb 42 | 0.007 | 1.732 | −0.625 | held |  | 9, 9, 9 |
| Rb 43 | 4.202 | 9.846 | 1.564 | held |  | 9, 9, 9 |
| Rb 44 | 1.978 | 11.021 | 5.157 | 0.127 | −0.076 | 9, 5, 5 |
| Ag 45 | −1.343 | 6.663 | −2.323 | 0.255 | −0.109 | 6, 6, 8 |
| Ag 46 | 2.509 | 6.753 | −2.627 | 0.717 | +0.231 | 6, 6, 6 |
| Ag 47 | 2.065 | 5.035 | 2.924 | 1.140 | −0.502 | 6, 5, 6 |
| Ag 48 | 6.082 | 4.943 | 3.183 | 0.289 | −0.280 | 6, 4, 4 |
| Sn 49 | 4.638 | 7.817 | −6.021 | 0.662 | +0.227 | 6, 4, 3 |
| Sn 50 | 0.094 | 7.345 | −4.585 | 0.447 | −0.341 | 6, 5, 5 |
| Sn 51 | 6.181 | 4.239 | −3.107 | 0.078 | +0.062 | 5, 5, 5 |
| Sn 52 | 2.123 | 4.163 | −3.122 | 0.091 | +0.082 | 5, 5, 5 |
| Sn 53 | 2.159 | 9.299 | −1.850 | held |  | 5, 5, 5 |
| Sn 54 | 6.211 | 9.191 | −1.849 | held |  | 5, 5, 5 |
| Sn 55 | −0.180 | 6.014 | 0.064 | held |  | 6, 6, 5 |
| Sn 56 | 4.025 | 5.611 | 0.933 | held |  | 6, 6, 6 |
| Sn 57 | 1.971 | 2.378 | 2.837 | 0.075 | +0.023 | 5, 5, 5 |
| Sn 58 | 6.523 | 2.340 | 2.909 | 0.193 | +0.091 | 5, 5, 5 |
| Sn 59 | 6.294 | 7.417 | 4.142 | 0.154 | +0.133 | 5, 5, 5 |
| Sn 60 | 2.016 | 7.409 | 4.132 | 0.136 | +0.122 | 5, 5, 5 |

These are the cut slab's bonds that have an atom within 2 Å of the outermost ones, with the same pairs of atoms after relaxing.

| Bond | Count | Mean and range as cut (Å) | Relaxed (Å) |
| --- | --- | --- | --- |
| Ag–F | 1 | 2.793 (2.79) | 3.577 (3.58) |
| Sn–Ag | 4 | 2.864 (2.64 to 3.31) | 2.814 (2.66 to 3.17) |
| K–F | 11 | 2.690 (2.57 to 2.86) | 2.610 (2.54 to 2.77) |
| Rb–F | 11 | 2.863 (2.77 to 3.02) | 2.778 (2.66 to 2.99) |
| Sn–F | 18 | 2.088 (1.98 to 2.29) | 2.136 (1.95 to 3.53) |

No surface stress is taken from this slab, since a held atom is under more than 0.5 eV/Å or has lost a neighbour.

By Tersoff and Hamann's rule, an STM's current follows the density of the states between the Fermi level and the bias, at the tip. The tip is set to follow the density that those states have on average 2.5 Å above the outermost atom, or 8 times their largest near 5 Å if that is more. From VASP's partial densities the program returned:

| States | Window on the slab's zero (eV) | Levels in it | Density followed (e/Å³) | Lowest and highest tip (Å) | Corrugation (Å) |
| --- | --- | --- | --- | --- | --- |
| filled | −3.14 to −2.63 | 10 | 1.68e−05 | −1.10 and 2.00 | at least 3.10 |
| empty | 0.37 to 0.88 | 13 | 2.93e−05 | 1.51 and 3.06 | 1.55 |

The tip is kept between −2.0 and 5 Å. An image that rests on few levels depends on the k-mesh. A crystal with a gap would have to be doped, or be a thin film on a conductor, to be imaged.

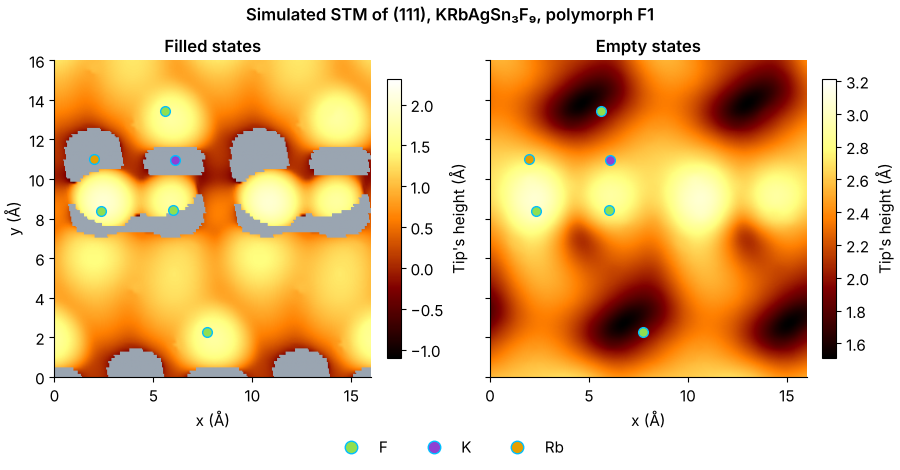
The (111) slab's upper side in a simulated constant-current STM, from its filled and empty states within 0.5 eV of the gap. Heights are from the outermost atom, and the atoms within 1.2 Å of that are marked in the left half. In the grey areas the tip came within 1.5 Å of an atom, or within 0.15 Å of its lowest allowed height, before it reached that current, and gaps of under about 1 Å between such areas are grey too.

### What the slabs give

| Face | DFT (J/m²) | PET-MAD (J/m²) | Ratio | 2γ in DFT (meV/Å²) |
| --- | --- | --- | --- | --- |
| (001) | 0.258 | 0.263 | 0.98 | 32.2 |
| (010) | 0.392 | 0.347 | 1.13 | 48.9 |
| (111) | 0.424 | 0.394 | 1.08 | 52.9 |

The errors of (001) in J/m² are 0.000 for further relaxation, 0.004 for the thickness and 0.000 for the mesh, which combine as √(0.000² + 0.004² + 0.000²) = 0.004 (rounded up to 0.01). The errors of (010) in J/m² are 0.002 for further relaxation, 0.032 for the thickness and 0.000 for the mesh, which combine as √(0.002² + 0.032² + 0.000²) = 0.032. The errors of (111) in J/m² are 0.002 for further relaxation, 0.044 for the thickness and 0.000 for the mesh, which combine as √(0.002² + 0.044² + 0.000²) = 0.044. The mesh's was found on (001), and is taken for every face. The error bars cover further relaxation, the thickness and the mesh. They don't cover the functional's own error.

The least work that parts the crystal along (001) is that of making two faces, 2γ = 0.516 J/m². A real crack takes more.

### Other orderings of this polymorph

Each of these is ranked in the same way, and the faces below are calculated in DFT. Its indices refer to its own conventional cell, so they needn't name the same plane.

#### F1-3

It stands for 20% of the weight, and its P1 cell has a = 7.431, b = 7.440 and c = 11.240 Å, α = 70.7°, β = 83.1° and γ = 69.0°. In PET-MAD its faces have (001) 0.259, (100) 0.367, (011) 0.373, (010) 0.376, (0 1 −1) 0.394, (−2 2 1) 0.408, (110) 0.414, (111) 0.421, (012) 0.433, (0 2 −1) 0.459, (101) 0.462 and (1 0 −1) 0.474 J/m².

##### The (001) face of F1-3

The slab has 60 atoms in 2 repeats of the crystal, and as cut is 19.1 Å thick between its outermost atoms, with 15.9 Å of vacuum. Its surface cell is 7.431 by 7.440 Å at 69.0°, with an area of 51.63 Å², and its k-mesh is 3×3×1. The cut breaks 4 K–F bonds and 4 Rb–F bonds in each surface cell. For speed the projectors are applied in real space, here and in the crystal's run. Its two sides differ, so a dipole correction is applied, and the energy is the mean of the two. The 24 atoms nearest the middle are held.

The crystal itself is calculated first, in a cell with the same surface vectors and a 3×3×2 mesh, so that errors of the mesh cancel. VASP printed:

```
  FREE ENERGIE OF THE ION-ELECTRON SYSTEM (eV)
  ---------------------------------------------------
  free  energy   TOTEN  =      -357.43574988 eV

  energy  without entropy=     -357.43574988  energy(sigma->0) =     -357.43574988

 POSITION                                       TOTAL-FORCE (eV/Angst)
 -----------------------------------------------------------------------------------
      7.63325      7.87758      5.52158         0.002604     -0.007315      0.006102
      1.09313      0.69282      2.01531        -0.004806     -0.000067     -0.002282
      9.14820      6.43917      3.72556        -0.005164      0.006460      0.009616
      8.25966      3.25429      1.29012        -0.009034     -0.006136      0.018824
      6.07324      1.44194      1.27230         0.004935      0.008594      0.012517
      3.58335      5.04483      9.20155         0.012541     -0.002989     -0.010610
      3.77701      7.61585      8.58804        -0.006798     -0.000941      0.006692
      9.29370      6.20387      6.85777        -0.009118     -0.008615     -0.005150
      6.11039      6.47957      9.16084        -0.007904     -0.008011     -0.003201
      2.06673      4.10100      5.08845         0.018187      0.005622     -0.005749
      5.78095      3.89296      2.29483        -0.000691      0.000687      0.000858
      2.98851      1.83253      3.81830        -0.001205     -0.001029      0.001054
      6.07719      6.49146      1.43271        -0.007887     -0.007432      0.005853
      3.54288      5.06719      1.42772         0.006742      0.001460      0.012376
      8.76386      8.36895      9.30549         0.007013      0.013331     -0.013986
      5.81468      3.88025      8.30776         0.003082      0.000589     -0.002990
      5.47658      9.01175      6.80438        -0.015374     -0.000705     -0.005034
      8.29092      3.23775      9.32465        -0.011303     -0.008144     -0.017435
      8.58022      5.80803      9.55039        -0.002286     -0.000791     -0.003336
      8.54157      5.82361      1.04896        -0.001640     -0.000659      0.001706
      3.46299      2.32830      1.05249         0.001600      0.000234      0.002394
      6.15512      9.25297      9.55743         0.001655      0.000968      0.000057
      7.32345      2.68000      5.29975        -0.032277      0.027211      0.003765
      5.48833      5.03751      5.29726         0.019301     -0.012476      0.004906
      8.12082      5.78784      5.30286        -0.005158     -0.005172     -0.004205
      4.75600      5.87274      7.80204         0.001740      0.005813      0.009060
      7.19533      2.28672      2.68325         0.002622     -0.007962     -0.013586
      3.86762      2.81242      5.30114         0.026201      0.000511     -0.001134
      9.90633      9.22739      7.91548         0.005051     -0.000951      0.002542
      4.73531      5.90537      2.80845         0.007368      0.007913     -0.009626
 -----------------------------------------------------------------------------------
    total drift:                               -0.002179      0.000387      0.002711
```

Its 30 atoms have −357.4357 eV, or −11.91452 eV each, and its largest force is 0.042 eV/Å. Those leftover forces are taken off the slab's, and the work that they do is added back to its energy, so that only the face moves the atoms.

The slab's point 1:

```
       N       E                     dE             d eps       ncg     rms          rms(c)
DAV:   1    -0.713100197905E+03   -0.71310E+03   -0.10915E+01  6040   0.361E+01    0.304E+00
DAV:   2    -0.713214278069E+03   -0.11408E+00   -0.17266E+00  6904   0.811E+00    0.395E+00
DAV:   3    -0.713234783474E+03   -0.20505E-01   -0.17758E-01  7040   0.193E+00    0.493E+00
DAV:   4    -0.713195300572E+03    0.39483E-01   -0.99323E-02  7000   0.386E+00    0.684E+00
DAV:   5    -0.713195794754E+03   -0.49418E-03   -0.52123E-02  6984   0.136E+00    0.861E+00
DAV:   6    -0.713211500360E+03   -0.15706E-01   -0.74661E-02  6752   0.225E+00    0.133E+01
DAV:   7    -0.713222208671E+03   -0.10708E-01   -0.31544E-02  6872   0.108E+00    0.151E+01
DAV:   8    -0.713212533760E+03    0.96749E-02   -0.24403E-02  6888   0.163E+00    0.152E+01
DAV:   9    -0.713205778145E+03    0.67556E-02   -0.13889E-01  6592   0.244E+00    0.303E+01
DAV:  10    -0.713209129150E+03   -0.33510E-02   -0.64356E-02  6720   0.198E+00    0.264E+01
DAV:  11    -0.713209047152E+03    0.81998E-04   -0.39973E-02  6872   0.118E+00    0.230E+01
DAV:  12    -0.713209630957E+03   -0.58381E-03   -0.55456E-03  7040   0.480E-01    0.224E+01
DAV:  13    -0.713215151719E+03   -0.55208E-02   -0.18254E-03  6432   0.514E-01    0.235E+01
DAV:  14    -0.713206107485E+03    0.90442E-02   -0.21910E-02  5920   0.136E+00    0.181E+01
DAV:  15    -0.713199219339E+03    0.68881E-02   -0.76529E-02  6488   0.187E+00    0.578E+00
DAV:  16    -0.713200414096E+03   -0.11948E-02   -0.27759E-02  6928   0.842E-01    0.488E+00
DAV:  17    -0.713200004225E+03    0.40987E-03   -0.15867E-02  6792   0.597E-01    0.807E-01
DAV:  18    -0.713201097815E+03   -0.10936E-02   -0.65073E-03  6840   0.354E-01    0.773E-01
DAV:  19    -0.713201465641E+03   -0.36783E-03   -0.27196E-03  6264   0.155E-01    0.395E-01
DAV:  20    -0.713201661477E+03   -0.19584E-03   -0.15125E-03  5528   0.121E-01    0.633E-01
DAV:  21    -0.713201414124E+03    0.24735E-03   -0.11471E-03  4488   0.114E-01    0.145E+00
DAV:  22    -0.713200498871E+03    0.91525E-03   -0.21118E-03  5904   0.304E-01    0.262E+00
DAV:  23    -0.713200205617E+03    0.29325E-03   -0.10467E-03  5704   0.137E-01    0.331E+00
DAV:  24    -0.713199927089E+03    0.27853E-03   -0.89689E-04  5216   0.197E-01    0.434E+00
DAV:  25    -0.713200361326E+03   -0.43424E-03   -0.98593E-04  5800   0.169E-01    0.525E+00
DAV:  26    -0.713200431352E+03   -0.70026E-04   -0.46915E-04  4400   0.991E-02    0.558E+00
DAV:  27    -0.713200437072E+03   -0.57204E-05   -0.19090E-04  2856   0.107E-01    0.550E+00
DAV:  28    -0.713200515805E+03   -0.78733E-04   -0.40179E-04  5248   0.122E-01    0.484E+00
DAV:  29    -0.713200483743E+03    0.32062E-04   -0.18550E-04  3600   0.819E-02    0.393E+00
DAV:  30    -0.713200446490E+03    0.37253E-04   -0.19506E-04  4088   0.719E-02    0.322E+00
DAV:  31    -0.713200104525E+03    0.34196E-03   -0.15357E-04  2808   0.897E-02    0.229E+00
DAV:  32    -0.713200006549E+03    0.97977E-04   -0.34705E-04  3536   0.820E-02    0.955E-01
DAV:  33    -0.713200279804E+03   -0.27326E-03   -0.47818E-04  3976   0.924E-02    0.383E-01
DAV:  34    -0.713200657340E+03   -0.37754E-03   -0.32298E-04  3136   0.994E-02    0.707E-01
DAV:  35    -0.713201124729E+03   -0.46739E-03   -0.46938E-04  4888   0.134E-01    0.916E-01
DAV:  36    -0.713201177461E+03   -0.52732E-04   -0.17009E-04  3616   0.798E-02    0.746E-01
DAV:  37    -0.713201336584E+03   -0.15912E-03   -0.19692E-04  4552   0.934E-02    0.338E-01
DAV:  38    -0.713201389174E+03   -0.52590E-04   -0.93697E-05  3544   0.583E-02    0.373E-02
DAV:  39    -0.713201425350E+03   -0.36175E-04   -0.15417E-05  2744   0.530E-02    0.495E-02
DAV:  40    -0.713201590461E+03   -0.16511E-03   -0.30968E-05  2824   0.508E-02    0.208E-02
DAV:  41    -0.713201612852E+03   -0.22391E-04   -0.21442E-05  2816   0.505E-02    0.285E-02
DAV:  42    -0.713201651087E+03   -0.38235E-04   -0.13607E-05  2600   0.422E-02    0.125E-02
DAV:  43    -0.713201673063E+03   -0.21976E-04   -0.15759E-05  2624   0.426E-02    0.566E-02
DAV:  44    -0.713201678277E+03   -0.52144E-05   -0.11208E-05  2584   0.461E-02
   1 F= -.71320168E+03 E0= -.71320168E+03  d E =-.427100E-28

  FREE ENERGIE OF THE ION-ELECTRON SYSTEM (eV)
  ---------------------------------------------------
  free  energy   TOTEN  =      -713.20167828 eV

  energy  without entropy=     -713.20167828  energy(sigma->0) =     -713.20167828

 dipolmoment           0.000000      0.000000      0.005333 electrons x Angstroem

 POSITION                                       TOTAL-FORCE (eV/Angst)
 -----------------------------------------------------------------------------------
      6.04771      1.40237      8.16048         0.049810      0.023793      0.053102
      8.34846      3.24195      8.14233        -0.041936     -0.035814      0.094248
      3.54557      5.01626      8.26436         0.035556      0.031439      0.027594
      6.11433      6.53255      8.21516        -0.030879     -0.035726      0.029704
      1.09379      0.65624      8.88191        -0.008988      0.016762      0.031193
      5.86594      3.93594      9.03400         0.020751     -0.018442      0.060496
      9.11189      6.40280     10.65356        -0.005148      0.010474      0.036401
      3.02443      1.90415     10.64713        -0.005576     -0.001725      0.040452
      1.99719      4.06326     12.02031         0.036018      0.012276     -0.005220
      4.94519      0.94845     12.40731         0.009264     -0.020898      0.013099
      2.81429      2.06450     13.70542        -0.028695     -0.019216     -0.008244
      9.29370      6.20387     13.75881        -0.056981      0.007023     -0.001008
      5.81468      3.88025     15.20880        -0.016382      0.060897     -0.016781
      1.11472      0.66860     15.48908         0.000911     -0.001255      0.012386
      6.11039      6.47957     16.06188        -0.005144     -0.012368     -0.024072
      3.58335      5.04483     16.10259         0.012768     -0.003463     -0.004022
      6.10157      1.42170     16.20653        -0.007932     -0.001964      0.024759
      8.29092      3.23775     16.22569        -0.006516     -0.003826     -0.021515
      7.43281      4.90426     18.77973        -0.007723     -0.003853     -0.021772
      9.61922      6.71661     18.79754        -0.005146     -0.000342      0.020119
      2.24016      1.58226     18.93514         0.010015     -0.000641      0.017570
      4.77447      3.00653     18.94014        -0.008109     -0.010516      0.020096
      2.45270      4.15515     19.52274         0.002786      0.001314     -0.003247
      4.47822      0.40803     19.80226        -0.023139      0.062492      0.014777
      7.84547      2.95425     21.23298        -0.019818     -0.020425      0.014062
      4.34807      5.29485     21.32573        -0.029225      0.014673      0.023437
      0.70497      0.58344     22.59477         0.031130      0.015844     -0.015227
      6.31417      4.41183     23.01131         0.014414     -0.015996     -0.002832
      4.22569      5.58466     24.37597        -0.023962      0.002346     -0.046410
      7.94226      2.69519     24.35025        -0.014621     -0.004293     -0.051624
      4.58788      0.43021     25.97431         0.030023     -0.018950     -0.063687
      2.49286      4.10867     26.12650        -0.022760      0.013988     -0.032542
      4.85940      3.03631     26.77442        -0.037344     -0.039734     -0.038082
      2.29353      1.52865     26.79983         0.049710      0.040196     -0.049649
      7.43583      4.83662     26.80675         0.070188      0.033512     -0.065119
      9.73287      6.68734     26.89107        -0.051981     -0.042361     -0.105031
      8.56409      5.80253      8.13732         0.002786     -0.001927      0.011740
      8.58022      5.80803     16.45143         0.000875      0.002696      0.008250
      7.23884      2.33869     18.55639         0.000479      0.002147     -0.007283
      7.30515      2.29744     26.88837        -0.001804     -0.003895     -0.011137
      3.48617      2.31105      7.91893         0.009071      0.004192      0.020853
      3.49283      2.30572     16.45847         0.006031      0.000416     -0.005772
      4.82256      5.79062     18.55992         0.006265      0.000461      0.003189
      4.88484      5.76159     27.07547         0.006374      0.001667     -0.003013
      5.42101      5.09179     12.14632         0.030879     -0.027408     -0.002582
      7.18771      2.62398     12.15892        -0.020536      0.045062     -0.020969
      4.11957      1.61044     22.85979         0.030558     -0.026489      0.009876
      8.56602      6.10301     22.84725        -0.027008      0.035654      0.023797
      7.23441      2.28092      9.50093        -0.008166     -0.000769     -0.121333
      4.80914      5.85245      9.57654        -0.033827      0.014090     -0.099832
      3.83389      2.84513     12.19840         0.012465     -0.019238     -0.053054
      8.07614      5.78195     12.23946         0.045766     -0.014054     -0.026900
      4.75600      5.87274     14.70308        -0.004165     -0.011816     -0.025291
      7.24404      2.28014     14.81652         0.002525      0.001051     -0.168286
      8.55490      5.74905     20.19067         0.001633      0.002651      0.154604
      3.43259      2.42045     20.31588         0.002196     -0.009454      0.019118
      5.20020      6.30613     22.80261         0.014312     -0.026414      0.046570
      6.77394      2.30504     22.78213         0.046752     -0.014147      0.019243
      3.52776      2.33827     25.44462        -0.030741      0.012800      0.118238
      8.64869      5.73876     25.50109        -0.008058     -0.002497      0.152564
 -----------------------------------------------------------------------------------
    total drift:                                0.005733     -0.008546      0.011616
```

The slab's point 2, which is its lowest:

```
       N       E                     dE             d eps       ncg     rms          rms(c)
DAV:   1    -0.713220585823E+03   -0.71322E+03   -0.64845E-05  3096   0.844E-02    0.775E-01
DAV:   2    -0.713220356900E+03    0.22892E-03   -0.19458E-04  3808   0.124E-01    0.628E-01
DAV:   3    -0.713220339450E+03    0.17450E-04   -0.24622E-03  5104   0.337E-01    0.155E-01
DAV:   4    -0.713220257617E+03    0.81834E-04   -0.79647E-04  4880   0.257E-01    0.128E-01
DAV:   5    -0.713220403690E+03   -0.14607E-03   -0.22920E-04  4200   0.921E-02    0.534E-02
DAV:   6    -0.713220389882E+03    0.13808E-04   -0.59183E-05  3496   0.900E-02    0.365E-02
DAV:   7    -0.713220457864E+03   -0.67982E-04   -0.32111E-05  2976   0.469E-02    0.557E-03
DAV:   8    -0.713220459655E+03   -0.17905E-05   -0.13195E-05  2800   0.461E-02
   1 F= -.71322046E+03 E0= -.71322046E+03  d E =-.403077E-26

  FREE ENERGIE OF THE ION-ELECTRON SYSTEM (eV)
  ---------------------------------------------------
  free  energy   TOTEN  =      -713.22045965 eV

  energy  without entropy=     -713.22045965  energy(sigma->0) =     -713.22045965

 dipolmoment           0.000000      0.000000     -0.000799 electrons x Angstroem

 POSITION                                       TOTAL-FORCE (eV/Angst)
 -----------------------------------------------------------------------------------
      6.06145      1.40285      8.16530         0.013522      0.010952      0.029130
      8.34973      3.25936      8.18918        -0.008173     -0.000974      0.017570
      3.55740      5.03046      8.24233         0.011602      0.008446      0.036083
      6.11953      6.51376      8.23966        -0.005000     -0.012254      0.013644
      1.10117      0.66754      8.88887         0.001492     -0.004645      0.011355
      5.83985      3.90639      9.08595         0.000835      0.007330     -0.006206
      9.13505      6.41373     10.65312        -0.004043      0.008756      0.014343
      3.01272      1.86870     10.67735         0.002567      0.000414      0.009778
      2.03300      4.07598     12.00758         0.025361      0.008426     -0.002707
      4.95406      0.93121     12.41633         0.002245     -0.000092      0.009468
      2.81429      2.06450     13.70542        -0.010680     -0.014040     -0.007604
      9.29370      6.20387     13.75881        -0.019479     -0.009659      0.025987
      5.81468      3.88025     15.20880        -0.008084      0.039443     -0.015413
      1.11472      0.66860     15.48908        -0.003079      0.001106      0.011422
      6.11039      6.47957     16.06188        -0.001142     -0.010949     -0.012186
      3.58335      5.04483     16.10259         0.010944     -0.004773     -0.006490
      6.10157      1.42170     16.20653        -0.001494      0.001001      0.012949
      8.29092      3.23775     16.22569        -0.006359     -0.005151     -0.020035
      7.43281      4.90426     18.77973        -0.002671     -0.002050     -0.011634
      9.61922      6.71661     18.79754        -0.005860     -0.001467      0.023686
      2.24016      1.58226     18.93514         0.008273     -0.001617      0.014918
      4.77447      3.00653     18.94014        -0.003133     -0.008829      0.012244
      2.45270      4.15515     19.52274         0.000541      0.003314     -0.002674
      4.47822      0.40803     19.80226        -0.012351      0.042132      0.013541
      7.84547      2.95425     21.23298         0.002958     -0.011618     -0.024371
      4.34807      5.29485     21.32573        -0.013771     -0.003484      0.008219
      0.73320      0.59258     22.58568         0.020001      0.006723     -0.009044
      6.31636      4.39442     23.01371         0.000857     -0.005728      0.003965
      4.20709      5.56509     24.35328        -0.012412     -0.003246     -0.009817
      7.96927      2.69976     24.33943        -0.001805     -0.011477     -0.008123
      4.57719      0.40773     25.93027         0.000202      0.003152      0.006187
      2.49658      4.11127     26.11659         0.000213     -0.008591     -0.002984
      4.86396      3.02075     26.75378        -0.009251     -0.012041     -0.018709
      2.30395      1.53521     26.80060         0.016766      0.000053     -0.028637
      7.45157      4.83430     26.80817         0.011037      0.013265     -0.025175
      9.73884      6.69662     26.84845        -0.008525     -0.005753     -0.022916
      8.57348      5.80940      8.13976         0.000864     -0.001852      0.009934
      8.58022      5.80803     16.45143         0.001292      0.001640      0.005964
      7.23884      2.33869     18.55639         0.002114      0.001530     -0.006537
      7.31279      2.29810     26.87257        -0.001195     -0.001857     -0.013666
      3.48908      2.30904      7.96392         0.003962      0.000793      0.005939
      3.49283      2.30572     16.45847         0.006635     -0.000093     -0.005994
      4.82256      5.79062     18.55992         0.006803      0.000197      0.006558
      4.89008      5.75730     27.04663         0.001905      0.000430     -0.006910
      5.44541      5.07155     12.15014        -0.009759      0.011321     -0.006064
      7.23098      2.64111     12.16592        -0.058477      0.006113      0.001724
      4.14318      1.58719     22.85332        -0.013978      0.012992      0.011127
      8.59226      6.10336     22.84292        -0.046457      0.021651      0.007933
      7.22966      2.27739      9.51977        -0.001063     -0.028539     -0.012765
      4.79100      5.85583      9.58759         0.019888     -0.005665     -0.013491
      3.85273      2.82532     12.20023         0.033999     -0.004930     -0.002584
      8.09768      5.77261     12.22899        -0.009572      0.004939     -0.005934
      4.75600      5.87274     14.70308         0.009353     -0.016624     -0.065113
      7.24404      2.28014     14.81652         0.004355     -0.001198     -0.138981
      8.55490      5.74905     20.19067         0.005244     -0.000388      0.129920
      3.43259      2.42045     20.31588         0.012119     -0.014894      0.056093
      5.21560      6.28769     22.80461         0.025733      0.004068      0.001976
      6.79370      2.28923     22.78457         0.003436      0.005329     -0.003695
      3.51921      2.34068     25.43023         0.009945     -0.000233      0.014322
      8.64514      5.73057     25.48762         0.000749     -0.010802     -0.009516
 -----------------------------------------------------------------------------------
    total drift:                               -0.095147      0.028288     -0.005228
```

For each point the relaxation's driver returned the following. Its force is the largest on a free atom, after the crystal's are taken off.

| Point | Energy (eV) | Work added back (eV) | Largest force (eV/Å) | Surface energy (J/m²) | Expected further fall (J/m²) | Electronic cycles |
| --- | --- | --- | --- | --- | --- | --- |
| 1 | −713.2017 | −0.0075 | 0.151 | 0.2579 | 0.0018 | 44 |
| 2 | −713.2205 | −0.0036 | 0.042 | 0.2556 | 0.0007 | 8 |

At the lowest point, γ = (E_slab + W − N e_crystal)/2A = (−713.2205 + (−0.0036) − 60 × (−11.91452))/(2 × 51.63) = 0.01595 eV/Å², or 0.256 J/m². PET-MAD gave 0.259. The largest force on a held atom is 0.14 eV/Å. The relaxation ends here, since a further step is expected to gain under 0.004 J/m².

To test the thickness, the same cut is relaxed in PET-MAD with more repeats and a deeper skin of free atoms, in the cut's own symmetry. It returned:

| Atoms | Thickness (Å) | Energy (eV) | Crystal's energy per atom (eV) | γ (J/m²) |
| --- | --- | --- | --- | --- |
| 60 | 19.11 | −302.7405 | −5.073458 | 0.2587 |
| 90 | 29.72 | −454.9562 | −5.073458 | 0.2568 |
| 120 | 40.33 | −607.1761 | −5.073458 | 0.2543 |

Once relaxed it has Rb, K and F outermost. The atom that moved most is K 37, by 0.19 Å. The atoms are numbered in the order of VASP's output. In the table x and y lie in the face and z is the height above the slab's middle, all in Å. The move is from the atom's place in the crystal, and a positive outward move is away from the middle. Neighbours are counted out to the bonds' cutoffs.

| Atom | x | y | z | Move | Outward | Neighbours in the crystal, as cut and relaxed |
| --- | --- | --- | --- | --- | --- | --- |
| F 1 | 6.061 | 1.403 | −9.342 | 0.042 | +0.008 | 4, 3, 3 |
| F 2 | 8.350 | 3.259 | −9.318 | 0.090 | +0.002 | 4, 3, 3 |
| F 3 | 3.557 | 5.030 | −9.265 | 0.095 | +0.086 | 4, 3, 3 |
| F 4 | 6.120 | 6.514 | −9.268 | 0.106 | +0.094 | 4, 3, 3 |
| F 5 | 1.101 | 0.668 | −8.619 | 0.038 | +0.027 | 3, 3, 3 |
| F 6 | 5.840 | 3.906 | −8.421 | 0.125 | +0.110 | 3, 3, 3 |
| F 7 | 9.135 | 6.414 | −6.854 | 0.039 | −0.027 | 2, 2, 2 |
| F 8 | 3.013 | 1.869 | −6.830 | 0.060 | +0.042 | 2, 2, 2 |
| F 9 | 2.033 | 4.076 | −5.500 | 0.046 | −0.018 | 3, 3, 3 |
| F 10 | 4.954 | 0.931 | −5.091 | 0.018 | +0.006 | 3, 3, 3 |
| F 11 | 2.814 | 2.064 | −3.802 | held |  | 2, 2, 2 |
| F 12 | 9.294 | 6.204 | −3.749 | held |  | 2, 2, 2 |
| F 13 | 5.815 | 3.880 | −2.299 | held |  | 3, 3, 3 |
| F 14 | 1.115 | 0.669 | −2.018 | held |  | 3, 3, 3 |
| F 15 | 6.110 | 6.480 | −1.446 | held |  | 4, 4, 4 |
| F 16 | 3.583 | 5.045 | −1.405 | held |  | 4, 4, 4 |
| F 17 | 6.102 | 1.422 | −1.301 | held |  | 4, 4, 4 |
| F 18 | 8.291 | 3.238 | −1.282 | held |  | 4, 4, 4 |
| F 19 | 7.433 | 4.904 | 1.272 | held |  | 4, 4, 4 |
| F 20 | 9.619 | 6.717 | 1.290 | held |  | 4, 4, 4 |
| F 21 | 2.240 | 1.582 | 1.428 | held |  | 4, 4, 4 |
| F 22 | 4.774 | 3.007 | 1.433 | held |  | 4, 4, 4 |
| F 23 | 2.453 | 4.155 | 2.015 | held |  | 3, 3, 3 |
| F 24 | 4.478 | 0.408 | 2.295 | held |  | 3, 3, 3 |
| F 25 | 7.845 | 2.954 | 3.726 | held |  | 2, 2, 2 |
| F 26 | 4.348 | 5.295 | 3.818 | held |  | 2, 2, 2 |
| F 27 | 0.733 | 0.593 | 5.078 | 0.040 | −0.010 | 3, 3, 3 |
| F 28 | 6.316 | 4.394 | 5.506 | 0.021 | −0.015 | 3, 3, 3 |
| F 29 | 4.207 | 5.565 | 6.846 | 0.065 | +0.041 | 2, 2, 2 |
| F 30 | 7.969 | 2.700 | 6.832 | 0.039 | −0.026 | 2, 2, 2 |
| F 31 | 4.577 | 0.408 | 8.423 | 0.133 | +0.115 | 3, 3, 3 |
| F 32 | 2.497 | 4.111 | 8.609 | 0.036 | +0.021 | 3, 3, 3 |
| F 33 | 4.864 | 3.021 | 9.246 | 0.106 | +0.086 | 4, 3, 3 |
| F 34 | 2.304 | 1.535 | 9.293 | 0.098 | +0.092 | 4, 3, 3 |
| F 35 | 7.452 | 4.834 | 9.301 | 0.051 | −0.005 | 4, 3, 3 |
| F 36 | 9.739 | 6.697 | 9.341 | 0.090 | +0.016 | 4, 3, 3 |
| K 37 | 8.573 | 5.809 | −9.368 | 0.193 | −0.190 | 7, 5, 5 |
| K 38 | 8.580 | 5.808 | −1.056 | held |  | 7, 7, 7 |
| K 39 | 7.239 | 2.339 | 1.049 | held |  | 7, 7, 7 |
| K 40 | 7.313 | 2.298 | 9.365 | 0.190 | −0.185 | 7, 5, 5 |
| Rb 41 | 3.489 | 2.309 | −9.544 | 0.034 | −0.010 | 9, 7, 7 |
| Rb 42 | 3.493 | 2.306 | −1.049 | held |  | 9, 9, 9 |
| Rb 43 | 4.823 | 5.791 | 1.052 | held |  | 9, 9, 9 |
| Rb 44 | 4.890 | 5.757 | 9.539 | 0.043 | −0.018 | 9, 7, 7 |
| Ag 45 | 5.445 | 5.072 | −5.357 | 0.073 | +0.048 | 4, 4, 4 |
| Ag 46 | 7.231 | 2.641 | −5.342 | 0.106 | +0.035 | 5, 5, 5 |
| Ag 47 | 4.143 | 1.587 | 5.346 | 0.073 | +0.049 | 4, 4, 4 |
| Ag 48 | 8.592 | 6.103 | 5.335 | 0.105 | +0.036 | 5, 5, 5 |
| Sn 49 | 7.230 | 2.277 | −7.988 | 0.074 | +0.065 | 5, 5, 5 |
| Sn 50 | 4.791 | 5.856 | −7.920 | 0.143 | +0.122 | 5, 5, 5 |
| Sn 51 | 3.853 | 2.825 | −5.307 | 0.020 | +0.002 | 5, 5, 5 |
| Sn 52 | 8.098 | 5.773 | −5.278 | 0.037 | −0.025 | 6, 6, 6 |
| Sn 53 | 4.756 | 5.873 | −2.804 | held |  | 5, 5, 5 |
| Sn 54 | 7.244 | 2.280 | −2.691 | held |  | 5, 5, 5 |
| Sn 55 | 8.555 | 5.749 | 2.683 | held |  | 5, 5, 5 |
| Sn 56 | 3.433 | 2.420 | 2.808 | held |  | 5, 5, 5 |
| Sn 57 | 5.216 | 6.288 | 5.297 | 0.018 | −0.004 | 5, 5, 5 |
| Sn 58 | 6.794 | 2.289 | 5.277 | 0.038 | −0.026 | 6, 6, 6 |
| Sn 59 | 3.519 | 2.341 | 7.923 | 0.145 | +0.121 | 5, 5, 5 |
| Sn 60 | 8.645 | 5.731 | 7.980 | 0.078 | +0.065 | 5, 5, 5 |

These are the cut slab's bonds that have an atom within 2 Å of the outermost ones, with the same pairs of atoms after relaxing.

| Bond | Count | Mean and range as cut (Å) | Relaxed (Å) |
| --- | --- | --- | --- |
| Sn–Ag | 4 | 2.694 (2.65 to 2.74) | 2.714 (2.67 to 2.76) |
| K–F | 10 | 2.630 (2.58 to 2.81) | 2.569 (2.54 to 2.65) |
| Rb–F | 14 | 2.871 (2.76 to 3.07) | 2.838 (2.73 to 3.06) |
| Sn–F | 16 | 2.104 (1.99 to 2.33) | 2.096 (1.99 to 2.27) |

#### F1-4

It stands for 13% of the weight, and its P1 cell has a = 7.439, b = 7.464 and c = 11.252 Å, α = 82.5°, β = 70.8° and γ = 68.4°. In PET-MAD its faces have (001) 0.261, (010) 0.298, (101) 0.357, (102) 0.385, (100) 0.385, (1 0 −1) 0.396, (2 −2 1) 0.401, (110) 0.417, (011) 0.428, (111) 0.432, (0 1 −1) 0.444 and (114) 0.489 J/m².

##### The (001) face of F1-4

The slab has 60 atoms in 2 repeats of the crystal, and as cut is 19.3 Å thick between its outermost atoms, with 15.9 Å of vacuum. Its surface cell is 7.439 by 7.464 Å at 68.4°, with an area of 51.61 Å², and its k-mesh is 3×3×1. The cut breaks 4 K–F bonds and 4 Rb–F bonds in each surface cell. For speed the projectors are applied in real space, here and in the crystal's run. Its two sides differ, so a dipole correction is applied, and the energy is the mean of the two. The 24 atoms nearest the middle are held.

The crystal itself is calculated first, in a cell with the same surface vectors and a 3×3×2 mesh, so that errors of the mesh cancel. VASP printed:

```
  FREE ENERGIE OF THE ION-ELECTRON SYSTEM (eV)
  ---------------------------------------------------
  free  energy   TOTEN  =      -357.42611716 eV

  energy  without entropy=     -357.42611716  energy(sigma->0) =     -357.42611716

 POSITION                                       TOTAL-FORCE (eV/Angst)
 -----------------------------------------------------------------------------------
      9.94369      4.19844      4.88680        -0.010997      0.009164      0.006094
      8.19431      0.76538      8.58083         0.001210     -0.007143     -0.004933
      9.35194      6.15440      6.74825         0.002722     -0.002408      0.001744
      5.98981      7.03566      9.22278         0.002892      0.003925      0.000675
     11.24929      5.14419      9.27895        -0.001857     -0.000640      0.001731
      5.93954      1.89745      1.38551        -0.004235     -0.001571     -0.003831
      8.22169      0.68488      2.00419        -0.000440     -0.009875      0.006396
      8.98763      6.58911      3.83210         0.003875      0.001953     -0.004168
      8.46586      3.24054      1.38005         0.004989      0.000812     -0.005969
      4.37160      0.47194      5.71794         0.012291      0.012806     -0.006354
      6.31307      4.58481      8.27834         0.009058     -0.009777     -0.003275
     10.10231      2.24330      6.84691        -0.004615      0.001619      0.001658
      8.43932      3.32750      9.26142         0.003170      0.001036      0.000225
      5.92225      1.99783      9.22076        -0.003657     -0.000676      0.001261
      3.81039      5.05317      1.32911        -0.002494     -0.004476      0.003058
      6.31181      4.47956      2.30650         0.004436     -0.003719      0.005385
      2.91407      1.77231      3.73550         0.009914     -0.001987      0.004695
      6.00530      6.90985      1.30237         0.000680      0.000944      0.000330
     10.88318      2.62015      9.65893         0.000023      0.000555     -0.005066
      3.45730      2.51079      0.96551         0.000079     -0.000890      0.006962
      8.61972      6.00987      1.10138        -0.002382     -0.000309     -0.003541
      8.59431      6.10568      9.46442        -0.000903     -0.001436      0.003033
      4.66456      5.62918      5.29321        -0.013587     -0.029261      0.003446
      6.51919      3.29069      5.29684        -0.010683      0.002393     -0.001481
      8.17007      5.51751      5.28754        -0.001418      0.017150      0.001581
      7.26966      2.45112      2.78603        -0.000309      0.001511      0.009524
     12.26888      6.13739      7.87201         0.001635     -0.001625      0.004141
      3.88119      2.53872      5.29923        -0.013461      0.007604      0.002193
      4.87017      6.06187      2.70030         0.011636      0.009827     -0.019226
      7.26933      2.55760      7.83130         0.002429      0.004495     -0.006286
 -----------------------------------------------------------------------------------
    total drift:                               -0.005698     -0.009591     -0.000546
```

Its 30 atoms have −357.4261 eV, or −11.91420 eV each, and its largest force is 0.032 eV/Å. Those leftover forces are taken off the slab's, and the work that they do is added back to its energy, so that only the face moves the atoms.

The slab's point 1:

```
       N       E                     dE             d eps       ncg     rms          rms(c)
DAV:   1    -0.713285864326E+03   -0.71329E+03   -0.12159E+01  6480   0.405E+01    0.342E+00
DAV:   2    -0.713360609044E+03   -0.74745E-01   -0.26119E+00  6864   0.103E+01    0.318E+00
DAV:   3    -0.713298302998E+03    0.62306E-01   -0.24418E-01  7008   0.348E+00    0.269E+00
DAV:   4    -0.713278129070E+03    0.20174E-01   -0.69743E-02  7040   0.208E+00    0.230E+00
DAV:   5    -0.713212779419E+03    0.65350E-01   -0.94189E-02  7032   0.462E+00    0.113E+00
DAV:   6    -0.713197242767E+03    0.15537E-01   -0.16308E-01  6912   0.383E+00    0.954E-01
DAV:   7    -0.713203915077E+03   -0.66723E-02   -0.68465E-02  7040   0.142E+00    0.140E+00
DAV:   8    -0.713202552456E+03    0.13626E-02   -0.76517E-03  7032   0.807E-01    0.104E+00
DAV:   9    -0.713199594634E+03    0.29578E-02   -0.31687E-03  6920   0.471E-01    0.957E-01
DAV:  10    -0.713193980616E+03    0.56140E-02   -0.86189E-03  6776   0.113E+00    0.448E-01
DAV:  11    -0.713192430457E+03    0.15502E-02   -0.38593E-03  7008   0.533E-01    0.435E-01
DAV:  12    -0.713191299406E+03    0.11311E-02   -0.11752E-03  6968   0.446E-01    0.411E-01
DAV:  13    -0.713189850866E+03    0.14485E-02   -0.14448E-03  6032   0.595E-01    0.352E-01
DAV:  14    -0.713189455363E+03    0.39550E-03   -0.24605E-03  6488   0.415E-01    0.314E-01
DAV:  15    -0.713189536625E+03   -0.81263E-04   -0.53993E-04  6296   0.171E-01    0.232E-01
DAV:  16    -0.713189591490E+03   -0.54865E-04   -0.22742E-04  5160   0.141E-01    0.137E-01
DAV:  17    -0.713189753332E+03   -0.16184E-03   -0.16999E-04  4728   0.192E-01    0.693E-02
DAV:  18    -0.713189771048E+03   -0.17716E-04   -0.17553E-04  4128   0.140E-01
   1 F= -.71318977E+03 E0= -.71318977E+03  d E =-.214870E-66

  FREE ENERGIE OF THE ION-ELECTRON SYSTEM (eV)
  ---------------------------------------------------
  free  energy   TOTEN  =      -713.18977105 eV

  energy  without entropy=     -713.18977105  energy(sigma->0) =     -713.18977105

 dipolmoment           0.000000      0.000000      0.002064 electrons x Angstroem

 POSITION                                       TOTAL-FORCE (eV/Angst)
 -----------------------------------------------------------------------------------
      6.01500      6.92642      8.25441        -0.060089     -0.012867      0.039526
      3.69977      5.09044      8.25394         0.038253      0.029061      0.057057
      8.49367      3.32369      8.40888        -0.008687     -0.018922      0.015243
      5.90441      1.82849      8.29870         0.012174      0.022677      0.049389
      0.79340      0.73704      8.97483         0.006099     -0.028254      0.046549
      6.18487      4.40878      9.12197        -0.014987      0.010170      0.077921
      2.95620      1.79700     10.75918         0.015036     -0.000417      0.030894
      8.95646      6.53189     10.74527         0.002185     -0.009733      0.037058
      2.56946      4.23256     11.89650        -0.028773     -0.001488      0.006679
      4.40536      0.45882     12.69563         0.006856      0.021756     -0.007505
      9.35194      6.15440     13.73274         0.039170      0.019789      0.020683
      2.66296      2.24330     13.83140         0.027515     -0.018305      0.048418
      6.31307      4.58481     15.26283         0.016862     -0.060547     -0.005060
      0.75496      0.76538     15.56532        -0.004360     -0.011574      0.006248
      5.92225      1.99783     16.20525        -0.005435      0.004058     -0.005558
      3.23806      0.09768     16.20727         0.016491      0.018187      0.040195
      8.43932      3.32750     16.24591         0.006030      0.005269      0.011046
      3.80994      5.14419     16.26344        -0.006165     -0.005216     -0.005566
      6.95610      0.08796     18.91130         0.010876      0.013840     -0.035890
      7.51294      5.16925     18.93804        -0.004938     -0.006013      0.018682
      4.72906      3.35663     18.98897         0.006955      0.001886     -0.011754
      2.20274      2.01354     18.99443        -0.004948      0.002189      0.010419
      4.48489      0.80097     19.61311        -0.005509     -0.014703      0.006167
      2.57502      4.59564     19.91542         0.014911     -0.055797      0.012192
      6.61663      1.88840     21.34443         0.003603      0.049008     -0.028826
      5.25084      6.70520     21.44103         0.042566     -0.003303      0.009131
      6.27046      4.36048     22.50476        -0.029572     -0.006905     -0.004352
      0.65509      0.57754     23.30073         0.002215      0.027145     -0.021540
      5.56045      6.23559     24.43518         0.015893     -0.003982     -0.037585
      6.42271      2.38647     24.42504         0.009061      0.002990     -0.031542
      2.45394      4.61934     26.04938        -0.016281     -0.003912     -0.066070
      4.46240      0.90842     26.21064         0.014339     -0.015862     -0.040960
      2.13347      2.02443     26.87578         0.014728      0.019603     -0.065752
      6.96593      0.21337     26.83873        -0.078198     -0.028400     -0.059165
      4.70900      3.49447     26.87013        -0.012718     -0.036474     -0.046117
      7.41372      5.28742     26.97271         0.051350      0.033059     -0.069424
      3.45252      2.53473      8.25812        -0.004014     -0.002746      0.012644
      3.44383      2.62015     16.64341        -0.002788     -0.003993     -0.002516
      7.15986      2.62688     18.57444        -0.001967     -0.006739     -0.003156
      7.12639      2.74482     26.96333        -0.005882     -0.016970     -0.013907
      8.57834      6.02862      8.03523        -0.008879     -0.005938     -0.005663
      8.59431      6.10568     16.44891        -0.005544      0.003609     -0.013675
      4.88293      6.12596     18.71030        -0.006048      0.001929     -0.001901
      4.82564      6.21989     27.11095        -0.016907     -0.008276      0.017212
      4.79840      5.67907     12.23751        -0.002406     -0.034468     -0.042745
      6.58335      3.25136     12.24233        -0.025915      0.023618     -0.006018
      8.50239      5.79572     22.94169        -0.002501     -0.035079      0.027354
      2.85063      3.37198     22.94468        -0.023141      0.015283      0.006509
      4.82805      6.05507      9.59901         0.029591      0.011899     -0.144381
      7.19618      2.48428      9.68256         0.021804     -0.011972     -0.073621
      8.20378      5.49150     12.26253         0.000027      0.034388     -0.046378
      3.92941      2.54834     12.32785        -0.064753      0.008891     -0.008003
      7.26933      2.55760     14.81579         0.015700      0.022916     -0.046012
      4.82953      6.13739     14.85650        -0.005581     -0.005086     -0.144573
      8.57273      6.17796     20.30923         0.011419     -0.000180      0.118787
      3.53287      2.56721     20.39496         0.017898      0.021484      0.027086
      4.46275      5.61632     22.89821         0.008535      0.023860      0.046521
      7.63622      2.66323     22.86776        -0.073413     -0.002881      0.029289
      3.46350      2.69018     25.52812         0.030024      0.013527      0.101011
      8.48488      6.22725     25.56719         0.022230      0.014909      0.165306
 -----------------------------------------------------------------------------------
    total drift:                               -0.039341     -0.022715      0.047159
```

The slab's point 2, which is its lowest:

```
       N       E                     dE             d eps       ncg     rms          rms(c)
DAV:   1    -0.713204095028E+03   -0.71320E+03   -0.25147E-05  2864   0.890E-02    0.229E-01
DAV:   2    -0.713204115824E+03   -0.20796E-04   -0.13915E-05  2560   0.592E-02    0.183E-01
DAV:   3    -0.713204163746E+03   -0.47922E-04   -0.48330E-05  3096   0.827E-02    0.197E-02
DAV:   4    -0.713204173686E+03   -0.99406E-05   -0.15215E-05  2672   0.508E-02    0.176E-02
DAV:   5    -0.713204184251E+03   -0.10565E-04   -0.10853E-05  2568   0.384E-02
   1 F= -.71320418E+03 E0= -.71320418E+03  d E =-.864694E-22

  FREE ENERGIE OF THE ION-ELECTRON SYSTEM (eV)
  ---------------------------------------------------
  free  energy   TOTEN  =      -713.20418425 eV

  energy  without entropy=     -713.20418425  energy(sigma->0) =     -713.20418425

 dipolmoment           0.000000      0.000000     -0.002097 electrons x Angstroem

 POSITION                                       TOTAL-FORCE (eV/Angst)
 -----------------------------------------------------------------------------------
      5.99787      6.92528      8.24346        -0.001495     -0.000857      0.004780
      3.70968      5.07920      8.26974        -0.002391     -0.008157      0.025168
      8.48522      3.31303      8.40571         0.004959     -0.002489      0.005538
      5.88950      1.84019      8.35010        -0.004879      0.002238      0.000768
      0.78332      0.72694      8.98209        -0.014617     -0.004334      0.012107
      6.21243      4.43250      9.17865         0.003059     -0.008262     -0.002547
      2.93596      1.79250     10.76111         0.007822     -0.002166      0.004775
      8.96308      6.54897     10.76365         0.000980     -0.000541     -0.002421
      2.54070      4.22401     11.88910        -0.015017      0.009603      0.003076
      4.40190      0.47546     12.69653         0.013880      0.012540     -0.003918
      9.35194      6.15440     13.73274         0.022905      0.018207      0.017683
      2.66296      2.24330     13.83140        -0.012061     -0.006756      0.079993
      6.31307      4.58481     15.26283         0.007938     -0.041220      0.001861
      0.75496      0.76538     15.56532        -0.004901     -0.010475      0.006737
      5.92225      1.99783     16.20525        -0.009778      0.001362     -0.001864
      3.23806      0.09768     16.20727         0.016401      0.017990      0.035542
      8.43932      3.32750     16.24591         0.009490      0.008139      0.015834
      3.80994      5.14419     16.26344        -0.007884     -0.006049     -0.008220
      6.95610      0.08796     18.91130         0.009891      0.013975     -0.030121
      7.51294      5.16925     18.93804        -0.006183     -0.006321      0.021588
      4.72906      3.35663     18.98897         0.007400      0.002271     -0.009621
      2.20274      2.01354     18.99443        -0.008244     -0.000076      0.011374
      4.48489      0.80097     19.61311        -0.006640     -0.012329      0.007871
      2.57502      4.59564     19.91542         0.008935     -0.038573      0.005082
      6.61663      1.88840     21.34443        -0.017692      0.026360     -0.063885
      5.25084      6.70520     21.44103         0.029219      0.004793      0.001674
      6.24136      4.34665     22.49223        -0.014074      0.008053      0.000159
      0.65255      0.59268     23.30340         0.011920      0.010309     -0.007252
      5.57770      6.24303     24.41509        -0.003394     -0.001526     -0.003797
      6.39949      2.38445     24.42028        -0.012154     -0.000832      0.001360
      2.46609      4.62639     26.00267         0.012353     -0.015216      0.008026
      4.45677      0.90105     26.20228        -0.011738     -0.002217     -0.011694
      2.11402      2.01990     26.81643        -0.000839      0.002682     -0.007375
      6.94311      0.19885     26.85491        -0.000590      0.003904     -0.006488
      4.70036      3.48138     26.86185        -0.003783      0.000069     -0.009638
      7.41336      5.26891     26.94968        -0.005339     -0.003140     -0.021530
      3.44183      2.52957      8.26457         0.000512     -0.001155      0.012096
      3.44383      2.62015     16.64341        -0.001866     -0.002949      0.006642
      7.15986      2.62688     18.57444        -0.001947     -0.004755     -0.011579
      7.11271      2.72736     26.94930        -0.001065     -0.000624     -0.013596
      8.57627      6.02908      8.06123        -0.002613     -0.002491      0.006496
      8.59431      6.10568     16.44891        -0.006278      0.003960     -0.007310
      4.88293      6.12596     18.71030        -0.006039      0.001283     -0.002579
      4.81663      6.21243     27.09127        -0.003116     -0.001479     -0.006513
      4.78411      5.68652     12.23398        -0.015734     -0.022111      0.004202
      6.55794      3.27568     12.25351         0.012035     -0.029695     -0.005965
      8.48864      5.79409     22.94146        -0.004174     -0.018659      0.010014
      2.82780      3.38680     22.93271         0.026655     -0.023514      0.013365
      4.83252      6.05666      9.60278         0.005923      0.017238     -0.014066
      7.21397      2.47767      9.70836         0.007935      0.006605     -0.000776
      8.18852      5.50776     12.26604         0.000381      0.025405     -0.005383
      3.91030      2.56194     12.31955        -0.011920      0.011578     -0.000972
      7.26933      2.55760     14.81579         0.003317      0.022819     -0.053513
      4.82953      6.13739     14.85650        -0.010073     -0.007324     -0.141099
      8.57273      6.17796     20.30923         0.003408     -0.003501      0.113904
      3.53287      2.56721     20.39496         0.011203      0.020370      0.025566
      4.45075      5.62716     22.89922         0.001161      0.023614      0.003287
      7.61671      2.67462     22.87070        -0.015140      0.008904     -0.002662
      3.47437      2.68278     25.50113         0.001501      0.001473      0.001274
      8.48344      6.22486     25.56328         0.002475      0.004052     -0.011457
 -----------------------------------------------------------------------------------
    total drift:                                0.032949     -0.044525      0.028050
```

For each point the relaxation's driver returned the following. Its force is the largest on a free atom, after the crystal's are taken off.

| Point | Energy (eV) | Work added back (eV) | Largest force (eV/Å) | Surface energy (J/m²) | Expected further fall (J/m²) | Electronic cycles |
| --- | --- | --- | --- | --- | --- | --- |
| 1 | −713.1898 | −0.0075 | 0.163 | 0.2569 | 0.0016 | 18 |
| 2 | −713.2042 | −0.0044 | 0.048 | 0.2551 | 0.0004 | 5 |

At the lowest point, γ = (E_slab + W − N e_crystal)/2A = (−713.2042 + (−0.0044) − 60 × (−11.91420))/(2 × 51.61) = 0.01592 eV/Å², or 0.255 J/m². PET-MAD gave 0.261. The largest force on a held atom is 0.14 eV/Å. The relaxation ends here, since a further step is expected to gain under 0.004 J/m².

To test the thickness, the same cut is relaxed in PET-MAD with more repeats and a deeper skin of free atoms, in the cut's own symmetry. It returned:

| Atoms | Thickness (Å) | Energy (eV) | Crystal's energy per atom (eV) | γ (J/m²) |
| --- | --- | --- | --- | --- |
| 60 | 19.32 | −302.7707 | −5.074235 | 0.2613 |
| 90 | 29.94 | −455.0149 | −5.074235 | 0.2586 |
| 120 | 40.57 | −607.2458 | −5.074235 | 0.2580 |

Once relaxed it has Rb, F and K outermost. The atom that moved most is K 40, by 0.32 Å. The atoms are numbered in the order of VASP's output. In the table x and y lie in the face and z is the height above the slab's middle, all in Å. The move is from the atom's place in the crystal, and a positive outward move is away from the middle. Neighbours are counted out to the bonds' cutoffs.

| Atom | x | y | z | Move | Outward | Neighbours in the crystal, as cut and relaxed |
| --- | --- | --- | --- | --- | --- | --- |
| F 1 | 5.998 | 6.925 | −9.365 | 0.047 | +0.043 | 4, 3, 3 |
| F 2 | 3.710 | 5.079 | −9.339 | 0.113 | +0.044 | 4, 3, 3 |
| F 3 | 8.485 | 3.313 | −9.203 | 0.086 | −0.041 | 4, 3, 3 |
| F 4 | 5.889 | 1.840 | −9.259 | 0.079 | +0.020 | 4, 3, 3 |
| F 5 | 0.783 | 0.727 | −8.627 | 0.043 | +0.007 | 3, 3, 3 |
| F 6 | 6.212 | 4.433 | −8.430 | 0.157 | +0.112 | 4, 4, 4 |
| F 7 | 2.936 | 1.792 | −6.848 | 0.051 | −0.041 | 2, 2, 2 |
| F 8 | 8.963 | 6.549 | −6.845 | 0.071 | +0.053 | 2, 2, 2 |
| F 9 | 2.541 | 4.224 | −5.720 | 0.048 | −0.018 | 3, 3, 3 |
| F 10 | 4.402 | 0.475 | −4.912 | 0.031 | +0.006 | 3, 3, 3 |
| F 11 | 9.352 | 6.154 | −3.876 | held |  | 3, 3, 3 |
| F 12 | 2.663 | 2.243 | −3.778 | held |  | 2, 2, 2 |
| F 13 | 6.313 | 4.585 | −2.346 | held |  | 4, 4, 4 |
| F 14 | 0.755 | 0.765 | −2.044 | held |  | 3, 3, 3 |
| F 15 | 5.922 | 1.998 | −1.404 | held |  | 4, 4, 4 |
| F 16 | 3.238 | 0.098 | −1.402 | held |  | 4, 4, 4 |
| F 17 | 8.439 | 3.328 | −1.363 | held |  | 4, 4, 4 |
| F 18 | 3.810 | 5.144 | −1.345 | held |  | 4, 4, 4 |
| F 19 | 6.956 | 0.088 | 1.302 | held |  | 4, 4, 4 |
| F 20 | 7.513 | 5.169 | 1.329 | held |  | 4, 4, 4 |
| F 21 | 4.729 | 3.357 | 1.380 | held |  | 4, 4, 4 |
| F 22 | 2.203 | 2.014 | 1.386 | held |  | 4, 4, 4 |
| F 23 | 4.485 | 0.801 | 2.004 | held |  | 3, 3, 3 |
| F 24 | 2.575 | 4.596 | 2.306 | held |  | 4, 4, 4 |
| F 25 | 6.617 | 1.888 | 3.736 | held |  | 2, 2, 2 |
| F 26 | 5.251 | 6.705 | 3.832 | held |  | 2, 2, 2 |
| F 27 | 6.241 | 4.347 | 4.883 | 0.047 | −0.003 | 3, 3, 3 |
| F 28 | 0.653 | 0.593 | 5.694 | 0.030 | −0.023 | 3, 3, 3 |
| F 29 | 5.578 | 6.243 | 6.806 | 0.074 | +0.058 | 3, 3, 3 |
| F 30 | 6.399 | 2.384 | 6.811 | 0.055 | −0.036 | 2, 2, 2 |
| F 31 | 2.466 | 4.626 | 8.394 | 0.176 | +0.115 | 4, 4, 4 |
| F 32 | 4.457 | 0.901 | 8.593 | 0.023 | +0.013 | 3, 3, 3 |
| F 33 | 2.114 | 2.020 | 9.208 | 0.119 | −0.013 | 4, 3, 3 |
| F 34 | 6.943 | 0.199 | 9.246 | 0.028 | +0.023 | 4, 3, 3 |
| F 35 | 4.700 | 3.481 | 9.253 | 0.039 | −0.008 | 4, 3, 3 |
| F 36 | 7.413 | 5.269 | 9.341 | 0.117 | +0.062 | 4, 3, 3 |
| K 37 | 3.442 | 2.530 | −9.344 | 0.316 | −0.315 | 7, 5, 5 |
| K 38 | 3.444 | 2.620 | −0.966 | held |  | 7, 7, 7 |
| K 39 | 7.160 | 2.627 | 0.966 | held |  | 7, 7, 7 |
| K 40 | 7.113 | 2.727 | 9.340 | 0.320 | −0.319 | 7, 5, 5 |
| Rb 41 | 8.576 | 6.029 | −9.548 | 0.054 | +0.025 | 9, 7, 7 |
| Rb 42 | 8.594 | 6.106 | −1.160 | held |  | 9, 9, 9 |
| Rb 43 | 4.883 | 6.126 | 1.101 | held |  | 9, 9, 9 |
| Rb 44 | 4.817 | 6.212 | 9.482 | 0.046 | +0.018 | 9, 7, 7 |
| Ag 45 | 4.784 | 5.687 | −5.375 | 0.140 | +0.044 | 6, 6, 6 |
| Ag 46 | 6.558 | 3.276 | −5.355 | 0.050 | +0.028 | 6, 6, 6 |
| Ag 47 | 8.489 | 5.794 | 5.333 | 0.137 | +0.039 | 6, 6, 6 |
| Ag 48 | 2.828 | 3.387 | 5.324 | 0.056 | +0.027 | 6, 6, 6 |
| Sn 49 | 4.833 | 6.057 | −8.006 | 0.090 | +0.082 | 5, 5, 5 |
| Sn 50 | 7.214 | 2.478 | −7.901 | 0.088 | +0.062 | 5, 5, 5 |
| Sn 51 | 8.189 | 5.508 | −5.343 | 0.022 | +0.006 | 5, 5, 5 |
| Sn 52 | 3.910 | 2.562 | −5.289 | 0.052 | −0.036 | 6, 6, 6 |
| Sn 53 | 7.269 | 2.558 | −2.793 | held |  | 5, 5, 5 |
| Sn 54 | 4.830 | 6.137 | −2.752 | held |  | 5, 5, 5 |
| Sn 55 | 8.573 | 6.178 | 2.700 | held |  | 5, 5, 5 |
| Sn 56 | 3.533 | 2.567 | 2.786 | held |  | 5, 5, 5 |
| Sn 57 | 4.451 | 5.627 | 5.290 | 0.019 | +0.003 | 5, 5, 5 |
| Sn 58 | 7.617 | 2.675 | 5.262 | 0.054 | −0.037 | 6, 6, 6 |
| Sn 59 | 3.474 | 2.683 | 7.892 | 0.085 | +0.061 | 5, 5, 5 |
| Sn 60 | 8.483 | 6.225 | 7.954 | 0.100 | +0.082 | 5, 5, 5 |

These are the cut slab's bonds that have an atom within 2 Å of the outermost ones, with the same pairs of atoms after relaxing.

| Bond | Count | Mean and range as cut (Å) | Relaxed (Å) |
| --- | --- | --- | --- |
| Ag–F | 2 | 3.241 (3.22 to 3.26) | 3.317 (3.30 to 3.33) |
| Sn–Ag | 4 | 2.691 (2.63 to 2.75) | 2.700 (2.66 to 2.75) |
| K–F | 10 | 2.650 (2.57 to 2.94) | 2.565 (2.52 to 2.65) |
| Rb–F | 14 | 2.861 (2.77 to 3.02) | 2.838 (2.73 to 3.06) |
| Sn–F | 16 | 2.101 (1.99 to 2.29) | 2.091 (1.99 to 2.26) |

Over the orderings F1-1, F1-3 and F1-4, which stand for 99% of the weight at 300 K, the lowest face in DFT averages 0.26 J/m², with a spread of 0.00. The weighted mean is (0.657 × 0.258 + 0.196 × 0.256 + 0.133 × 0.255)/0.986 = 0.257 J/m².

### Result

Of the 3 faces calculated in r²SCAN+rVV10, the lowest is (001) at 0.26 ± 0.01 J/m², with Rb, K and F outermost. Its cut breaks 4 K–F bonds and 4 Rb–F bonds in each surface cell. Making two such faces takes 2γ = 0.52 J/m², or 32 meV/Å². Next come (010) at 0.39 ± 0.03 and (111) at 0.42 ± 0.04 J/m². PET-MAD gives 0.26, 0.35 and 0.39 for these. The error bars cover further relaxation, the thickness and the mesh. They don't cover the functional's own error. In PET-MAD the 12 faces run from 0.26 to 0.47 J/m².

By PET-MAD's energies the equilibrium crystal has the most area on (001) (35% of its area), (100) (28%) and (010) (16%), with a mean of 0.31 J/m².

### Limits

The faces are clean, in vacuum and at 0 K, and have the crystal's own composition. A rearrangement that one shake missed, a reconstruction in a larger cell, another termination or adsorbed molecules could lower them. The two sides of (001) differ, so its energy is their mean. The two sides of (010) differ, so its energy is their mean. The two sides of (111) differ, so its energy is their mean. In PET-MAD an atom moves over 2 Å on (011), (0 1 −1) and (110), which may be a reaction. DFT didn't check that, and the ranking depends on it. PET-MAD's test of the thickness didn't settle on (111), so that part of its error bar is unsure.

On (010) of F1-1 the slab's unlike sides leave an electric field in its middle, so γ in DFT may change with the thickness by more than PET-MAD's test and the ± show.

## Band edges against the vacuum of KRbAgSn₃F₉, polymorph F1

### Set-up

The slabs are cut from F1-1, the ordering of polymorph F1 that stands for the most weight at 300 K, 66%. The slabs are those of the surface energies, with the same indices.

A crystal's levels have no zero of their own, so a slab ties them to the vacuum. A thin slab's own levels are moved by its faces and by confinement, so the crystal's edges are carried into it instead, by the potential at the cores of the atoms in its middle. The ionisation energy runs from the valence top to the vacuum, and the electron affinity from the conduction bottom. Both depend on the face, through its dipole.

### The crystal

In r²SCAN+rVV10 on a 4×4×2 mesh, VASP printed the potential at each atom's core, and the levels at the k-points of the two edges:

```
 average (electrostatic) potential at core
       1-120.3408       2-120.4329       3-120.2048       4-120.1567       5-120.1889
       6-120.0551       7-120.4302       8-120.0213       9-120.0462      10-120.3436
      11-119.8974      12-120.0045      13-120.0591      14-120.0652      15-120.1428
      16-119.8916      17-120.1914      18-120.2095      19 -82.7243      20 -82.6906
      21 -57.4823      22 -57.5091      23 -97.1595      24 -97.6748      25 -84.0541
      26 -83.8551      27 -83.9102      28 -84.0612      29 -83.9176      30 -83.8676

 k-point    17 :      -0.2500    0.2500    0.5000
  band No.  band energies     occupation 
    140       0.1448      2.00000
    141       0.4490      2.00000
    142       1.3525      2.00000
    143       4.6974      0.00000
    144       5.0126      0.00000
    145       5.0556      0.00000

 k-point     1 :       0.0000    0.0000    0.0000
  band No.  band energies     occupation 
    140       0.5906      2.00000
    141       0.7388      2.00000
    142       1.1429      2.00000
    143       3.9707      0.00000
    144       4.9031      0.00000
    145       5.1164      0.00000
```

The highest filled level is 1.353 eV and the lowest empty one 3.971, on the crystal's own zero. The band structure of this state, which has more k-points and is given with its DFT results, found its top 0.000 eV above the mesh's, so at 1.353 eV, and a gap of 2.618.

### The (001) face

The slab has 60 atoms in 2 repeats of the crystal, and as cut is 19.3 Å thick. No thicker one was run in DFT.

This is VASP's electrostatic energy of an electron, averaged over planes, on the slab's own zero. Each pair is a height above the slab's middle in Å and the energy in eV.

```
−17.10 3.785; −16.60 3.785; −16.10 3.785; −15.60 3.785; −15.10 3.786; −14.60 3.786; −14.10 3.786; −13.60 3.786; −13.10 3.786; −12.60 3.785; −12.10 3.784; −11.60 3.777; −11.10 3.736; −10.60 3.442; −10.10 1.527; −9.60 −5.226; −9.10 −5.958; −8.60 −4.101; −8.10 −3.794; −7.60 −1.508; −7.10 −0.236; −6.60 0.860; −6.10 −1.153; −5.60 −8.927; −5.10 −8.727; −4.60 −0.981; −4.10 0.655; −3.60 −0.438; −3.10 −1.852; −2.60 −3.792; −2.10 −3.016; −1.60 −4.837; −1.10 −4.958; −0.60 0.448; −0.10 2.644; 0.40 1.484; 0.90 −3.205; 1.40 −6.411; 1.90 −2.436; 2.40 −4.026; 2.90 −2.480; 3.40 −0.637; 3.90 0.141; 4.40 0.359; 4.90 −7.163; 5.40 −9.983; 5.90 −3.200; 6.40 1.178; 6.90 −0.283; 7.40 −0.805; 7.90 −3.313; 8.40 −4.568; 8.90 −4.638; 9.40 −7.038; 9.90 0.436; 10.40 3.191; 10.90 3.685; 11.40 3.753; 11.90 3.763; 12.40 3.765; 12.90 3.766; 13.40 3.766; 13.90 3.766; 14.40 3.765; 14.90 3.765; 15.40 3.765; 15.90 3.765; 16.40 3.764; 16.90 3.764
```

The vacuum level, read 1.5 Å from the cell's edge, is 3.785 eV below the slab and 3.765 above it. It changes by 0.001 eV over the next 0.7 Å inward.

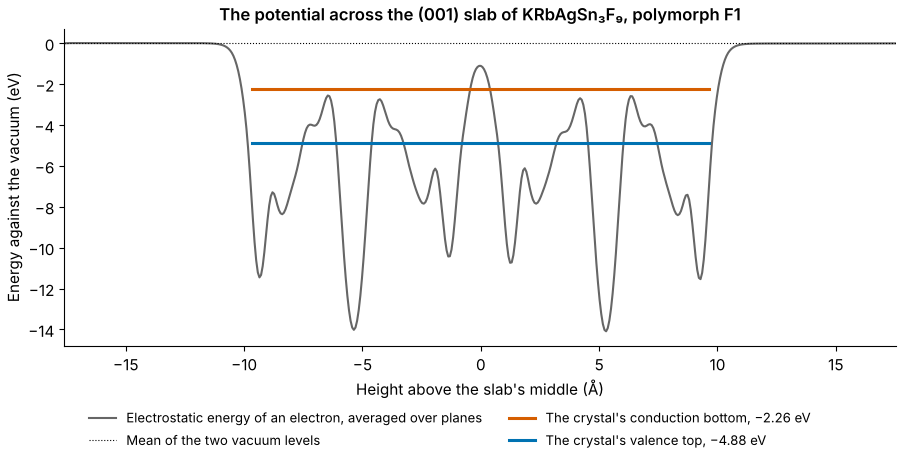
The potential across the (001) slab in r²SCAN+rVV10, with the crystal's band edges placed on it.

VASP printed the potential at each atom's core, and the levels at the k-points of the slab's highest filled one and its lowest empty one:

```
 average (electrostatic) potential at core
       1-122.5435       2-122.5305       3-122.4366       4-122.4429       5-122.8544
       6-122.4077       7-122.6871       8-122.4833       9-122.7645      10-122.7649
      11-122.4821      12-122.6420      13-122.3343      14-122.8626      15-122.5001
      16-122.4887      17-122.5810      18-122.6465      19-122.6517      20-122.6033
      21-122.5271      22-122.5206      23-122.8889      24-122.3692      25-122.6864
      26-122.5165      27-122.8057      28-122.8095      29-122.5389      30-122.7273
      31-122.4517      32-122.8918      33-122.4849      34-122.4739      35-122.5686
      36-122.5908      37 -85.6073      38 -85.1740      39 -85.1480      40 -85.6415
      41 -60.4140      42 -59.9310      43 -59.9733      44 -60.4521      45-100.1025
      46 -99.5425      47-100.1493      48 -99.5855      49 -86.3095      50 -86.2610
      51 -86.4982      52 -86.5067      53 -86.2878      54 -86.3380      55 -86.3587
      56 -86.3282      57 -86.5535      58 -86.5433      59 -86.3017      60 -86.3522

 k-point     5 :      -0.3333    0.3333    0.0000
  band No.  band energies     occupation 
    282      -1.9246      2.00000
    283      -1.1520      2.00000
    284      -1.1126      2.00000
    285       2.2036      0.00000
    286       2.2435      0.00000
    287       2.7100      0.00000

 k-point     1 :       0.0000    0.0000    0.0000
  band No.  band energies     occupation 
    282      -1.7072      2.00000
    283      -1.2951      2.00000
    284      -1.2431      2.00000
    285       1.5530      0.00000
    286       1.5999      0.00000
    287       2.4469      0.00000
```

The potential at each atom's core, in eV, is compared with that at the same site of the crystal. The atoms marked as inner give the shift between the two zeros, and the others show how far the face's influence reaches.

| Atom | Height (Å) | In the slab | In the crystal | Shift | Inner |
| --- | --- | --- | --- | --- | --- |
| Rb 41 | −9.51 | −60.414 | −57.509 | −2.905 |  |
| K 37 | −9.50 | −85.607 | −82.691 | −2.917 |  |
| F 1 | −9.43 | −122.543 | −120.189 | −2.355 |  |
| F 3 | −9.31 | −122.437 | −120.065 | −2.371 |  |
| F 2 | −9.31 | −122.531 | −120.157 | −2.374 |  |
| F 4 | −9.26 | −122.443 | −120.059 | −2.384 |  |
| F 5 | −8.63 | −122.854 | −120.433 | −2.421 |  |
| F 6 | −8.46 | −122.408 | −119.897 | −2.510 |  |
| Sn 49 | −8.02 | −86.309 | −83.910 | −2.399 |  |
| Sn 50 | −7.94 | −86.261 | −83.868 | −2.393 |  |
| F 7 | −6.99 | −122.687 | −120.205 | −2.482 |  |
| F 8 | −6.80 | −122.483 | −120.004 | −2.479 |  |
| F 9 | −5.63 | −122.764 | −120.344 | −2.421 |  |
| Sn 51 | −5.41 | −86.498 | −84.054 | −2.444 |  |
| Ag 45 | −5.39 | −100.103 | −97.675 | −2.428 |  |
| Ag 46 | −5.38 | −99.543 | −97.159 | −2.383 |  |
| Sn 52 | −5.29 | −86.507 | −84.061 | −2.445 |  |
| F 10 | −5.07 | −122.765 | −120.341 | −2.424 |  |
| F 11 | −3.97 | −122.482 | −120.021 | −2.461 | yes |
| F 12 | −3.71 | −122.642 | −120.191 | −2.451 | yes |
| Sn 53 | −2.84 | −86.288 | −83.855 | −2.433 | yes |
| Sn 54 | −2.74 | −86.338 | −83.918 | −2.420 | yes |
| F 13 | −2.35 | −122.334 | −119.892 | −2.443 | yes |
| F 14 | −2.08 | −122.863 | −120.430 | −2.432 | yes |
| F 15 | −1.47 | −122.500 | −120.055 | −2.445 | yes |
| F 16 | −1.44 | −122.489 | −120.046 | −2.442 | yes |
| F 17 | −1.37 | −122.581 | −120.143 | −2.438 | yes |
| F 18 | −1.31 | −122.647 | −120.210 | −2.437 | yes |
| Rb 42 | −1.20 | −59.931 | −57.482 | −2.449 | yes |
| K 38 | −0.99 | −85.174 | −82.724 | −2.450 | yes |
| K 39 | 0.99 | −85.148 | −82.691 | −2.457 | yes |
| Rb 43 | 1.05 | −59.973 | −57.509 | −2.464 | yes |
| F 19 | 1.24 | −122.652 | −120.189 | −2.463 | yes |
| F 20 | 1.33 | −122.603 | −120.157 | −2.447 | yes |
| F 21 | 1.33 | −122.527 | −120.065 | −2.462 | yes |
| F 22 | 1.36 | −122.521 | −120.059 | −2.462 | yes |
| F 23 | 2.01 | −122.889 | −120.433 | −2.456 | yes |
| F 24 | 2.25 | −122.369 | −119.897 | −2.472 | yes |
| Sn 55 | 2.67 | −86.359 | −83.910 | −2.448 | yes |
| Sn 56 | 2.75 | −86.328 | −83.868 | −2.461 | yes |
| F 25 | 3.63 | −122.686 | −120.205 | −2.482 | yes |
| F 26 | 3.86 | −122.516 | −120.004 | −2.512 | yes |
| F 27 | 4.98 | −122.806 | −120.344 | −2.462 |  |
| Sn 57 | 5.21 | −86.553 | −84.054 | −2.499 |  |
| Ag 47 | 5.30 | −100.149 | −97.675 | −2.474 |  |
| Sn 58 | 5.31 | −86.543 | −84.061 | −2.482 |  |
| Ag 48 | 5.31 | −99.585 | −97.159 | −2.426 |  |
| F 28 | 5.54 | −122.809 | −120.341 | −2.469 |  |
| F 29 | 6.72 | −122.539 | −120.021 | −2.518 |  |
| F 30 | 6.89 | −122.727 | −120.191 | −2.536 |  |
| Sn 59 | 7.86 | −86.302 | −83.855 | −2.447 |  |
| Sn 60 | 7.95 | −86.352 | −83.918 | −2.435 |  |
| F 31 | 8.38 | −122.452 | −119.892 | −2.560 |  |
| F 32 | 8.56 | −122.892 | −120.430 | −2.462 |  |
| F 33 | 9.20 | −122.485 | −120.055 | −2.430 |  |
| F 34 | 9.21 | −122.474 | −120.046 | −2.428 |  |
| F 35 | 9.24 | −122.569 | −120.143 | −2.426 |  |
| F 36 | 9.35 | −122.591 | −120.210 | −2.381 |  |
| K 40 | 9.39 | −85.641 | −82.724 | −2.917 |  |
| Rb 44 | 9.44 | −60.452 | −57.482 | −2.970 |  |

The 24 inner atoms' mean shift is −2.454 eV, with a scatter of 0.013 about a slope that, if it went on, would drop 0.05 eV from the middle to a side.

So the crystal's valence top lies at 1.353 + (−2.454) = −1.101 eV on the slab's zero. The ionisation energy is 3.775 − (−1.101) = 4.876 eV, as the mean of 4.89 below and 4.87 above. The electron affinity is that less the gap, 4.876 − 2.618 = 2.258 eV.

To test the mesh, the slab's starting geometry is run on 3×3×1 and on 4×4×1. The cores' potentials and the planar averages, on each in turn:

```
 average (electrostatic) potential at core
       1-122.5213       2-122.5043       3-122.4535       4-122.4731       5-122.8498
       6-122.4394       7-122.6578       8-122.4829       9-122.7866      10-122.7875
      11-122.4968      12-122.6636      13-122.3617      14-122.8897      15-122.5392
      16-122.5293      17-122.5959      18-122.6691      19-122.6732      20-122.6190
      21-122.5681      22-122.5588      23-122.9164      24-122.3948      25-122.7065
      26-122.5247      27-122.8231      28-122.8223      29-122.5323      30-122.6837
      31-122.4701      32-122.8945      33-122.4947      34-122.4814      35-122.5383
      36-122.5729      37 -85.6140      38 -85.2027      39 -85.1723      40 -85.6468
      41 -60.3970      42 -59.9565      43 -60.0012      44 -60.4158      45-100.1322
      46 -99.5490      47-100.1708      48 -99.5897      49 -86.3440      50 -86.3021
      51 -86.5089      52 -86.5444      53 -86.3349      54 -86.3464      55 -86.3663
      56 -86.3771      57 -86.5854      58 -86.5421      59 -86.3435      60 -86.3833

−16.10 3.803; −14.60 3.803; −13.10 3.803; −11.60 3.794; −10.10 1.277; −8.60 −4.323; −7.10 −0.161; −5.60 −9.029; −4.10 0.642; −2.60 −3.819; −1.10 −4.985; 0.40 1.456; 1.90 −2.463; 3.40 −0.660; 4.90 −7.101; 6.40 1.300; 7.90 −3.149; 9.40 −7.353; 10.90 3.703; 12.40 3.791; 13.90 3.791; 15.40 3.791

 average (electrostatic) potential at core
       1-122.5191       2-122.5018       3-122.4510       4-122.4706       5-122.8481
       6-122.4372       7-122.6538       8-122.4787       9-122.7820      10-122.7824
      11-122.4897      12-122.6558      13-122.3542      14-122.8844      15-122.5300
      16-122.5202      17-122.5867      18-122.6624      19-122.6671      20-122.6108
      21-122.5591      22-122.5500      23-122.9124      24-122.3887      25-122.7016
      26-122.5194      27-122.8202      28-122.8198      29-122.5306      30-122.6820
      31-122.4706      32-122.8948      33-122.4952      34-122.4818      35-122.5392
      36-122.5739      37 -85.6161      38 -85.1942      39 -85.1648      40 -85.6506
      41 -60.3989      42 -59.9481      43 -59.9933      44 -60.4196      45-100.1270
      46 -99.5431      47-100.1671      48 -99.5854      49 -86.3443      50 -86.3021
      51 -86.5051      52 -86.5399      53 -86.3277      54 -86.3392      55 -86.3606
      56 -86.3716      57 -86.5823      58 -86.5404      59 -86.3448      60 -86.3855

−16.10 3.800; −14.60 3.799; −13.10 3.799; −11.60 3.791; −10.10 1.275; −8.60 −4.323; −7.10 −0.159; −5.60 −9.024; −4.10 0.647; −2.60 −3.812; −1.10 −4.977; 0.40 1.464; 1.90 −2.456; 3.40 −0.656; 4.90 −7.099; 6.40 1.301; 7.90 −3.150; 9.40 −7.356; 10.90 3.697; 12.40 3.785; 13.90 3.785; 15.40 3.786
```

The vacuum level less the inner cores' mean is 3.797 − (−108.228) = 112.025 eV on the first, and 3.793 − (−108.221) = 112.014 on the second.

At each point of the relaxation the driver returned the mean vacuum level and the held cores' mean potential, in eV.

| Point | Vacuum | Cores | Difference |
| --- | --- | --- | --- |
| 1 | 3.797 | −108.228 | 112.025 |
| 2 | 3.775 | −108.202 | 111.977 |

For both energies the error in eV is 0.013 for the inner cores' scatter, 0.054 for the field inside, 0.048 for the last step of the relaxation and 0.011 for the mesh, which combine as √(0.013² + 0.054² + 0.048² + 0.011²) = 0.074. The slab's highest filled level lies 0.01 eV below the crystal's valence top. Within the atoms' spheres it is 28% Sn s, 27% F p and 26% Ag d, with 21% on the 33% of the atoms that lie within 2.5 Å of the outermost. The slab's lowest empty level lies 0.04 eV above the crystal's conduction bottom. Within the atoms' spheres it is 33% Sn s, 23% F p and 15% Ag s, with 12% on the 33% of the atoms that lie within 2.5 Å of the outermost.

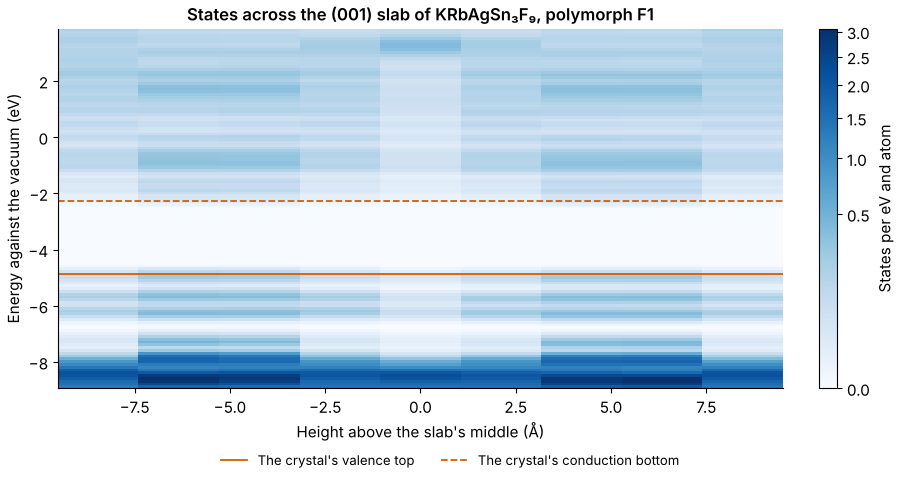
The density of states in slices across the (001) slab in r²SCAN+rVV10, counting only what lies within the atoms' spheres, with each atom shared between its two nearest slices. It comes from a 3×3×1 mesh with each level broadened by a Gaussian of 0.1 eV, so edges are blurred and a wide band can show false dips. The colour scale is stretched at its low end, so that faint states show.

These are the states per eV and atom near the edges, by slices of height in Å. Energies are in eV from the crystal's valence top.

| Energy | −9.5 to −7.4 | −7.4 to −5.3 | −5.3 to −3.2 | −3.2 to −1.1 | −1.1 to 1.1 | 1.1 to 3.2 | 3.2 to 5.3 | 5.3 to 7.4 | 7.4 to 9.5 |
| --- | --- | --- | --- | --- | --- | --- | --- | --- | --- |
| −2.41 | 0.027 | 0.474 | 0.408 | 0.035 | 0.010 | 0.037 | 0.412 | 0.429 | 0.027 |
| −2.21 | 0.015 | 0.177 | 0.153 | 0.019 | 0.004 | 0.013 | 0.104 | 0.108 | 0.010 |
| −2.01 | 0.001 | 0.007 | 0.006 | 0.001 | 0.000 | 0.000 | 0.002 | 0.002 | 0.000 |
| −1.81 | 0.000 | 0.000 | 0.000 | 0.000 | 0.000 | 0.001 | 0.002 | 0.002 | 0.000 |
| −1.61 | 0.020 | 0.064 | 0.061 | 0.024 | 0.012 | 0.045 | 0.117 | 0.118 | 0.037 |
| −1.41 | 0.177 | 0.392 | 0.379 | 0.214 | 0.079 | 0.255 | 0.395 | 0.394 | 0.205 |
| −1.21 | 0.140 | 0.193 | 0.197 | 0.173 | 0.050 | 0.132 | 0.150 | 0.147 | 0.099 |
| −1.01 | 0.049 | 0.124 | 0.122 | 0.072 | 0.023 | 0.116 | 0.179 | 0.172 | 0.076 |
| −0.81 | 0.204 | 0.389 | 0.375 | 0.229 | 0.054 | 0.218 | 0.377 | 0.388 | 0.199 |
| −0.61 | 0.067 | 0.179 | 0.163 | 0.062 | 0.010 | 0.032 | 0.107 | 0.111 | 0.035 |
| −0.41 | 0.005 | 0.022 | 0.020 | 0.005 | 0.003 | 0.009 | 0.027 | 0.028 | 0.008 |
| −0.21 | 0.045 | 0.150 | 0.138 | 0.049 | 0.022 | 0.064 | 0.180 | 0.182 | 0.055 |
| −0.01 | 0.076 | 0.261 | 0.241 | 0.084 | 0.027 | 0.074 | 0.210 | 0.213 | 0.063 |
| 0.19 | 0.007 | 0.025 | 0.023 | 0.008 | 0.002 | 0.004 | 0.010 | 0.010 | 0.003 |
| 0.39 | 0.000 | 0.000 | 0.000 | 0.000 | 0.000 | 0.000 | 0.000 | 0.000 | 0.000 |
| 0.59 | 0.000 | 0.000 | 0.000 | 0.000 | 0.000 | 0.000 | 0.000 | 0.000 | 0.000 |
| 0.79 | 0.000 | 0.000 | 0.000 | 0.000 | 0.000 | 0.000 | 0.000 | 0.000 | 0.000 |
| 0.99 | 0.000 | 0.000 | 0.000 | 0.000 | 0.000 | 0.000 | 0.000 | 0.000 | 0.000 |
| 1.19 | 0.000 | 0.000 | 0.000 | 0.000 | 0.000 | 0.000 | 0.000 | 0.000 | 0.000 |
| 1.39 | 0.000 | 0.000 | 0.000 | 0.000 | 0.000 | 0.000 | 0.000 | 0.000 | 0.000 |
| 1.59 | 0.000 | 0.000 | 0.000 | 0.000 | 0.000 | 0.000 | 0.000 | 0.000 | 0.000 |
| 1.79 | 0.000 | 0.000 | 0.000 | 0.000 | 0.000 | 0.000 | 0.000 | 0.000 | 0.000 |
| 1.99 | 0.000 | 0.000 | 0.000 | 0.000 | 0.000 | 0.000 | 0.000 | 0.000 | 0.000 |
| 2.19 | 0.000 | 0.000 | 0.000 | 0.000 | 0.000 | 0.000 | 0.000 | 0.000 | 0.000 |
| 2.39 | 0.000 | 0.000 | 0.000 | 0.000 | 0.000 | 0.000 | 0.001 | 0.001 | 0.000 |
| 2.59 | 0.003 | 0.020 | 0.019 | 0.004 | 0.002 | 0.005 | 0.028 | 0.028 | 0.005 |
| 2.79 | 0.007 | 0.040 | 0.037 | 0.008 | 0.003 | 0.010 | 0.046 | 0.046 | 0.009 |
| 2.99 | 0.028 | 0.131 | 0.123 | 0.030 | 0.012 | 0.031 | 0.125 | 0.124 | 0.026 |
| 3.19 | 0.023 | 0.092 | 0.087 | 0.025 | 0.011 | 0.030 | 0.103 | 0.102 | 0.028 |
| 3.39 | 0.028 | 0.092 | 0.088 | 0.030 | 0.011 | 0.025 | 0.071 | 0.070 | 0.022 |
| 3.59 | 0.029 | 0.071 | 0.070 | 0.034 | 0.018 | 0.058 | 0.103 | 0.101 | 0.046 |
| 3.79 | 0.133 | 0.275 | 0.270 | 0.155 | 0.063 | 0.168 | 0.306 | 0.300 | 0.136 |
| 3.99 | 0.127 | 0.342 | 0.333 | 0.145 | 0.054 | 0.149 | 0.338 | 0.334 | 0.127 |
| 4.19 | 0.136 | 0.314 | 0.307 | 0.161 | 0.053 | 0.166 | 0.302 | 0.299 | 0.133 |
| 4.39 | 0.116 | 0.228 | 0.225 | 0.130 | 0.042 | 0.115 | 0.190 | 0.191 | 0.099 |
| 4.59 | 0.039 | 0.076 | 0.077 | 0.046 | 0.015 | 0.046 | 0.071 | 0.069 | 0.037 |
| 4.79 | 0.087 | 0.133 | 0.145 | 0.107 | 0.038 | 0.124 | 0.159 | 0.149 | 0.099 |
| 4.99 | 0.075 | 0.089 | 0.097 | 0.077 | 0.025 | 0.061 | 0.067 | 0.064 | 0.061 |

### The (010) face

The slab has 60 atoms in 2 repeats of the crystal, and as cut is 13.1 Å thick. No thicker one was run in DFT.

This is VASP's electrostatic energy of an electron, averaged over planes, on the slab's own zero. Each pair is a height above the slab's middle in Å and the energy in eV.

```
−14.00 4.246; −13.50 4.246; −13.00 4.246; −12.50 4.246; −12.00 4.245; −11.50 4.245; −11.00 4.244; −10.50 4.244; −10.00 4.242; −9.50 4.240; −9.00 4.235; −8.50 4.220; −8.00 4.164; −7.50 3.947; −7.00 3.121; −6.50 1.009; −6.00 −1.514; −5.50 −3.236; −5.00 −5.367; −4.50 −3.383; −4.00 −2.775; −3.50 −2.343; −3.00 −0.804; −2.50 −3.381; −2.00 −5.188; −1.50 −3.930; −1.00 −4.355; −0.50 −4.000; 0.00 −5.513; 0.50 −3.983; 1.00 −2.923; 1.50 −4.552; 2.00 −4.410; 2.50 −3.380; 3.00 −4.272; 3.50 −4.657; 4.00 −4.158; 4.50 −5.905; 5.00 −3.915; 5.50 −4.101; 6.00 −3.962; 6.50 −1.841; 7.00 0.397; 7.50 1.728; 8.00 2.134; 8.50 2.237; 9.00 2.261; 9.50 2.266; 10.00 2.267; 10.50 2.266; 11.00 2.265; 11.50 2.264; 12.00 2.264; 12.50 2.264; 13.00 2.263; 13.50 2.263; 14.00 2.263
```

The vacuum level, read 1.5 Å from the cell's edge, is 4.246 eV below the slab and 2.263 above it. It changes by 0.001 eV over the next 0.7 Å inward.

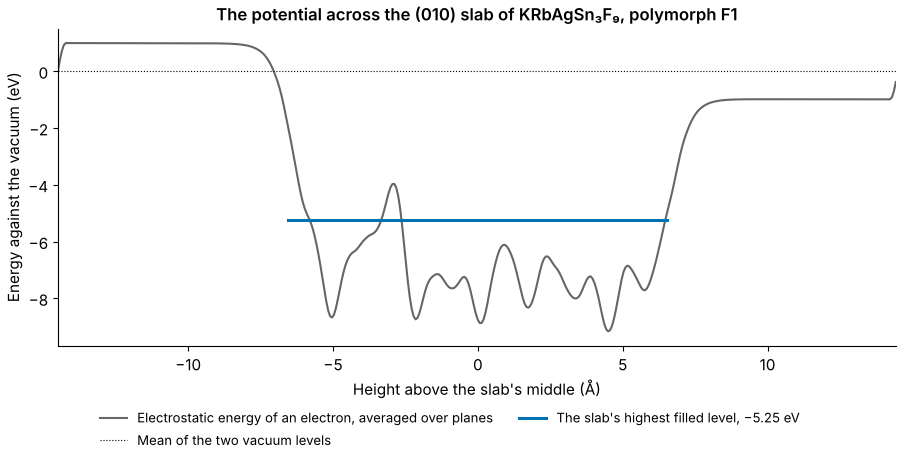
The potential across the (010) slab in r²SCAN+rVV10, with the slab's own highest filled level. The step at the cell's edge is the dipole correction.

VASP printed the potential at each atom's core, and the levels at the k-points of the slab's highest filled one and its lowest empty one:

```
 average (electrostatic) potential at core
       1-122.8524       2-122.8409       3-122.6385       4-122.6344       5-122.7402
       6-122.8560       7-123.9303       8-122.8146       9-123.4048      10-123.5854
      11-122.8378      12-123.6404      13-122.6986      14-123.3822      15-123.7591
      16-124.0164      17-123.6250      18-123.9919      19-123.9888      20-124.2407
      21-124.5431      22-125.1716      23-124.3642      24-124.3265      25-123.7854
      26-124.6990      27-125.3249      28-124.6890      29-124.6411      30-125.0797
      31-124.5428      32-124.4042      33-124.6517      34-124.0509      35-124.5470
      36-124.4752      37 -86.1120      38 -86.4572      39 -87.9479      40 -87.9159
      41 -61.0351      42 -61.1739      43 -62.0706      44 -62.1925      45 -99.3531
      46-101.1695      47-101.1682      48-101.5806      49 -86.6647      50 -86.7290
      51 -86.7133      52 -87.5553      53 -87.2640      54 -87.6837      55 -87.8175
      56 -88.3957      57 -88.3883      58 -88.3652      59 -88.5586      60 -88.2508

 k-point     2 :       0.3333    0.0000    0.0000
  band No.  band energies     occupation 
    282      -2.6156      2.00000
    283      -2.2765      2.00000
    284      -1.9965      2.00000
    285       0.3989      0.00000
    286       0.6814      0.00000
    287       0.7906      0.00000

 k-point     1 :       0.0000    0.0000    0.0000
  band No.  band energies     occupation 
    282      -2.5650      2.00000
    283      -2.1568      2.00000
    284      -2.1044      2.00000
    285       0.1354      0.00000
    286       0.6406      0.00000
    287       0.6903      0.00000
```

The potential at each atom's core, in eV, is compared with that at the same site of the crystal. The atoms marked as inner give the shift between the two zeros, and the others show how far the face's influence reaches.

| Atom | Height (Å) | In the slab | In the crystal | Shift | Inner |
| --- | --- | --- | --- | --- | --- |
| Sn 49 | −6.30 | −86.665 | −84.061 | −2.603 |  |
| F 1 | −6.26 | −122.852 | −119.897 | −2.955 |  |
| F 3 | −5.88 | −122.638 | −120.157 | −2.482 |  |
| F 5 | −5.82 | −122.740 | −120.004 | −2.736 |  |
| F 2 | −5.24 | −122.841 | −120.191 | −2.650 |  |
| F 4 | −5.17 | −122.634 | −120.430 | −2.204 |  |
| Sn 50 | −5.09 | −86.729 | −83.910 | −2.819 |  |
| Ag 45 | −5.03 | −99.353 | −97.159 | −2.194 |  |
| Rb 41 | −4.94 | −61.035 | −57.509 | −3.526 |  |
| F 6 | −4.93 | −122.856 | −120.046 | −2.810 |  |
| Rb 42 | −4.32 | −61.174 | −57.482 | −3.692 |  |
| F 7 | −4.25 | −123.930 | −120.341 | −3.590 |  |
| F 8 | −3.96 | −122.815 | −120.189 | −2.626 |  |
| Sn 51 | −3.74 | −86.713 | −83.855 | −2.858 |  |
| F 10 | −3.55 | −123.585 | −120.021 | −3.564 |  |
| F 9 | −3.43 | −123.405 | −120.433 | −2.972 |  |
| F 11 | −3.18 | −122.838 | −120.055 | −2.783 |  |
| Sn 52 | −2.45 | −87.555 | −84.054 | −3.501 |  |
| F 12 | −2.34 | −123.640 | −120.205 | −3.436 |  |
| F 13 | −2.22 | −122.699 | −119.892 | −2.807 | yes |
| F 14 | −2.13 | −123.382 | −120.059 | −3.323 | yes |
| Sn 53 | −1.98 | −87.264 | −83.868 | −3.396 | yes |
| Ag 46 | −1.96 | −101.169 | −97.675 | −3.495 | yes |
| K 37 | −1.41 | −86.112 | −82.691 | −3.421 | yes |
| F 15 | −1.37 | −123.759 | −120.210 | −3.550 | yes |
| F 16 | −0.88 | −124.016 | −120.344 | −3.673 | yes |
| F 17 | −0.81 | −123.625 | −120.065 | −3.560 | yes |
| K 38 | −0.78 | −86.457 | −82.724 | −3.733 | yes |
| Sn 54 | −0.27 | −87.684 | −83.918 | −3.766 | yes |
| F 18 | −0.08 | −123.992 | −120.143 | −3.849 | yes |
| F 19 | 0.08 | −123.989 | −119.897 | −4.091 | yes |
| Sn 55 | 0.16 | −87.817 | −84.061 | −3.756 | yes |
| F 20 | 0.35 | −124.241 | −120.191 | −4.049 | yes |
| Ag 47 | 0.38 | −101.168 | −97.159 | −4.009 | yes |
| F 21 | 0.92 | −124.543 | −120.157 | −4.386 | yes |
| F 22 | 1.30 | −125.172 | −120.430 | −4.741 | yes |
| Sn 56 | 1.49 | −88.396 | −83.910 | −4.486 | yes |
| F 23 | 1.59 | −124.364 | −120.004 | −4.360 | yes |
| F 24 | 1.76 | −124.326 | −120.046 | −4.280 | yes |
| F 25 | 1.90 | −123.785 | −120.341 | −3.445 | yes |
| Rb 43 | 1.91 | −62.071 | −57.509 | −4.562 | yes |
| Rb 44 | 2.56 | −62.193 | −57.482 | −4.710 |  |
| F 26 | 2.81 | −124.699 | −120.189 | −4.510 |  |
| Sn 57 | 2.84 | −88.388 | −83.855 | −4.533 |  |
| F 28 | 3.29 | −124.689 | −120.021 | −4.668 |  |
| F 27 | 3.33 | −125.325 | −120.433 | −4.892 |  |
| F 29 | 3.66 | −124.641 | −120.055 | −4.586 |  |
| Ag 48 | 3.70 | −101.581 | −97.675 | −3.906 |  |
| F 30 | 4.40 | −125.080 | −120.205 | −4.875 |  |
| Sn 59 | 4.40 | −88.559 | −83.868 | −4.691 |  |
| Sn 58 | 4.48 | −88.365 | −84.054 | −4.311 |  |
| F 32 | 4.53 | −124.404 | −120.059 | −4.345 |  |
| F 31 | 4.68 | −124.543 | −119.892 | −4.651 |  |
| K 39 | 5.27 | −87.948 | −82.691 | −5.257 |  |
| F 33 | 5.59 | −124.652 | −120.210 | −4.442 |  |
| K 40 | 5.68 | −87.916 | −82.724 | −5.192 |  |
| F 35 | 5.97 | −124.547 | −120.065 | −4.482 |  |
| F 34 | 6.02 | −124.051 | −120.344 | −3.707 |  |
| F 36 | 6.51 | −124.475 | −120.143 | −4.332 |  |
| Sn 60 | 6.53 | −88.251 | −83.918 | −4.333 |  |

The 22 inner atoms' mean shift is −3.852 eV, with a scatter of 0.273 about a slope that, if it went on, would drop 1.83 eV from the middle to a side.

No band edges are taken from this face, since its two sides differ, and its middle holds a field of about 0.3 V/Å, in a slab 13 Å thick. Its own highest filled level lies 6.24 and 4.26 eV under the vacuum below and above.

### The (111) face

The slab has 60 atoms in 2 repeats of the crystal, and as cut is 11.6 Å thick. No thicker one was run in DFT.

This is VASP's electrostatic energy of an electron, averaged over planes, on the slab's own zero. Each pair is a height above the slab's middle in Å and the energy in eV.

```
−13.24 3.329; −12.74 3.329; −12.24 3.329; −11.74 3.329; −11.24 3.330; −10.74 3.330; −10.24 3.330; −9.74 3.330; −9.24 3.330; −8.74 3.328; −8.24 3.319; −7.74 3.278; −7.24 3.107; −6.74 2.432; −6.24 0.558; −5.74 −0.777; −5.24 −1.104; −4.74 −3.839; −4.24 −3.792; −3.74 −3.318; −3.24 −4.023; −2.74 −6.884; −2.24 −6.911; −1.74 −4.426; −1.24 −2.351; −0.74 −2.688; −0.24 −3.465; 0.26 −3.618; 0.76 −3.852; 1.26 −3.371; 1.76 −2.878; 2.26 −2.951; 2.76 −5.288; 3.26 −7.360; 3.76 −5.520; 4.26 −3.674; 4.76 −3.678; 5.26 −1.328; 5.76 −0.530; 6.26 1.783; 6.76 2.552; 7.26 2.648; 7.76 2.662; 8.26 2.664; 8.76 2.664; 9.26 2.664; 9.76 2.664; 10.26 2.664; 10.76 2.663; 11.26 2.663; 11.76 2.663; 12.26 2.663; 12.76 2.662; 13.26 2.662
```

The vacuum level, read 1.5 Å from the cell's edge, is 3.329 eV below the slab and 2.663 above it. It changes by 0.000 eV over the next 0.7 Å inward.

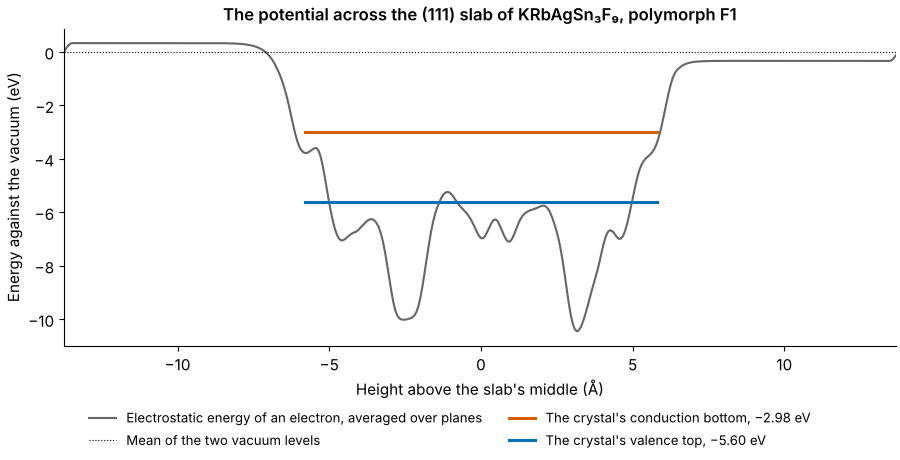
The potential across the (111) slab in r²SCAN+rVV10, with the crystal's band edges placed on it. The step at the cell's edge is the dipole correction.

VASP printed the potential at each atom's core, and the levels at the k-points of the slab's highest filled one and its lowest empty one:

```
 average (electrostatic) potential at core
       1-123.9984       2-124.8309       3-123.6674       4-124.0757       5-123.5179
       6-123.5465       7-123.8484       8-124.1632       9-123.8095      10-124.2186
      11-124.3735      12-124.0059      13-123.9933      14-124.0611      15-124.5679
      16-123.9798      17-124.1142      18-124.3333      19-123.9540      20-124.3137
      21-124.3817      22-124.1231      23-123.2889      24-124.1077      25-124.0955
      26-124.3890      27-123.6727      28-124.2619      29-124.1992      30-124.1308
      31-124.4366      32-124.0739      33-124.3044      34-122.7529      35-123.8826
      36-123.8100      37 -87.2988      38 -86.5933      39 -86.9024      40 -87.4683
      41 -62.0684      42 -61.3392      43 -61.4224      44 -62.6658      45-101.5192
      46-101.0639      47-101.3039      48-100.9760      49 -87.8430      50 -87.9996
      51 -87.6753      52 -87.6967      53 -88.1276      54 -87.9945      55 -87.8786
      56 -87.8069      57 -87.9451      58 -87.6298      59 -87.9497      60 -87.9658

 k-point     4 :       0.5000    0.5000    0.0000
  band No.  band energies     occupation 
    282      -3.2851      2.00000
    283      -2.8232      2.00000
    284      -2.6414      2.00000
    285       0.4002      0.00000
    286       0.5074      0.00000
    287       0.8880      0.00000

 k-point     2 :       0.5000    0.0000    0.0000
  band No.  band energies     occupation 
    282      -3.2756      2.00000
    283      -2.8301      2.00000
    284      -2.6456      2.00000
    285       0.3752      0.00000
    286       0.4862      0.00000
    287       0.8620      0.00000
```

The potential at each atom's core, in eV, is compared with that at the same site of the crystal. The atoms marked as inner give the shift between the two zeros, and the others show how far the face's influence reaches.

| Atom | Height (Å) | In the slab | In the crystal | Shift | Inner |
| --- | --- | --- | --- | --- | --- |
| Sn 49 | −6.02 | −87.843 | −84.061 | −3.782 |  |
| F 3 | −5.99 | −123.667 | −120.344 | −3.324 |  |
| F 2 | −5.81 | −124.831 | −120.341 | −4.490 |  |
| F 7 | −5.34 | −123.848 | −120.191 | −3.657 |  |
| F 1 | −4.84 | −123.998 | −120.021 | −3.977 |  |
| F 5 | −4.80 | −123.518 | −120.157 | −3.361 |  |
| F 6 | −4.79 | −123.546 | −120.059 | −3.487 |  |
| Sn 50 | −4.58 | −88.000 | −84.054 | −3.945 |  |
| Rb 41 | −4.28 | −62.068 | −57.482 | −4.586 |  |
| K 37 | −4.22 | −87.299 | −82.724 | −4.575 |  |
| F 4 | −4.10 | −124.076 | −120.004 | −4.071 |  |
| F 8 | −3.56 | −124.163 | −120.433 | −3.730 |  |
| Sn 52 | −3.12 | −87.697 | −83.910 | −3.787 |  |
| Sn 51 | −3.11 | −87.675 | −83.868 | −3.808 |  |
| F 10 | −2.83 | −124.219 | −120.046 | −4.172 |  |
| F 11 | −2.79 | −124.374 | −120.210 | −4.164 |  |
| F 9 | −2.68 | −123.809 | −119.897 | −3.912 |  |
| Ag 46 | −2.63 | −101.064 | −97.159 | −3.904 |  |
| Ag 45 | −2.32 | −101.519 | −97.675 | −3.844 |  |
| F 12 | −2.15 | −124.006 | −120.189 | −3.817 | yes |
| F 13 | −2.12 | −123.993 | −120.065 | −3.928 | yes |
| F 14 | −2.02 | −124.061 | −119.892 | −4.169 | yes |
| Sn 53 | −1.85 | −88.128 | −83.918 | −4.210 | yes |
| Sn 54 | −1.85 | −87.995 | −83.855 | −4.139 | yes |
| F 15 | −1.40 | −124.568 | −120.430 | −4.138 | yes |
| F 16 | −0.70 | −123.980 | −120.205 | −3.775 | yes |
| K 38 | −0.69 | −86.593 | −82.691 | −3.903 | yes |
| Rb 42 | −0.62 | −61.339 | −57.509 | −3.830 | yes |
| F 17 | −0.06 | −124.114 | −120.055 | −4.059 | yes |
| F 18 | −0.06 | −124.333 | −120.143 | −4.191 | yes |
| Sn 55 | 0.06 | −87.879 | −84.061 | −3.817 | yes |
| F 19 | 0.15 | −123.954 | −120.021 | −3.933 | yes |
| F 20 | 0.28 | −124.314 | −120.341 | −3.973 | yes |
| F 21 | 0.73 | −124.382 | −120.344 | −4.038 | yes |
| F 22 | 0.81 | −124.123 | −120.004 | −4.119 | yes |
| Sn 56 | 0.93 | −87.807 | −84.054 | −3.753 | yes |
| F 23 | 1.01 | −123.289 | −120.157 | −3.132 | yes |
| F 24 | 1.04 | −124.108 | −120.059 | −4.049 | yes |
| Rb 43 | 1.56 | −61.422 | −57.482 | −3.940 | yes |
| K 39 | 1.68 | −86.902 | −82.724 | −4.178 | yes |
| F 25 | 1.69 | −124.096 | −120.191 | −3.904 | yes |
| F 26 | 2.24 | −124.389 | −120.433 | −3.956 |  |
| Sn 57 | 2.84 | −87.945 | −83.868 | −4.078 |  |
| Sn 58 | 2.91 | −87.630 | −83.910 | −3.720 |  |
| Ag 47 | 2.92 | −101.304 | −97.675 | −3.629 |  |
| F 28 | 3.12 | −124.262 | −120.046 | −4.216 |  |
| F 29 | 3.12 | −124.199 | −120.210 | −3.990 |  |
| Ag 48 | 3.18 | −100.976 | −97.159 | −3.817 |  |
| F 27 | 3.22 | −123.673 | −119.897 | −3.775 |  |
| F 30 | 3.60 | −124.131 | −120.189 | −3.942 |  |
| F 32 | 3.80 | −124.074 | −119.892 | −4.182 |  |
| F 31 | 3.82 | −124.437 | −120.065 | −4.371 |  |
| Sn 60 | 4.13 | −87.966 | −83.855 | −4.111 |  |
| Sn 59 | 4.14 | −87.950 | −83.918 | −4.032 |  |
| F 33 | 4.56 | −124.304 | −120.430 | −3.874 |  |
| F 34 | 4.65 | −122.753 | −120.205 | −2.548 |  |
| K 40 | 5.03 | −87.468 | −82.691 | −4.778 |  |
| Rb 44 | 5.16 | −62.666 | −57.509 | −5.157 |  |
| F 36 | 5.79 | −123.810 | −120.143 | −3.667 |  |
| F 35 | 5.81 | −123.883 | −120.055 | −3.828 |  |

The 22 inner atoms' mean shift is −3.954 eV, with a scatter of 0.223 about a slope that, if it went on, would drop 0.23 eV from the middle to a side.

So the crystal's valence top lies at 1.353 + (−3.954) = −2.601 eV on the slab's zero. The ionisation energy is 2.996 − (−2.601) = 5.597 eV, as the mean of 5.93 below and 5.26 above. The electron affinity is that less the gap, 5.597 − 2.618 = 2.979 eV.

At each point of the relaxation the driver returned the mean vacuum level and the held cores' mean potential, in eV.

| Point | Vacuum | Cores | Difference |
| --- | --- | --- | --- |
| 1 | 2.993 | −108.418 | 111.411 |
| 2 | 2.996 | −108.427 | 111.423 |

For both energies the error in eV is 0.223 for the inner cores' scatter, 0.232 for the field inside, 0.012 for the last step of the relaxation and 0.011 for the mesh, which combine as √(0.223² + 0.232² + 0.012² + 0.011²) = 0.322, with the mesh's taken from (001). The slab's highest filled level lies 0.04 eV below the crystal's valence top. Within the atoms' spheres it is 29% Sn s, 27% F p and 26% Ag d, with 22% on the 38% of the atoms that lie within 2.5 Å of the outermost. The slab's lowest empty level lies 0.36 eV above the crystal's conduction bottom. Within the atoms' spheres it is 29% Sn p, 24% F p and 17% Sn s, with 36% on the 38% of the atoms that lie within 2.5 Å of the outermost.

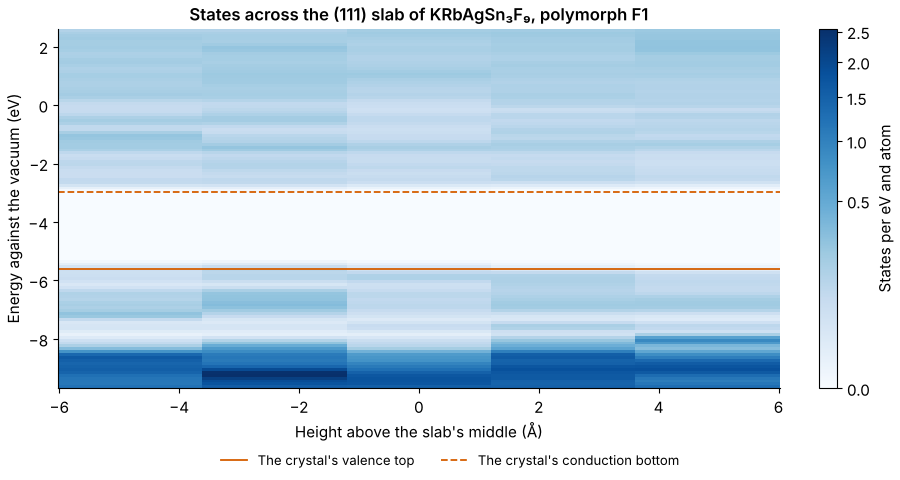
The density of states in slices across the (111) slab in r²SCAN+rVV10, counting only what lies within the atoms' spheres, with each atom shared between its two nearest slices. It comes from a 2×2×1 mesh with each level broadened by a Gaussian of 0.1 eV, so edges are blurred and a wide band can show false dips. The colour scale is stretched at its low end, so that faint states show.

These are the states per eV and atom near the edges, by slices of height in Å. Energies are in eV from the crystal's valence top.

| Energy | −6.0 to −3.6 | −3.6 to −1.2 | −1.2 to 1.2 | 1.2 to 3.6 | 3.6 to 6.0 |
| --- | --- | --- | --- | --- | --- |
| −2.44 | 0.050 | 0.137 | 0.063 | 0.249 | 0.902 |
| −2.24 | 0.004 | 0.007 | 0.009 | 0.043 | 0.168 |
| −2.04 | 0.031 | 0.030 | 0.062 | 0.146 | 0.090 |
| −1.84 | 0.023 | 0.018 | 0.036 | 0.083 | 0.051 |
| −1.64 | 0.232 | 0.078 | 0.036 | 0.029 | 0.023 |
| −1.44 | 0.190 | 0.205 | 0.081 | 0.136 | 0.130 |
| −1.24 | 0.178 | 0.326 | 0.110 | 0.214 | 0.211 |
| −1.04 | 0.129 | 0.271 | 0.092 | 0.172 | 0.187 |
| −0.84 | 0.148 | 0.252 | 0.108 | 0.133 | 0.106 |
| −0.64 | 0.042 | 0.064 | 0.059 | 0.132 | 0.085 |
| −0.44 | 0.042 | 0.063 | 0.092 | 0.159 | 0.099 |
| −0.24 | 0.060 | 0.121 | 0.152 | 0.150 | 0.083 |
| −0.04 | 0.061 | 0.122 | 0.053 | 0.027 | 0.013 |
| 0.16 | 0.008 | 0.015 | 0.005 | 0.001 | 0.000 |
| 0.36 | 0.000 | 0.000 | 0.000 | 0.000 | 0.000 |
| 0.56 | 0.000 | 0.000 | 0.000 | 0.000 | 0.000 |
| 0.76 | 0.000 | 0.000 | 0.000 | 0.000 | 0.000 |
| 0.96 | 0.000 | 0.000 | 0.000 | 0.000 | 0.000 |
| 1.16 | 0.000 | 0.000 | 0.000 | 0.000 | 0.000 |
| 1.36 | 0.000 | 0.000 | 0.000 | 0.000 | 0.000 |
| 1.56 | 0.000 | 0.000 | 0.000 | 0.000 | 0.000 |
| 1.76 | 0.000 | 0.000 | 0.000 | 0.000 | 0.000 |
| 1.96 | 0.000 | 0.000 | 0.000 | 0.000 | 0.000 |
| 2.16 | 0.000 | 0.000 | 0.000 | 0.000 | 0.000 |
| 2.36 | 0.000 | 0.000 | 0.000 | 0.000 | 0.000 |
| 2.56 | 0.000 | 0.000 | 0.000 | 0.000 | 0.000 |
| 2.76 | 0.006 | 0.006 | 0.003 | 0.002 | 0.001 |
| 2.96 | 0.088 | 0.093 | 0.060 | 0.059 | 0.043 |
| 3.16 | 0.065 | 0.075 | 0.074 | 0.123 | 0.095 |
| 3.36 | 0.069 | 0.103 | 0.078 | 0.103 | 0.075 |
| 3.56 | 0.110 | 0.138 | 0.092 | 0.084 | 0.059 |
| 3.76 | 0.083 | 0.106 | 0.076 | 0.087 | 0.068 |
| 3.96 | 0.098 | 0.121 | 0.099 | 0.103 | 0.078 |
| 4.16 | 0.203 | 0.253 | 0.180 | 0.167 | 0.146 |
| 4.36 | 0.208 | 0.142 | 0.106 | 0.150 | 0.158 |
| 4.56 | 0.255 | 0.111 | 0.077 | 0.117 | 0.093 |
| 4.76 | 0.094 | 0.067 | 0.058 | 0.142 | 0.128 |
| 4.96 | 0.158 | 0.148 | 0.085 | 0.099 | 0.114 |

### The hybrid's correction

A semilocal functional usually puts a crystal's filled levels too high and its gap too narrow. The effect of the hybrid HSE06 is found on a thin slab of 30 atoms cut on (001) and relaxed in PET-MAD, and on the crystal. Each is run in both functionals at one geometry, cutoff (500 eV) and mesh, so that those errors cancel. The slab gives the move of the valence top against the vacuum, and the crystal the change of the gap.

The thin slab in r²SCAN+rVV10, with its cycles, its levels at the two edges and its planar average:

```
       N       E                     dE             d eps       ncg     rms          rms(c)
DAV:   1    -0.355758971820E+03   -0.35576E+03   -0.15692E-05  1305   0.614E-02    0.441E-02
DAV:   2    -0.355758984136E+03   -0.12316E-04   -0.57043E-06  1290   0.409E-02    0.355E-02
DAV:   3    -0.355758968450E+03    0.15686E-04   -0.36916E-06  1245   0.381E-02    0.250E-03
DAV:   4    -0.355758967814E+03    0.63572E-06   -0.21736E-06  1110   0.252E-02    0.172E-03
DAV:   5    -0.355758967639E+03    0.17488E-06   -0.19605E-06  1095   0.191E-02
   1 F= -.35575897E+03 E0= -.35575897E+03  d E =-.952816E-15

 k-point     3 :       0.0000    0.5000    0.0000
  band No.  band energies     occupation 
    140      -3.1492      2.00000
    141      -2.9248      2.00000
    142      -2.1785      2.00000
    143       0.8879      0.00000
    144       1.3267      0.00000
    145       1.8836      0.00000

 k-point     1 :       0.0000    0.0000    0.0000
  band No.  band energies     occupation 
    140      -2.9957      2.00000
    141      -2.7663      2.00000
    142      -2.3493      2.00000
    143       0.5208      0.00000
    144       1.3630      0.00000
    145       1.5478      0.00000

−11.78 2.700; −11.28 2.700; −10.78 2.700; −10.28 2.700; −9.78 2.700; −9.28 2.700; −8.78 2.700; −8.28 2.700; −7.78 2.700; −7.28 2.699; −6.78 2.698; −6.28 2.691; −5.78 2.645; −5.28 2.312; −4.78 0.344; −4.28 −6.524; −3.78 −6.917; −3.28 −5.200; −2.78 −4.754; −2.28 −2.524; −1.78 −1.430; −1.28 −0.137; −0.78 −2.150; −0.28 −10.228; 0.22 −9.966; 0.72 −1.857; 1.22 −0.208; 1.72 −1.418; 2.22 −2.628; 2.72 −4.810; 3.22 −5.158; 3.72 −7.174; 4.22 −6.170; 4.72 0.520; 5.22 2.367; 5.72 2.671; 6.22 2.712; 6.72 2.719; 7.22 2.720; 7.72 2.720; 8.22 2.720; 8.72 2.720; 9.22 2.720; 9.72 2.720; 10.22 2.720; 10.72 2.720; 11.22 2.720; 11.72 2.720
```

The crystal in r²SCAN+rVV10:

```
       N       E                     dE             d eps       ncg     rms          rms(c)
DAV:   1    -0.357370430707E+03   -0.35737E+03   -0.53418E+00  4410   0.304E+01    0.196E+00
DAV:   2    -0.357406099555E+03   -0.35669E-01   -0.70560E-01  5730   0.713E+00    0.536E+00
DAV:   3    -0.357417677997E+03   -0.11578E-01   -0.98329E-02  5760   0.183E+00    0.727E+00
DAV:   4    -0.357419451772E+03   -0.17738E-02   -0.70585E-02  5640   0.435E+00    0.868E+00
DAV:   5    -0.357422286453E+03   -0.28347E-02   -0.19814E-02  5760   0.132E+00    0.953E+00
DAV:   6    -0.357422569892E+03   -0.28344E-03   -0.69530E-03  5760   0.506E-01    0.991E+00
DAV:   7    -0.357422077172E+03    0.49272E-03   -0.25771E-03  5760   0.272E-01    0.988E+00
DAV:   8    -0.357421514462E+03    0.56271E-03   -0.96569E-04  5535   0.158E-01    0.961E+00
DAV:   9    -0.357421278749E+03    0.23571E-03   -0.41034E-04  4590   0.126E-01    0.951E+00
DAV:  10    -0.357420387639E+03    0.89111E-03   -0.39866E-04  5385   0.981E-02    0.819E+00
DAV:  11    -0.357420235939E+03    0.15170E-03   -0.16248E-04  4185   0.982E-02    0.772E+00
DAV:  12    -0.357419188822E+03    0.10471E-02   -0.25932E-03  5130   0.165E-01    0.417E+00
DAV:  13    -0.357419453511E+03   -0.26469E-03   -0.70995E-04  5445   0.151E-01    0.430E+00
DAV:  14    -0.357419174616E+03    0.27890E-03   -0.84308E-04  5040   0.116E-01    0.268E+00
DAV:  15    -0.357419230595E+03   -0.55979E-04   -0.51146E-04  5445   0.184E-01    0.283E+00
DAV:  16    -0.357418800990E+03    0.42960E-03   -0.12645E-03  5085   0.213E-01    0.805E-01
DAV:  17    -0.357418659983E+03    0.14101E-03   -0.77637E-04  5475   0.140E-01    0.713E-02
DAV:  18    -0.357418707160E+03   -0.47177E-04   -0.32331E-04  4440   0.821E-02    0.312E-01
DAV:  19    -0.357418669068E+03    0.38092E-04   -0.13865E-04  3375   0.578E-02    0.418E-01
DAV:  20    -0.357418661469E+03    0.75995E-05   -0.56615E-05  3060   0.449E-02
   1 F= -.35741866E+03 E0= -.35741866E+03  d E =-.223187E-14

 k-point     7 :       0.0000    0.5000    0.5000
  band No.  band energies     occupation 
    140       0.4526      2.00000
    141       0.5595      2.00000
    142       1.3133      2.00000
    143       4.3999      0.00000
    144       4.9337      0.00000
    145       5.4140      0.00000

 k-point     1 :       0.0000    0.0000    0.0000
  band No.  band energies     occupation 
    140       0.5910      2.00000
    141       0.7455      2.00000
    142       1.1444      2.00000
    143       3.9732      0.00000
    144       4.9059      0.00000
    145       5.1143      0.00000
```

The thin slab in HSE06, with its cycles, its levels at the two edges and its planar average:

```
       N       E                     dE             d eps       ncg     rms          rms(c)
DAV:   1    -0.168428087410E+03   -0.16843E+03   -0.54573E+00  2580   0.297E+01    0.306E+00
DAV:   2    -0.168513024055E+03   -0.84937E-01   -0.79662E-01  2880   0.707E+00    0.265E+00
DAV:   3    -0.168441707750E+03    0.71316E-01   -0.68026E-01  2730   0.113E+01    0.151E+00
DAV:   4    -0.168447720153E+03   -0.60124E-02   -0.10867E-01  2880   0.270E+00    0.152E+00
DAV:   5    -0.168436092444E+03    0.11628E-01   -0.70122E-03  2880   0.113E+00    0.136E+00
DAV:   6    -0.168417815434E+03    0.18277E-01   -0.53113E-02  2820   0.297E+00    0.538E-01
DAV:   7    -0.168421471168E+03   -0.36557E-02   -0.46636E-02  2820   0.197E+00    0.341E-01
DAV:   8    -0.168419899059E+03    0.15721E-02   -0.78120E-03  2805   0.155E+00    0.927E-02
DAV:   9    -0.168420236432E+03   -0.33737E-03   -0.53033E-03  2820   0.844E-01    0.190E-01
DAV:  10    -0.168420113949E+03    0.12248E-03   -0.17034E-03  2700   0.726E-01    0.657E-02
DAV:  11    -0.168420198525E+03   -0.84575E-04   -0.27933E-04  2685   0.148E-01    0.586E-02
DAV:  12    -0.168420211085E+03   -0.12561E-04   -0.12676E-04  2415   0.223E-01    0.488E-02
DAV:  13    -0.168420249904E+03   -0.38819E-04   -0.70085E-05  2715   0.112E-01    0.370E-02
DAV:  14    -0.168420299662E+03   -0.49758E-04   -0.11412E-05  1560   0.638E-02    0.812E-03
DAV:  15    -0.168420303100E+03   -0.34381E-05   -0.17240E-05  1920   0.439E-02    0.241E-02
DAV:  16    -0.168420317157E+03   -0.14057E-04   -0.54291E-06  1440   0.658E-02    0.115E-02
DAV:  17    -0.168420330633E+03   -0.13476E-04   -0.22391E-05  1920   0.466E-02    0.148E-02
DAV:  18    -0.168420355274E+03   -0.24642E-04   -0.11986E-05  1485   0.303E-02    0.106E-02
DAV:  19    -0.168420364678E+03   -0.94035E-05   -0.19825E-06  1245   0.244E-02    0.144E-02
DAV:  20    -0.168420374170E+03   -0.94920E-05   -0.68891E-06  1365   0.194E-02    0.635E-03
DAV:  21    -0.168420378901E+03   -0.47309E-05   -0.20278E-06  1290   0.213E-02    0.811E-03
DAV:  22    -0.168420385604E+03   -0.67037E-05   -0.18093E-06  1155   0.275E-02    0.116E-02
DAV:  23    -0.168420384872E+03    0.73287E-06   -0.11378E-06  1170   0.384E-02
   1 F= -.16842038E+03 E0= -.16842038E+03  d E =-.118558E-83

 k-point     3 :       0.0000    0.5000    0.0000
  band No.  band energies     occupation 
    140      -3.6636      2.00000
    141      -3.4909      2.00000
    142      -2.6267      2.00000
    143       1.0692      0.00000
    144       1.5564      0.00000
    145       2.1536      0.00000

 k-point     1 :       0.0000    0.0000    0.0000
  band No.  band energies     occupation 
    140      -3.4724      2.00000
    141      -3.2600      2.00000
    142      -2.8184      2.00000
    143       0.6878      0.00000
    144       1.5550      0.00000
    145       1.7714      0.00000

−11.78 2.728; −11.28 2.728; −10.78 2.728; −10.28 2.728; −9.78 2.727; −9.28 2.727; −8.78 2.727; −8.28 2.727; −7.78 2.726; −7.28 2.726; −6.78 2.725; −6.28 2.718; −5.78 2.672; −5.28 2.340; −4.78 0.381; −4.28 −6.475; −3.78 −6.885; −3.28 −5.201; −2.78 −4.803; −2.28 −2.612; −1.78 −1.536; −1.28 −0.245; −0.78 −2.247; −0.28 −10.310; 0.22 −10.049; 0.72 −1.954; 1.22 −0.316; 1.72 −1.524; 2.22 −2.714; 2.72 −4.857; 3.22 −5.157; 3.72 −7.139; 4.22 −6.119; 4.72 0.557; 5.22 2.397; 5.72 2.699; 6.22 2.741; 6.72 2.747; 7.22 2.748; 7.72 2.748; 8.22 2.749; 8.72 2.749; 9.22 2.749; 9.72 2.749; 10.22 2.750; 10.72 2.750; 11.22 2.750; 11.72 2.750
```

The crystal in HSE06:

```
       N       E                     dE             d eps       ncg     rms          rms(c)
DAV:   1    -0.169284251026E+03   -0.16928E+03   -0.47013E+00  5115   0.293E+01    0.299E+00
DAV:   2    -0.169352156040E+03   -0.67905E-01   -0.64791E-01  5760   0.680E+00    0.261E+00
DAV:   3    -0.169308939802E+03    0.43216E-01   -0.73127E-01  5415   0.123E+01    0.176E+00
DAV:   4    -0.169279267437E+03    0.29672E-01   -0.10557E-01  5760   0.461E+00    0.137E+00
DAV:   5    -0.169269219340E+03    0.10048E-01   -0.20859E-02  5760   0.158E+00    0.106E+00
DAV:   6    -0.169281867969E+03   -0.12649E-01   -0.96215E-03  5595   0.178E+00    0.111E+00
DAV:   7    -0.169262317385E+03    0.19551E-01   -0.61040E-02  5595   0.363E+00    0.446E-01
DAV:   8    -0.169265141449E+03   -0.28241E-02   -0.11174E-02  5535   0.595E-01    0.236E-01
DAV:   9    -0.169265408292E+03   -0.26684E-03   -0.97041E-04  5760   0.281E-01    0.274E-01
DAV:  10    -0.169265392503E+03    0.15790E-04   -0.21516E-04  5685   0.123E-01    0.238E-01
DAV:  11    -0.169265392843E+03   -0.34035E-06   -0.68339E-05  4950   0.689E-02    0.237E-01
DAV:  12    -0.169265604030E+03   -0.21119E-03   -0.30606E-04  5610   0.153E-01    0.251E-01
DAV:  13    -0.169265428237E+03    0.17579E-03   -0.87892E-05  5130   0.205E-01    0.232E-01
DAV:  14    -0.169265313688E+03    0.11455E-03   -0.93781E-05  4815   0.105E-01    0.199E-01
DAV:  15    -0.169265302748E+03    0.10940E-04   -0.42589E-05  4770   0.409E-02    0.191E-01
DAV:  16    -0.169265339538E+03   -0.36790E-04   -0.45925E-06  2490   0.371E-02    0.186E-01
DAV:  17    -0.169265403294E+03   -0.63756E-04   -0.30742E-05  3600   0.661E-02    0.155E-01
DAV:  18    -0.169265325284E+03    0.78010E-04   -0.97716E-06  2685   0.715E-02    0.128E-01
DAV:  19    -0.169265241059E+03    0.84225E-04   -0.87000E-05  4635   0.103E-01    0.970E-02
DAV:  20    -0.169265239850E+03    0.12087E-05   -0.11237E-05  2250   0.329E-02
   1 F= -.16926524E+03 E0= -.16926524E+03  d E =-.139169E-32

 k-point     7 :       0.0000    0.5000    0.5000
  band No.  band energies     occupation 
    140      -0.0200      2.00000
    141       0.0562      2.00000
    142       0.9140      2.00000
    143       4.6510      0.00000
    144       5.2267      0.00000
    145       5.7478      0.00000

 k-point     1 :       0.0000    0.0000    0.0000
  band No.  band energies     occupation 
    140       0.1559      2.00000
    141       0.3129      2.00000
    142       0.7269      2.00000
    143       4.2100      0.00000
    144       5.1689      0.00000
    145       5.4644      0.00000
```

| eV | r²SCAN+rVV10 | HSE06 |
| --- | --- | --- |
| Slab (2×2×1): vacuum level | 2.711 | 2.739 |
| Slab: highest filled level | −2.179 | −2.627 |
| Slab: their difference | 4.890 | 5.366 |
| Crystal (2×2×2): highest filled level | 1.313 | 0.914 |
| Crystal: lowest empty level | 3.973 | 4.210 |
| Crystal: gap on that mesh | 2.660 | 3.296 |

HSE06 changes the ionisation energy by 5.366 − 4.890 = +0.476 eV, and the gap by +0.636 eV, to 3.25. The electron affinity therefore changes by −0.160 eV. These changes are applied to every face, which assumes that the thin slab's levels respond as the crystal's do. As a test, the thin slab's own gap goes from 2.700 to 3.315 eV, a change that differs from the crystal's by 0.021 eV. That is taken as the error of the shift, though it tests the gap and not the valence top alone.

### The alignment

| Face | Ionisation energy, r²SCAN+rVV10 (eV) | Electron affinity (eV) | Ionisation energy, shifted by HSE06 (eV) | Electron affinity (eV) |
| --- | --- | --- | --- | --- |
| (001) | 4.88 | 2.26 | 5.35 | 2.10 |
| (111) | 5.60 | 2.98 | 6.07 | 2.82 |

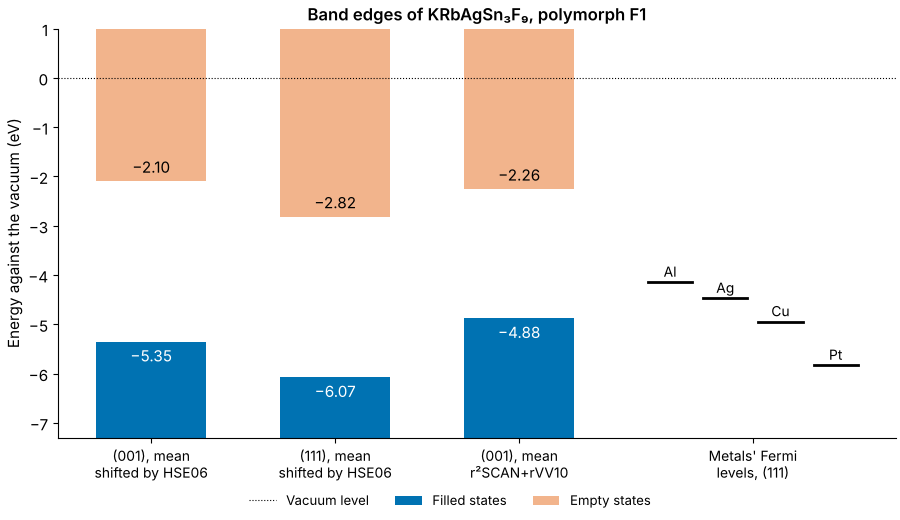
The band edges against the vacuum, face by face, beside the Fermi levels of metals as calculated in r²SCAN+rVV10. A mean is that of a slab's two unlike sides.

In r²SCAN+rVV10 the (001) slab has no state as much as 0.15 eV inside the crystal's gap, on its k-mesh.

By the Schottky–Mott rule a metal of work function Φ has a barrier of Φ less the affinity for electrons, and of the ionisation energy less Φ for holes. A negative barrier means that carriers spill in. Real interfaces have states of their own, which draw the barriers toward a common value. The metals' work functions come from (111) slabs, calculated in r²SCAN+rVV10 by the same method. For each, the Fermi level and the planar average were:

```
Al, 9 layers, 20×20×1 mesh

 E-fermi :   4.0038     XC(G=0):  -7.6679     alpha+bet : -9.9940

−14.64 8.146; −13.14 8.146; −11.64 8.032; −10.14 3.371; −8.64 −3.695; −7.14 −11.490; −5.64 3.044; −4.14 −6.661; −2.64 −9.401; −1.14 3.188; 0.36 −9.142; 1.86 −6.858; 3.36 3.047; 4.86 −11.383; 6.36 −4.547; 7.86 2.814; 9.36 −13.411; 10.86 7.278; 12.36 8.130; 13.86 8.147; 15.36 8.145
```

So Al has 8.146 − (4.004) = 4.14 eV.

```
Ag, 9 layers, 20×20×1 mesh

 E-fermi :   3.0705     XC(G=0):  -8.9833     alpha+bet : -6.3007

−15.12 7.538; −13.62 7.537; −12.12 7.489; −10.62 5.384; −9.12 −10.134; −7.62 −4.396; −6.12 2.654; −4.62 −13.264; −3.12 0.235; −1.62 −0.237; −0.12 −13.071; 1.38 2.918; 2.88 −5.026; 4.38 −9.917; 5.88 3.656; 7.38 −9.875; 8.88 −4.741; 10.38 3.585; 11.88 7.450; 13.38 7.536; 14.88 7.538
```

So Ag has 7.538 − (3.070) = 4.47 eV.

```
Cu, 10 layers, 22×22×1 mesh

 E-fermi :   1.7365     XC(G=0):  -9.4817     alpha+bet : -7.3724

−14.81 6.679; −13.31 6.674; −11.81 6.627; −10.31 4.255; −8.81 −5.879; −7.31 −8.695; −5.81 −1.137; −4.31 0.255; −2.81 −7.567; −1.31 −7.301; 0.19 0.661; 1.69 −1.623; 3.19 −9.003; 4.69 −5.147; 6.19 1.355; 7.69 −3.765; 9.19 −9.046; 10.69 5.743; 12.19 6.656; 13.69 6.675; 15.19 6.680
```

So Cu has 6.679 − (1.736) = 4.94 eV.

```
Pt, 9 layers, 20×20×1 mesh

 E-fermi :   4.3449     XC(G=0): -10.1580     alpha+bet : -9.2344

−14.69 10.172; −13.19 10.170; −11.69 10.127; −10.19 6.765; −8.69 −10.223; −7.19 −10.721; −5.69 3.965; −4.19 −12.144; −2.69 −10.215; −1.19 3.995; 0.31 −12.902; 1.81 −9.117; 3.31 3.831; 4.81 −13.684; 6.31 −8.427; 7.81 4.113; 9.31 −14.334; 10.81 9.616; 12.31 10.164; 13.81 10.171; 15.31 10.172
```

So Pt has 10.172 − (4.345) = 5.83 eV.

The barriers are those on (001), as the mean of its two sides, in the HSE06-shifted levels, whose ionisation energy is 5.35 eV and affinity 2.10 eV. Another face's differ as its edges do.

| Metal | Φ on (111) (eV) | Barrier for electrons (eV) | Barrier for holes (eV) |
| --- | --- | --- | --- |
| Al | 4.14 | 2.04 | 1.21 |
| Ag | 4.47 | 2.37 | 0.88 |
| Cu | 4.94 | 2.84 | 0.41 |
| Pt | 5.83 | 3.73 | −0.48 |

### Other orderings of this polymorph

#### F1-3

It stands for 20% of the weight at 300 K. For its crystal VASP printed:

```
 average (electrostatic) potential at core
       1-120.4152       2-120.3928       3-120.1924       4-120.1250       5-120.1744
       6-120.0543       7-120.3853       8-120.1789       9-120.0125      10-120.3917
      11-119.8274      12-120.0286      13-120.0272      14-120.0394      15-120.1585
      16-119.8319      17-120.0314      18-120.1430      19 -82.7029      20 -82.7052
      21 -57.4549      22 -57.4531      23 -97.1151      24 -97.6792      25 -84.1392
      26 -83.8392      27 -83.8892      28 -83.9504      29 -83.8869      30 -83.8434

 k-point    17 :      -0.2500    0.2500    0.5000
  band No.  band energies     occupation 
    140       0.1596      2.00000
    141       0.4912      2.00000
    142       1.3565      2.00000
    143       4.7297      0.00000
    144       4.9859      0.00000
    145       5.2039      0.00000

 k-point     1 :       0.0000    0.0000    0.0000
  band No.  band energies     occupation 
    140       0.6351      2.00000
    141       0.7202      2.00000
    142       1.1528      2.00000
    143       4.0053      0.00000
    144       4.9278      0.00000
    145       5.1244      0.00000
```

With the k-points of its band structure as well, its valence top is 1.357 eV, and its gap is 2.649 eV.

##### The (001) face of F1-3

The slab has 60 atoms in 2 repeats of the crystal, and as cut is 19.1 Å thick. No thicker one was run in DFT.

This is VASP's electrostatic energy of an electron, averaged over planes, on the slab's own zero. Each pair is a height above the slab's middle in Å and the energy in eV.

```
−17.01 3.806; −16.51 3.806; −16.01 3.807; −15.51 3.808; −15.01 3.809; −14.51 3.809; −14.01 3.810; −13.51 3.811; −13.01 3.812; −12.51 3.813; −12.01 3.812; −11.51 3.804; −11.01 3.749; −10.51 3.345; −10.01 1.215; −9.51 −6.193; −9.01 −5.497; −8.51 −4.388; −8.01 −3.563; −7.51 −1.060; −7.01 −0.260; −6.51 1.037; −6.01 −1.713; −5.51 −9.683; −5.01 −8.234; −4.51 −0.182; −4.01 0.429; −3.51 −0.640; −3.01 −2.079; −2.51 −3.800; −2.01 −2.709; −1.51 −5.706; −1.01 −4.267; −0.51 1.043; −0.01 2.663; 0.49 1.121; 0.99 −4.095; 1.49 −5.804; 1.99 −2.673; 2.49 −3.816; 2.99 −2.140; 3.49 −0.651; 3.99 0.355; 4.49 −0.129; 4.99 −8.120; 5.49 −9.753; 5.99 −1.870; 6.49 1.100; 6.99 −0.265; 7.49 −0.982; 7.99 −3.516; 8.49 −4.455; 8.99 −5.351; 9.49 −6.357; 9.99 1.125; 10.49 3.317; 10.99 3.740; 11.49 3.798; 11.99 3.807; 12.49 3.808; 12.99 3.808; 13.49 3.808; 13.99 3.807; 14.49 3.806; 14.99 3.805; 15.49 3.805; 15.99 3.804; 16.49 3.803; 16.99 3.803
```

The vacuum level, read 1.5 Å from the cell's edge, is 3.807 eV below the slab and 3.804 above it. It changes by 0.001 eV over the next 0.7 Å inward.

VASP printed the potential at each atom's core, and the levels at the k-points of the slab's highest filled one and its lowest empty one:

```
 average (electrostatic) potential at core
       1-122.5623       2-122.5374       3-122.4582       4-122.4595       5-122.8458
       6-122.4011       7-122.6763       8-122.5164       9-122.8255      10-122.8355
      11-122.4916      12-122.6584      13-122.2888      14-122.8390      15-122.4811
      16-122.5164      17-122.6021      18-122.6083      19-122.6196      20-122.5909
      21-122.5041      22-122.4986      23-122.8498      24-122.2871      25-122.6717
      26-122.4997      27-122.8209      28-122.8314      29-122.5331      30-122.6663
      31-122.4119      32-122.8523      33-122.4639      34-122.4773      35-122.5579
      36-122.5515      37 -85.6281      38 -85.1680      39 -85.1712      40 -85.6319
      41 -60.4298      42 -59.9163      43 -59.9207      44 -60.4351      45-100.1119
      46 -99.5164      47-100.1209      48 -99.5217      49 -86.3261      50 -86.2866
      51 -86.4327      52 -86.5906      53 -86.2998      54 -86.3275      55 -86.3312
      56 -86.3088      57 -86.4403      58 -86.5940      59 -86.2923      60 -86.3311

 k-point     5 :      -0.3333    0.3333    0.0000
  band No.  band energies     occupation 
    282      -1.9490      2.00000
    283      -1.1332      2.00000
    284      -1.1286      2.00000
    285       2.2275      0.00000
    286       2.2386      0.00000
    287       2.6656      0.00000

 k-point     1 :       0.0000    0.0000    0.0000
  band No.  band energies     occupation 
    282      -1.7237      2.00000
    283      -1.2908      2.00000
    284      -1.2561      2.00000
    285       1.5836      0.00000
    286       1.6126      0.00000
    287       2.4872      0.00000
```

The potential at each atom's core, in eV, is compared with that at the same site of the crystal. The atoms marked as inner give the shift between the two zeros, and the others show how far the face's influence reaches.

| Atom | Height (Å) | In the slab | In the crystal | Shift | Inner |
| --- | --- | --- | --- | --- | --- |
| Rb 41 | −9.54 | −60.430 | −57.455 | −2.975 |  |
| K 37 | −9.37 | −85.628 | −82.705 | −2.923 |  |
| F 1 | −9.34 | −122.562 | −120.174 | −2.388 |  |
| F 2 | −9.32 | −122.537 | −120.125 | −2.412 |  |
| F 4 | −9.27 | −122.460 | −120.027 | −2.432 |  |
| F 3 | −9.27 | −122.458 | −120.039 | −2.419 |  |
| F 5 | −8.62 | −122.846 | −120.393 | −2.453 |  |
| F 6 | −8.42 | −122.401 | −119.827 | −2.574 |  |
| Sn 49 | −7.99 | −86.326 | −83.889 | −2.437 |  |
| Sn 50 | −7.92 | −86.287 | −83.843 | −2.443 |  |
| F 7 | −6.85 | −122.676 | −120.192 | −2.484 |  |
| F 8 | −6.83 | −122.516 | −120.029 | −2.488 |  |
| F 9 | −5.50 | −122.826 | −120.392 | −2.434 |  |
| Ag 45 | −5.36 | −100.112 | −97.679 | −2.433 |  |
| Ag 46 | −5.34 | −99.516 | −97.115 | −2.401 |  |
| Sn 51 | −5.31 | −86.433 | −83.950 | −2.482 |  |
| Sn 52 | −5.28 | −86.591 | −84.139 | −2.451 |  |
| F 10 | −5.09 | −122.835 | −120.415 | −2.420 |  |
| F 11 | −3.80 | −122.492 | −120.031 | −2.460 | yes |
| F 12 | −3.75 | −122.658 | −120.179 | −2.480 | yes |
| Sn 53 | −2.80 | −86.300 | −83.839 | −2.461 | yes |
| Sn 54 | −2.69 | −86.328 | −83.887 | −2.441 | yes |
| F 13 | −2.30 | −122.289 | −119.832 | −2.457 | yes |
| F 14 | −2.02 | −122.839 | −120.385 | −2.454 | yes |
| F 15 | −1.45 | −122.481 | −120.013 | −2.469 | yes |
| F 16 | −1.40 | −122.516 | −120.054 | −2.462 | yes |
| F 17 | −1.30 | −122.602 | −120.159 | −2.444 | yes |
| F 18 | −1.28 | −122.608 | −120.143 | −2.465 | yes |
| K 38 | −1.06 | −85.168 | −82.703 | −2.465 | yes |
| Rb 42 | −1.05 | −59.916 | −57.453 | −2.463 | yes |
| K 39 | 1.05 | −85.171 | −82.705 | −2.466 | yes |
| Rb 43 | 1.05 | −59.921 | −57.455 | −2.466 | yes |
| F 19 | 1.27 | −122.620 | −120.174 | −2.445 | yes |
| F 20 | 1.29 | −122.591 | −120.125 | −2.466 | yes |
| F 21 | 1.43 | −122.504 | −120.039 | −2.465 | yes |
| F 22 | 1.43 | −122.499 | −120.027 | −2.471 | yes |
| F 23 | 2.02 | −122.850 | −120.393 | −2.457 | yes |
| F 24 | 2.29 | −122.287 | −119.827 | −2.460 | yes |
| Sn 55 | 2.68 | −86.331 | −83.889 | −2.442 | yes |
| Sn 56 | 2.81 | −86.309 | −83.843 | −2.465 | yes |
| F 25 | 3.73 | −122.672 | −120.192 | −2.479 | yes |
| F 26 | 3.82 | −122.500 | −120.029 | −2.471 | yes |
| F 27 | 5.08 | −122.821 | −120.392 | −2.429 |  |
| Sn 58 | 5.28 | −86.594 | −84.139 | −2.455 |  |
| Sn 57 | 5.30 | −86.440 | −83.950 | −2.490 |  |
| Ag 48 | 5.34 | −99.522 | −97.115 | −2.407 |  |
| Ag 47 | 5.35 | −100.121 | −97.679 | −2.442 |  |
| F 28 | 5.51 | −122.831 | −120.415 | −2.416 |  |
| F 30 | 6.83 | −122.666 | −120.179 | −2.487 |  |
| F 29 | 6.85 | −122.533 | −120.031 | −2.502 |  |
| Sn 59 | 7.92 | −86.292 | −83.839 | −2.453 |  |
| Sn 60 | 7.98 | −86.331 | −83.887 | −2.444 |  |
| F 31 | 8.42 | −122.412 | −119.832 | −2.580 |  |
| F 32 | 8.61 | −122.852 | −120.385 | −2.467 |  |
| F 33 | 9.25 | −122.464 | −120.013 | −2.451 |  |
| F 34 | 9.29 | −122.477 | −120.054 | −2.423 |  |
| F 35 | 9.30 | −122.558 | −120.159 | −2.399 |  |
| F 36 | 9.34 | −122.552 | −120.143 | −2.409 |  |
| K 40 | 9.37 | −85.632 | −82.703 | −2.929 |  |
| Rb 44 | 9.54 | −60.435 | −57.453 | −2.982 |  |

The 24 inner atoms' mean shift is −2.461 eV, with a scatter of 0.010 about a slope that, if it went on, would drop 0.01 eV from the middle to a side.

So the crystal's valence top lies at 1.357 + (−2.461) = −1.104 eV on the slab's zero. The ionisation energy is 3.805 − (−1.104) = 4.909 eV, as the mean of 4.91 below and 4.91 above. The electron affinity is that less the gap, 4.909 − 2.649 = 2.260 eV.

At each point of the relaxation the driver returned the mean vacuum level and the held cores' mean potential, in eV.

| Point | Vacuum | Cores | Difference |
| --- | --- | --- | --- |
| 1 | 3.807 | −108.199 | 112.006 |
| 2 | 3.805 | −108.185 | 111.990 |

For both energies the error in eV is 0.010 for the inner cores' scatter, 0.007 for the field inside and 0.016 for the last step of the relaxation, which combine as √(0.010² + 0.007² + 0.016²) = 0.020. The slab's highest filled level lies 0.02 eV below the crystal's valence top. Within the atoms' spheres it is 28% Sn s, 27% F p and 26% Ag d, with 21% on the 33% of the atoms that lie within 2.5 Å of the outermost. The slab's lowest empty level lies 0.04 eV above the crystal's conduction bottom. Within the atoms' spheres it is 33% Sn s, 22% F p and 15% Ag s, with 12% on the 33% of the atoms that lie within 2.5 Å of the outermost.

These are the states per eV and atom near the edges, by slices of height in Å. Energies are in eV from the crystal's valence top.

| Energy | −9.5 to −7.4 | −7.4 to −5.3 | −5.3 to −3.2 | −3.2 to −1.1 | −1.1 to 1.1 | 1.1 to 3.2 | 3.2 to 5.3 | 5.3 to 7.4 | 7.4 to 9.5 |
| --- | --- | --- | --- | --- | --- | --- | --- | --- | --- |
| −2.42 | 0.025 | 0.449 | 0.414 | 0.035 | 0.010 | 0.036 | 0.425 | 0.449 | 0.026 |
| −2.22 | 0.017 | 0.211 | 0.196 | 0.025 | 0.007 | 0.023 | 0.187 | 0.196 | 0.017 |
| −2.02 | 0.001 | 0.011 | 0.010 | 0.001 | 0.000 | 0.001 | 0.008 | 0.009 | 0.001 |
| −1.82 | 0.000 | 0.000 | 0.000 | 0.000 | 0.000 | 0.000 | 0.000 | 0.000 | 0.000 |
| −1.62 | 0.016 | 0.067 | 0.065 | 0.019 | 0.006 | 0.021 | 0.071 | 0.073 | 0.017 |
| −1.42 | 0.166 | 0.386 | 0.379 | 0.200 | 0.069 | 0.206 | 0.384 | 0.389 | 0.171 |
| −1.22 | 0.149 | 0.188 | 0.191 | 0.184 | 0.062 | 0.180 | 0.186 | 0.182 | 0.142 |
| −1.02 | 0.058 | 0.126 | 0.126 | 0.079 | 0.022 | 0.091 | 0.136 | 0.130 | 0.058 |
| −0.82 | 0.209 | 0.393 | 0.385 | 0.241 | 0.060 | 0.239 | 0.387 | 0.391 | 0.207 |
| −0.62 | 0.057 | 0.170 | 0.164 | 0.059 | 0.012 | 0.050 | 0.153 | 0.162 | 0.054 |
| −0.42 | 0.004 | 0.019 | 0.019 | 0.004 | 0.002 | 0.005 | 0.019 | 0.019 | 0.004 |
| −0.22 | 0.044 | 0.152 | 0.148 | 0.053 | 0.021 | 0.054 | 0.153 | 0.156 | 0.047 |
| −0.02 | 0.072 | 0.254 | 0.247 | 0.087 | 0.030 | 0.085 | 0.243 | 0.248 | 0.072 |
| 0.18 | 0.006 | 0.022 | 0.022 | 0.008 | 0.002 | 0.007 | 0.020 | 0.020 | 0.006 |
| 0.38 | 0.000 | 0.000 | 0.000 | 0.000 | 0.000 | 0.000 | 0.000 | 0.000 | 0.000 |
| 0.58 | 0.000 | 0.000 | 0.000 | 0.000 | 0.000 | 0.000 | 0.000 | 0.000 | 0.000 |
| 0.78 | 0.000 | 0.000 | 0.000 | 0.000 | 0.000 | 0.000 | 0.000 | 0.000 | 0.000 |
| 0.98 | 0.000 | 0.000 | 0.000 | 0.000 | 0.000 | 0.000 | 0.000 | 0.000 | 0.000 |
| 1.18 | 0.000 | 0.000 | 0.000 | 0.000 | 0.000 | 0.000 | 0.000 | 0.000 | 0.000 |
| 1.38 | 0.000 | 0.000 | 0.000 | 0.000 | 0.000 | 0.000 | 0.000 | 0.000 | 0.000 |
| 1.58 | 0.000 | 0.000 | 0.000 | 0.000 | 0.000 | 0.000 | 0.000 | 0.000 | 0.000 |
| 1.78 | 0.000 | 0.000 | 0.000 | 0.000 | 0.000 | 0.000 | 0.000 | 0.000 | 0.000 |
| 1.98 | 0.000 | 0.000 | 0.000 | 0.000 | 0.000 | 0.000 | 0.000 | 0.000 | 0.000 |
| 2.18 | 0.000 | 0.000 | 0.000 | 0.000 | 0.000 | 0.000 | 0.000 | 0.000 | 0.000 |
| 2.38 | 0.000 | 0.000 | 0.000 | 0.000 | 0.000 | 0.000 | 0.000 | 0.000 | 0.000 |
| 2.58 | 0.003 | 0.015 | 0.015 | 0.003 | 0.001 | 0.003 | 0.016 | 0.016 | 0.003 |
| 2.78 | 0.007 | 0.037 | 0.037 | 0.008 | 0.003 | 0.008 | 0.037 | 0.037 | 0.007 |
| 2.98 | 0.027 | 0.122 | 0.121 | 0.030 | 0.012 | 0.031 | 0.123 | 0.123 | 0.027 |
| 3.18 | 0.023 | 0.086 | 0.086 | 0.024 | 0.010 | 0.025 | 0.089 | 0.089 | 0.024 |
| 3.38 | 0.032 | 0.098 | 0.098 | 0.034 | 0.013 | 0.032 | 0.094 | 0.093 | 0.030 |
| 3.58 | 0.040 | 0.096 | 0.096 | 0.046 | 0.018 | 0.048 | 0.095 | 0.093 | 0.038 |
| 3.78 | 0.131 | 0.265 | 0.267 | 0.147 | 0.062 | 0.158 | 0.282 | 0.278 | 0.133 |
| 3.98 | 0.121 | 0.319 | 0.321 | 0.145 | 0.051 | 0.142 | 0.326 | 0.321 | 0.125 |
| 4.18 | 0.118 | 0.281 | 0.281 | 0.145 | 0.045 | 0.138 | 0.264 | 0.264 | 0.114 |
| 4.38 | 0.118 | 0.233 | 0.234 | 0.138 | 0.044 | 0.140 | 0.238 | 0.241 | 0.121 |
| 4.58 | 0.049 | 0.107 | 0.108 | 0.060 | 0.018 | 0.053 | 0.102 | 0.103 | 0.050 |
| 4.78 | 0.085 | 0.127 | 0.138 | 0.110 | 0.039 | 0.118 | 0.143 | 0.127 | 0.082 |
| 4.98 | 0.079 | 0.089 | 0.096 | 0.087 | 0.033 | 0.090 | 0.095 | 0.087 | 0.075 |

#### F1-4

It stands for 13% of the weight at 300 K. For its crystal VASP printed:

```
 average (electrostatic) potential at core
       1-120.3198       2-120.4282       3-120.0422       4-120.1721       5-120.1139
       6-120.0603       7-120.4253       8-120.0374       9-120.0334      10-120.3663
      11-119.9077      12-120.1641      13-120.0802      14-120.0372      15-120.0990
      16-119.9005      17-120.1903      18-120.1891      19 -82.7567      20 -82.7468
      21 -57.4785      22 -57.4765      23 -97.1438      24 -97.6641      25 -83.9396
      26 -83.8497      27 -83.8751      28 -84.1473      29 -83.8835      30 -83.8549

 k-point    17 :      -0.2500    0.2500    0.5000
  band No.  band energies     occupation 
    140       0.1553      2.00000
    141       0.4905      2.00000
    142       1.3527      2.00000
    143       4.6811      0.00000
    144       4.9481      0.00000
    145       5.1961      0.00000

 k-point     1 :       0.0000    0.0000    0.0000
  band No.  band energies     occupation 
    140       0.6459      2.00000
    141       0.7046      2.00000
    142       1.1666      2.00000
    143       3.9517      0.00000
    144       4.9238      0.00000
    145       5.1355      0.00000
```

With the k-points of its band structure as well, its valence top is 1.353 eV, and its gap is 2.599 eV.

##### The (001) face of F1-4

The slab has 60 atoms in 2 repeats of the crystal, and as cut is 19.3 Å thick. No thicker one was run in DFT.

This is VASP's electrostatic energy of an electron, averaged over planes, on the slab's own zero. Each pair is a height above the slab's middle in Å and the energy in eV.

```
−17.11 3.807; −16.61 3.808; −16.11 3.808; −15.61 3.808; −15.11 3.808; −14.61 3.809; −14.11 3.809; −13.61 3.810; −13.11 3.810; −12.61 3.810; −12.11 3.809; −11.61 3.803; −11.11 3.765; −10.61 3.498; −10.11 1.918; −9.61 −4.295; −9.11 −6.804; −8.61 −4.145; −8.11 −3.928; −7.61 −1.704; −7.11 −0.192; −6.61 0.502; −6.11 −1.080; −5.61 −8.437; −5.11 −8.620; −4.61 −1.849; −4.11 0.586; −3.61 −0.513; −3.11 −1.723; −2.61 −3.785; −2.11 −3.069; −1.61 −4.650; −1.11 −5.310; −0.61 0.167; −0.11 2.537; 0.39 1.505; 0.89 −2.766; 1.39 −6.549; 1.89 −2.349; 2.39 −3.981; 2.89 −2.635; 3.39 −0.588; 3.89 −0.213; 4.39 0.349; 4.89 −6.876; 5.39 −9.352; 5.89 −4.048; 6.39 1.111; 6.89 −0.334; 7.39 −0.584; 7.89 −3.261; 8.39 −4.640; 8.89 −4.786; 9.39 −7.215; 9.89 0.504; 10.39 3.185; 10.89 3.712; 11.39 3.785; 11.89 3.796; 12.39 3.799; 12.89 3.799; 13.39 3.800; 13.89 3.800; 14.39 3.799; 14.89 3.799; 15.39 3.799; 15.89 3.799; 16.39 3.798; 16.89 3.798
```

The vacuum level, read 1.5 Å from the cell's edge, is 3.808 eV below the slab and 3.798 above it. It changes by 0.001 eV over the next 0.7 Å inward.

VASP printed the potential at each atom's core, and the levels at the k-points of the slab's highest filled one and its lowest empty one:

```
 average (electrostatic) potential at core
       1-122.5749       2-122.5364       3-122.4626       4-122.4783       5-122.9031
       6-122.4615       7-122.7040       8-122.5466       9-122.7623      10-122.8002
      11-122.5163      12-122.6794      13-122.3893      14-122.9121      15-122.5340
      16-122.6437      17-122.5691      18-122.6168      19-122.6687      20-122.6081
      21-122.5329      22-122.5695      23-122.9240      24-122.3942      25-122.7132
      26-122.5430      27-122.7782      28-122.8046      29-122.5775      30-122.7021
      31-122.4890      32-122.9285      33-122.4963      34-122.5806      35-122.5165
      36-122.5640      37 -85.6362      38 -85.2558      39 -85.2503      40 -85.6491
      41 -60.4554      42 -59.9636      43 -59.9744      44 -60.4705      45 -99.5694
      46-100.1468      47 -99.5965      48-100.1646      49 -86.3320      50 -86.2930
      51 -86.4430      52 -86.6112      53 -86.3409      54 -86.3477      55 -86.3681
      56 -86.3544      57 -86.4684      58 -86.6307      59 -86.3185      60 -86.3500

 k-point     5 :      -0.3333    0.3333    0.0000
  band No.  band energies     occupation 
    282      -1.9565      2.00000
    283      -1.1612      2.00000
    284      -1.1379      2.00000
    285       2.1943      0.00000
    286       2.2214      0.00000
    287       2.6171      0.00000

 k-point     1 :       0.0000    0.0000    0.0000
  band No.  band energies     occupation 
    282      -1.7759      2.00000
    283      -1.2905      2.00000
    284      -1.2504      2.00000
    285       1.5007      0.00000
    286       1.5400      0.00000
    287       2.4513      0.00000
```

The potential at each atom's core, in eV, is compared with that at the same site of the crystal. The atoms marked as inner give the shift between the two zeros, and the others show how far the face's influence reaches.

| Atom | Height (Å) | In the slab | In the crystal | Shift | Inner |
| --- | --- | --- | --- | --- | --- |
| Rb 41 | −9.55 | −60.455 | −57.478 | −2.977 |  |
| F 1 | −9.37 | −122.575 | −120.189 | −2.386 |  |
| K 37 | −9.34 | −85.636 | −82.747 | −2.889 |  |
| F 2 | −9.34 | −122.536 | −120.099 | −2.437 |  |
| F 4 | −9.26 | −122.478 | −120.060 | −2.418 |  |
| F 3 | −9.20 | −122.463 | −120.033 | −2.429 |  |
| F 5 | −8.63 | −122.903 | −120.425 | −2.478 |  |
| F 6 | −8.43 | −122.462 | −119.900 | −2.561 |  |
| Sn 49 | −8.01 | −86.332 | −83.883 | −2.448 |  |
| Sn 50 | −7.90 | −86.293 | −83.850 | −2.443 |  |
| F 7 | −6.85 | −122.704 | −120.190 | −2.514 |  |
| F 8 | −6.85 | −122.547 | −120.037 | −2.509 |  |
| F 9 | −5.72 | −122.762 | −120.320 | −2.442 |  |
| Ag 45 | −5.37 | −99.569 | −97.144 | −2.426 |  |
| Ag 46 | −5.36 | −100.147 | −97.664 | −2.483 |  |
| Sn 51 | −5.34 | −86.443 | −83.940 | −2.503 |  |
| Sn 52 | −5.29 | −86.611 | −84.147 | −2.464 |  |
| F 10 | −4.91 | −122.800 | −120.366 | −2.434 |  |
| F 11 | −3.88 | −122.516 | −120.042 | −2.474 | yes |
| F 12 | −3.78 | −122.679 | −120.164 | −2.515 | yes |
| Sn 53 | −2.79 | −86.341 | −83.855 | −2.486 | yes |
| Sn 54 | −2.75 | −86.348 | −83.875 | −2.473 | yes |
| F 13 | −2.35 | −122.389 | −119.908 | −2.482 | yes |
| F 14 | −2.04 | −122.912 | −120.428 | −2.484 | yes |
| F 15 | −1.40 | −122.534 | −120.037 | −2.497 | yes |
| F 16 | −1.40 | −122.644 | −120.172 | −2.472 | yes |
| F 17 | −1.36 | −122.569 | −120.080 | −2.489 | yes |
| F 18 | −1.35 | −122.617 | −120.114 | −2.503 | yes |
| Rb 42 | −1.16 | −59.964 | −57.477 | −2.487 | yes |
| K 38 | −0.97 | −85.256 | −82.757 | −2.499 | yes |
| K 39 | 0.97 | −85.250 | −82.747 | −2.504 | yes |
| Rb 43 | 1.10 | −59.974 | −57.478 | −2.496 | yes |
| F 19 | 1.30 | −122.669 | −120.189 | −2.480 | yes |
| F 20 | 1.33 | −122.608 | −120.099 | −2.509 | yes |
| F 21 | 1.38 | −122.533 | −120.033 | −2.499 | yes |
| F 22 | 1.39 | −122.570 | −120.060 | −2.509 | yes |
| F 23 | 2.00 | −122.924 | −120.425 | −2.499 | yes |
| F 24 | 2.31 | −122.394 | −119.900 | −2.494 | yes |
| Sn 55 | 2.70 | −86.368 | −83.883 | −2.485 | yes |
| Sn 56 | 2.79 | −86.354 | −83.850 | −2.505 | yes |
| F 25 | 3.74 | −122.713 | −120.190 | −2.523 | yes |
| F 26 | 3.83 | −122.543 | −120.037 | −2.506 | yes |
| F 27 | 4.88 | −122.778 | −120.320 | −2.458 |  |
| Sn 58 | 5.26 | −86.631 | −84.147 | −2.483 |  |
| Sn 57 | 5.29 | −86.468 | −83.940 | −2.529 |  |
| Ag 48 | 5.32 | −100.165 | −97.664 | −2.500 |  |
| Ag 47 | 5.33 | −99.597 | −97.144 | −2.453 |  |
| F 28 | 5.69 | −122.805 | −120.366 | −2.438 |  |
| F 29 | 6.81 | −122.578 | −120.042 | −2.535 |  |
| F 30 | 6.81 | −122.702 | −120.164 | −2.538 |  |
| Sn 59 | 7.89 | −86.319 | −83.855 | −2.464 |  |
| Sn 60 | 7.95 | −86.350 | −83.875 | −2.475 |  |
| F 31 | 8.39 | −122.489 | −119.908 | −2.581 |  |
| F 32 | 8.59 | −122.928 | −120.428 | −2.500 |  |
| F 33 | 9.21 | −122.496 | −120.037 | −2.459 |  |
| F 34 | 9.25 | −122.581 | −120.172 | −2.409 |  |
| F 35 | 9.25 | −122.516 | −120.080 | −2.436 |  |
| K 40 | 9.34 | −85.649 | −82.757 | −2.892 |  |
| F 36 | 9.34 | −122.564 | −120.114 | −2.450 |  |
| Rb 44 | 9.48 | −60.471 | −57.477 | −2.994 |  |

The 24 inner atoms' mean shift is −2.494 eV, with a scatter of 0.012 about a slope that, if it went on, would drop 0.03 eV from the middle to a side.

So the crystal's valence top lies at 1.353 + (−2.494) = −1.141 eV on the slab's zero. The ionisation energy is 3.803 − (−1.141) = 4.944 eV, as the mean of 4.95 below and 4.94 above. The electron affinity is that less the gap, 4.944 − 2.599 = 2.345 eV.

At each point of the relaxation the driver returned the mean vacuum level and the held cores' mean potential, in eV.

| Point | Vacuum | Cores | Difference |
| --- | --- | --- | --- |
| 1 | 3.821 | −108.256 | 112.077 |
| 2 | 3.803 | −108.236 | 112.039 |

For both energies the error in eV is 0.012 for the inner cores' scatter, 0.027 for the field inside and 0.038 for the last step of the relaxation, which combine as √(0.012² + 0.027² + 0.038²) = 0.048. The slab's highest filled level lies 0.00 eV above the crystal's valence top. Within the atoms' spheres it is 28% Sn s, 27% F p and 26% Ag d, with 21% on the 33% of the atoms that lie within 2.5 Å of the outermost. The slab's lowest empty level lies 0.04 eV above the crystal's conduction bottom. Within the atoms' spheres it is 33% Sn s, 22% F p and 15% Ag s, with 13% on the 33% of the atoms that lie within 2.5 Å of the outermost.

These are the states per eV and atom near the edges, by slices of height in Å. Energies are in eV from the crystal's valence top.

| Energy | −9.5 to −7.4 | −7.4 to −5.3 | −5.3 to −3.2 | −3.2 to −1.1 | −1.1 to 1.1 | 1.1 to 3.2 | 3.2 to 5.3 | 5.3 to 7.4 | 7.4 to 9.5 |
| --- | --- | --- | --- | --- | --- | --- | --- | --- | --- |
| −2.40 | 0.028 | 0.465 | 0.407 | 0.041 | 0.012 | 0.040 | 0.409 | 0.420 | 0.031 |
| −2.20 | 0.012 | 0.141 | 0.125 | 0.018 | 0.004 | 0.013 | 0.101 | 0.103 | 0.011 |
| −2.00 | 0.000 | 0.004 | 0.003 | 0.000 | 0.000 | 0.000 | 0.002 | 0.002 | 0.000 |
| −1.80 | 0.000 | 0.001 | 0.001 | 0.000 | 0.000 | 0.000 | 0.002 | 0.002 | 0.000 |
| −1.60 | 0.017 | 0.101 | 0.097 | 0.021 | 0.008 | 0.030 | 0.124 | 0.125 | 0.024 |
| −1.40 | 0.147 | 0.372 | 0.364 | 0.181 | 0.066 | 0.204 | 0.370 | 0.369 | 0.166 |
| −1.20 | 0.162 | 0.189 | 0.195 | 0.198 | 0.066 | 0.184 | 0.177 | 0.170 | 0.137 |
| −1.00 | 0.060 | 0.148 | 0.147 | 0.084 | 0.024 | 0.111 | 0.181 | 0.168 | 0.064 |
| −0.80 | 0.204 | 0.399 | 0.387 | 0.231 | 0.056 | 0.222 | 0.379 | 0.387 | 0.201 |
| −0.60 | 0.060 | 0.135 | 0.128 | 0.060 | 0.011 | 0.042 | 0.104 | 0.111 | 0.049 |
| −0.40 | 0.003 | 0.013 | 0.012 | 0.004 | 0.002 | 0.005 | 0.016 | 0.016 | 0.005 |
| −0.20 | 0.042 | 0.142 | 0.135 | 0.047 | 0.020 | 0.055 | 0.163 | 0.165 | 0.050 |
| 0.00 | 0.076 | 0.265 | 0.253 | 0.087 | 0.028 | 0.080 | 0.236 | 0.239 | 0.070 |
| 0.20 | 0.007 | 0.026 | 0.025 | 0.008 | 0.002 | 0.005 | 0.015 | 0.015 | 0.004 |
| 0.40 | 0.000 | 0.000 | 0.000 | 0.000 | 0.000 | 0.000 | 0.000 | 0.000 | 0.000 |
| 0.60 | 0.000 | 0.000 | 0.000 | 0.000 | 0.000 | 0.000 | 0.000 | 0.000 | 0.000 |
| 0.80 | 0.000 | 0.000 | 0.000 | 0.000 | 0.000 | 0.000 | 0.000 | 0.000 | 0.000 |
| 1.20 | 0.000 | 0.000 | 0.000 | 0.000 | 0.000 | 0.000 | 0.000 | 0.000 | 0.000 |
| 1.40 | 0.000 | 0.000 | 0.000 | 0.000 | 0.000 | 0.000 | 0.000 | 0.000 | 0.000 |
| 1.60 | 0.000 | 0.000 | 0.000 | 0.000 | 0.000 | 0.000 | 0.000 | 0.000 | 0.000 |
| 1.80 | 0.000 | 0.000 | 0.000 | 0.000 | 0.000 | 0.000 | 0.000 | 0.000 | 0.000 |
| 2.00 | 0.000 | 0.000 | 0.000 | 0.000 | 0.000 | 0.000 | 0.000 | 0.000 | 0.000 |
| 2.20 | 0.000 | 0.000 | 0.000 | 0.000 | 0.000 | 0.000 | 0.000 | 0.000 | 0.000 |
| 2.40 | 0.000 | 0.001 | 0.001 | 0.000 | 0.000 | 0.000 | 0.002 | 0.002 | 0.000 |
| 2.60 | 0.005 | 0.027 | 0.026 | 0.005 | 0.002 | 0.006 | 0.031 | 0.031 | 0.005 |
| 2.80 | 0.008 | 0.038 | 0.037 | 0.009 | 0.004 | 0.010 | 0.044 | 0.043 | 0.009 |
| 3.00 | 0.026 | 0.123 | 0.120 | 0.031 | 0.012 | 0.030 | 0.120 | 0.118 | 0.026 |
| 3.20 | 0.021 | 0.083 | 0.081 | 0.024 | 0.010 | 0.026 | 0.094 | 0.092 | 0.026 |
| 3.40 | 0.028 | 0.093 | 0.091 | 0.033 | 0.011 | 0.026 | 0.077 | 0.075 | 0.024 |
| 3.60 | 0.046 | 0.110 | 0.110 | 0.053 | 0.024 | 0.073 | 0.136 | 0.131 | 0.051 |
| 3.80 | 0.131 | 0.281 | 0.280 | 0.150 | 0.062 | 0.152 | 0.281 | 0.274 | 0.122 |
| 4.00 | 0.114 | 0.310 | 0.308 | 0.145 | 0.052 | 0.142 | 0.311 | 0.302 | 0.118 |
| 4.20 | 0.102 | 0.240 | 0.238 | 0.124 | 0.040 | 0.129 | 0.243 | 0.240 | 0.103 |
| 4.40 | 0.125 | 0.245 | 0.243 | 0.141 | 0.046 | 0.148 | 0.246 | 0.248 | 0.124 |
| 4.60 | 0.053 | 0.121 | 0.121 | 0.069 | 0.019 | 0.055 | 0.101 | 0.100 | 0.050 |
| 4.80 | 0.083 | 0.115 | 0.122 | 0.093 | 0.035 | 0.108 | 0.134 | 0.120 | 0.080 |
| 5.00 | 0.083 | 0.095 | 0.099 | 0.081 | 0.032 | 0.085 | 0.094 | 0.086 | 0.073 |

Over the lowest such faces of the orderings F1-1, F1-3 and F1-4, which stand for 99% of the weight at 300 K, the ionisation energy averages 5.37 eV with a spread of 0.02, and the affinity 2.11 eV with a spread of 0.03, with the same correction from HSE06 for each. The weighted means are (0.657 × 5.352 + 0.196 × 5.385 + 0.133 × 5.420)/0.986 = 5.368 and (0.657 × 2.098 + 0.196 × 2.100 + 0.133 × 2.185)/0.986 = 2.110 eV.



### Result

On (001), the lowest of the faces that give band edges in DFT, the ionisation energy is 5.35 ± 0.08 eV and the electron affinity 2.10 ± 0.08 eV in the HSE06-shifted levels, with a gap of 3.25 eV. These are the means of its two unlike sides. The error in eV is 0.013 for the inner cores' scatter, 0.054 for the field inside, 0.048 for the last step of the relaxation, 0.011 for the mesh and 0.021 for the hybrid's shift, which combine as √(0.013² + 0.054² + 0.048² + 0.011² + 0.021²) = 0.077, and leaves out the functional's own. In r²SCAN+rVV10 they are 4.88 and 2.26 eV, which shows how much the functional matters. In the HSE06-shifted levels they are 6.07 and 2.82 eV on (111).

By the Schottky–Mott rule, which ignores the interface's own states, the barrier for electrons from Al is 2.04 eV, and that for holes from Pt is none. Water's redox levels weren't simulated, so nothing is claimed about splitting it.

### Limits

The faces are clean and in vacuum. Water, adsorbates or another termination add dipoles, which would move these levels. Spin–orbit coupling is left out, and would move an edge that lies on a heavy element. (010) gives no band edges, since its two sides differ, and its middle holds a field of about 0.3 V/Å, in a slab 13 Å thick.

## Adsorption of small molecules on KRbAgSn₃F₉, polymorph F1

### Set-up

The slabs are cut from F1-1, the ordering of polymorph F1 that stands for the most weight at 300 K, 66%. Its indices are those of the surface energies.

The adsorption energy is E = E_both − E_slab − E_molecule, which is negative where the molecule binds. It bears on how the crystal takes to air, and on its use as a sensor or a catalyst.

The face is (001), on its best cut. It is the upper side of the (001) slab, whose other side differs and isn't searched. It is in a slab of 60 atoms whose surface cell is 7.44 by 7.44 Å at 68.7°, with one molecule in it. The sites are searched in PET-MAD, an open machine-learned potential trained on r²SCAN, with the D3 dispersion correction added. In each try the molecule is turned at random, lowered at a random place until it touches, and relaxed together with 13 of the slab's atoms. Those over 4 Å under the top are held. Water is also started split, as OH and H. A molecule counts as split if its own bonds have changed. After each try the molecule is taken away and the face relaxed again. If that lies over 0.05 eV under the clean face, the molecule has also set off a change of the face, and E_slab is the changed face's energy. A try doesn't count if it gains over 6 eV, if it only swaps an H with the slab, or if the molecule or a piece of it ends over 4.5 Å from the slab.

### The search

PET-MAD returned −302.7046 eV for the clean slab, and the following for the molecules alone.

| Molecule | Energy (eV) | Bonds (Å) |
| --- | --- | --- |
| H₂O | −15.3019 | O–H 0.96, O–H 0.96 |
| CO₂ | −24.7570 | C–O 1.16, C–O 1.16 |
| CO | −16.0395 | O–C 1.13 |
| NH₃ | −20.7768 | N–H 1.01, N–H 1.01, N–H 1.01 |

#### H₂O

The contacts are the shortest distance from each of the molecule's elements to the slab, and name the molecule's atom first. The height is its mean above the face's outermost atom.

| Started | Ended | Energy (eV) | E_slab (eV) | Adsorption energy (eV) | Its bonds (Å) | Closest contacts (Å) | Height (Å) | Face's largest move (Å) | Counts |
| --- | --- | --- | --- | --- | --- | --- | --- | --- | --- |
| split | whole | −318.5139 | −302.7046 | −0.507 | O–H 0.96, O–H 0.96 | H–F 2.07, O–K 2.85 | 1.30 | 0.20 | yes |
| whole | whole | −318.5119 | −302.7046 | −0.505 | O–H 0.96, O–H 0.96 | H–F 2.11, O–K 2.85 | 1.29 | 0.24 | yes |
| split | whole | −318.4985 | −302.7046 | −0.492 | O–H 0.96, O–H 0.96 | H–F 2.31, O–F 2.91 | 1.28 | 0.18 | yes |
| whole | whole | −318.4978 | −302.7046 | −0.491 | O–H 0.96, O–H 0.96 | H–F 2.24, O–F 2.90 | 1.29 | 0.16 | yes |
| whole | whole | −318.4902 | −302.7046 | −0.484 | O–H 0.96, O–H 0.96 | H–F 2.05, O–F 2.86 | 1.39 | 0.21 | yes |
| split | whole | −318.4867 | −302.7046 | −0.480 | O–H 0.96, O–H 0.96 | H–F 2.06, O–K 2.84 | 1.39 | 0.24 | yes |
| whole | whole | −318.4823 | −302.7046 | −0.476 | O–H 0.96, O–H 0.96 | H–F 2.36, O–F 2.89 | 1.41 | 0.23 | yes |
| split | whole | −318.4804 | −302.7046 | −0.474 | O–H 0.96, O–H 0.96 | H–F 2.37, O–F 2.87 | 1.36 | 0.24 | yes |
| whole | whole | −318.4504 | −302.7046 | −0.444 | O–H 0.96, O–H 0.97 | H–F 1.74, O–F 2.59 | 2.07 | 0.17 | yes |
| whole | whole | −318.4439 | −302.7046 | −0.437 | O–H 0.96, O–H 0.97 | H–F 1.73, O–F 2.58 | 2.09 | 0.15 | yes |
| whole | whole | −318.4407 | −302.7046 | −0.434 | O–H 0.96, O–H 0.97 | H–F 1.83, O–F 2.69 | 1.89 | 0.18 | yes |
| split | whole | −318.4403 | −302.7046 | −0.434 | O–H 0.96, O–H 0.97 | H–F 1.84, O–F 2.68 | 1.90 | 0.15 | yes |
| whole | whole | −318.4391 | −302.7046 | −0.432 | O–H 0.96, O–H 0.97 | H–F 1.79, O–F 2.64 | 2.03 | 0.20 | yes |
| whole | whole | −318.4389 | −302.7046 | −0.432 | O–H 0.96, O–H 0.97 | H–F 1.78, O–F 2.63 | 2.02 | 0.20 | yes |
| split | whole | −318.4297 | −302.7046 | −0.423 | O–H 0.96, O–H 0.97 | H–F 1.78, O–F 2.64 | 2.10 | 0.16 | yes |
| split | whole | −318.4297 | −302.7046 | −0.423 | O–H 0.96, O–H 0.97 | H–F 1.77, O–F 2.64 | 2.07 | 0.18 | yes |
| whole | whole | −318.4268 | −302.7046 | −0.420 | O–H 0.96, O–H 0.97 | H–F 1.98, O–F 2.81 | 1.87 | 0.13 | yes |
| whole | whole | −318.4263 | −302.7046 | −0.420 | O–H 0.96, O–H 0.97 | H–F 1.81, O–F 2.67 | 2.04 | 0.16 | yes |
| whole | whole | −318.4218 | −302.7046 | −0.415 | O–H 0.96, O–H 0.97 | H–F 1.83, O–F 2.68 | 2.04 | 0.29 | yes |
| split | whole | −318.4193 | −302.7046 | −0.413 | O–H 0.96, O–H 0.97 | H–F 1.77, O–F 2.60 | 1.95 | 0.19 | yes, though still falling |
| split | whole | −318.4167 | −302.7046 | −0.410 | O–H 0.96, O–H 0.97 | H–F 1.75, O–F 2.59 | 2.28 | 0.14 | yes |
| split | whole | −318.3627 | −302.7046 | −0.356 | O–H 0.96, O–H 0.97 | H–F 1.91, O–F 2.77 | 2.06 | 0.19 | yes |
| whole | whole | −318.3625 | −302.7046 | −0.356 | O–H 0.97, O–H 0.97 | H–F 1.92, O–F 2.82 | 1.75 | 0.21 | yes |
| whole | whole | −318.3614 | −302.7046 | −0.355 | O–H 0.96, O–H 0.97 | H–F 1.92, O–F 2.82 | 1.76 | 0.16 | yes |
| split | whole | −318.3607 | −302.7046 | −0.354 | O–H 0.96, O–H 0.97 | H–F 1.90, O–F 2.75 | 2.05 | 0.19 | yes |
| split | split | −317.2815 | −302.7046 | 0.725 | O–H 0.96 | H–F 0.97, O–Sn 2.03 | −0.90 | 2.66 | yes |
| split | split | −316.0205 | −302.7046 | 1.986 | O–H 0.96 | H–F 1.04, O–K 2.48 | 0.69 | 1.01 | yes |
| split | split | −315.7394 | −302.7046 | 2.267 | O–H 0.96 | H–F 1.07, O–K 2.48 | 0.64 | 1.31 | yes |

#### CO₂

| Started | Ended | Energy (eV) | E_slab (eV) | Adsorption energy (eV) | Its bonds (Å) | Closest contacts (Å) | Height (Å) | Face's largest move (Å) | Counts |
| --- | --- | --- | --- | --- | --- | --- | --- | --- | --- |
| whole | whole | −328.0103 | −302.7046 | −0.549 | C–O 1.16, C–O 1.16 | O–K 2.82, C–F 3.17 | 2.15 | 0.06 | yes |
| whole | whole | −328.0085 | −302.7046 | −0.547 | C–O 1.16, C–O 1.16 | O–K 2.84, C–F 3.19 | 2.15 | 0.16 | yes |
| whole | whole | −328.0082 | −302.7046 | −0.547 | C–O 1.16, C–O 1.16 | O–K 2.85, C–F 3.15 | 2.18 | 0.17 | yes |
| whole | whole | −328.0080 | −302.7046 | −0.546 | C–O 1.16, C–O 1.16 | O–K 2.86, C–F 3.15 | 2.20 | 0.13 | yes |
| whole | whole | −328.0079 | −302.7046 | −0.546 | C–O 1.16, C–O 1.16 | O–K 2.81, C–F 3.15 | 2.13 | 0.18 | yes |
| whole | whole | −328.0064 | −302.7046 | −0.545 | C–O 1.16, C–O 1.16 | O–K 2.86, C–F 3.14 | 2.17 | 0.21 | yes |
| whole | whole | −328.0063 | −302.7046 | −0.545 | C–O 1.16, C–O 1.16 | O–K 2.84, C–F 3.18 | 2.17 | 0.12 | yes |
| whole | whole | −328.0047 | −302.7046 | −0.543 | C–O 1.16, C–O 1.16 | O–K 2.85, C–F 3.15 | 2.19 | 0.16 | yes |
| whole | whole | −328.0034 | −302.7046 | −0.542 | C–O 1.16, C–O 1.16 | O–K 2.85, C–F 3.19 | 2.18 | 0.08 | yes |
| whole | whole | −327.8865 | −302.7046 | −0.425 | C–O 1.16, C–O 1.16 | C–F 2.70, O–F 2.92 | 2.38 | 0.12 | yes |
| whole | whole | −327.8707 | −302.7046 | −0.409 | C–O 1.16, C–O 1.16 | C–F 2.83, O–K 2.85 | 2.52 | 0.14 | yes |
| whole | whole | −327.8705 | −302.7046 | −0.409 | C–O 1.16, C–O 1.16 | C–F 2.81, O–K 2.91 | 2.58 | 0.15 | yes |
| whole | whole | −327.8645 | −302.7046 | −0.403 | C–O 1.16, C–O 1.16 | C–F 2.67, O–F 2.90 | 2.23 | 0.18 | yes |
| whole | whole | −327.6782 | −302.7046 | −0.217 | C–O 1.16, C–O 1.16 | O–Rb 3.36, C–Rb 4.17 | 4.10 | 0.09 | yes |

#### CO

| Started | Ended | Energy (eV) | E_slab (eV) | Adsorption energy (eV) | Its bonds (Å) | Closest contacts (Å) | Height (Å) | Face's largest move (Å) | Counts |
| --- | --- | --- | --- | --- | --- | --- | --- | --- | --- |
| whole | whole | −318.9824 | −302.7046 | −0.238 | O–C 1.12 | C–F 3.07, O–F 3.16 | 2.17 | 0.15 | yes |
| whole | whole | −318.9803 | −302.7046 | −0.236 | O–C 1.13 | C–F 3.09, O–F 3.20 | 2.22 | 0.10 | yes |
| whole | whole | −318.9779 | −302.7046 | −0.234 | O–C 1.12 | C–F 3.11, O–F 3.21 | 2.23 | 0.15 | yes |
| whole | whole | −318.9756 | −302.7046 | −0.232 | O–C 1.12 | C–F 3.14, O–F 3.25 | 2.18 | 0.17 | yes |
| whole | whole | −318.9753 | −302.7046 | −0.231 | O–C 1.13 | C–F 3.07, O–F 3.20 | 2.20 | 0.16 | yes |
| whole | whole | −318.9743 | −302.7046 | −0.230 | O–C 1.13 | C–F 3.10, O–F 3.17 | 2.14 | 0.04 | yes |
| whole | whole | −318.9741 | −302.7046 | −0.230 | O–C 1.12 | O–F 3.12, C–F 3.13 | 2.12 | 0.16 | yes |
| whole | whole | −318.9719 | −302.7046 | −0.228 | O–C 1.13 | C–F 3.12, O–F 3.15 | 2.14 | 0.09 | yes |
| whole | whole | −318.8754 | −302.7046 | −0.131 | O–C 1.12 | C–F 2.81, O–F 3.16 | 2.66 | 0.15 | yes |
| whole | whole | −318.8664 | −302.7046 | −0.122 | O–C 1.12 | C–F 2.84, O–F 3.17 | 2.69 | 0.15 | yes |
| whole | whole | −318.8525 | −302.7046 | −0.108 | O–C 1.13 | C–F 2.84, O–F 3.12 | 2.62 | 0.19 | yes |
| whole | whole | −318.8514 | −302.7046 | −0.107 | O–C 1.13 | C–K 3.10, O–F 3.53 | 2.85 | 0.08 | yes |
| whole | whole | −318.8364 | −302.7046 | −0.092 | O–C 1.13 | C–F 2.88, O–F 3.02 | 2.52 | 0.05 | yes |
| whole | whole | −318.7579 | −302.7046 | −0.014 | O–C 1.13 | O–Rb 4.06, C–Rb 5.18 | 4.44 | 0.21 | yes |

#### NH₃

| Started | Ended | Energy (eV) | E_slab (eV) | Adsorption energy (eV) | Its bonds (Å) | Closest contacts (Å) | Height (Å) | Face's largest move (Å) | Counts |
| --- | --- | --- | --- | --- | --- | --- | --- | --- | --- |
| whole | whole | −323.9087 | −302.7046 | −0.427 | N–H 1.01, N–H 1.01, N–H 1.01 | H–F 2.35, N–K 2.88 | 1.99 | 0.16 | yes |
| whole | whole | −323.9061 | −302.7046 | −0.425 | N–H 1.01, N–H 1.01, N–H 1.01 | H–F 2.39, N–K 2.87 | 1.95 | 0.23 | yes |
| whole | whole | −323.9005 | −302.7046 | −0.419 | N–H 1.01, N–H 1.01, N–H 1.01 | H–F 2.51, N–Rb 3.01 | 1.95 | 0.20 | yes |
| whole | whole | −323.8977 | −302.7046 | −0.416 | N–H 1.01, N–H 1.01, N–H 1.01 | H–F 2.55, N–Rb 3.01 | 1.99 | 0.18 | yes |
| whole | whole | −323.8967 | −302.7046 | −0.415 | N–H 1.01, N–H 1.01, N–H 1.01 | H–F 2.59, N–Rb 3.00 | 1.97 | 0.30 | yes |
| whole | whole | −323.8857 | −302.7046 | −0.404 | N–H 1.01, N–H 1.01, N–H 1.01 | H–F 2.48, N–Rb 3.01 | 1.96 | 0.14 | yes |
| whole | whole | −323.8837 | −302.7046 | −0.402 | N–H 1.01, N–H 1.01, N–H 1.01 | H–F 2.30, N–K 2.86 | 2.08 | 0.14 | yes |
| whole | whole | −323.8832 | −302.7046 | −0.402 | N–H 1.01, N–H 1.01, N–H 1.01 | H–F 2.33, N–K 2.86 | 2.06 | 0.16 | yes |
| whole | whole | −323.8823 | −302.7046 | −0.401 | N–H 1.01, N–H 1.01, N–H 1.01 | H–F 2.31, N–K 2.85 | 2.05 | 0.15 | yes |
| whole | whole | −323.8034 | −302.7046 | −0.322 | N–H 1.01, N–H 1.01, N–H 1.02 | H–F 2.13, N–K 2.90 | 2.47 | 0.18 | yes |
| whole | whole | −323.7885 | −302.7046 | −0.307 | N–H 1.01, N–H 1.01, N–H 1.02 | H–F 2.06, N–K 2.90 | 2.59 | 0.10 | yes |
| whole | whole | −323.7766 | −302.7046 | −0.295 | N–H 1.01, N–H 1.01, N–H 1.01 | H–F 2.12, N–K 2.89 | 2.56 | 0.06 | yes |
| whole | whole | −323.7765 | −302.7046 | −0.295 | N–H 1.01, N–H 1.01, N–H 1.01 | H–F 2.14, N–K 2.88 | 2.47 | 0.20 | yes |
| whole | whole | −323.7595 | −302.7046 | −0.278 | N–H 1.01, N–H 1.01, N–H 1.01 | H–F 2.18, N–F 3.01 | 2.53 | 0.08 | yes |

For the most strongly bound try, CO₂, E = −328.0103 − (−302.7046) − (−24.7570) = −0.549 eV.

### The check in DFT

These lowest tries are run as they are in r²SCAN+rVV10, with a dipole correction, a 600 eV cutoff and a 2×2×1 mesh. Forces remain, since DFT relaxes nothing here and the held atoms never moved. For the clean slab VASP printed:

```
       N       E                     dE             d eps       ncg     rms          rms(c)
DAV:   1    -0.139431921732E+04   -0.13943E+04   -0.53209E+02  5264   0.289E+02    0.132E+02
DAV:   2    -0.282610590092E+05   -0.26867E+05   -0.23857E+05  5008   0.176E+03    0.190E+03
DAV:   3    -0.301444620645E+05   -0.18834E+04   -0.52260E+04  5412   0.218E+03    0.138E+03
DAV:   4    -0.201266204009E+05    0.10018E+05   -0.26672E+04  5400   0.139E+03    0.937E+02
DAV:   5    -0.175410975353E+04    0.18373E+05   -0.12250E+04  5216   0.125E+03    0.490E+02
DAV:   6     0.212562544347E+04    0.38797E+04   -0.77074E+03  5356   0.119E+03    0.376E+02
DAV:   7     0.119738779895E+04   -0.92824E+03   -0.12659E+04  5304   0.541E+02    0.270E+02
DAV:   8     0.113299364414E+03   -0.10841E+04   -0.74062E+03  5320   0.535E+02    0.257E+02
DAV:   9    -0.484927207062E+03   -0.59823E+03   -0.36930E+03  5384   0.400E+02    0.324E+02
DAV:  10    -0.779587601152E+03   -0.29466E+03   -0.28850E+03  5400   0.329E+02    0.274E+02
DAV:  11    -0.833613739203E+03   -0.54026E+02   -0.13385E+03  4576   0.388E+02    0.137E+02
DAV:  12    -0.755590636458E+03    0.78023E+02   -0.11069E+03  5264   0.183E+02    0.869E+01
DAV:  13    -0.747122660286E+03    0.84680E+01   -0.52757E+02  5360   0.105E+02    0.547E+01
DAV:  14    -0.755551852866E+03   -0.84292E+01   -0.13299E+02  5248   0.736E+01    0.559E+01
DAV:  15    -0.772362482753E+03   -0.16811E+02   -0.97512E+01  5344   0.402E+01    0.611E+01
DAV:  16    -0.767463188173E+03    0.48993E+01   -0.56518E+01  5416   0.233E+01    0.553E+01
DAV:  17    -0.764242182321E+03    0.32210E+01   -0.12578E+01  5288   0.122E+01    0.586E+01
DAV:  18    -0.767928617844E+03   -0.36864E+01   -0.21937E+01  5376   0.971E+00    0.657E+01
DAV:  19    -0.759906761748E+03    0.80219E+01   -0.92592E+00  5424   0.912E+00    0.681E+01
DAV:  20    -0.756993466250E+03    0.29133E+01   -0.18679E+00  5320   0.696E+00    0.740E+01
DAV:  21    -0.765409267762E+03   -0.84158E+01   -0.17343E+01  5312   0.129E+01    0.751E+01
DAV:  22    -0.769222695450E+03   -0.38134E+01   -0.15566E+01  4992   0.176E+01    0.697E+01
DAV:  23    -0.770654551938E+03   -0.14319E+01   -0.15844E+00  5224   0.106E+01    0.688E+01
DAV:  24    -0.763934735348E+03    0.67198E+01   -0.64071E+00  5112   0.181E+01    0.652E+01
DAV:  25    -0.762851511018E+03    0.10832E+01   -0.41882E+00  5400   0.892E+00    0.626E+01
DAV:  26    -0.771258484435E+03   -0.84070E+01   -0.65604E+01  4936   0.368E+01    0.670E+01
DAV:  27    -0.770906030564E+03    0.35245E+00   -0.34423E+00  5280   0.842E+00    0.646E+01
DAV:  28    -0.764156525690E+03    0.67495E+01   -0.47095E+00  5256   0.540E+00    0.595E+01
DAV:  29    -0.762720858195E+03    0.14357E+01   -0.37986E-01  5328   0.224E+00    0.593E+01
DAV:  30    -0.762770343374E+03   -0.49485E-01   -0.18264E-01  5312   0.114E+00    0.595E+01
DAV:  31    -0.763005912401E+03   -0.23557E+00   -0.59757E-02  5336   0.972E-01    0.595E+01
DAV:  32    -0.763048688518E+03   -0.42776E-01   -0.18118E-02  5200   0.472E-01    0.595E+01
DAV:  33    -0.763125319162E+03   -0.76631E-01   -0.41678E-03  4984   0.337E-01    0.596E+01
DAV:  34    -0.761759783906E+03    0.13655E+01   -0.40051E-02  5056   0.215E+00    0.589E+01
DAV:  35    -0.756529752991E+03    0.52300E+01   -0.42714E+00  4968   0.128E+01    0.524E+01
DAV:  36    -0.754515569507E+03    0.20142E+01   -0.30555E+00  5088   0.118E+01    0.491E+01
DAV:  37    -0.750770528557E+03    0.37450E+01   -0.68945E+00  5120   0.112E+01    0.480E+01
DAV:  38    -0.747567360977E+03    0.32032E+01   -0.38308E+00  5272   0.703E+00    0.486E+01
DAV:  39    -0.747239295708E+03    0.32807E+00   -0.40921E-01  5208   0.482E+00    0.489E+01
DAV:  40    -0.746260690773E+03    0.97860E+00   -0.30063E-01  5000   0.467E+00    0.476E+01
DAV:  41    -0.743009162212E+03    0.32515E+01   -0.20742E+00  4912   0.161E+01    0.422E+01
DAV:  42    -0.738015651959E+03    0.49935E+01   -0.49390E+00  5184   0.156E+01    0.364E+01
DAV:  43    -0.738267044734E+03   -0.25139E+00   -0.52922E-01  5352   0.453E+00    0.362E+01
DAV:  44    -0.738604281717E+03   -0.33724E+00   -0.63280E-02  5368   0.227E+00    0.364E+01
DAV:  45    -0.738308772643E+03    0.29551E+00   -0.10589E-01  5080   0.470E+00    0.350E+01
DAV:  46    -0.738068437193E+03    0.24034E+00   -0.75523E-02  5360   0.214E+00    0.344E+01
DAV:  47    -0.727865380966E+03    0.10203E+02   -0.74700E+01  4928   0.666E+01    0.442E+01
DAV:  48    -0.731698933267E+03   -0.38336E+01   -0.11100E+01  5328   0.300E+01    0.478E+01
DAV:  49    -0.740066012460E+03   -0.83671E+01   -0.10376E+01  5256   0.210E+01    0.522E+01
DAV:  50    -0.733339385224E+03    0.67266E+01   -0.15257E+01  5384   0.212E+01    0.557E+01
DAV:  51    -0.731168299551E+03    0.21711E+01   -0.38761E+00  5144   0.191E+01    0.570E+01
DAV:  52    -0.718545417034E+03    0.12623E+02   -0.29689E+01  5264   0.653E+01    0.477E+01
DAV:  53    -0.719689955903E+03   -0.11445E+01   -0.28422E+01  5424   0.432E+01    0.444E+01
DAV:  54    -0.720340336427E+03   -0.65038E+00   -0.58446E+00  5424   0.127E+01    0.442E+01
DAV:  55    -0.720149357779E+03    0.19098E+00   -0.68490E-01  5440   0.520E+00    0.441E+01
DAV:  56    -0.720210530585E+03   -0.61173E-01   -0.15519E-01  5440   0.279E+00    0.441E+01
DAV:  57    -0.719668249560E+03    0.54228E+00   -0.23185E+01  5312   0.545E+01    0.308E+01
DAV:  58    -0.721390021792E+03   -0.17218E+01   -0.95781E+00  5416   0.259E+01    0.265E+01
DAV:  59    -0.719479232797E+03    0.19108E+01   -0.28909E+00  5392   0.209E+01    0.257E+01
DAV:  60    -0.717905019841E+03    0.15742E+01   -0.31249E+00  5440   0.181E+01    0.222E+01
DAV:  61    -0.716280175683E+03    0.16248E+01   -0.68545E+00  5360   0.291E+01    0.186E+01
DAV:  62    -0.715803264728E+03    0.47691E+00   -0.39740E+00  5368   0.240E+01    0.116E+01
DAV:  63    -0.716979820243E+03   -0.11766E+01   -0.16365E+01  5320   0.300E+01    0.139E+01
DAV:  64    -0.717313430897E+03   -0.33361E+00   -0.33893E+00  5424   0.895E+00    0.146E+01
DAV:  65    -0.717371337346E+03   -0.57906E-01   -0.41085E-01  5440   0.346E+00    0.149E+01
DAV:  66    -0.717449049165E+03   -0.77712E-01   -0.85711E-02  5416   0.154E+00    0.152E+01
DAV:  67    -0.717276355484E+03    0.17269E+00   -0.84389E-01  5264   0.141E+01    0.145E+01
DAV:  68    -0.717347092474E+03   -0.70737E-01   -0.48192E-01  5368   0.399E+00    0.144E+01
DAV:  69    -0.717483236990E+03   -0.13614E+00   -0.97679E-02  5400   0.292E+00    0.143E+01
DAV:  70    -0.717440916215E+03    0.42321E-01   -0.90795E-01  5312   0.125E+01    0.131E+01
DAV:  71    -0.718673939982E+03   -0.12330E+01   -0.24216E+00  5408   0.102E+01    0.134E+01
DAV:  72    -0.716914584788E+03    0.17594E+01   -0.21750E+01  5156   0.332E+01    0.109E+01
DAV:  73    -0.717828883206E+03   -0.91430E+00   -0.35811E+00  5400   0.149E+01    0.108E+01
DAV:  74    -0.717611287364E+03    0.21760E+00   -0.86787E-01  5320   0.761E+00    0.102E+01
DAV:  75    -0.717543985933E+03    0.67301E-01   -0.22427E-01  5432   0.509E+00    0.100E+01
DAV:  76    -0.716706960296E+03    0.83703E+00   -0.28258E+00  5360   0.778E+00    0.100E+01
DAV:  77    -0.716834280767E+03   -0.12732E+00   -0.64657E-01  5280   0.121E+01    0.999E+00
DAV:  78    -0.717277154522E+03   -0.44287E+00   -0.51745E-01  5360   0.693E+00    0.109E+01
DAV:  79    -0.716824010828E+03    0.45314E+00   -0.16335E+00  5200   0.560E+00    0.113E+01
DAV:  80    -0.717011579042E+03   -0.18757E+00   -0.12272E-01  5328   0.363E+00    0.116E+01
DAV:  81    -0.717301684168E+03   -0.29011E+00   -0.57227E-01  5432   0.304E+00    0.116E+01
DAV:  82    -0.717169210794E+03    0.13247E+00   -0.46209E-02  5392   0.271E+00    0.115E+01
DAV:  83    -0.717075039728E+03    0.94171E-01   -0.32854E-02  5320   0.183E+00    0.113E+01
DAV:  84    -0.717035171106E+03    0.39869E-01   -0.20006E-02  5232   0.180E+00    0.106E+01
DAV:  85    -0.716870092350E+03    0.16508E+00   -0.39881E-02  5304   0.358E+00    0.949E+00
DAV:  86    -0.716728264054E+03    0.14183E+00   -0.32323E-02  5328   0.164E+00    0.861E+00
DAV:  87    -0.715545611276E+03    0.11827E+01   -0.16981E+00  5216   0.102E+01    0.538E+00
DAV:  88    -0.715158578571E+03    0.38703E+00   -0.48163E-01  5376   0.611E+00    0.525E+00
DAV:  89    -0.715007611872E+03    0.15097E+00   -0.17216E-01  5432   0.308E+00    0.550E+00
DAV:  90    -0.714646225926E+03    0.36139E+00   -0.89475E-02  5360   0.428E+00    0.520E+00
DAV:  91    -0.714468586741E+03    0.17764E+00   -0.94556E-02  5392   0.276E+00    0.499E+00
DAV:  92    -0.713746020118E+03    0.72257E+00   -0.98915E-01  5272   0.137E+01    0.427E+00
DAV:  93    -0.713612205770E+03    0.13381E+00   -0.61943E-01  5412   0.536E+00    0.460E+00
DAV:  94    -0.713518745168E+03    0.93461E-01   -0.12502E-01  5408   0.341E+00    0.414E+00
DAV:  95    -0.713374510708E+03    0.14423E+00   -0.15320E-01  5328   0.438E+00    0.278E+00
DAV:  96    -0.713300686441E+03    0.73824E-01   -0.14355E-01  5392   0.360E+00    0.185E+00
DAV:  97    -0.713208161987E+03    0.92524E-01   -0.13755E-01  5352   0.576E+00    0.148E+00
DAV:  98    -0.713207046401E+03    0.11156E-02   -0.17059E-01  5416   0.289E+00    0.161E+00
DAV:  99    -0.713204375239E+03    0.26712E-02   -0.43190E-02  5424   0.163E+00    0.164E+00
DAV: 100    -0.713194824996E+03    0.95502E-02   -0.83097E-03  4760   0.127E+00    0.134E+00
DAV: 101    -0.713173616212E+03    0.21209E-01   -0.21988E-02  5296   0.323E+00    0.648E-01
DAV: 102    -0.713169961186E+03    0.36550E-02   -0.19066E-02  5256   0.164E+00    0.463E-01
DAV: 103    -0.713168062582E+03    0.18986E-02   -0.64288E-03  4808   0.187E+00    0.451E-01
DAV: 104    -0.713168654400E+03   -0.59182E-03   -0.10474E-02  4920   0.244E+00    0.234E-01
DAV: 105    -0.713172396882E+03   -0.37425E-02   -0.19248E-02  5264   0.141E+00    0.390E-01
DAV: 106    -0.713174605012E+03   -0.22081E-02   -0.88578E-03  4992   0.704E-01    0.441E-01
DAV: 107    -0.713174708191E+03   -0.10318E-03   -0.21108E-03  4112   0.458E-01    0.344E-01
DAV: 108    -0.713176044423E+03   -0.13362E-02   -0.40310E-04  3312   0.427E-01    0.238E-01
DAV: 109    -0.713178875918E+03   -0.28315E-02   -0.94008E-04  3656   0.540E-01    0.114E-01
DAV: 110    -0.713180829779E+03   -0.19539E-02   -0.14112E-03  4320   0.422E-01    0.798E-02
DAV: 111    -0.713181417641E+03   -0.58786E-03   -0.91798E-04  3696   0.218E-01    0.874E-02
DAV: 112    -0.713181503684E+03   -0.86043E-04   -0.18295E-04  2656   0.150E-01    0.765E-02
DAV: 113    -0.713181695814E+03   -0.19213E-03   -0.88160E-05  2216   0.128E-01    0.729E-02
DAV: 114    -0.713181699492E+03   -0.36781E-05   -0.45029E-05  2112   0.879E-02
   1 F= -.71318170E+03 E0= -.71318170E+03  d E =-.460611E-54

  FREE ENERGIE OF THE ION-ELECTRON SYSTEM (eV)
  ---------------------------------------------------
  free  energy   TOTEN  =      -713.18169949 eV

  energy  without entropy=     -713.18169949  energy(sigma->0) =     -713.18169949

 dipolmoment           0.000000      0.000000      0.080355 electrons x Angstroem
```

With CO₂:

```
       N       E                     dE             d eps       ncg     rms          rms(c)
DAV:   1    -0.748821961030E+03   -0.74882E+03   -0.21102E+01  5550   0.883E+01    0.175E+01
DAV:   2    -0.150325119649E+04   -0.75443E+03   -0.16270E+03  5550   0.152E+02    0.154E+02
DAV:   3    -0.738648630969E+03    0.76460E+03   -0.84289E+02  5595   0.135E+02    0.148E+01
DAV:   4    -0.714472015309E+03    0.24177E+02   -0.34130E+01  5550   0.387E+01    0.112E+01
DAV:   5    -0.717606650085E+03   -0.31346E+01   -0.20378E+01  5745   0.217E+01    0.882E+00
DAV:   6    -0.735420836664E+03   -0.17814E+02   -0.15543E+02  5670   0.211E+01    0.693E+00
DAV:   7    -0.738326249824E+03   -0.29054E+01   -0.38375E+01  5595   0.209E+01    0.514E+00
DAV:   8    -0.739174546299E+03   -0.84830E+00   -0.87212E+00  5760   0.220E+01    0.387E+00
DAV:   9    -0.738910861629E+03    0.26368E+00   -0.29610E+00  5445   0.163E+01    0.223E+00
DAV:  10    -0.738920554866E+03   -0.96932E-02   -0.94433E-01  5760   0.595E+00    0.175E+00
DAV:  11    -0.738918779606E+03    0.17753E-02   -0.21833E-01  5745   0.306E+00    0.136E+00
DAV:  12    -0.738923274930E+03   -0.44953E-02   -0.76176E-02  5760   0.412E+00    0.667E-01
DAV:  13    -0.738930211049E+03   -0.69361E-02   -0.99959E-02  5715   0.354E+00    0.525E-01
DAV:  14    -0.738891575729E+03    0.38635E-01   -0.52390E-02  5715   0.229E+00    0.428E-01
DAV:  15    -0.738868901906E+03    0.22674E-01   -0.14607E-02  5385   0.121E+00    0.441E-01
DAV:  16    -0.738849346734E+03    0.19555E-01   -0.13256E-02  5520   0.133E+00    0.281E-01
DAV:  17    -0.738849075865E+03    0.27087E-03   -0.10757E-02  5475   0.937E-01    0.270E-01
DAV:  18    -0.738838384909E+03    0.10691E-01   -0.28850E-03  4905   0.798E-01    0.223E-01
DAV:  19    -0.738828078307E+03    0.10307E-01   -0.19365E-03  4470   0.688E-01    0.246E-01
DAV:  20    -0.738822287204E+03    0.57911E-02   -0.24661E-03  4830   0.423E-01    0.251E-01
DAV:  21    -0.738821291563E+03    0.99564E-03   -0.12967E-03  4890   0.214E-01    0.251E-01
DAV:  22    -0.738820924647E+03    0.36692E-03   -0.23145E-04  3315   0.105E-01    0.233E-01
DAV:  23    -0.738818287269E+03    0.26374E-02   -0.56719E-04  3480   0.276E-01    0.205E-01
DAV:  24    -0.738815390737E+03    0.28965E-02   -0.72038E-04  3900   0.277E-01    0.195E-01
DAV:  25    -0.738815390385E+03    0.35237E-06   -0.41373E-04  3780   0.109E-01
   1 F= -.73881539E+03 E0= -.73881539E+03  d E =-.463880E-18

  FREE ENERGIE OF THE ION-ELECTRON SYSTEM (eV)
  ---------------------------------------------------
  free  energy   TOTEN  =      -738.81539038 eV

  energy  without entropy=     -738.81539038  energy(sigma->0) =     -738.81539038

 dipolmoment           0.000000      0.000000     -0.680532 electrons x Angstroem

 POSITION                                       TOTAL-FORCE (eV/Angst)
 -----------------------------------------------------------------------------------
      5.12470      6.00152     29.51522         0.020822      0.008018     -0.129984
      6.07007      6.67242     29.50353         0.092994      0.060946      0.053489
      4.18133      5.33111     29.56798        -0.109047     -0.084045      0.029700
      3.98408      5.44346      8.46430        -0.098824     -0.054461      0.168041
      1.70803      3.57933      8.56379         0.085986      0.072959      0.182488
      6.49771      1.80318      8.56234        -0.069020     -0.050477      0.161112
      3.91618      0.34993      8.58004         0.058917      0.050605      0.148322
      8.94378      6.16218      9.25318         0.017960     -0.017016      0.106880
      4.24739      2.95475      9.38438        -0.028529      0.007615      0.137090
      0.94069      0.43844     10.90870         0.020831     -0.000385      0.111121
      6.96037      4.98931     11.08382        -0.027476     -0.033465      0.129046
      8.02354      2.83267     12.29432        -0.003750      0.010367      0.025722
      5.09170      5.89409     12.83458        -0.008138     -0.004411      0.045487
      0.62863      0.69212     13.94471        -0.031329     -0.037181      0.123659
      7.18527      4.70366     14.19947         0.053575      0.031389      0.099194
      3.50666      2.43159     15.56105         0.021665     -0.063698      0.092285
      9.05921      6.20582     15.82549         0.010539      0.018062      0.139136
      6.05898      1.84024     16.44379         0.045742      0.058249      0.179482
      6.57000      6.88531     16.46735        -0.057463     -0.031734      0.190905
      3.87701      4.97959     16.54143         0.081855      0.030598      0.210788
      8.81100      3.64341     16.60180        -0.067337     -0.044703      0.208894
      2.43144      1.77296     19.15490        -0.055983     -0.046832      0.214682
      2.93228      6.85727     19.24187         0.051266      0.048497      0.172909
      7.63279      5.04559     19.24420        -0.080282     -0.044350      0.224043
      5.12384      3.67687     19.27453         0.081039      0.038907      0.209073
      7.40194      2.48221     19.91975         0.004171      0.026835      0.116676
      5.44780      6.26206     20.16138         0.026581     -0.040069      0.133557
      2.04114      3.70161     21.54272         0.028528      0.014044      0.122667
      5.44453      1.40280     21.76870        -0.039508     -0.067002      0.055213
      9.12444      6.07306     22.90584         0.032984     -0.016367      0.003486
      3.45953      2.21715     23.42446         0.009513      0.090136      0.065667
      1.83587      4.00346     24.63870        -0.068967     -0.042668      0.135023
      5.60993      1.06728     24.76847         0.080560      0.058753      0.180413
      4.80386      5.78722     26.36908        -0.018955      0.018797      0.094432
      7.50582      2.53623     26.40843         0.055813     -0.025821      0.106836
      7.31613      5.09280     27.10548         0.081970      0.102473      0.199803
      5.01276      3.23928     27.07546        -0.098142     -0.097451      0.212518
      2.38606      1.43777     27.13679         0.109666      0.040844      0.179307
      9.97654      6.92276     27.23045        -0.040185     -0.066458      0.156449
      1.46977      1.04437      8.38539         0.007771      0.008788     -0.048626
      6.36482      4.36519     16.92167         0.000867      0.004315     -0.167433
      2.64301      4.31730     18.89877         0.004945      0.008752     -0.166725
      4.83487      0.71116     27.29227         0.057852      0.025775     -0.109322
      6.57653      4.53993      8.35741        -0.000027     -0.005469     -0.059215
      1.25548      0.85984     16.71521        -0.004329     -0.003089     -0.163961
      5.04806      0.87738     18.96023         0.001085     -0.002599     -0.176749
      2.45498      4.17158     27.38187        -0.050195     -0.031539     -0.107797
      4.63569      1.71552     12.50062        -0.052458      0.046260     -0.065047
      2.98892      4.21835     12.52553         0.006566     -0.029447     -0.082298
      5.74913      4.97421     23.22862         0.007209      0.066511     -0.094455
      1.32576      0.49823     23.22949         0.013465     -0.023714     -0.209813
      2.85062      4.58555      9.86618         0.000790      0.000700     -0.269825
      5.24650      1.02321      9.91804         0.045597     -0.021221     -0.227659
      1.93631      1.08602     12.51293        -0.013332      0.017645     -0.167629
      6.20292      3.98501     12.61931         0.009286      0.027322     -0.179265
      5.03401      0.79308     15.06680        -0.004151     -0.010459     -0.353192
      2.55465      4.36083     15.16978         0.009701      0.020924     -0.545967
      1.32594      0.93271     20.58175        -0.034415     -0.020187     -0.171551
      6.45132      4.26284     20.66490        -0.013334     -0.011284     -0.357839
      3.06369      4.35042     23.12745        -0.032540     -0.008597     -0.250000
      4.61146      0.33848     23.21339        -0.007859     -0.023747     -0.282292
      6.22681      4.10549     25.76332        -0.016821     -0.000607     -0.457296
      1.06932      0.70015     25.84778        -0.105714      0.045467     -0.281655
 -----------------------------------------------------------------------------------
    total drift:                                0.011511      0.002984      0.153956
```

For CO₂ alone:

```
  FREE ENERGIE OF THE ION-ELECTRON SYSTEM (eV)
  ---------------------------------------------------
  free  energy   TOTEN  =       -25.19075556 eV

  energy  without entropy=      -25.19075556  energy(sigma->0) =      -25.19075556
```

So E = −738.8154 − (−713.1817) − (−25.1908) = −0.443 eV, against PET-MAD's −0.549. The largest force on the molecule's atoms is 0.14 eV/Å.

With H₂O:

```
       N       E                     dE             d eps       ncg     rms          rms(c)
DAV:   1    -0.728805675913E+03   -0.72881E+03   -0.43505E-03  4552   0.344E+00    0.529E-01
DAV:   2    -0.728806172404E+03   -0.49649E-03   -0.73046E-03  5384   0.389E-01    0.693E-01
DAV:   3    -0.728806861811E+03   -0.68941E-03   -0.64343E-04  3440   0.383E-01    0.934E-01
DAV:   4    -0.728804916612E+03    0.19452E-02   -0.80430E-04  3928   0.111E+00    0.647E-01
DAV:   5    -0.728804504866E+03    0.41175E-03   -0.21803E-03  4568   0.725E-01    0.468E-01
DAV:   6    -0.728804724720E+03   -0.21985E-03   -0.19521E-03  4488   0.252E-01    0.445E-01
DAV:   7    -0.728804742765E+03   -0.18044E-04   -0.10639E-04  2208   0.116E-01    0.431E-01
DAV:   8    -0.728804653058E+03    0.89707E-04   -0.52167E-05  1968   0.137E-01    0.409E-01
DAV:   9    -0.728804331058E+03    0.32200E-03   -0.18484E-04  2424   0.416E-01    0.166E-01
DAV:  10    -0.728804372252E+03   -0.41195E-04   -0.16389E-04  2408   0.156E-01
   1 F= -.72880437E+03 E0= -.72880437E+03  d E =-.789348E-27

  FREE ENERGIE OF THE ION-ELECTRON SYSTEM (eV)
  ---------------------------------------------------
  free  energy   TOTEN  =      -728.80437225 eV

  energy  without entropy=     -728.80437225  energy(sigma->0) =     -728.80437225

 dipolmoment           0.000000      0.000000      0.316992 electrons x Angstroem

 POSITION                                       TOTAL-FORCE (eV/Angst)
 -----------------------------------------------------------------------------------
      5.84477      5.57502     28.57323         0.031864     -0.040341     -0.014369
      5.02730      6.84191     28.61009        -0.038019      0.032845      0.006507
      5.64415      6.32681     29.14296         0.014293     -0.008786      0.053397
      3.98408      5.44346      8.46430        -0.056880     -0.026187      0.067036
      1.70803      3.57933      8.56379         0.047359      0.036766      0.087507
      6.49771      1.80318      8.56234        -0.023733     -0.019647      0.061416
      3.91618      0.34993      8.58004         0.011077      0.027193      0.049927
      8.94378      6.16218      9.25318         0.011848     -0.027715      0.035235
      4.24739      2.95475      9.38438        -0.021470      0.011770      0.070111
      0.94069      0.43844     10.90870        -0.015999     -0.023084      0.022734
      6.96037      4.98931     11.08382        -0.001257     -0.002825      0.043050
      8.02354      2.83267     12.29432        -0.003915      0.008096      0.001730
      5.09170      5.89409     12.83458        -0.006056     -0.006545      0.021955
      0.62863      0.69212     13.94471         0.016729     -0.020560      0.018062
      7.18527      4.70366     14.19947         0.008314     -0.001115     -0.007724
      3.50666      2.43159     15.56105         0.035008     -0.054915     -0.021607
      9.05921      6.20582     15.82549        -0.009946      0.016041      0.014974
      6.05898      1.84024     16.44379        -0.012658     -0.001563     -0.026766
      6.57000      6.88531     16.46735         0.011047      0.017347     -0.017166
      3.87701      4.97959     16.54143         0.010273     -0.001550      0.013547
      8.81100      3.64341     16.60180        -0.003153     -0.004906      0.003303
      2.43144      1.77296     19.15490         0.009995     -0.002946     -0.006972
      2.93228      6.85727     19.24187        -0.007949     -0.010296     -0.035218
      7.63279      5.04559     19.24420        -0.006620      0.008620     -0.001129
      5.12384      3.67687     19.27453        -0.001927      0.004080     -0.010910
      7.40194      2.48221     19.91975        -0.001991      0.000357     -0.031841
      5.44780      6.26206     20.16138         0.034483     -0.030395      0.007646
      2.04114      3.70161     21.54272        -0.021240     -0.035165     -0.003407
      5.44453      1.40280     21.76870         0.019763     -0.012279     -0.035233
      9.12444      6.07306     22.90584         0.022472      0.008728     -0.028722
      3.47722      2.21993     23.43938        -0.016934      0.062817      0.027129
      1.82695      4.00065     24.63866         0.026801     -0.017283     -0.010385
      5.58026      1.02062     24.82289         0.005451      0.011844     -0.003670
      4.70986      5.70811     26.30442         0.004361      0.019304     -0.062227
      7.50507      2.51073     26.42101         0.026115     -0.022848      0.027273
      7.26140      5.07296     27.08941         0.031168      0.040607      0.025162
      5.02205      3.22191     27.13096        -0.015374     -0.029574      0.005608
      2.35718      1.36442     27.13561         0.017639     -0.008180     -0.015197
      9.97905      6.88963     27.28171         0.027297      0.010549     -0.052811
      1.46977      1.04437      8.38539         0.006743      0.006731      0.041309
      6.36482      4.36519     16.92167        -0.001364      0.001530     -0.000942
      2.64301      4.31730     18.89877         0.002001      0.003627     -0.005640
      4.84665      0.69947     27.47627         0.024246      0.007472      0.009629
      6.57653      4.53993      8.35741         0.002007     -0.003682      0.017414
      1.25548      0.85984     16.71521         0.001774     -0.001176      0.012395
      5.04806      0.87738     18.96023         0.001799     -0.001889     -0.007720
      2.42432      4.13268     27.38471         0.004659     -0.027258      0.050823
      4.63569      1.71552     12.50062        -0.057512      0.052504      0.017847
      2.98892      4.21835     12.52553         0.005369     -0.026570     -0.022657
      5.74913      4.97421     23.22862        -0.014640      0.105483     -0.054483
      1.32576      0.49823     23.22949         0.056469     -0.038682     -0.195985
      2.85062      4.58555      9.86618         0.001075      0.003263     -0.099721
      5.24650      1.02321      9.91804         0.043728     -0.021442     -0.064940
      1.93631      1.08602     12.51293        -0.025379      0.017604     -0.038322
      6.20292      3.98501     12.61931         0.014294      0.040296     -0.047685
      5.03401      0.79308     15.06680        -0.007069     -0.008990     -0.018501
      2.55465      4.36083     15.16978         0.022287      0.013300     -0.209476
      1.32594      0.93271     20.58175        -0.026524     -0.009598      0.203902
      6.45132      4.26284     20.66490        -0.009750     -0.009211      0.019217
      3.06369      4.35042     23.12745        -0.076095     -0.017359      0.007339
      4.61146      0.33848     23.21339         0.002029     -0.036877      0.087253
      6.19949      4.04152     25.74385        -0.073168      0.007496     -0.094331
      1.01285      0.65609     25.83461        -0.055220      0.035166      0.115315
 -----------------------------------------------------------------------------------
    total drift:                                0.003045      0.030859     -0.603958
```

For H₂O alone:

```
  FREE ENERGIE OF THE ION-ELECTRON SYSTEM (eV)
  ---------------------------------------------------
  free  energy   TOTEN  =       -15.06444121 eV

  energy  without entropy=      -15.06444121  energy(sigma->0) =      -15.06444121
```

So E = −728.8044 − (−713.1817) − (−15.0644) = −0.558 eV, against PET-MAD's −0.507. The largest force on the molecule's atoms is 0.06 eV/Å.

With NH₃:

```
       N       E                     dE             d eps       ncg     rms          rms(c)
DAV:   1    -0.733840714869E+03   -0.73384E+03   -0.26433E-02  5400   0.404E+00    0.275E-01
DAV:   2    -0.733842012678E+03   -0.12978E-02   -0.20599E-02  5640   0.587E-01    0.380E-01
DAV:   3    -0.733842924591E+03   -0.91191E-03   -0.18249E-03  4110   0.291E-01    0.420E-01
DAV:   4    -0.733839395410E+03    0.35292E-02   -0.19212E-03  4395   0.847E-01    0.294E-01
DAV:   5    -0.733837501587E+03    0.18938E-02   -0.50301E-03  4875   0.801E-01    0.148E-01
DAV:   6    -0.733837769573E+03   -0.26799E-03   -0.21726E-03  4860   0.223E-01    0.134E-01
DAV:   7    -0.733837754495E+03    0.15078E-04   -0.58989E-05  2250   0.852E-02    0.134E-01
DAV:   8    -0.733837757312E+03   -0.28169E-05   -0.27914E-05  2190   0.650E-02
   1 F= -.73383776E+03 E0= -.73383776E+03  d E =-.165785E-20

  FREE ENERGIE OF THE ION-ELECTRON SYSTEM (eV)
  ---------------------------------------------------
  free  energy   TOTEN  =      -733.83775731 eV

  energy  without entropy=     -733.83775731  energy(sigma->0) =     -733.83775731

 dipolmoment           0.000000      0.000000     -0.002764 electrons x Angstroem

 POSITION                                       TOTAL-FORCE (eV/Angst)
 -----------------------------------------------------------------------------------
      5.94377      5.52402     28.89954         0.010901     -0.071018     -0.064796
      5.70394      6.23572     30.35459        -0.078181     -0.062387      0.107821
      5.01071      6.84676     29.00333        -0.076706      0.043045     -0.056040
      5.84990      6.41598     29.37231         0.147578      0.083897     -0.035733
      3.98408      5.44346      8.46430        -0.056050     -0.023369      0.056364
      1.70803      3.57933      8.56379         0.045700      0.035974      0.075473
      6.49771      1.80318      8.56234        -0.020220     -0.018320      0.047924
      3.91618      0.34993      8.58004         0.007918      0.025645      0.037858
      8.94378      6.16218      9.25318         0.013292     -0.028050      0.026857
      4.24739      2.95475      9.38438        -0.021272      0.011926      0.059458
      0.94069      0.43844     10.90870        -0.016737     -0.024314      0.007309
      6.96037      4.98931     11.08382        -0.000464     -0.000860      0.027867
      8.02354      2.83267     12.29432        -0.008066      0.007928     -0.018552
      5.09170      5.89409     12.83458        -0.002697     -0.001456      0.003470
      0.62863      0.69212     13.94471         0.013247     -0.022282      0.009813
      7.18527      4.70366     14.19947         0.012113      0.001926     -0.016053
      3.50666      2.43159     15.56105         0.031938     -0.054099     -0.027649
      9.05921      6.20582     15.82549        -0.008226      0.014742      0.002649
      6.05898      1.84024     16.44379        -0.008995     -0.000286     -0.029489
      6.57000      6.88531     16.46735         0.009446      0.014823     -0.020958
      3.87701      4.97959     16.54143         0.010419      0.000475      0.008144
      8.81100      3.64341     16.60180        -0.004198     -0.004472     -0.001072
      2.43144      1.77296     19.15490         0.005810     -0.002346     -0.000076
      2.93228      6.85727     19.24187        -0.006571     -0.007478     -0.031306
      7.63279      5.04559     19.24420        -0.005320      0.006991      0.000611
      5.12384      3.67687     19.27453        -0.001939      0.003463     -0.009150
      7.40194      2.48221     19.91975         0.002757     -0.002090     -0.026824
      5.44780      6.26206     20.16138         0.032960     -0.027560      0.005929
      2.04114      3.70161     21.54272        -0.011007     -0.030837     -0.008680
      5.44453      1.40280     21.76870         0.009540     -0.012639     -0.052766
      9.12444      6.07306     22.90584         0.027982     -0.004690     -0.049391
      3.47498      2.22170     23.44266        -0.005171      0.058884      0.002870
      1.81982      3.99395     24.63026         0.010208     -0.013400     -0.021763
      5.59075      1.02967     24.80760         0.018835      0.019414      0.014903
      4.77378      5.71053     26.32551        -0.007218      0.025652     -0.036662
      7.53484      2.49142     26.41942         0.034618     -0.037646      0.032110
      7.34265      5.05920     27.06407         0.063416      0.072231      0.047896
      5.08531      3.22665     27.17156        -0.032205     -0.045847      0.035187
      2.42385      1.38504     27.09312         0.045658      0.010463      0.016695
     10.03666      6.87899     27.30019         0.014101      0.001727      0.013022
      1.46977      1.04437      8.38539         0.004435      0.004058      0.043758
      6.36482      4.36519     16.92167        -0.001247      0.001483      0.034357
      2.64301      4.31730     18.89877        -0.000404      0.002271      0.027843
      4.88739      0.68086     27.41580        -0.013279     -0.000464     -0.003960
      6.57653      4.53993      8.35741         0.001624     -0.003499      0.032449
      1.25548      0.85984     16.71521         0.000823     -0.000934      0.037644
      5.04806      0.87738     18.96023         0.003769      0.000735      0.025155
      2.48229      4.11263     27.31310        -0.010279      0.005604      0.035576
      4.63569      1.71552     12.50062        -0.049358      0.035609      0.005953
      2.98892      4.21835     12.52553        -0.006661     -0.011821     -0.035309
      5.74913      4.97421     23.22862         0.005769      0.056110     -0.013391
      1.32576      0.49823     23.22949         0.024194     -0.028880     -0.186512
      2.85062      4.58555      9.86618         0.003115      0.000891     -0.074163
      5.24650      1.02321      9.91804         0.038124     -0.015315     -0.036229
      1.93631      1.08602     12.51293        -0.015288      0.021085     -0.022409
      6.20292      3.98501     12.61931         0.006132      0.033100     -0.031409
      5.03401      0.79308     15.06680        -0.007136     -0.004712     -0.019669
      2.55465      4.36083     15.16978         0.026391      0.014703     -0.203956
      1.32594      0.93271     20.58175        -0.027476     -0.006630      0.234257
      6.45132      4.26284     20.66490        -0.009566     -0.011384      0.052852
      3.06369      4.35042     23.12745        -0.061069     -0.021512     -0.041415
      4.61146      0.33848     23.21339        -0.007811     -0.040299      0.076558
      6.23671      4.04006     25.75542        -0.065062      0.012002     -0.140843
      1.06364      0.64370     25.84489        -0.036934      0.014038      0.069594
 -----------------------------------------------------------------------------------
    total drift:                               -0.005199      0.012648      0.421138
```

For NH₃ alone:

```
  FREE ENERGIE OF THE ION-ELECTRON SYSTEM (eV)
  ---------------------------------------------------
  free  energy   TOTEN  =       -20.19720939 eV

  energy  without entropy=      -20.19720939  energy(sigma->0) =      -20.19720939
```

So E = −733.8378 − (−713.1817) − (−20.1972) = −0.459 eV, against PET-MAD's −0.427. The largest force on the molecule's atoms is 0.17 eV/Å.

### Result

| Molecule | PET-MAD (eV) | DFT at that geometry, where checked (eV) | Closest contacts (Å) |
| --- | --- | --- | --- |
| CO₂ | −0.55 | −0.44 | O–K 2.82, C–F 3.17 |
| H₂O | −0.51 | −0.56 | H–F 2.07, O–K 2.85 |
| NH₃ | −0.43 | −0.46 | H–F 2.35, N–K 2.88 |
| CO | −0.24 |  | C–F 3.07, O–F 3.16 |
| H₂O, split | 0.73 |  | H–F 0.97, O–Sn 2.03 |

DFT differs from PET-MAD by +0.11, −0.05 and −0.03 eV. The largest in size, 0.11 eV, is taken as PET-MAD's error bar for the molecules that were checked.

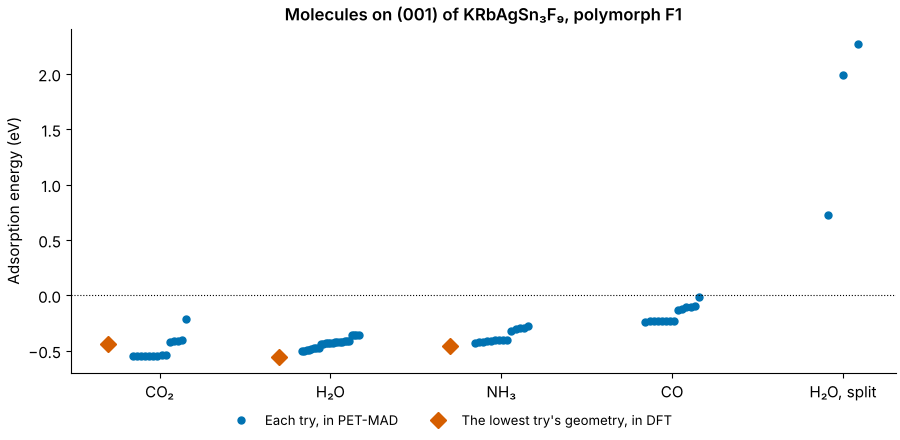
The adsorption energy at the end of each try that counts. Below zero the molecule is bound.

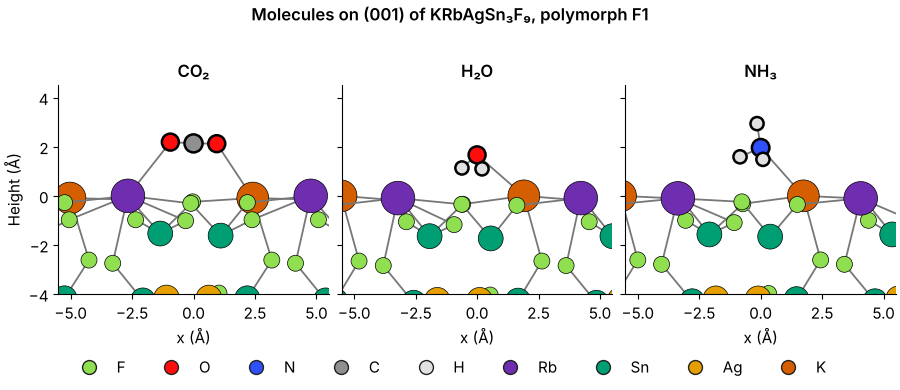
The geometries of the most strongly bound molecules in PET-MAD, seen along y, with a slice of the slab 7.2 Å deep. The molecule's atoms have heavy outlines and are drawn in front, and heights are from the face's outermost atom, which can lie outside the slice.

### Limits

These are static energies at 0 K for one molecule in each cell, with no zero-point energy or entropy. No barrier to splitting was calculated, and a search from random starts can miss the lowest site. Molecules with a spin, such as O₂, were left out, as PET-MAD has none. CO₂ was only started straight, and its lowest try stayed nearly so. Bent and bonded to the face, it might bind far more strongly. Under H₂O, split, an atom of the face moves 2.7 Å.
